# Simulated properties of GeRh8Au3, polymorph S1

GeRh8Au3 is treated as an alloy, with no charges. A structure search gave the polymorphs and their orderings their names. “The learned potential” is the interatomic potential of that search. PET-MAD and PET-OMat are open learned potentials, and are named wherever they're used. Our DFT code, like VASP, is a plane-wave DFT code. These logs supplement a report on the compound, whose other calculations supply the inputs that aren't derived here.

S1, an ordered state, as partly relaxed in r²SCAN+rVV10 with no U, in fractional coordinates:
I4mm; a 3.849, b 3.849, c 94.179, α 90.0, β 90.0, γ 90.0
Ge 2a 0.000 0.000 0.097
Ge 2a 0.000 0.000 0.134
Ge 2a 0.500 0.500 0.213
Ge 2a 0.500 0.500 0.174
Rh 4b 0.500 0.000 0.154
Rh 2a 0.500 0.500 0.093
Rh 4b 0.000 0.500 0.432
Rh 4b 0.500 0.000 0.115
Rh 2a 0.000 0.000 0.173
Rh 4b 0.000 0.500 0.392
Rh 2a 0.500 0.500 0.333
Rh 4b 0.000 0.500 0.273
Rh 2a 0.500 0.500 0.372
Rh 4b 0.000 0.500 0.313
Rh 2a 0.500 0.500 0.253
Rh 4b 0.000 0.500 0.193
Rh 4b 0.000 0.500 0.352
Rh 2a 0.500 0.500 0.293
Rh 4b 0.000 0.500 0.233
Rh 2a 0.500 0.500 0.412
Rh 2a 0.500 0.500 0.134
Rh 2a 0.000 0.000 0.333
Rh 2a 0.000 0.000 0.213
Rh 2a 0.000 0.000 0.372
Rh 2a 0.000 0.000 0.253
Rh 2a 0.000 0.000 0.293
Rh 2a 0.000 0.000 0.412
Au 4b 0.500 0.000 0.024
Au 2a 0.500 0.500 0.454
Au 2a 0.000 0.000 0.001
Au 2a 0.000 0.000 0.047
Au 4b 0.000 0.500 0.477
Au 4b 0.500 0.000 0.071
Au 2a 0.000 0.000 0.454
Au 2a 0.500 0.500 0.001
Au 2a 0.500 0.500 0.048
Ge has 8 or 12 neighbours at 2.57–2.74 Å; Rh has 12 neighbours at 2.57–2.84 Å; Au has 12 neighbours at 2.72–3.05 Å.

A calculation below may use another cell or other axes, or relax the structure again.

## Vibrations at the zone centre, in DFT: polymorph S1 of GeRh8Au3

### The relaxed cell

Frequencies are curvatures of the energy at its minimum, and a low one moves a lot with a small error in the structure. So the cell and the atoms were relaxed again with the settings that give the forces: r²SCAN+rVV10 in our DFT code, with projector-augmented waves up to 500 eV and a mesh of 9×9×1 k-points through Γ. All the runs here are without spin polarisation or spin–orbit coupling, so what follows holds for the unpolarised crystal only. Our DFT code's steps follow, between which the energy can also shift slightly as the basis follows the cell. The aim was forces under 0.004 eV/Å and stresses under 0.01 GPa.

| Step | Energy above the lowest (meV/atom) | Largest force component (eV/Å) | Pressure (GPa) |
| --- | --- | --- | --- |
| 1 | 1.895 | 0.3274 | -0.193 |
| 2 | 1.348 | 0.6272 | 0.526 |
| 3 | 0.022 | 0.0330 | 0.148 |
| 4 | 0.000 | 0.0057 | 0.000 |
| 5 | 0.000 | 0.0012 | 0.000 |

The volume went from 14.533 to 14.561 Å³ per atom. The total energy at rest is -7924.4481 eV per atom, which compares only with runs of the same build and settings. The space group is Cm and the point group m. The primitive cell that it returned, averaged over that symmetry, has these vectors, as rows in Å. They fix the Cartesian axes x, y and z of every tensor below:

```
  0.0000   -3.8418   -0.0001
 -3.8418    0.0000    0.0001
  1.9222   -1.9222  -47.3564
```

The conventional cell, to whose axes a, b and c the modes' labels refer, is:

```
  3.8418   -3.8418   -0.0002
 -3.8417   -3.8417    0.0000
 -1.9196    1.9196  -47.3562
```

| Atom | Fractional coordinates in the primitive cell |
| --- | --- |
| Ge1 | 0.09752 0.90248 0.80426 |
| Ge2 | 0.13469 0.86531 0.73007 |
| Ge3 | 0.71317 0.28683 0.57346 |
| Ge4 | 0.67477 0.32523 0.65006 |
| Rh1 | 0.15441 0.34550 0.69063 |
| Rh2 | 0.59394 0.40606 0.81110 |
| Rh3 | 0.93064 0.56939 0.13955 |
| Rh4 | 0.11540 0.38453 0.76843 |
| Rh5 | 0.17384 0.82616 0.65203 |
| Rh6 | 0.89167 0.60836 0.21733 |
| Rh7 | 0.83232 0.16768 0.33584 |
| Rh8 | 0.77294 0.72704 0.45435 |
| Rh9 | 0.87184 0.12816 0.25694 |
| Rh10 | 0.81256 0.68741 0.37525 |
| Rh11 | 0.75332 0.24668 0.49361 |
| Rh12 | 0.69364 0.80639 0.61242 |
| Rh13 | 0.85205 0.64793 0.29641 |
| Rh14 | 0.79283 0.20717 0.41467 |
| Rh15 | 0.73353 0.76642 0.53301 |
| Rh16 | 0.91149 0.08851 0.17769 |
| Rh17 | 0.65450 0.84559 0.69063 |
| Rh18 | 0.63499 0.36501 0.72929 |
| Rh19 | 0.43061 0.06936 0.13955 |
| Rh20 | 0.61547 0.88460 0.76843 |
| Rh21 | 0.39164 0.10833 0.21733 |
| Rh22 | 0.33236 0.66764 0.33569 |
| Rh23 | 0.27296 0.22706 0.45435 |
| Rh24 | 0.21380 0.78620 0.57224 |
| Rh25 | 0.37179 0.62821 0.25701 |
| Rh26 | 0.31259 0.18744 0.37525 |
| Rh27 | 0.25335 0.74665 0.49346 |
| Rh28 | 0.19361 0.30636 0.61242 |
| Rh29 | 0.35207 0.14795 0.29641 |
| Rh30 | 0.29270 0.70730 0.41486 |
| Rh31 | 0.23358 0.26647 0.53301 |
| Rh32 | 0.41157 0.58843 0.17763 |
| Au1 | 0.02407 0.47595 0.95136 |
| Au2 | 0.95282 0.04718 0.09512 |
| Au3 | 0.00015 0.99985 0.99971 |
| Au4 | 0.04711 0.95289 0.90484 |
| Au5 | 0.97663 0.52337 0.04719 |
| Au6 | 0.07179 0.42826 0.85523 |
| Au7 | 0.52405 0.97593 0.95136 |
| Au8 | 0.45285 0.54715 0.09510 |
| Au9 | 0.57174 0.92821 0.85523 |
| Au10 | 0.50055 0.49945 0.99887 |
| Au11 | 0.54872 0.45128 0.90160 |
| Au12 | 0.47663 0.02337 0.04719 |

Within 0.02 Å the structure has the symmetry I4mm, so a line or a tensor's entry that only Cm allows may be a remnant of the relaxation.

On the 9×9×1 k-mesh, r²SCAN+rVV10 gives this structure no gap. The levels are filled as a metal's, with a Gaussian smearing of 0.1 eV, and the frequencies can depend on both that width and the mesh. The response to an electric field wasn't calculated, as that is done here only for gaps above 0.3 eV.

### Displaced cells and force constants

Each atom that symmetry doesn't relate to an earlier one was moved by 0.015 Å, in as many directions as its site's symmetry needs, and in both senses unless symmetry turns one into the other. That takes 168 cells, where there would be 288 without symmetry. Our DFT code returned these energies in eV (at zero smearing) and forces along x, y and z in eV/Å, with the shifts in Å:

```
at rest; energy -380373.511005
Ge1 0.00108 -0.00108 0.00118
Ge2 0.00018 -0.00018 0.00009
Ge3 0.00008 -0.00008 0.00032
Ge4 -0.00008 0.00008 -0.00020
Rh1 -0.00021 -0.00003 -0.00016
Rh2 -0.00057 0.00057 -0.00002
Rh3 0.00040 0.00040 0.00005
Rh4 -0.00009 0.00031 -0.00054
Rh5 -0.00025 0.00025 -0.00032
Rh6 0.00013 0.00016 -0.00003
Rh7 -0.00003 0.00003 0.00009
Rh8 -0.00026 -0.00006 -0.00007
Rh9 -0.00004 0.00004 -0.00001
Rh10 -0.00023 -0.00018 -0.00002
Rh11 -0.00029 0.00029 0.00003
Rh12 0.00009 -0.00011 0.00017
Rh13 -0.00011 -0.00005 0.00000
Rh14 -0.00001 0.00001 -0.00009
Rh15 -0.00025 -0.00039 -0.00032
Rh16 0.00009 -0.00009 0.00009
Rh17 0.00003 0.00021 -0.00016
Rh18 0.00044 -0.00044 0.00012
Rh19 -0.00040 -0.00040 0.00005
Rh20 -0.00031 0.00009 -0.00054
Rh21 -0.00016 -0.00013 -0.00003
Rh22 0.00009 -0.00009 -0.00006
Rh23 0.00006 0.00026 -0.00007
Rh24 -0.00017 0.00017 0.00040
Rh25 0.00004 -0.00004 0.00005
Rh26 0.00018 0.00023 -0.00002
Rh27 0.00019 -0.00019 0.00026
Rh28 0.00011 -0.00009 0.00017
Rh29 0.00005 0.00011 0.00000
Rh30 0.00012 -0.00012 0.00003
Rh31 0.00039 0.00025 -0.00032
Rh32 -0.00009 0.00009 -0.00004
Au1 0.00007 0.00010 0.00007
Au2 0.00008 -0.00008 -0.00013
Au3 0.00002 -0.00002 0.00000
Au4 -0.00003 0.00003 0.00000
Au5 -0.00001 -0.00017 0.00004
Au6 0.00020 0.00052 -0.00012
Au7 -0.00010 -0.00007 0.00007
Au8 -0.00004 0.00004 0.00003
Au9 -0.00052 -0.00020 -0.00012
Au10 0.00002 -0.00002 -0.00001
Au11 -0.00010 0.00010 0.00007
Au12 0.00017 0.00001 0.00004

Ge1 moved by 0.00000 -0.01500 0.00000; energy -380373.510672
Ge1 0.00098 0.04589 -0.00011
Ge2 0.00018 -0.00937 0.00004
Ge3 0.00009 -0.00011 0.00032
Ge4 -0.00009 0.00000 -0.00019
Rh1 -0.00020 0.00217 -0.00018
Rh2 -0.00050 0.00060 -0.00009
Rh3 0.00039 0.00044 0.00005
Rh4 -0.00010 0.00741 -0.00059
Rh5 -0.00022 0.00004 -0.00032
Rh6 0.00013 0.00011 -0.00003
Rh7 -0.00004 0.00003 0.00008
Rh8 -0.00025 -0.00009 -0.00008
Rh9 -0.00003 0.00000 -0.00001
Rh10 -0.00023 -0.00013 -0.00002
Rh11 -0.00031 0.00025 0.00003
Rh12 0.00009 -0.00004 0.00016
Rh13 -0.00011 -0.00006 0.00000
Rh14 0.00000 0.00002 -0.00009
Rh15 -0.00021 -0.00035 -0.00032
Rh16 0.00011 -0.00007 0.00008
Rh17 0.00001 0.00022 -0.00015
Rh18 0.00046 -0.00279 0.00015
Rh19 -0.00041 -0.00042 0.00005
Rh20 -0.00029 -0.04472 0.00105
Rh21 -0.00019 -0.00009 -0.00003
Rh22 0.00010 -0.00010 -0.00006
Rh23 0.00006 0.00029 -0.00006
Rh24 -0.00021 0.00020 0.00041
Rh25 0.00005 -0.00001 0.00005
Rh26 0.00018 0.00018 -0.00002
Rh27 0.00018 -0.00016 0.00026
Rh28 0.00011 -0.00004 0.00017
Rh29 0.00004 0.00012 0.00000
Rh30 0.00012 -0.00012 0.00003
Rh31 0.00040 0.00023 -0.00034
Rh32 -0.00009 0.00007 -0.00003
Au1 0.00008 -0.00012 0.00006
Au2 0.00010 -0.00006 -0.00013
Au3 0.00002 -0.00001 0.00000
Au4 -0.00003 0.00102 -0.00001
Au5 0.00000 -0.00018 0.00004
Au6 0.00021 0.00470 -0.00011
Au7 -0.00010 0.00002 0.00007
Au8 -0.00006 0.00008 0.00003
Au9 -0.00051 -0.00399 -0.00024
Au10 0.00001 -0.00007 -0.00001
Au11 -0.00010 -0.00095 0.00006
Au12 0.00016 -0.00003 0.00004

Ge1 moved by 0.00000 0.01500 0.00000; energy -380373.510634
Ge1 0.00118 -0.04805 -0.00015
Ge2 0.00018 0.00901 0.00003
Ge3 0.00008 -0.00005 0.00031
Ge4 -0.00006 0.00015 -0.00021
Rh1 -0.00023 -0.00223 -0.00013
Rh2 -0.00064 0.00053 -0.00014
Rh3 0.00041 0.00036 0.00005
Rh4 -0.00008 -0.00679 -0.00063
Rh5 -0.00027 0.00045 -0.00035
Rh6 0.00013 0.00022 -0.00003
Rh7 -0.00002 0.00003 0.00009
Rh8 -0.00027 -0.00003 -0.00006
Rh9 -0.00005 0.00008 -0.00001
Rh10 -0.00022 -0.00022 -0.00002
Rh11 -0.00027 0.00033 0.00003
Rh12 0.00010 -0.00018 0.00018
Rh13 -0.00011 -0.00004 0.00000
Rh14 -0.00001 -0.00001 -0.00010
Rh15 -0.00029 -0.00044 -0.00033
Rh16 0.00006 -0.00011 0.00009
Rh17 0.00006 0.00021 -0.00017
Rh18 0.00042 0.00191 0.00016
Rh19 -0.00039 -0.00038 0.00005
Rh20 -0.00032 0.04491 0.00113
Rh21 -0.00014 -0.00017 -0.00003
Rh22 0.00008 -0.00008 -0.00006
Rh23 0.00006 0.00023 -0.00009
Rh24 -0.00014 0.00015 0.00041
Rh25 0.00004 -0.00008 0.00004
Rh26 0.00017 0.00028 -0.00003
Rh27 0.00020 -0.00022 0.00026
Rh28 0.00010 -0.00014 0.00016
Rh29 0.00005 0.00010 0.00000
Rh30 0.00013 -0.00012 0.00004
Rh31 0.00039 0.00027 -0.00031
Rh32 -0.00010 0.00011 -0.00004
Au1 0.00007 0.00031 0.00007
Au2 0.00005 -0.00009 -0.00013
Au3 0.00002 -0.00003 0.00000
Au4 -0.00002 -0.00097 -0.00001
Au5 -0.00001 -0.00016 0.00004
Au6 0.00020 -0.00367 -0.00013
Au7 -0.00009 -0.00016 0.00007
Au8 -0.00002 -0.00001 0.00003
Au9 -0.00052 0.00358 -0.00020
Au10 0.00003 0.00004 -0.00001
Au11 -0.00011 0.00115 0.00005
Au12 0.00017 0.00004 0.00004

Ge1 moved by 0.00061 -0.00061 -0.01498; energy -380373.510174
Ge1 -0.00073 0.00073 0.10943
Ge2 0.00052 -0.00052 -0.02056
Ge3 0.00009 -0.00009 -0.00057
Ge4 -0.00008 0.00008 -0.00150
Rh1 -0.00020 0.00005 0.00217
Rh2 -0.00055 0.00055 0.00777
Rh3 0.00040 0.00040 -0.00008
Rh4 0.00165 0.00060 -0.03300
Rh5 -0.00025 0.00025 -0.00254
Rh6 0.00013 0.00016 -0.00001
Rh7 -0.00001 0.00001 0.00021
Rh8 -0.00026 -0.00005 -0.00004
Rh9 -0.00003 0.00003 0.00027
Rh10 -0.00024 -0.00020 -0.00017
Rh11 -0.00029 0.00029 -0.00009
Rh12 0.00011 -0.00009 0.00055
Rh13 -0.00009 -0.00002 -0.00012
Rh14 -0.00001 0.00001 -0.00004
Rh15 -0.00024 -0.00041 -0.00024
Rh16 0.00007 -0.00007 0.00028
Rh17 -0.00005 0.00020 0.00217
Rh18 0.00054 -0.00054 -0.01067
Rh19 -0.00040 -0.00040 -0.00008
Rh20 -0.00060 -0.00165 -0.03300
Rh21 -0.00016 -0.00013 -0.00001
Rh22 0.00008 -0.00008 0.00007
Rh23 0.00005 0.00026 -0.00004
Rh24 -0.00019 0.00019 0.00141
Rh25 0.00005 -0.00005 -0.00008
Rh26 0.00020 0.00024 -0.00017
Rh27 0.00019 -0.00019 0.00007
Rh28 0.00009 -0.00011 0.00055
Rh29 0.00002 0.00009 -0.00012
Rh30 0.00012 -0.00012 0.00017
Rh31 0.00041 0.00024 -0.00024
Rh32 -0.00008 0.00008 -0.00023
Au1 0.00006 0.00008 -0.00026
Au2 0.00008 -0.00008 0.00000
Au3 0.00002 -0.00002 0.00024
Au4 -0.00008 0.00008 -0.00103
Au5 -0.00001 -0.00017 0.00001
Au6 0.00037 0.00069 -0.00941
Au7 -0.00008 -0.00006 -0.00026
Au8 -0.00004 0.00004 -0.00010
Au9 -0.00069 -0.00037 -0.00941
Au10 0.00002 -0.00002 -0.00029
Au11 -0.00005 0.00005 -0.00103
Au12 0.00017 0.00001 0.00001

Ge1 moved by -0.00061 0.00061 0.01498; energy -380373.510171
Ge1 0.00311 -0.00311 -0.11067
Ge2 -0.00017 0.00017 0.02092
Ge3 0.00008 -0.00008 0.00118
Ge4 -0.00007 0.00007 0.00105
Rh1 -0.00022 -0.00012 -0.00239
Rh2 -0.00056 0.00056 -0.00766
Rh3 0.00040 0.00039 0.00018
Rh4 -0.00209 0.00000 0.03363
Rh5 -0.00024 0.00024 0.00188
Rh6 0.00014 0.00017 -0.00005
Rh7 -0.00005 0.00005 -0.00004
Rh8 -0.00026 -0.00006 -0.00011
Rh9 -0.00005 0.00005 -0.00028
Rh10 -0.00021 -0.00016 0.00012
Rh11 -0.00029 0.00029 0.00016
Rh12 0.00007 -0.00012 -0.00020
Rh13 -0.00013 -0.00007 0.00012
Rh14 0.00000 0.00000 -0.00015
Rh15 -0.00025 -0.00038 -0.00041
Rh16 0.00010 -0.00010 -0.00010
Rh17 0.00012 0.00022 -0.00239
Rh18 0.00033 -0.00033 0.01116
Rh19 -0.00039 -0.00040 0.00018
Rh20 0.00000 0.00209 0.03363
Rh21 -0.00017 -0.00014 -0.00005
Rh22 0.00010 -0.00010 -0.00020
Rh23 0.00006 0.00026 -0.00011
Rh24 -0.00015 0.00015 -0.00058
Rh25 0.00004 -0.00004 0.00017
Rh26 0.00016 0.00021 0.00012
Rh27 0.00019 -0.00019 0.00044
Rh28 0.00012 -0.00007 -0.00020
Rh29 0.00007 0.00013 0.00012
Rh30 0.00013 -0.00013 -0.00011
Rh31 0.00038 0.00025 -0.00041
Rh32 -0.00011 0.00011 0.00014
Au1 0.00008 0.00011 0.00036
Au2 0.00008 -0.00008 -0.00027
Au3 0.00001 -0.00001 -0.00022
Au4 0.00003 -0.00003 0.00105
Au5 -0.00001 -0.00016 0.00006
Au6 0.00006 0.00035 0.00900
Au7 -0.00011 -0.00008 0.00036
Au8 -0.00004 0.00004 0.00017
Au9 -0.00035 -0.00006 0.00900
Au10 0.00002 -0.00002 0.00025
Au11 -0.00015 0.00015 0.00103
Au12 0.00016 0.00001 0.00006

Ge2 moved by 0.00000 -0.01500 0.00000; energy -380373.510474
Ge1 0.00108 -0.01027 0.00125
Ge2 0.00022 0.07076 0.00028
Ge3 0.00008 -0.00014 0.00033
Ge4 -0.00006 -0.00246 -0.00017
Rh1 -0.00023 0.01160 -0.00013
Rh2 -0.00059 0.00043 -0.00004
Rh3 0.00041 0.00041 0.00006
Rh4 -0.00007 0.01097 -0.00052
Rh5 -0.00026 -0.00537 -0.00039
Rh6 0.00013 0.00016 -0.00003
Rh7 -0.00002 0.00000 0.00008
Rh8 -0.00027 -0.00016 -0.00007
Rh9 -0.00003 0.00005 0.00000
Rh10 -0.00024 -0.00017 -0.00002
Rh11 -0.00028 0.00031 0.00004
Rh12 0.00007 -0.00030 0.00016
Rh13 -0.00012 -0.00003 0.00000
Rh14 0.00001 0.00003 -0.00010
Rh15 -0.00026 0.00003 -0.00035
Rh16 0.00007 -0.00008 0.00009
Rh17 0.00005 -0.02338 0.00076
Rh18 0.00042 -0.03091 0.00010
Rh19 -0.00041 -0.00042 0.00004
Rh20 -0.00033 -0.02335 -0.00167
Rh21 -0.00014 -0.00011 -0.00002
Rh22 0.00008 -0.00010 -0.00006
Rh23 0.00004 0.00028 -0.00007
Rh24 -0.00017 0.00053 0.00041
Rh25 0.00003 -0.00005 0.00004
Rh26 0.00017 0.00026 -0.00003
Rh27 0.00022 -0.00015 0.00026
Rh28 0.00014 0.00056 0.00018
Rh29 0.00006 0.00010 0.00000
Rh30 0.00013 -0.00017 0.00004
Rh31 0.00038 0.00015 -0.00032
Rh32 -0.00008 0.00008 -0.00005
Au1 0.00007 0.00010 0.00006
Au2 0.00006 -0.00009 -0.00013
Au3 0.00002 0.00000 0.00000
Au4 -0.00002 0.00014 0.00000
Au5 -0.00001 -0.00015 0.00004
Au6 0.00020 0.00084 -0.00013
Au7 -0.00010 -0.00006 0.00007
Au8 -0.00003 0.00005 0.00003
Au9 -0.00051 0.00014 -0.00013
Au10 0.00002 -0.00004 -0.00001
Au11 -0.00011 0.00001 0.00006
Au12 0.00017 -0.00001 0.00004

Ge2 moved by 0.00000 0.01500 0.00000; energy -380373.510472
Ge1 0.00109 0.00811 0.00119
Ge2 0.00014 -0.07112 0.00022
Ge3 0.00009 -0.00002 0.00031
Ge4 -0.00009 0.00261 -0.00017
Rh1 -0.00020 -0.01166 -0.00014
Rh2 -0.00055 0.00071 -0.00002
Rh3 0.00039 0.00039 0.00004
Rh4 -0.00011 -0.01036 -0.00054
Rh5 -0.00024 0.00586 -0.00035
Rh6 0.00014 0.00017 -0.00003
Rh7 -0.00004 0.00006 0.00009
Rh8 -0.00025 0.00004 -0.00007
Rh9 -0.00005 0.00003 -0.00001
Rh10 -0.00021 -0.00019 -0.00003
Rh11 -0.00031 0.00027 0.00002
Rh12 0.00011 0.00009 0.00018
Rh13 -0.00010 -0.00007 0.00000
Rh14 -0.00002 -0.00002 -0.00009
Rh15 -0.00023 -0.00081 -0.00031
Rh16 0.00011 -0.00010 0.00009
Rh17 0.00002 0.02381 0.00077
Rh18 0.00047 0.03003 0.00010
Rh19 -0.00038 -0.00038 0.00005
Rh20 -0.00028 0.02353 -0.00163
Rh21 -0.00019 -0.00015 -0.00004
Rh22 0.00010 -0.00008 -0.00007
Rh23 0.00008 0.00024 -0.00008
Rh24 -0.00018 -0.00019 0.00041
Rh25 0.00006 -0.00004 0.00005
Rh26 0.00019 0.00019 -0.00002
Rh27 0.00017 -0.00023 0.00026
Rh28 0.00007 -0.00075 0.00016
Rh29 0.00004 0.00012 0.00000
Rh30 0.00011 -0.00007 0.00003
Rh31 0.00041 0.00035 -0.00032
Rh32 -0.00010 0.00011 -0.00003
Au1 0.00008 0.00009 0.00007
Au2 0.00009 -0.00007 -0.00013
Au3 0.00002 -0.00004 -0.00001
Au4 -0.00003 -0.00009 0.00000
Au5 -0.00001 -0.00018 0.00004
Au6 0.00021 0.00019 -0.00011
Au7 -0.00010 -0.00008 0.00006
Au8 -0.00005 0.00003 0.00003
Au9 -0.00052 -0.00055 -0.00012
Au10 0.00002 0.00000 0.00000
Au11 -0.00010 0.00020 0.00007
Au12 0.00017 0.00003 0.00003

Ge2 moved by 0.00061 -0.00061 -0.01498; energy -380373.510058
Ge1 0.00146 -0.00146 -0.01974
Ge2 -0.00273 0.00273 0.11363
Ge3 0.00009 -0.00009 -0.00244
Ge4 0.00002 -0.00002 -0.00112
Rh1 0.00073 0.00041 -0.02051
Rh2 -0.00059 0.00059 -0.00003
Rh3 0.00039 0.00039 0.00015
Rh4 0.00096 0.00076 -0.02654
Rh5 -0.00007 0.00007 -0.01631
Rh6 0.00012 0.00017 -0.00009
Rh7 -0.00003 0.00003 0.00017
Rh8 -0.00027 -0.00007 0.00024
Rh9 -0.00002 0.00002 0.00008
Rh10 -0.00023 -0.00018 -0.00011
Rh11 -0.00029 0.00029 -0.00065
Rh12 0.00007 -0.00012 -0.00044
Rh13 -0.00012 -0.00005 0.00001
Rh14 0.00000 0.00000 -0.00022
Rh15 -0.00024 -0.00038 -0.00027
Rh16 0.00010 -0.00010 0.00005
Rh17 -0.00041 -0.00073 -0.02051
Rh18 0.00167 -0.00167 0.01781
Rh19 -0.00039 -0.00039 0.00015
Rh20 -0.00076 -0.00096 -0.02654
Rh21 -0.00017 -0.00012 -0.00009
Rh22 0.00010 -0.00010 -0.00015
Rh23 0.00007 0.00027 0.00024
Rh24 -0.00018 0.00018 0.00428
Rh25 0.00004 -0.00004 0.00008
Rh26 0.00018 0.00023 -0.00011
Rh27 0.00017 -0.00017 -0.00002
Rh28 0.00012 -0.00007 -0.00044
Rh29 0.00005 0.00012 0.00001
Rh30 0.00012 -0.00012 0.00027
Rh31 0.00038 0.00024 -0.00027
Rh32 -0.00009 0.00009 -0.00014
Au1 0.00007 0.00010 0.00016
Au2 0.00008 -0.00008 -0.00011
Au3 0.00002 -0.00002 -0.00009
Au4 -0.00003 0.00003 0.00000
Au5 -0.00001 -0.00017 -0.00002
Au6 0.00021 0.00052 -0.00054
Au7 -0.00010 -0.00007 0.00016
Au8 -0.00005 0.00005 0.00005
Au9 -0.00052 -0.00021 -0.00054
Au10 0.00002 -0.00002 0.00010
Au11 -0.00010 0.00010 0.00042
Au12 0.00017 0.00001 -0.00002

Ge2 moved by -0.00061 0.00061 0.01498; energy -380373.510247
Ge1 0.00072 -0.00072 0.02174
Ge2 0.00307 -0.00307 -0.11277
Ge3 0.00008 -0.00008 0.00306
Ge4 -0.00018 0.00018 0.00077
Rh1 -0.00130 -0.00049 0.02130
Rh2 -0.00055 0.00055 -0.00016
Rh3 0.00041 0.00040 -0.00005
Rh4 -0.00098 -0.00013 0.02408
Rh5 -0.00044 0.00044 0.01605
Rh6 0.00014 0.00015 0.00003
Rh7 -0.00003 0.00003 0.00000
Rh8 -0.00025 -0.00005 -0.00037
Rh9 -0.00006 0.00006 -0.00009
Rh10 -0.00022 -0.00018 0.00006
Rh11 -0.00029 0.00029 0.00071
Rh12 0.00012 -0.00009 0.00083
Rh13 -0.00010 -0.00004 -0.00001
Rh14 -0.00001 0.00001 0.00003
Rh15 -0.00026 -0.00041 -0.00039
Rh16 0.00008 -0.00008 0.00012
Rh17 0.00049 0.00130 0.02130
Rh18 -0.00080 0.00080 -0.01763
Rh19 -0.00040 -0.00041 -0.00005
Rh20 0.00013 0.00098 0.02408
Rh21 -0.00015 -0.00014 0.00003
Rh22 0.00008 -0.00008 0.00004
Rh23 0.00005 0.00025 -0.00037
Rh24 -0.00016 0.00016 -0.00351
Rh25 0.00005 -0.00005 0.00001
Rh26 0.00018 0.00022 0.00006
Rh27 0.00021 -0.00021 0.00056
Rh28 0.00009 -0.00012 0.00083
Rh29 0.00004 0.00010 -0.00001
Rh30 0.00012 -0.00012 -0.00022
Rh31 0.00041 0.00026 -0.00039
Rh32 -0.00010 0.00010 0.00007
Au1 0.00007 0.00009 -0.00002
Au2 0.00008 -0.00008 -0.00015
Au3 0.00002 -0.00002 0.00009
Au4 -0.00003 0.00003 0.00002
Au5 0.00000 -0.00017 0.00010
Au6 0.00020 0.00051 0.00027
Au7 -0.00009 -0.00007 -0.00002
Au8 -0.00003 0.00003 0.00000
Au9 -0.00051 -0.00020 0.00027
Au10 0.00002 -0.00002 -0.00013
Au11 -0.00010 0.00010 -0.00029
Au12 0.00017 0.00000 0.00010

Ge3 moved by 0.00000 -0.01500 0.00000; energy -380373.510565
Ge1 0.00109 -0.00112 0.00117
Ge2 0.00018 -0.00024 0.00009
Ge3 0.00012 0.05869 0.00064
Ge4 -0.00008 -0.00679 -0.00016
Rh1 -0.00020 0.00013 -0.00018
Rh2 -0.00056 0.00050 -0.00002
Rh3 0.00040 0.00046 0.00004
Rh4 -0.00009 0.00038 -0.00054
Rh5 -0.00023 -0.00196 -0.00030
Rh6 0.00013 0.00007 -0.00003
Rh7 -0.00002 0.00001 0.00009
Rh8 -0.00026 -0.00060 -0.00005
Rh9 -0.00003 0.00016 0.00000
Rh10 -0.00022 0.00006 -0.00004
Rh11 -0.00028 -0.00472 0.00002
Rh12 0.00008 0.00891 0.00018
Rh13 -0.00012 -0.00019 0.00001
Rh14 0.00001 0.00068 -0.00009
Rh15 -0.00025 0.00981 -0.00028
Rh16 0.00009 -0.00008 0.00009
Rh17 0.00001 0.00190 -0.00017
Rh18 0.00044 -0.00040 0.00014
Rh19 -0.00040 -0.00037 0.00005
Rh20 -0.00032 0.00002 -0.00052
Rh21 -0.00016 -0.00014 -0.00003
Rh22 0.00010 -0.00020 -0.00006
Rh23 0.00005 -0.00142 -0.00007
Rh24 -0.00019 -0.02822 0.00033
Rh25 0.00005 0.00010 0.00005
Rh26 0.00015 0.00018 -0.00001
Rh27 0.00019 -0.00088 0.00024
Rh28 0.00010 -0.01951 -0.00088
Rh29 0.00005 0.00006 -0.00001
Rh30 0.00012 0.00001 0.00004
Rh31 0.00038 -0.01558 0.00038
Rh32 -0.00009 0.00007 -0.00004
Au1 0.00007 0.00008 0.00007
Au2 0.00007 -0.00006 -0.00013
Au3 0.00002 -0.00002 -0.00001
Au4 -0.00003 0.00005 0.00000
Au5 -0.00001 -0.00015 0.00004
Au6 0.00019 0.00050 -0.00012
Au7 -0.00010 -0.00006 0.00007
Au8 -0.00004 0.00007 0.00003
Au9 -0.00051 -0.00022 -0.00012
Au10 0.00002 -0.00002 -0.00001
Au11 -0.00011 0.00008 0.00007
Au12 0.00017 0.00000 0.00004

Ge3 moved by 0.00000 0.01500 0.00000; energy -380373.510564
Ge1 0.00108 -0.00105 0.00119
Ge2 0.00019 -0.00012 0.00010
Ge3 0.00005 -0.05885 0.00043
Ge4 -0.00007 0.00694 -0.00019
Rh1 -0.00023 -0.00019 -0.00016
Rh2 -0.00058 0.00065 -0.00003
Rh3 0.00040 0.00033 0.00006
Rh4 -0.00009 0.00024 -0.00054
Rh5 -0.00026 0.00246 -0.00030
Rh6 0.00014 0.00026 -0.00003
Rh7 -0.00004 0.00005 0.00009
Rh8 -0.00026 0.00048 -0.00005
Rh9 -0.00005 -0.00008 -0.00001
Rh10 -0.00024 -0.00041 -0.00003
Rh11 -0.00031 0.00531 0.00002
Rh12 0.00010 -0.00913 0.00017
Rh13 -0.00010 0.00009 0.00000
Rh14 -0.00002 -0.00066 -0.00011
Rh15 -0.00025 -0.01059 -0.00028
Rh16 0.00009 -0.00010 0.00009
Rh17 0.00006 -0.00148 -0.00016
Rh18 0.00044 -0.00048 0.00013
Rh19 -0.00040 -0.00043 0.00005
Rh20 -0.00029 0.00016 -0.00056
Rh21 -0.00017 -0.00013 -0.00003
Rh22 0.00008 0.00002 -0.00007
Rh23 0.00007 0.00194 -0.00005
Rh24 -0.00015 0.02856 0.00034
Rh25 0.00004 -0.00019 0.00004
Rh26 0.00020 0.00028 -0.00001
Rh27 0.00019 0.00049 0.00020
Rh28 0.00011 0.01933 -0.00077
Rh29 0.00005 0.00016 0.00000
Rh30 0.00013 -0.00025 0.00005
Rh31 0.00040 0.01608 0.00051
Rh32 -0.00009 0.00012 -0.00004
Au1 0.00007 0.00011 0.00006
Au2 0.00008 -0.00009 -0.00013
Au3 0.00002 -0.00002 0.00000
Au4 -0.00003 0.00000 0.00000
Au5 -0.00001 -0.00018 0.00004
Au6 0.00022 0.00053 -0.00012
Au7 -0.00010 -0.00008 0.00006
Au8 -0.00004 0.00001 0.00003
Au9 -0.00052 -0.00019 -0.00012
Au10 0.00002 -0.00002 -0.00001
Au11 -0.00010 0.00013 0.00007
Au12 0.00016 0.00001 0.00004

Ge3 moved by 0.00061 -0.00061 -0.01498; energy -380373.510243
Ge1 0.00108 -0.00108 0.00030
Ge2 0.00018 -0.00018 -0.00262
Ge3 -0.00242 0.00242 0.10061
Ge4 0.00019 -0.00019 -0.02081
Rh1 -0.00035 -0.00006 0.00209
Rh2 -0.00056 0.00056 0.00149
Rh3 0.00042 0.00042 0.00014
Rh4 -0.00008 0.00031 0.00007
Rh5 -0.00013 0.00013 -0.00602
Rh6 0.00014 0.00015 -0.00021
Rh7 -0.00001 0.00001 -0.00079
Rh8 -0.00022 -0.00008 0.00092
Rh9 -0.00006 0.00006 0.00022
Rh10 -0.00023 -0.00018 -0.00029
Rh11 -0.00012 0.00012 -0.02006
Rh12 0.00098 0.00024 -0.02194
Rh13 -0.00008 -0.00003 0.00011
Rh14 -0.00005 0.00005 0.00287
Rh15 0.00040 0.00002 -0.01450
Rh16 0.00009 -0.00009 0.00013
Rh17 0.00006 0.00035 0.00209
Rh18 0.00043 -0.00043 -0.00170
Rh19 -0.00042 -0.00042 0.00014
Rh20 -0.00031 0.00008 0.00007
Rh21 -0.00015 -0.00014 -0.00021
Rh22 0.00006 -0.00006 0.00020
Rh23 0.00008 0.00022 0.00092
Rh24 0.00098 -0.00098 0.01781
Rh25 0.00005 -0.00005 0.00011
Rh26 0.00018 0.00023 -0.00029
Rh27 0.00025 -0.00025 -0.00376
Rh28 -0.00024 -0.00098 -0.02194
Rh29 0.00003 0.00008 0.00011
Rh30 0.00014 -0.00014 -0.00061
Rh31 -0.00002 -0.00040 -0.01450
Rh32 -0.00011 0.00011 0.00005
Au1 0.00007 0.00009 0.00003
Au2 0.00008 -0.00008 0.00001
Au3 0.00001 -0.00001 -0.00001
Au4 -0.00003 0.00003 -0.00003
Au5 0.00000 -0.00016 -0.00001
Au6 0.00022 0.00052 -0.00015
Au7 -0.00009 -0.00007 0.00003
Au8 -0.00004 0.00004 -0.00005
Au9 -0.00052 -0.00022 -0.00015
Au10 0.00003 -0.00003 0.00003
Au11 -0.00009 0.00009 0.00007
Au12 0.00016 0.00000 -0.00001

Ge3 moved by -0.00061 0.00061 0.01498; energy -380373.510263
Ge1 0.00109 -0.00109 0.00205
Ge2 0.00019 -0.00019 0.00287
Ge3 0.00255 -0.00255 -0.09911
Ge4 -0.00033 0.00033 0.02003
Rh1 -0.00009 0.00000 -0.00246
Rh2 -0.00059 0.00059 -0.00152
Rh3 0.00039 0.00037 -0.00003
Rh4 -0.00011 0.00030 -0.00116
Rh5 -0.00037 0.00037 0.00525
Rh6 0.00012 0.00018 0.00015
Rh7 -0.00005 0.00005 0.00098
Rh8 -0.00031 -0.00003 -0.00106
Rh9 -0.00002 0.00002 -0.00024
Rh10 -0.00022 -0.00017 0.00025
Rh11 -0.00048 0.00048 0.02047
Rh12 -0.00064 -0.00045 0.02096
Rh13 -0.00014 -0.00006 -0.00011
Rh14 0.00004 -0.00004 -0.00311
Rh15 -0.00102 -0.00082 0.01484
Rh16 0.00009 -0.00009 0.00005
Rh17 0.00000 0.00009 -0.00246
Rh18 0.00045 -0.00045 0.00191
Rh19 -0.00037 -0.00039 -0.00003
Rh20 -0.00030 0.00011 -0.00116
Rh21 -0.00018 -0.00012 0.00015
Rh22 0.00012 -0.00012 -0.00035
Rh23 0.00003 0.00031 -0.00106
Rh24 -0.00133 0.00133 -0.01713
Rh25 0.00004 -0.00004 -0.00002
Rh26 0.00017 0.00022 0.00025
Rh27 0.00013 -0.00013 0.00446
Rh28 0.00045 0.00064 0.02096
Rh29 0.00006 0.00014 -0.00011
Rh30 0.00010 -0.00010 0.00067
Rh31 0.00082 0.00102 0.01484
Rh32 -0.00008 0.00008 -0.00013
Au1 0.00008 0.00010 0.00011
Au2 0.00008 -0.00008 -0.00028
Au3 0.00003 -0.00003 0.00001
Au4 -0.00002 0.00002 0.00003
Au5 -0.00001 -0.00017 0.00009
Au6 0.00019 0.00051 -0.00009
Au7 -0.00010 -0.00008 0.00011
Au8 -0.00004 0.00004 0.00010
Au9 -0.00051 -0.00019 -0.00009
Au10 0.00001 -0.00001 -0.00005
Au11 -0.00011 0.00011 0.00006
Au12 0.00017 0.00001 0.00009

Ge4 moved by 0.00000 -0.01500 0.00000; energy -380373.510462
Ge1 0.00107 -0.00116 0.00118
Ge2 0.00020 -0.00272 0.00008
Ge3 0.00008 -0.00695 0.00030
Ge4 -0.00006 0.07248 -0.00059
Rh1 -0.00023 -0.01899 -0.00100
Rh2 -0.00056 0.00073 -0.00002
Rh3 0.00040 0.00038 0.00005
Rh4 -0.00010 0.00030 -0.00054
Rh5 -0.00028 -0.02951 -0.00026
Rh6 0.00012 0.00015 -0.00004
Rh7 -0.00004 0.00008 0.00009
Rh8 -0.00025 -0.00006 -0.00007
Rh9 -0.00004 0.00002 0.00000
Rh10 -0.00023 -0.00022 -0.00002
Rh11 -0.00031 0.00019 0.00002
Rh12 0.00011 0.00819 0.00014
Rh13 -0.00012 -0.00002 0.00000
Rh14 -0.00002 0.00012 -0.00009
Rh15 -0.00024 0.00049 -0.00032
Rh16 0.00010 -0.00004 0.00009
Rh17 0.00004 0.01099 -0.00019
Rh18 0.00045 -0.00521 0.00016
Rh19 -0.00040 -0.00038 0.00005
Rh20 -0.00030 0.00049 -0.00054
Rh21 -0.00017 -0.00013 -0.00003
Rh22 0.00010 -0.00012 -0.00007
Rh23 0.00005 0.00009 -0.00007
Rh24 -0.00018 -0.00179 0.00038
Rh25 0.00006 0.00000 0.00005
Rh26 0.00019 0.00019 -0.00003
Rh27 0.00020 0.00016 0.00027
Rh28 0.00011 -0.02882 0.00141
Rh29 0.00005 0.00010 0.00000
Rh30 0.00012 -0.00016 0.00003
Rh31 0.00039 0.00071 -0.00032
Rh32 -0.00009 0.00005 -0.00004
Au1 0.00007 0.00010 0.00006
Au2 0.00009 -0.00008 -0.00013
Au3 0.00002 -0.00002 0.00000
Au4 -0.00003 0.00002 0.00000
Au5 -0.00001 -0.00016 0.00004
Au6 0.00020 0.00066 -0.00012
Au7 -0.00010 -0.00007 0.00007
Au8 -0.00004 0.00004 0.00003
Au9 -0.00052 -0.00022 -0.00013
Au10 0.00002 -0.00002 -0.00001
Au11 -0.00010 0.00012 0.00007
Au12 0.00017 0.00000 0.00004

Ge4 moved by 0.00000 0.01500 0.00000; energy -380373.510463
Ge1 0.00110 -0.00101 0.00117
Ge2 0.00017 0.00235 0.00007
Ge3 0.00009 0.00678 0.00027
Ge4 -0.00009 -0.07233 -0.00064
Rh1 -0.00020 0.01892 -0.00093
Rh2 -0.00058 0.00041 -0.00002
Rh3 0.00041 0.00042 0.00005
Rh4 -0.00008 0.00032 -0.00053
Rh5 -0.00022 0.03001 -0.00029
Rh6 0.00014 0.00017 -0.00002
Rh7 -0.00002 -0.00002 0.00008
Rh8 -0.00027 -0.00006 -0.00007
Rh9 -0.00004 0.00006 -0.00001
Rh10 -0.00023 -0.00013 -0.00002
Rh11 -0.00027 0.00040 0.00001
Rh12 0.00007 -0.00841 0.00012
Rh13 -0.00010 -0.00007 -0.00001
Rh14 0.00000 -0.00011 -0.00010
Rh15 -0.00026 -0.00128 -0.00031
Rh16 0.00008 -0.00014 0.00009
Rh17 0.00003 -0.01057 -0.00017
Rh18 0.00043 0.00433 0.00017
Rh19 -0.00040 -0.00042 0.00005
Rh20 -0.00031 -0.00030 -0.00055
Rh21 -0.00016 -0.00014 -0.00003
Rh22 0.00009 -0.00006 -0.00006
Rh23 0.00006 0.00043 -0.00007
Rh24 -0.00016 0.00213 0.00040
Rh25 0.00003 -0.00009 0.00005
Rh26 0.00017 0.00027 -0.00003
Rh27 0.00018 -0.00055 0.00028
Rh28 0.00011 0.02863 0.00143
Rh29 0.00005 0.00012 0.00000
Rh30 0.00012 -0.00009 0.00004
Rh31 0.00040 -0.00021 -0.00032
Rh32 -0.00009 0.00014 -0.00004
Au1 0.00007 0.00009 0.00007
Au2 0.00007 -0.00008 -0.00013
Au3 0.00002 -0.00002 0.00000
Au4 -0.00002 0.00003 0.00000
Au5 0.00000 -0.00017 0.00004
Au6 0.00021 0.00037 -0.00011
Au7 -0.00009 -0.00007 0.00006
Au8 -0.00004 0.00004 0.00003
Au9 -0.00051 -0.00019 -0.00012
Au10 0.00002 -0.00002 -0.00001
Au11 -0.00011 0.00009 0.00007
Au12 0.00016 0.00001 0.00004

Ge4 moved by 0.00061 -0.00061 -0.01498; energy -380373.510175
Ge1 0.00108 -0.00108 -0.00010
Ge2 0.00029 -0.00029 -0.00089
Ge3 0.00034 -0.00034 -0.01995
Ge4 -0.00300 0.00300 0.11201
Rh1 -0.00061 -0.00088 -0.01905
Rh2 -0.00059 0.00059 0.00257
Rh3 0.00041 0.00039 0.00008
Rh4 -0.00009 0.00031 -0.00091
Rh5 0.00097 -0.00097 0.01881
Rh6 0.00014 0.00016 0.00008
Rh7 -0.00002 0.00002 0.00024
Rh8 -0.00026 -0.00005 -0.00008
Rh9 -0.00006 0.00006 -0.00021
Rh10 -0.00022 -0.00017 0.00011
Rh11 -0.00029 0.00029 -0.00344
Rh12 0.00115 0.00023 -0.02683
Rh13 -0.00011 -0.00005 0.00001
Rh14 -0.00001 0.00001 0.00053
Rh15 -0.00025 -0.00035 0.00071
Rh16 0.00008 -0.00008 0.00005
Rh17 0.00088 0.00061 -0.01905
Rh18 0.00060 -0.00060 -0.01454
Rh19 -0.00039 -0.00041 0.00008
Rh20 -0.00031 0.00009 -0.00091
Rh21 -0.00016 -0.00014 0.00008
Rh22 0.00008 -0.00008 -0.00034
Rh23 0.00005 0.00026 -0.00008
Rh24 -0.00010 0.00010 -0.00429
Rh25 0.00005 -0.00005 0.00022
Rh26 0.00017 0.00022 0.00011
Rh27 0.00020 -0.00020 0.00192
Rh28 -0.00023 -0.00115 -0.02683
Rh29 0.00005 0.00011 0.00001
Rh30 0.00013 -0.00013 -0.00032
Rh31 0.00035 0.00025 0.00071
Rh32 -0.00009 0.00009 -0.00015
Au1 0.00007 0.00010 0.00005
Au2 0.00008 -0.00008 -0.00022
Au3 0.00002 -0.00002 -0.00003
Au4 -0.00003 0.00003 -0.00001
Au5 -0.00001 -0.00017 0.00006
Au6 0.00020 0.00051 -0.00027
Au7 -0.00010 -0.00007 0.00005
Au8 -0.00003 0.00003 0.00011
Au9 -0.00051 -0.00020 -0.00027
Au10 0.00002 -0.00002 0.00000
Au11 -0.00010 0.00010 0.00009
Au12 0.00017 0.00001 0.00006

Ge4 moved by -0.00061 0.00061 0.01498; energy -380373.510138
Ge1 0.00109 -0.00109 0.00246
Ge2 0.00008 -0.00008 0.00100
Ge3 -0.00019 0.00019 0.02088
Ge4 0.00291 -0.00291 -0.11378
Rh1 0.00017 0.00069 0.01779
Rh2 -0.00055 0.00055 -0.00255
Rh3 0.00039 0.00040 0.00002
Rh4 -0.00010 0.00031 -0.00019
Rh5 -0.00146 0.00146 -0.01937
Rh6 0.00012 0.00017 -0.00014
Rh7 -0.00004 0.00004 -0.00005
Rh8 -0.00027 -0.00007 -0.00004
Rh9 -0.00002 0.00002 0.00020
Rh10 -0.00024 -0.00019 -0.00016
Rh11 -0.00030 0.00030 0.00354
Rh12 -0.00116 -0.00046 0.02874
Rh13 -0.00011 -0.00005 -0.00001
Rh14 -0.00001 0.00001 -0.00074
Rh15 -0.00024 -0.00044 -0.00136
Rh16 0.00010 -0.00010 0.00013
Rh17 -0.00069 -0.00017 0.01779
Rh18 0.00029 -0.00029 0.01437
Rh19 -0.00040 -0.00039 0.00002
Rh20 -0.00031 0.00010 -0.00019
Rh21 -0.00017 -0.00012 -0.00014
Rh22 0.00010 -0.00010 0.00021
Rh23 0.00007 0.00027 -0.00004
Rh24 -0.00024 0.00024 0.00532
Rh25 0.00004 -0.00004 -0.00013
Rh26 0.00019 0.00024 -0.00016
Rh27 0.00019 -0.00019 -0.00148
Rh28 0.00046 0.00116 0.02874
Rh29 0.00005 0.00011 -0.00001
Rh30 0.00011 -0.00011 0.00040
Rh31 0.00044 0.00024 -0.00136
Rh32 -0.00009 0.00009 0.00007
Au1 0.00007 0.00010 0.00008
Au2 0.00008 -0.00008 -0.00005
Au3 0.00002 -0.00002 0.00004
Au4 -0.00002 0.00002 0.00001
Au5 -0.00001 -0.00017 0.00002
Au6 0.00021 0.00052 0.00003
Au7 -0.00010 -0.00007 0.00008
Au8 -0.00004 0.00004 -0.00005
Au9 -0.00052 -0.00021 0.00003
Au10 0.00002 -0.00002 -0.00001
Au11 -0.00011 0.00011 0.00005
Au12 0.00017 0.00001 0.00002

Rh1 moved by 0.00000 -0.01500 0.00000; energy -380373.509707
Ge1 0.00106 0.00112 0.00117
Ge2 0.00020 0.01145 -0.00028
Ge3 0.00006 0.00007 0.00030
Ge4 -0.00007 -0.01888 0.00077
Rh1 -0.00021 0.17249 0.00130
Rh2 -0.00045 -0.00555 0.00001
Rh3 0.00040 0.00037 0.00004
Rh4 -0.00017 -0.00733 -0.00076
Rh5 -0.00026 0.00398 -0.00085
Rh6 0.00013 0.00014 -0.00002
Rh7 -0.00002 0.00006 0.00008
Rh8 -0.00026 -0.00021 -0.00007
Rh9 -0.00003 0.00003 0.00002
Rh10 -0.00022 -0.00014 0.00000
Rh11 -0.00026 0.00010 0.00003
Rh12 0.00010 0.00135 0.00021
Rh13 -0.00009 -0.00001 -0.00001
Rh14 0.00001 0.00011 -0.00010
Rh15 -0.00026 0.00042 -0.00028
Rh16 0.00011 -0.00007 0.00006
Rh17 0.00008 -0.10461 -0.00027
Rh18 0.00040 -0.05681 -0.00131
Rh19 -0.00034 -0.00040 0.00007
Rh20 -0.00030 0.00392 -0.00041
Rh21 -0.00018 -0.00016 -0.00004
Rh22 0.00008 -0.00010 -0.00006
Rh23 0.00005 0.00037 -0.00008
Rh24 -0.00013 0.00239 0.00039
Rh25 0.00004 -0.00004 0.00004
Rh26 0.00018 0.00013 -0.00003
Rh27 0.00018 -0.00028 0.00028
Rh28 0.00009 -0.00383 0.00029
Rh29 0.00003 0.00014 -0.00001
Rh30 0.00008 -0.00016 0.00001
Rh31 0.00038 0.00019 -0.00040
Rh32 -0.00013 0.00009 -0.00001
Au1 0.00007 0.00008 0.00005
Au2 0.00005 -0.00008 -0.00011
Au3 0.00003 0.00000 0.00000
Au4 -0.00002 0.00004 0.00000
Au5 -0.00001 -0.00019 0.00002
Au6 0.00016 -0.00012 -0.00011
Au7 -0.00009 -0.00005 0.00007
Au8 -0.00002 0.00004 0.00002
Au9 -0.00053 -0.00013 -0.00014
Au10 0.00001 -0.00004 0.00000
Au11 -0.00012 0.00007 0.00007
Au12 0.00017 0.00002 0.00005

Rh1 moved by 0.00000 0.01500 0.00000; energy -380373.509706
Ge1 0.00111 -0.00328 0.00118
Ge2 0.00017 -0.01182 -0.00023
Ge3 0.00011 -0.00024 0.00037
Ge4 -0.00008 0.01904 0.00080
Rh1 -0.00023 -0.17257 0.00115
Rh2 -0.00069 0.00669 -0.00003
Rh3 0.00041 0.00043 0.00007
Rh4 -0.00002 0.00794 -0.00075
Rh5 -0.00023 -0.00348 -0.00093
Rh6 0.00014 0.00019 -0.00003
Rh7 -0.00004 0.00000 0.00009
Rh8 -0.00027 0.00009 -0.00007
Rh9 -0.00005 0.00005 -0.00003
Rh10 -0.00023 -0.00022 -0.00004
Rh11 -0.00032 0.00048 0.00006
Rh12 0.00008 -0.00156 0.00033
Rh13 -0.00013 -0.00009 0.00001
Rh14 -0.00002 -0.00010 -0.00010
Rh15 -0.00024 -0.00121 -0.00040
Rh16 0.00007 -0.00011 0.00011
Rh17 0.00000 0.10504 -0.00025
Rh18 0.00048 0.05593 -0.00121
Rh19 -0.00045 -0.00041 0.00003
Rh20 -0.00032 -0.00373 -0.00047
Rh21 -0.00015 -0.00011 -0.00003
Rh22 0.00010 -0.00008 -0.00007
Rh23 0.00006 0.00015 -0.00006
Rh24 -0.00022 -0.00204 0.00039
Rh25 0.00005 -0.00005 0.00005
Rh26 0.00018 0.00032 -0.00001
Rh27 0.00020 -0.00011 0.00026
Rh28 0.00012 0.00364 0.00023
Rh29 0.00006 0.00008 0.00000
Rh30 0.00016 -0.00008 0.00004
Rh31 0.00041 0.00031 -0.00035
Rh32 -0.00005 0.00009 -0.00006
Au1 0.00007 0.00011 0.00008
Au2 0.00010 -0.00008 -0.00014
Au3 0.00001 -0.00004 0.00000
Au4 -0.00003 0.00001 0.00001
Au5 -0.00001 -0.00015 0.00005
Au6 0.00025 0.00115 -0.00015
Au7 -0.00010 -0.00009 0.00006
Au8 -0.00006 0.00004 0.00004
Au9 -0.00050 -0.00028 -0.00011
Au10 0.00003 0.00000 -0.00002
Au11 -0.00009 0.00014 0.00007
Au12 0.00016 -0.00001 0.00003

Rh1 moved by -0.01500 0.00000 0.00000; energy -380373.509677
Ge1 0.00109 -0.00107 0.00123
Ge2 -0.02342 -0.00020 -0.00100
Ge3 0.00177 -0.00006 0.00030
Ge4 0.01071 0.00006 0.00020
Rh1 0.17667 -0.00002 -0.00132
Rh2 0.00158 0.00047 -0.00004
Rh3 0.00040 0.00035 0.00004
Rh4 -0.00476 0.00028 -0.00060
Rh5 -0.05445 0.00027 0.00099
Rh6 0.00012 0.00016 -0.00002
Rh7 0.00003 0.00003 0.00007
Rh8 -0.00029 -0.00007 -0.00008
Rh9 -0.00002 0.00003 0.00002
Rh10 -0.00006 -0.00018 -0.00002
Rh11 -0.00021 0.00027 0.00003
Rh12 0.00352 -0.00009 0.00015
Rh13 -0.00011 -0.00005 -0.00002
Rh14 -0.00015 0.00000 -0.00009
Rh15 0.00020 -0.00041 -0.00039
Rh16 0.00011 -0.00007 0.00008
Rh17 -0.10479 0.00022 -0.00002
Rh18 0.00331 -0.00039 0.00054
Rh19 -0.00044 -0.00041 0.00006
Rh20 0.00232 0.00013 -0.00059
Rh21 -0.00013 -0.00013 -0.00003
Rh22 0.00013 -0.00009 -0.00004
Rh23 0.00054 0.00026 -0.00006
Rh24 -0.00698 0.00017 0.00039
Rh25 -0.00003 -0.00005 0.00003
Rh26 0.00002 0.00023 -0.00001
Rh27 0.00055 -0.00016 0.00027
Rh28 -0.00558 -0.00012 0.00032
Rh29 0.00000 0.00009 0.00000
Rh30 -0.00001 -0.00009 -0.00001
Rh31 -0.00151 0.00025 -0.00029
Rh32 -0.00005 0.00013 -0.00003
Au1 0.00005 0.00009 0.00007
Au2 0.00009 -0.00006 -0.00012
Au3 0.00000 -0.00002 0.00000
Au4 -0.00005 0.00002 0.00000
Au5 0.00000 -0.00017 0.00004
Au6 -0.00007 0.00053 -0.00014
Au7 -0.00008 -0.00007 0.00006
Au8 -0.00005 0.00001 0.00002
Au9 -0.00010 -0.00018 -0.00011
Au10 0.00003 -0.00001 -0.00001
Au11 -0.00006 0.00011 0.00006
Au12 0.00016 0.00001 0.00002

Rh1 moved by 0.01500 0.00000 0.00000; energy -380373.509675
Ge1 0.00108 -0.00110 0.00121
Ge2 0.02378 -0.00017 -0.00111
Ge3 -0.00161 -0.00010 0.00042
Ge4 -0.01086 0.00009 0.00009
Rh1 -0.17711 -0.00005 -0.00119
Rh2 -0.00272 0.00067 -0.00004
Rh3 0.00041 0.00044 0.00006
Rh4 0.00457 0.00033 -0.00057
Rh5 0.05395 0.00022 0.00087
Rh6 0.00014 0.00017 -0.00003
Rh7 -0.00008 0.00002 0.00010
Rh8 -0.00023 -0.00004 -0.00007
Rh9 -0.00006 0.00005 -0.00003
Rh10 -0.00039 -0.00017 -0.00002
Rh11 -0.00038 0.00032 0.00006
Rh12 -0.00334 -0.00012 0.00005
Rh13 -0.00011 -0.00005 0.00001
Rh14 0.00014 0.00001 -0.00010
Rh15 -0.00070 -0.00038 -0.00031
Rh16 0.00007 -0.00011 0.00010
Rh17 0.10486 0.00022 0.00000
Rh18 -0.00243 -0.00049 0.00063
Rh19 -0.00036 -0.00039 0.00004
Rh20 -0.00293 0.00006 -0.00067
Rh21 -0.00020 -0.00014 -0.00003
Rh22 0.00005 -0.00009 -0.00007
Rh23 -0.00042 0.00026 -0.00005
Rh24 0.00664 0.00017 0.00035
Rh25 0.00012 -0.00004 0.00005
Rh26 0.00034 0.00023 -0.00005
Rh27 -0.00017 -0.00022 0.00026
Rh28 0.00580 -0.00006 0.00050
Rh29 0.00009 0.00013 0.00001
Rh30 0.00026 -0.00015 0.00005
Rh31 0.00229 0.00025 -0.00042
Rh32 -0.00013 0.00006 -0.00005
Au1 0.00009 0.00010 0.00007
Au2 0.00007 -0.00009 -0.00014
Au3 0.00003 -0.00002 0.00000
Au4 -0.00001 0.00003 0.00000
Au5 -0.00001 -0.00017 0.00003
Au6 0.00048 0.00051 -0.00010
Au7 -0.00011 -0.00007 0.00007
Au8 -0.00003 0.00006 0.00004
Au9 -0.00093 -0.00023 -0.00013
Au10 0.00001 -0.00003 -0.00001
Au11 -0.00015 0.00010 0.00007
Au12 0.00017 0.00001 0.00006

Rh1 moved by 0.00061 -0.00061 -0.01498; energy -380373.510001
Ge1 0.00107 -0.00102 0.00352
Ge2 0.00123 0.00031 -0.02126
Ge3 0.00002 -0.00009 0.00252
Ge4 -0.00050 -0.00066 -0.01828
Rh1 -0.00735 0.00714 0.13679
Rh2 -0.00064 0.00034 -0.00502
Rh3 0.00042 0.00038 0.00011
Rh4 0.00015 -0.00004 -0.00558
Rh5 0.00180 0.00042 -0.05693
Rh6 0.00011 0.00018 -0.00009
Rh7 0.00000 0.00005 0.00011
Rh8 -0.00023 -0.00007 -0.00008
Rh9 -0.00005 0.00005 -0.00009
Rh10 -0.00024 -0.00018 0.00002
Rh11 -0.00033 0.00026 0.00035
Rh12 -0.00002 0.00001 0.00638
Rh13 -0.00010 -0.00006 0.00005
Rh14 0.00000 0.00002 -0.00013
Rh15 -0.00030 -0.00036 -0.00058
Rh16 0.00008 -0.00011 0.00016
Rh17 0.00431 -0.00402 0.02087
Rh18 0.00029 -0.00299 -0.06091
Rh19 -0.00041 -0.00036 -0.00007
Rh20 -0.00045 0.00029 0.00608
Rh21 -0.00012 -0.00016 0.00010
Rh22 0.00006 -0.00011 -0.00006
Rh23 0.00004 0.00029 -0.00066
Rh24 0.00011 0.00025 -0.00411
Rh25 0.00005 -0.00004 -0.00001
Rh26 0.00018 0.00022 0.00022
Rh27 0.00019 -0.00017 0.00101
Rh28 0.00035 -0.00027 -0.00426
Rh29 0.00004 0.00011 -0.00009
Rh30 0.00012 -0.00013 -0.00017
Rh31 0.00048 0.00024 0.00023
Rh32 -0.00010 0.00010 0.00001
Au1 0.00006 0.00010 0.00005
Au2 0.00008 -0.00008 -0.00013
Au3 0.00002 -0.00003 0.00001
Au4 -0.00002 0.00002 0.00019
Au5 0.00000 -0.00017 0.00000
Au6 0.00022 0.00048 -0.00063
Au7 -0.00008 -0.00008 0.00009
Au8 -0.00003 0.00004 0.00000
Au9 -0.00055 -0.00021 0.00017
Au10 0.00002 -0.00001 -0.00007
Au11 -0.00011 0.00011 0.00002
Au12 0.00015 0.00001 0.00013

Rh1 moved by -0.00061 0.00061 0.01498; energy -380373.509944
Ge1 0.00109 -0.00115 -0.00103
Ge2 -0.00070 -0.00065 0.02056
Ge3 0.00015 -0.00008 -0.00204
Ge4 0.00036 0.00095 0.01857
Rh1 0.00711 -0.00698 -0.13680
Rh2 -0.00050 0.00080 0.00494
Rh3 0.00039 0.00042 0.00001
Rh4 -0.00034 0.00064 0.00419
Rh5 -0.00262 0.00006 0.05883
Rh6 0.00016 0.00015 0.00003
Rh7 -0.00006 0.00001 0.00005
Rh8 -0.00030 -0.00005 -0.00004
Rh9 -0.00004 0.00003 0.00009
Rh10 -0.00021 -0.00017 -0.00007
Rh11 -0.00026 0.00032 -0.00032
Rh12 0.00022 -0.00023 -0.00603
Rh13 -0.00012 -0.00004 -0.00006
Rh14 -0.00001 0.00000 -0.00006
Rh15 -0.00020 -0.00043 -0.00015
Rh16 0.00010 -0.00007 0.00002
Rh17 -0.00422 0.00446 -0.02114
Rh18 0.00056 0.00176 0.05828
Rh19 -0.00039 -0.00044 0.00015
Rh20 -0.00017 -0.00009 -0.00702
Rh21 -0.00021 -0.00010 -0.00015
Rh22 0.00012 -0.00007 -0.00003
Rh23 0.00007 0.00023 0.00055
Rh24 -0.00046 0.00009 0.00497
Rh25 0.00005 -0.00006 0.00009
Rh26 0.00017 0.00023 -0.00026
Rh27 0.00020 -0.00021 -0.00041
Rh28 -0.00015 0.00008 0.00501
Rh29 0.00005 0.00011 0.00008
Rh30 0.00012 -0.00011 0.00018
Rh31 0.00031 0.00026 -0.00095
Rh32 -0.00008 0.00008 -0.00007
Au1 0.00008 0.00009 0.00009
Au2 0.00008 -0.00008 -0.00013
Au3 0.00002 -0.00001 0.00000
Au4 -0.00003 0.00003 -0.00019
Au5 -0.00002 -0.00016 0.00007
Au6 0.00019 0.00055 0.00040
Au7 -0.00011 -0.00007 0.00004
Au8 -0.00004 0.00003 0.00004
Au9 -0.00048 -0.00019 -0.00042
Au10 0.00002 -0.00003 0.00005
Au11 -0.00010 0.00010 0.00012
Au12 0.00018 0.00000 -0.00006

Rh2 moved by 0.00000 -0.01500 0.00000; energy -380373.510653
Ge1 0.00115 -0.00105 0.00130
Ge2 0.00017 -0.00033 0.00011
Ge3 0.00010 -0.00016 0.00031
Ge4 -0.00006 0.00023 -0.00018
Rh1 -0.00031 -0.00616 -0.00014
Rh2 -0.00072 0.04587 -0.00049
Rh3 0.00042 0.00051 0.00005
Rh4 0.00000 -0.04119 0.00096
Rh5 -0.00027 -0.00009 -0.00033
Rh6 0.00014 -0.00010 -0.00003
Rh7 -0.00003 0.00007 0.00009
Rh8 -0.00029 -0.00018 -0.00007
Rh9 -0.00004 -0.00020 0.00000
Rh10 -0.00021 -0.00001 -0.00003
Rh11 -0.00029 0.00017 0.00005
Rh12 0.00008 -0.00029 0.00020
Rh13 -0.00009 -0.00001 0.00000
Rh14 -0.00002 0.00007 -0.00009
Rh15 -0.00028 -0.00042 -0.00033
Rh16 0.00005 -0.00024 0.00010
Rh17 0.00015 0.00236 -0.00022
Rh18 0.00043 0.00103 0.00016
Rh19 -0.00039 -0.00040 0.00004
Rh20 -0.00031 0.01232 -0.00090
Rh21 -0.00016 0.00010 -0.00004
Rh22 0.00008 -0.00019 -0.00006
Rh23 0.00011 0.00040 -0.00009
Rh24 -0.00017 0.00024 0.00042
Rh25 0.00004 0.00021 0.00005
Rh26 0.00017 0.00007 -0.00002
Rh27 0.00018 -0.00007 0.00028
Rh28 0.00010 -0.00029 0.00013
Rh29 0.00003 0.00011 -0.00001
Rh30 0.00011 -0.00018 0.00002
Rh31 0.00043 0.00029 -0.00034
Rh32 -0.00009 0.00024 -0.00004
Au1 0.00007 0.00051 0.00007
Au2 0.00006 -0.00028 -0.00015
Au3 0.00002 -0.00064 0.00002
Au4 -0.00002 -0.00006 0.00001
Au5 -0.00001 0.00021 0.00004
Au6 0.00023 -0.02872 -0.00116
Au7 -0.00010 -0.00065 0.00006
Au8 -0.00003 0.00032 0.00004
Au9 -0.00050 0.01331 0.00016
Au10 0.00003 0.00057 -0.00002
Au11 -0.00011 0.00316 0.00000
Au12 0.00016 -0.00045 0.00003

Rh2 moved by 0.00000 0.01500 0.00000; energy -380373.510679
Ge1 0.00101 -0.00111 0.00130
Ge2 0.00020 -0.00004 0.00006
Ge3 0.00007 -0.00001 0.00034
Ge4 -0.00009 -0.00008 -0.00022
Rh1 -0.00012 0.00609 -0.00017
Rh2 -0.00041 -0.04473 -0.00065
Rh3 0.00039 0.00029 0.00007
Rh4 -0.00018 0.04180 0.00112
Rh5 -0.00022 0.00059 -0.00031
Rh6 0.00012 0.00043 -0.00004
Rh7 -0.00003 -0.00001 0.00007
Rh8 -0.00024 0.00007 -0.00008
Rh9 -0.00004 0.00028 -0.00002
Rh10 -0.00024 -0.00035 -0.00001
Rh11 -0.00030 0.00041 0.00002
Rh12 0.00010 0.00008 0.00015
Rh13 -0.00013 -0.00009 0.00000
Rh14 0.00000 -0.00006 -0.00010
Rh15 -0.00021 -0.00037 -0.00033
Rh16 0.00013 0.00006 0.00008
Rh17 -0.00009 -0.00193 -0.00019
Rh18 0.00046 -0.00191 0.00019
Rh19 -0.00041 -0.00040 0.00004
Rh20 -0.00031 -0.01214 -0.00090
Rh21 -0.00017 -0.00037 -0.00002
Rh22 0.00010 0.00001 -0.00006
Rh23 0.00001 0.00012 -0.00005
Rh24 -0.00018 0.00011 0.00040
Rh25 0.00005 -0.00030 0.00005
Rh26 0.00019 0.00038 -0.00003
Rh27 0.00020 -0.00031 0.00024
Rh28 0.00011 0.00011 0.00020
Rh29 0.00006 0.00011 0.00001
Rh30 0.00013 -0.00007 0.00004
Rh31 0.00036 0.00021 -0.00032
Rh32 -0.00009 -0.00006 -0.00004
Au1 0.00007 -0.00032 0.00007
Au2 0.00009 0.00012 -0.00012
Au3 0.00002 0.00060 0.00000
Au4 -0.00003 0.00011 0.00004
Au5 -0.00001 -0.00054 0.00005
Au6 0.00018 0.02975 -0.00107
Au7 -0.00009 0.00051 0.00006
Au8 -0.00004 -0.00025 0.00002
Au9 -0.00053 -0.01372 0.00009
Au10 0.00001 -0.00061 -0.00003
Au11 -0.00010 -0.00295 0.00000
Au12 0.00017 0.00046 0.00004

Rh2 moved by 0.00061 -0.00061 -0.01498; energy -380373.509903
Ge1 0.00104 -0.00104 0.00890
Ge2 0.00019 -0.00019 0.00026
Ge3 0.00008 -0.00008 0.00182
Ge4 -0.00008 0.00008 0.00235
Rh1 -0.00030 -0.00026 -0.00514
Rh2 -0.00245 0.00245 0.15981
Rh3 0.00042 0.00042 0.00022
Rh4 -0.00062 -0.00142 -0.03685
Rh5 -0.00021 0.00021 0.00156
Rh6 0.00014 0.00016 -0.00010
Rh7 -0.00003 0.00003 0.00031
Rh8 -0.00027 -0.00006 -0.00016
Rh9 -0.00003 0.00003 -0.00036
Rh10 -0.00022 -0.00016 0.00008
Rh11 -0.00029 0.00029 0.00034
Rh12 0.00005 -0.00013 -0.00018
Rh13 -0.00011 -0.00005 0.00002
Rh14 -0.00003 0.00003 -0.00027
Rh15 -0.00027 -0.00042 -0.00055
Rh16 0.00011 -0.00011 -0.00062
Rh17 0.00026 0.00030 -0.00514
Rh18 0.00038 -0.00038 -0.01652
Rh19 -0.00042 -0.00042 0.00022
Rh20 0.00142 0.00062 -0.03685
Rh21 -0.00016 -0.00014 -0.00010
Rh22 0.00009 -0.00009 -0.00036
Rh23 0.00006 0.00027 -0.00016
Rh24 -0.00015 0.00015 -0.00067
Rh25 0.00003 -0.00003 0.00038
Rh26 0.00016 0.00022 0.00008
Rh27 0.00019 -0.00019 0.00046
Rh28 0.00013 -0.00005 -0.00018
Rh29 0.00005 0.00011 0.00002
Rh30 0.00015 -0.00015 0.00004
Rh31 0.00042 0.00027 -0.00055
Rh32 -0.00012 0.00012 0.00075
Au1 0.00010 0.00012 -0.00014
Au2 0.00010 -0.00010 -0.00075
Au3 0.00004 -0.00004 -0.00113
Au4 -0.00002 0.00002 -0.00102
Au5 0.00002 -0.00015 -0.00012
Au6 -0.00035 -0.00077 -0.03556
Au7 -0.00012 -0.00010 -0.00014
Au8 -0.00007 0.00007 0.00058
Au9 0.00077 0.00035 -0.03556
Au10 0.00001 -0.00001 0.00116
Au11 -0.00024 0.00024 -0.00006
Au12 0.00015 -0.00002 -0.00012

Rh2 moved by -0.00061 0.00061 0.01498; energy -380373.509706
Ge1 0.00108 -0.00108 -0.00653
Ge2 0.00016 -0.00016 0.00012
Ge3 0.00009 -0.00009 -0.00119
Ge4 -0.00007 0.00007 -0.00278
Rh1 -0.00012 0.00020 0.00484
Rh2 0.00139 -0.00139 -0.16004
Rh3 0.00038 0.00038 -0.00013
Rh4 0.00045 0.00220 0.03766
Rh5 -0.00028 0.00028 -0.00221
Rh6 0.00012 0.00017 0.00004
Rh7 -0.00003 0.00003 -0.00013
Rh8 -0.00025 -0.00006 0.00001
Rh9 -0.00004 0.00004 0.00034
Rh10 -0.00023 -0.00019 -0.00013
Rh11 -0.00029 0.00029 -0.00028
Rh12 0.00013 -0.00009 0.00053
Rh13 -0.00011 -0.00004 -0.00003
Rh14 0.00001 -0.00001 0.00009
Rh15 -0.00022 -0.00037 -0.00009
Rh16 0.00007 -0.00007 0.00081
Rh17 -0.00020 0.00012 0.00484
Rh18 0.00048 -0.00048 0.01715
Rh19 -0.00038 -0.00038 -0.00013
Rh20 -0.00220 -0.00045 0.03766
Rh21 -0.00017 -0.00012 0.00004
Rh22 0.00009 -0.00009 0.00024
Rh23 0.00006 0.00025 0.00001
Rh24 -0.00019 0.00019 0.00148
Rh25 0.00006 -0.00006 -0.00026
Rh26 0.00019 0.00023 -0.00013
Rh27 0.00019 -0.00019 0.00005
Rh28 0.00009 -0.00013 0.00053
Rh29 0.00004 0.00011 -0.00003
Rh30 0.00009 -0.00009 0.00002
Rh31 0.00037 0.00022 -0.00009
Rh32 -0.00007 0.00007 -0.00084
Au1 0.00004 0.00007 0.00031
Au2 0.00006 -0.00006 0.00047
Au3 0.00000 0.00000 0.00115
Au4 -0.00004 0.00004 0.00108
Au5 -0.00003 -0.00019 0.00020
Au6 0.00074 0.00163 0.03327
Au7 -0.00007 -0.00004 0.00031
Au8 -0.00001 0.00001 -0.00050
Au9 -0.00163 -0.00074 0.03327
Au10 0.00003 -0.00003 -0.00121
Au11 0.00003 -0.00003 -0.00001
Au12 0.00019 0.00003 0.00020

Rh3 moved by 0.00000 -0.01500 0.00000; energy -380373.509793
Ge1 0.00108 -0.00104 0.00118
Ge2 0.00017 -0.00017 0.00009
Ge3 0.00008 -0.00002 0.00034
Ge4 -0.00008 0.00005 -0.00021
Rh1 -0.00026 -0.00006 -0.00018
Rh2 -0.00056 0.00068 0.00000
Rh3 0.00040 0.16219 0.00142
Rh4 -0.00011 0.00035 -0.00054
Rh5 -0.00025 0.00030 -0.00031
Rh6 0.00015 0.00108 -0.00014
Rh7 -0.00004 0.00032 0.00002
Rh8 -0.00023 -0.00044 -0.00009
Rh9 -0.00006 0.00138 0.00006
Rh10 -0.00021 0.00010 -0.00003
Rh11 -0.00029 0.00083 0.00006
Rh12 0.00008 0.00000 0.00018
Rh13 -0.00011 -0.00043 0.00005
Rh14 -0.00002 0.00000 -0.00007
Rh15 -0.00026 -0.00092 -0.00031
Rh16 0.00008 -0.01138 -0.00021
Rh17 0.00009 0.00018 -0.00014
Rh18 0.00046 -0.00046 0.00012
Rh19 -0.00043 -0.07095 0.00012
Rh20 -0.00031 0.00015 -0.00053
Rh21 -0.00016 -0.00484 0.00011
Rh22 0.00009 0.00120 -0.00009
Rh23 0.00002 0.00088 -0.00008
Rh24 -0.00017 0.00018 0.00041
Rh25 0.00005 -0.00408 0.00003
Rh26 0.00016 -0.00085 -0.00001
Rh27 0.00020 -0.00049 0.00024
Rh28 0.00012 -0.00016 0.00013
Rh29 0.00005 -0.00020 0.00003
Rh30 0.00014 -0.00028 0.00002
Rh31 0.00038 0.00028 -0.00034
Rh32 -0.00006 -0.05025 -0.00221
Au1 0.00007 0.00042 0.00006
Au2 0.00009 0.00425 -0.00023
Au3 0.00002 -0.00060 0.00000
Au4 -0.00003 -0.00020 0.00000
Au5 0.00000 0.00192 0.00003
Au6 0.00020 0.00065 -0.00014
Au7 -0.00011 -0.00038 0.00008
Au8 -0.00003 -0.02932 0.00107
Au9 -0.00052 -0.00024 -0.00011
Au10 0.00003 0.00066 0.00000
Au11 -0.00009 0.00034 0.00006
Au12 0.00016 -0.00061 0.00003

Rh3 moved by 0.00000 0.01500 0.00000; energy -380373.509795
Ge1 0.00109 -0.00113 0.00118
Ge2 0.00020 -0.00020 0.00010
Ge3 0.00009 -0.00015 0.00029
Ge4 -0.00007 0.00010 -0.00020
Rh1 -0.00017 0.00000 -0.00014
Rh2 -0.00058 0.00046 -0.00002
Rh3 0.00041 -0.16139 0.00136
Rh4 -0.00008 0.00027 -0.00054
Rh5 -0.00025 0.00019 -0.00032
Rh6 0.00012 -0.00075 -0.00016
Rh7 -0.00002 -0.00026 0.00003
Rh8 -0.00029 0.00033 -0.00008
Rh9 -0.00002 -0.00130 0.00005
Rh10 -0.00024 -0.00045 -0.00003
Rh11 -0.00030 -0.00024 0.00003
Rh12 0.00010 -0.00021 0.00016
Rh13 -0.00011 0.00034 0.00006
Rh14 0.00001 0.00001 -0.00007
Rh15 -0.00024 0.00013 -0.00033
Rh16 0.00010 0.01120 -0.00026
Rh17 -0.00002 0.00025 -0.00017
Rh18 0.00042 -0.00042 0.00012
Rh19 -0.00037 0.07015 0.00020
Rh20 -0.00031 0.00003 -0.00054
Rh21 -0.00016 0.00457 0.00007
Rh22 0.00009 -0.00138 -0.00008
Rh23 0.00010 -0.00036 -0.00010
Rh24 -0.00018 0.00016 0.00041
Rh25 0.00004 0.00399 0.00007
Rh26 0.00020 0.00130 -0.00003
Rh27 0.00018 0.00011 0.00026
Rh28 0.00009 -0.00003 0.00018
Rh29 0.00004 0.00042 0.00001
Rh30 0.00010 0.00004 0.00004
Rh31 0.00041 0.00022 -0.00030
Rh32 -0.00012 0.05043 -0.00209
Au1 0.00007 -0.00023 0.00006
Au2 0.00007 -0.00440 -0.00024
Au3 0.00002 0.00056 -0.00001
Au4 -0.00002 0.00025 0.00000
Au5 -0.00001 -0.00225 0.00004
Au6 0.00021 0.00039 -0.00012
Au7 -0.00009 0.00024 0.00008
Au8 -0.00005 0.02939 0.00102
Au9 -0.00051 -0.00017 -0.00011
Au10 0.00001 -0.00070 0.00000
Au11 -0.00012 -0.00013 0.00007
Au12 0.00017 0.00063 0.00003

Rh3 moved by -0.01500 0.00000 0.00000; energy -380373.509771
Ge1 0.00106 -0.00109 0.00119
Ge2 0.00017 -0.00017 0.00008
Ge3 0.00011 -0.00008 0.00034
Ge4 -0.00005 0.00007 -0.00019
Rh1 -0.00022 -0.00004 -0.00014
Rh2 -0.00057 0.00059 -0.00001
Rh3 0.16396 0.00040 0.00137
Rh4 -0.00020 0.00031 -0.00051
Rh5 -0.00029 0.00026 -0.00030
Rh6 0.00096 0.00016 -0.00014
Rh7 0.00101 0.00003 0.00008
Rh8 -0.00057 -0.00003 -0.00009
Rh9 -0.00385 0.00003 -0.00001
Rh10 0.00052 -0.00017 -0.00004
Rh11 -0.00085 0.00028 0.00006
Rh12 0.00012 -0.00012 0.00011
Rh13 -0.00016 -0.00004 0.00007
Rh14 -0.00022 -0.00001 -0.00008
Rh15 -0.00070 -0.00040 -0.00034
Rh16 -0.05196 -0.00007 -0.00193
Rh17 0.00004 0.00020 -0.00020
Rh18 0.00051 -0.00045 0.00012
Rh19 -0.07095 -0.00040 0.00015
Rh20 -0.00031 0.00008 -0.00055
Rh21 -0.00378 -0.00014 0.00004
Rh22 0.00018 -0.00009 -0.00016
Rh23 0.00093 0.00026 -0.00011
Rh24 -0.00027 0.00020 0.00039
Rh25 0.00088 -0.00005 0.00012
Rh26 -0.00113 0.00023 0.00000
Rh27 0.00055 -0.00019 0.00025
Rh28 -0.00004 -0.00008 0.00020
Rh29 -0.00012 0.00012 0.00002
Rh30 -0.00002 -0.00014 0.00006
Rh31 0.00091 0.00022 -0.00029
Rh32 -0.01276 0.00009 -0.00038
Au1 0.00035 0.00011 0.00007
Au2 -0.02880 -0.00008 0.00088
Au3 0.00069 -0.00002 0.00001
Au4 0.00016 0.00003 0.00000
Au5 0.00223 -0.00016 0.00003
Au6 0.00023 0.00053 -0.00013
Au7 -0.00039 -0.00007 0.00007
Au8 0.00441 0.00003 -0.00007
Au9 -0.00062 -0.00020 -0.00012
Au10 -0.00052 -0.00003 -0.00002
Au11 -0.00027 0.00009 0.00007
Au12 -0.00036 0.00001 0.00003

Rh3 moved by 0.01500 0.00000 0.00000; energy -380373.509782
Ge1 0.00110 -0.00108 0.00118
Ge2 0.00020 -0.00019 0.00011
Ge3 0.00006 -0.00008 0.00030
Ge4 -0.00010 0.00008 -0.00021
Rh1 -0.00021 -0.00003 -0.00017
Rh2 -0.00057 0.00056 -0.00005
Rh3 -0.16316 0.00040 0.00143
Rh4 0.00002 0.00030 -0.00056
Rh5 -0.00021 0.00024 -0.00033
Rh6 -0.00070 0.00016 -0.00014
Rh7 -0.00107 0.00003 0.00007
Rh8 0.00005 -0.00009 -0.00007
Rh9 0.00377 0.00005 -0.00001
Rh10 -0.00097 -0.00019 -0.00004
Rh11 0.00026 0.00030 0.00001
Rh12 0.00006 -0.00010 0.00020
Rh13 -0.00006 -0.00005 0.00003
Rh14 0.00021 0.00002 -0.00010
Rh15 0.00020 -0.00039 -0.00029
Rh16 0.05214 -0.00011 -0.00199
Rh17 0.00003 0.00022 -0.00012
Rh18 0.00037 -0.00043 0.00013
Rh19 0.07015 -0.00040 0.00009
Rh20 -0.00031 0.00010 -0.00053
Rh21 0.00345 -0.00013 0.00010
Rh22 0.00001 -0.00009 -0.00011
Rh23 -0.00081 0.00026 -0.00008
Rh24 -0.00007 0.00015 0.00041
Rh25 -0.00080 -0.00004 0.00010
Rh26 0.00149 0.00023 -0.00001
Rh27 -0.00016 -0.00019 0.00027
Rh28 0.00025 -0.00010 0.00014
Rh29 0.00021 0.00010 0.00002
Rh30 0.00027 -0.00010 0.00005
Rh31 -0.00012 0.00028 -0.00034
Rh32 0.01258 0.00009 -0.00035
Au1 -0.00021 0.00009 0.00006
Au2 0.02896 -0.00008 0.00088
Au3 -0.00065 -0.00002 -0.00001
Au4 -0.00021 0.00003 0.00001
Au5 -0.00225 -0.00017 0.00004
Au6 0.00018 0.00051 -0.00012
Au7 0.00019 -0.00008 0.00007
Au8 -0.00448 0.00004 -0.00005
Au9 -0.00041 -0.00021 -0.00012
Au10 0.00056 -0.00001 -0.00001
Au11 0.00007 0.00011 0.00006
Au12 0.00070 0.00000 0.00004

Rh3 moved by 0.00061 -0.00061 -0.01498; energy -380373.509607
Ge1 0.00108 -0.00109 0.00105
Ge2 0.00019 -0.00017 0.00019
Ge3 0.00008 -0.00009 0.00040
Ge4 -0.00008 0.00008 -0.00017
Rh1 -0.00023 -0.00005 -0.00011
Rh2 -0.00057 0.00056 0.00015
Rh3 -0.00636 0.00709 0.20722
Rh4 -0.00007 0.00030 -0.00063
Rh5 -0.00023 0.00026 -0.00038
Rh6 0.00008 0.00019 -0.01760
Rh7 -0.00006 0.00003 0.00062
Rh8 -0.00028 -0.00005 0.00016
Rh9 0.00012 0.00010 0.00006
Rh10 -0.00026 -0.00017 -0.00212
Rh11 -0.00028 0.00030 -0.00010
Rh12 0.00010 -0.00010 -0.00027
Rh13 -0.00010 -0.00005 0.00375
Rh14 0.00000 0.00001 0.00032
Rh15 -0.00025 -0.00042 -0.00031
Rh16 0.00236 -0.00053 -0.05109
Rh17 0.00002 0.00020 -0.00027
Rh18 0.00043 -0.00045 0.00012
Rh19 0.00252 -0.00331 -0.00976
Rh20 -0.00031 0.00012 -0.00056
Rh21 -0.00003 -0.00032 -0.00839
Rh22 0.00008 -0.00003 0.00063
Rh23 0.00003 0.00027 -0.00046
Rh24 -0.00015 0.00019 0.00039
Rh25 0.00001 -0.00023 -0.00024
Rh26 0.00022 0.00020 0.00055
Rh27 0.00020 -0.00019 0.00040
Rh28 0.00011 -0.00010 0.00065
Rh29 0.00006 0.00009 -0.00228
Rh30 0.00014 -0.00014 0.00027
Rh31 0.00038 0.00024 -0.00035
Rh32 0.00046 -0.00210 -0.05275
Au1 0.00006 0.00011 0.00112
Au2 0.00118 0.00008 -0.03404
Au3 -0.00001 -0.00005 0.00009
Au4 -0.00004 0.00001 -0.00006
Au5 -0.00010 -0.00008 0.00169
Au6 0.00020 0.00052 0.00043
Au7 -0.00009 -0.00008 -0.00114
Au8 -0.00024 -0.00108 -0.03375
Au9 -0.00051 -0.00021 -0.00057
Au10 0.00005 0.00001 -0.00007
Au11 -0.00009 0.00012 0.00002
Au12 0.00018 -0.00002 -0.00282

Rh3 moved by -0.00061 0.00061 0.01498; energy -380373.509313
Ge1 0.00108 -0.00108 0.00132
Ge2 0.00018 -0.00020 0.00000
Ge3 0.00009 -0.00008 0.00022
Ge4 -0.00008 0.00007 -0.00023
Rh1 -0.00020 -0.00002 -0.00021
Rh2 -0.00057 0.00058 -0.00020
Rh3 0.00695 -0.00607 -0.20380
Rh4 -0.00011 0.00031 -0.00045
Rh5 -0.00027 0.00023 -0.00027
Rh6 0.00020 0.00013 0.01716
Rh7 0.00000 0.00003 -0.00054
Rh8 -0.00025 -0.00007 -0.00041
Rh9 -0.00019 -0.00002 0.00008
Rh10 -0.00019 -0.00018 0.00216
Rh11 -0.00030 0.00028 0.00018
Rh12 0.00009 -0.00011 0.00061
Rh13 -0.00012 -0.00004 -0.00371
Rh14 -0.00002 0.00001 -0.00051
Rh15 -0.00025 -0.00037 -0.00035
Rh16 -0.00191 0.00034 0.04823
Rh17 0.00005 0.00023 -0.00005
Rh18 0.00045 -0.00043 0.00012
Rh19 -0.00328 0.00247 0.00958
Rh20 -0.00031 0.00006 -0.00052
Rh21 -0.00029 0.00005 0.00815
Rh22 0.00011 -0.00015 -0.00083
Rh23 0.00008 0.00025 0.00032
Rh24 -0.00019 0.00015 0.00040
Rh25 0.00007 0.00013 0.00048
Rh26 0.00013 0.00025 -0.00055
Rh27 0.00018 -0.00019 0.00017
Rh28 0.00011 -0.00009 -0.00031
Rh29 0.00003 0.00013 0.00223
Rh30 0.00010 -0.00010 -0.00020
Rh31 0.00041 0.00026 -0.00029
Rh32 -0.00064 0.00201 0.04955
Au1 0.00008 0.00009 -0.00100
Au2 -0.00117 -0.00026 0.03554
Au3 0.00005 0.00001 -0.00008
Au4 -0.00002 0.00004 0.00007
Au5 0.00009 -0.00026 -0.00155
Au6 0.00021 0.00051 -0.00068
Au7 -0.00010 -0.00006 0.00126
Au8 0.00019 0.00130 0.03552
Au9 -0.00052 -0.00020 0.00034
Au10 -0.00001 -0.00005 0.00007
Au11 -0.00012 0.00009 0.00011
Au12 0.00015 0.00003 0.00286

Rh4 moved by 0.00000 -0.01500 0.00000; energy -380373.509398
Ge1 0.00110 0.00602 0.00086
Ge2 0.00016 0.01048 0.00046
Ge3 0.00007 -0.00001 0.00036
Ge4 -0.00007 0.00007 -0.00015
Rh1 -0.00024 -0.00767 -0.00015
Rh2 -0.00057 -0.04092 -0.00084
Rh3 0.00041 0.00044 0.00005
Rh4 -0.00013 0.21288 -0.00109
Rh5 -0.00024 0.00161 -0.00033
Rh6 0.00013 0.00009 -0.00003
Rh7 -0.00004 0.00005 0.00009
Rh8 -0.00023 0.00000 -0.00007
Rh9 -0.00003 0.00001 0.00000
Rh10 -0.00023 -0.00011 -0.00003
Rh11 -0.00028 0.00032 0.00006
Rh12 0.00010 -0.00123 0.00019
Rh13 -0.00011 -0.00007 0.00000
Rh14 -0.00002 -0.00004 -0.00009
Rh15 -0.00026 -0.00064 -0.00033
Rh16 0.00009 -0.00006 0.00009
Rh17 0.00004 0.00284 -0.00024
Rh18 0.00043 -0.07110 0.00146
Rh19 -0.00040 -0.00040 0.00005
Rh20 -0.00024 -0.11212 -0.00045
Rh21 -0.00016 -0.00007 -0.00002
Rh22 0.00010 -0.00010 -0.00006
Rh23 0.00004 0.00021 -0.00009
Rh24 -0.00019 0.00007 0.00039
Rh25 0.00004 0.00000 0.00003
Rh26 0.00019 0.00014 -0.00003
Rh27 0.00019 -0.00017 0.00026
Rh28 0.00012 0.00001 0.00017
Rh29 0.00005 0.00011 0.00000
Rh30 0.00013 -0.00005 0.00003
Rh31 0.00040 0.00024 -0.00036
Rh32 -0.00010 0.00005 -0.00005
Au1 0.00007 -0.00006 0.00008
Au2 0.00009 -0.00013 -0.00013
Au3 0.00001 0.00006 -0.00001
Au4 -0.00003 0.00019 0.00001
Au5 -0.00001 -0.00013 0.00003
Au6 0.00021 -0.00031 -0.00019
Au7 -0.00010 0.00006 0.00006
Au8 -0.00004 0.00010 0.00003
Au9 -0.00053 0.00001 -0.00015
Au10 0.00003 -0.00011 -0.00001
Au11 -0.00010 -0.00052 0.00006
Au12 0.00017 -0.00003 0.00003

Rh4 moved by 0.00000 0.01500 0.00000; energy -380373.509419
Ge1 0.00107 -0.00819 0.00083
Ge2 0.00021 -0.01085 0.00043
Ge3 0.00010 -0.00015 0.00035
Ge4 -0.00008 0.00009 -0.00015
Rh1 -0.00019 0.00760 -0.00008
Rh2 -0.00057 0.04207 -0.00059
Rh3 0.00040 0.00036 0.00006
Rh4 -0.00006 -0.21226 -0.00127
Rh5 -0.00026 -0.00112 -0.00030
Rh6 0.00013 0.00023 -0.00002
Rh7 -0.00002 0.00001 0.00008
Rh8 -0.00029 -0.00011 -0.00007
Rh9 -0.00005 0.00007 -0.00001
Rh10 -0.00022 -0.00024 -0.00002
Rh11 -0.00030 0.00026 0.00003
Rh12 0.00009 0.00102 0.00014
Rh13 -0.00010 -0.00003 0.00000
Rh14 0.00000 0.00005 -0.00011
Rh15 -0.00024 -0.00014 -0.00031
Rh16 0.00009 -0.00012 0.00009
Rh17 0.00002 -0.00241 -0.00031
Rh18 0.00045 0.07022 0.00155
Rh19 -0.00040 -0.00040 0.00005
Rh20 -0.00036 0.11230 -0.00054
Rh21 -0.00017 -0.00019 -0.00004
Rh22 0.00008 -0.00008 -0.00006
Rh23 0.00008 0.00031 -0.00006
Rh24 -0.00015 0.00027 0.00036
Rh25 0.00005 -0.00009 0.00006
Rh26 0.00016 0.00031 -0.00002
Rh27 0.00020 -0.00022 0.00025
Rh28 0.00010 -0.00020 0.00018
Rh29 0.00004 0.00011 -0.00001
Rh30 0.00012 -0.00020 0.00004
Rh31 0.00039 0.00026 -0.00032
Rh32 -0.00009 0.00014 -0.00004
Au1 0.00007 0.00025 0.00005
Au2 0.00007 -0.00003 -0.00013
Au3 0.00003 -0.00009 0.00001
Au4 -0.00003 -0.00014 0.00000
Au5 -0.00001 -0.00021 0.00004
Au6 0.00020 0.00134 -0.00018
Au7 -0.00009 -0.00020 0.00007
Au8 -0.00004 -0.00002 0.00003
Au9 -0.00050 -0.00041 -0.00014
Au10 0.00001 0.00007 -0.00002
Au11 -0.00011 0.00072 0.00007
Au12 0.00017 0.00004 0.00004

Rh4 moved by -0.01500 0.00000 0.00000; energy -380373.509789
Ge1 -0.04374 -0.00109 -0.00068
Ge2 -0.02326 -0.00016 0.00147
Ge3 0.00001 -0.00008 0.00035
Ge4 0.00032 0.00006 -0.00018
Rh1 -0.00488 -0.00011 -0.00017
Rh2 0.01167 0.00066 0.00023
Rh3 0.00030 0.00038 0.00006
Rh4 0.16057 0.00027 -0.00012
Rh5 0.00159 0.00027 -0.00035
Rh6 0.00013 0.00015 -0.00004
Rh7 -0.00003 0.00005 0.00009
Rh8 -0.00033 -0.00007 -0.00009
Rh9 -0.00001 0.00003 0.00000
Rh10 -0.00016 -0.00018 -0.00002
Rh11 -0.00028 0.00029 0.00007
Rh12 0.00023 -0.00011 0.00012
Rh13 -0.00008 -0.00005 -0.00002
Rh14 0.00004 0.00001 -0.00008
Rh15 -0.00009 -0.00041 -0.00041
Rh16 0.00009 -0.00007 0.00008
Rh17 0.00386 0.00025 -0.00010
Rh18 0.00990 -0.00044 -0.00025
Rh19 -0.00034 -0.00041 0.00003
Rh20 -0.11250 0.00009 -0.00038
Rh21 -0.00020 -0.00014 -0.00002
Rh22 0.00013 -0.00009 -0.00006
Rh23 0.00009 0.00026 -0.00006
Rh24 -0.00030 0.00018 0.00041
Rh25 0.00002 -0.00002 0.00004
Rh26 0.00011 0.00022 -0.00003
Rh27 0.00009 -0.00019 0.00027
Rh28 0.00031 -0.00009 0.00021
Rh29 0.00001 0.00009 0.00002
Rh30 0.00009 -0.00012 0.00001
Rh31 0.00024 0.00025 -0.00029
Rh32 -0.00003 0.00009 -0.00003
Au1 -0.00002 0.00010 0.00008
Au2 0.00012 -0.00007 -0.00013
Au3 -0.00005 -0.00002 0.00001
Au4 -0.00023 0.00003 0.00003
Au5 0.00002 -0.00016 0.00002
Au6 -0.00261 0.00049 -0.00013
Au7 0.00000 -0.00007 0.00007
Au8 -0.00007 0.00004 0.00003
Au9 -0.00110 -0.00020 -0.00013
Au10 0.00011 -0.00002 0.00000
Au11 0.00012 0.00010 0.00006
Au12 0.00016 0.00000 0.00002

Rh4 moved by 0.01500 0.00000 0.00000; energy -380373.509806
Ge1 0.04591 -0.00107 -0.00078
Ge2 0.02363 -0.00020 0.00144
Ge3 0.00015 -0.00009 0.00033
Ge4 -0.00047 0.00009 -0.00022
Rh1 0.00445 0.00004 -0.00028
Rh2 -0.01280 0.00048 0.00031
Rh3 0.00051 0.00041 0.00002
Rh4 -0.16076 0.00034 -0.00006
Rh5 -0.00208 0.00023 -0.00030
Rh6 0.00013 0.00018 -0.00001
Rh7 -0.00003 0.00001 0.00008
Rh8 -0.00019 -0.00004 -0.00006
Rh9 -0.00007 0.00005 -0.00002
Rh10 -0.00029 -0.00018 -0.00002
Rh11 -0.00030 0.00029 0.00002
Rh12 -0.00004 -0.00010 0.00019
Rh13 -0.00014 -0.00004 0.00001
Rh14 -0.00005 0.00001 -0.00012
Rh15 -0.00041 -0.00038 -0.00025
Rh16 0.00009 -0.00011 0.00008
Rh17 -0.00379 0.00018 -0.00003
Rh18 -0.00902 -0.00044 -0.00017
Rh19 -0.00046 -0.00039 0.00009
Rh20 0.11189 0.00010 -0.00046
Rh21 -0.00013 -0.00013 -0.00004
Rh22 0.00005 -0.00009 -0.00007
Rh23 0.00003 0.00026 -0.00008
Rh24 -0.00005 0.00016 0.00038
Rh25 0.00007 -0.00007 0.00005
Rh26 0.00024 0.00023 -0.00001
Rh27 0.00029 -0.00020 0.00023
Rh28 -0.00010 -0.00009 0.00013
Rh29 0.00008 0.00013 -0.00001
Rh30 0.00015 -0.00013 0.00006
Rh31 0.00054 0.00024 -0.00035
Rh32 -0.00016 0.00009 -0.00004
Au1 0.00016 0.00010 0.00006
Au2 0.00004 -0.00009 -0.00013
Au3 0.00009 -0.00002 0.00000
Au4 0.00018 0.00002 0.00003
Au5 -0.00003 -0.00017 0.00005
Au6 0.00302 0.00054 -0.00009
Au7 -0.00020 -0.00007 0.00005
Au8 0.00000 0.00004 0.00003
Au9 0.00007 -0.00020 -0.00016
Au10 -0.00007 -0.00002 -0.00002
Au11 -0.00033 0.00011 0.00006
Au12 0.00018 0.00001 0.00005

Rh4 moved by 0.00061 -0.00061 -0.01498; energy -380373.509877
Ge1 0.00309 -0.00076 -0.03309
Ge2 0.00106 0.00025 -0.02447
Ge3 0.00007 -0.00008 0.00092
Ge4 -0.00010 0.00007 -0.00065
Rh1 -0.00004 -0.00033 -0.00492
Rh2 -0.00109 -0.00130 -0.03837
Rh3 0.00043 0.00040 -0.00004
Rh4 -0.00667 0.00896 0.14965
Rh5 -0.00028 0.00034 -0.00024
Rh6 0.00015 0.00015 -0.00004
Rh7 -0.00003 0.00003 0.00005
Rh8 -0.00024 -0.00004 -0.00016
Rh9 -0.00006 0.00004 -0.00001
Rh10 -0.00022 -0.00018 -0.00006
Rh11 -0.00029 0.00029 0.00016
Rh12 0.00009 -0.00015 -0.00120
Rh13 -0.00012 -0.00004 -0.00002
Rh14 -0.00003 0.00000 -0.00006
Rh15 -0.00029 -0.00038 0.00005
Rh16 0.00010 -0.00009 0.00013
Rh17 -0.00014 0.00028 0.00632
Rh18 0.00010 -0.00311 -0.06072
Rh19 -0.00041 -0.00039 0.00004
Rh20 0.00419 -0.00451 0.00824
Rh21 -0.00017 -0.00012 -0.00007
Rh22 0.00008 -0.00010 -0.00001
Rh23 0.00005 0.00026 0.00007
Rh24 -0.00014 0.00017 -0.00022
Rh25 0.00005 -0.00004 0.00007
Rh26 0.00017 0.00023 0.00000
Rh27 0.00020 -0.00018 0.00004
Rh28 0.00011 -0.00009 0.00076
Rh29 0.00007 0.00011 0.00000
Rh30 0.00013 -0.00014 -0.00001
Rh31 0.00040 0.00022 -0.00058
Rh32 -0.00012 0.00008 -0.00001
Au1 0.00007 0.00009 0.00004
Au2 0.00008 -0.00008 -0.00016
Au3 0.00002 -0.00003 0.00006
Au4 -0.00002 0.00004 -0.00084
Au5 0.00000 -0.00017 0.00022
Au6 0.00029 0.00048 0.00022
Au7 -0.00010 -0.00007 -0.00007
Au8 -0.00003 0.00004 0.00005
Au9 -0.00051 -0.00022 -0.00052
Au10 0.00002 -0.00001 -0.00002
Au11 -0.00011 0.00008 -0.00044
Au12 0.00016 0.00001 -0.00012

Rh4 moved by -0.00061 0.00061 0.01498; energy -380373.509866
Ge1 -0.00063 -0.00138 0.03356
Ge2 -0.00088 -0.00064 0.02616
Ge3 0.00010 -0.00008 -0.00030
Ge4 -0.00005 0.00008 0.00007
Rh1 -0.00039 0.00028 0.00485
Rh2 -0.00010 0.00223 0.03614
Rh3 0.00038 0.00040 0.00015
Rh4 0.00641 -0.00845 -0.15102
Rh5 -0.00022 0.00015 -0.00030
Rh6 0.00011 0.00018 -0.00004
Rh7 -0.00003 0.00003 0.00012
Rh8 -0.00028 -0.00007 0.00002
Rh9 -0.00002 0.00004 0.00000
Rh10 -0.00023 -0.00018 0.00001
Rh11 -0.00030 0.00030 -0.00010
Rh12 0.00010 -0.00007 0.00156
Rh13 -0.00010 -0.00005 0.00002
Rh14 0.00001 0.00001 -0.00013
Rh15 -0.00020 -0.00041 -0.00071
Rh16 0.00008 -0.00009 0.00004
Rh17 0.00022 0.00014 -0.00679
Rh18 0.00079 0.00257 0.06379
Rh19 -0.00039 -0.00041 0.00007
Rh20 -0.00481 0.00467 -0.00946
Rh21 -0.00015 -0.00015 0.00000
Rh22 0.00010 -0.00008 -0.00011
Rh23 0.00006 0.00026 -0.00021
Rh24 -0.00021 0.00017 0.00106
Rh25 0.00004 -0.00005 0.00003
Rh26 0.00018 0.00022 -0.00004
Rh27 0.00018 -0.00021 0.00047
Rh28 0.00010 -0.00009 -0.00040
Rh29 0.00003 0.00011 -0.00001
Rh30 0.00012 -0.00010 0.00007
Rh31 0.00039 0.00028 -0.00006
Rh32 -0.00006 0.00010 -0.00006
Au1 0.00007 0.00010 0.00010
Au2 0.00007 -0.00008 -0.00011
Au3 0.00002 -0.00001 -0.00006
Au4 -0.00004 0.00002 0.00086
Au5 -0.00002 -0.00016 -0.00015
Au6 0.00011 0.00055 -0.00047
Au7 -0.00010 -0.00007 0.00021
Au8 -0.00005 0.00004 0.00001
Au9 -0.00053 -0.00019 0.00043
Au10 0.00002 -0.00002 0.00001
Au11 -0.00009 0.00013 0.00052
Au12 0.00017 0.00000 0.00019

Rh5 moved by 0.00000 -0.01500 0.00000; energy -380373.509898
Ge1 0.00111 -0.00129 0.00121
Ge2 0.00017 -0.00580 0.00011
Ge3 0.00010 -0.00229 0.00031
Ge4 -0.00010 -0.02969 -0.00018
Rh1 -0.00019 0.00369 -0.00003
Rh2 -0.00059 0.00023 -0.00006
Rh3 0.00041 0.00045 0.00006
Rh4 -0.00007 0.00167 -0.00053
Rh5 -0.00023 0.14761 -0.00029
Rh6 0.00014 0.00019 -0.00003
Rh7 -0.00004 -0.00007 0.00008
Rh8 -0.00030 0.00052 -0.00007
Rh9 -0.00004 -0.00003 -0.00002
Rh10 -0.00022 -0.00020 -0.00001
Rh11 -0.00029 0.00014 0.00003
Rh12 0.00005 -0.06127 0.00255
Rh13 -0.00010 -0.00008 0.00000
Rh14 -0.00002 -0.00002 -0.00010
Rh15 -0.00026 -0.00496 -0.00029
Rh16 0.00007 -0.00013 0.00010
Rh17 0.00002 -0.05398 -0.00234
Rh18 0.00042 -0.00555 0.00019
Rh19 -0.00040 -0.00044 0.00002
Rh20 -0.00030 0.00193 -0.00060
Rh21 -0.00015 -0.00020 -0.00002
Rh22 0.00009 -0.00007 -0.00006
Rh23 0.00008 0.00013 -0.00007
Rh24 -0.00018 -0.00176 0.00027
Rh25 0.00002 0.00001 0.00004
Rh26 0.00017 0.00017 -0.00002
Rh27 0.00022 -0.00131 0.00028
Rh28 0.00011 0.00998 -0.00008
Rh29 0.00007 0.00020 -0.00001
Rh30 0.00014 0.00012 0.00003
Rh31 0.00041 0.00167 -0.00040
Rh32 -0.00010 0.00016 -0.00005
Au1 0.00007 0.00009 0.00009
Au2 0.00007 -0.00010 -0.00014
Au3 0.00001 0.00000 -0.00001
Au4 -0.00003 0.00005 0.00001
Au5 0.00000 -0.00015 0.00004
Au6 0.00023 0.00040 -0.00014
Au7 -0.00009 -0.00007 0.00006
Au8 -0.00004 0.00005 0.00003
Au9 -0.00051 -0.00005 -0.00012
Au10 0.00002 -0.00004 -0.00002
Au11 -0.00011 0.00007 0.00007
Au12 0.00016 0.00000 0.00004

Rh5 moved by 0.00000 0.01500 0.00000; energy -380373.509898
Ge1 0.00106 -0.00088 0.00118
Ge2 0.00019 0.00543 0.00003
Ge3 0.00007 0.00213 0.00037
Ge4 -0.00004 0.02984 -0.00016
Rh1 -0.00024 -0.00376 -0.00008
Rh2 -0.00054 0.00091 -0.00001
Rh3 0.00040 0.00034 0.00004
Rh4 -0.00011 -0.00106 -0.00061
Rh5 -0.00027 -0.14711 -0.00029
Rh6 0.00013 0.00013 -0.00003
Rh7 -0.00002 0.00013 0.00010
Rh8 -0.00023 -0.00063 -0.00006
Rh9 -0.00004 0.00011 0.00001
Rh10 -0.00023 -0.00016 -0.00003
Rh11 -0.00030 0.00044 0.00004
Rh12 0.00013 0.06105 0.00261
Rh13 -0.00012 -0.00002 -0.00001
Rh14 0.00000 0.00003 -0.00009
Rh15 -0.00023 0.00417 -0.00032
Rh16 0.00011 -0.00004 0.00007
Rh17 0.00005 0.05441 -0.00232
Rh18 0.00046 0.00466 0.00028
Rh19 -0.00040 -0.00037 0.00007
Rh20 -0.00032 -0.00174 -0.00051
Rh21 -0.00018 -0.00007 -0.00003
Rh22 0.00009 -0.00011 -0.00006
Rh23 0.00004 0.00039 -0.00005
Rh24 -0.00017 0.00211 0.00019
Rh25 0.00007 -0.00010 0.00003
Rh26 0.00019 0.00028 -0.00003
Rh27 0.00017 0.00093 0.00025
Rh28 0.00010 -0.01016 -0.00017
Rh29 0.00003 0.00002 0.00000
Rh30 0.00010 -0.00036 0.00001
Rh31 0.00038 -0.00117 -0.00034
Rh32 -0.00008 0.00002 -0.00002
Au1 0.00008 0.00011 0.00004
Au2 0.00008 -0.00005 -0.00013
Au3 0.00003 -0.00004 0.00001
Au4 -0.00002 0.00000 -0.00001
Au5 -0.00001 -0.00018 0.00004
Au6 0.00018 0.00063 -0.00010
Au7 -0.00011 -0.00008 0.00008
Au8 -0.00003 0.00002 0.00002
Au9 -0.00052 -0.00036 -0.00013
Au10 0.00002 0.00000 0.00000
Au11 -0.00010 0.00014 0.00006
Au12 0.00018 0.00002 0.00003

Rh5 moved by 0.00061 -0.00061 -0.01498; energy -380373.508907
Ge1 0.00108 -0.00108 -0.00103
Ge2 0.00044 -0.00044 -0.01615
Ge3 0.00017 -0.00017 -0.00501
Ge4 0.00111 -0.00111 0.01878
Rh1 0.00219 0.00018 -0.05915
Rh2 -0.00055 0.00055 0.00188
Rh3 0.00042 0.00041 0.00000
Rh4 -0.00020 0.00035 -0.00056
Rh5 -0.00622 0.00622 0.27675
Rh6 0.00011 0.00017 -0.00006
Rh7 -0.00004 0.00004 -0.00020
Rh8 -0.00024 -0.00003 0.00023
Rh9 -0.00002 0.00002 0.00020
Rh10 -0.00023 -0.00020 -0.00019
Rh11 -0.00029 0.00029 0.00180
Rh12 -0.00034 -0.00248 -0.05387
Rh13 -0.00012 -0.00004 0.00001
Rh14 -0.00001 0.00001 -0.00006
Rh15 -0.00030 -0.00060 -0.00325
Rh16 0.00008 -0.00008 0.00007
Rh17 -0.00018 -0.00219 -0.05915
Rh18 0.00065 -0.00065 -0.02305
Rh19 -0.00041 -0.00042 0.00000
Rh20 -0.00035 0.00020 -0.00056
Rh21 -0.00017 -0.00011 -0.00006
Rh22 0.00010 -0.00010 0.00029
Rh23 0.00003 0.00024 0.00023
Rh24 -0.00012 0.00012 -0.02155
Rh25 0.00005 -0.00005 -0.00022
Rh26 0.00020 0.00023 -0.00019
Rh27 0.00022 -0.00022 0.00146
Rh28 0.00248 0.00034 -0.05387
Rh29 0.00004 0.00012 0.00001
Rh30 0.00010 -0.00010 -0.00030
Rh31 0.00060 0.00030 -0.00325
Rh32 -0.00009 0.00009 0.00008
Au1 0.00007 0.00010 0.00011
Au2 0.00008 -0.00008 -0.00010
Au3 0.00002 -0.00002 0.00001
Au4 -0.00003 0.00003 -0.00007
Au5 -0.00001 -0.00017 0.00003
Au6 0.00019 0.00051 -0.00010
Au7 -0.00010 -0.00007 0.00011
Au8 -0.00004 0.00004 -0.00009
Au9 -0.00051 -0.00019 -0.00010
Au10 0.00002 -0.00002 -0.00003
Au11 -0.00010 0.00010 0.00013
Au12 0.00017 0.00001 0.00003

Rh5 moved by -0.00061 0.00061 0.01498; energy -380373.508942
Ge1 0.00109 -0.00109 0.00340
Ge2 -0.00006 0.00006 0.01620
Ge3 -0.00001 0.00001 0.00627
Ge4 -0.00127 0.00127 -0.01941
Rh1 -0.00234 -0.00020 0.05659
Rh2 -0.00060 0.00060 -0.00189
Rh3 0.00038 0.00039 0.00011
Rh4 0.00001 0.00026 -0.00063
Rh5 0.00571 -0.00571 -0.27657
Rh6 0.00015 0.00015 0.00000
Rh7 -0.00002 0.00002 0.00039
Rh8 -0.00028 -0.00008 -0.00035
Rh9 -0.00006 0.00006 -0.00022
Rh10 -0.00022 -0.00016 0.00012
Rh11 -0.00029 0.00029 -0.00166
Rh12 0.00055 0.00252 0.05642
Rh13 -0.00010 -0.00005 -0.00002
Rh14 0.00000 0.00000 -0.00016
Rh15 -0.00019 -0.00018 0.00249
Rh16 0.00010 -0.00010 0.00010
Rh17 0.00020 0.00234 0.05659
Rh18 0.00025 -0.00025 0.02265
Rh19 -0.00039 -0.00038 0.00011
Rh20 -0.00026 -0.00001 -0.00063
Rh21 -0.00015 -0.00015 0.00000
Rh22 0.00008 -0.00008 -0.00042
Rh23 0.00008 0.00028 -0.00035
Rh24 -0.00024 0.00024 0.02236
Rh25 0.00004 -0.00004 0.00031
Rh26 0.00016 0.00022 0.00012
Rh27 0.00016 -0.00016 -0.00101
Rh28 -0.00252 -0.00055 0.05642
Rh29 0.00005 0.00010 -0.00002
Rh30 0.00014 -0.00014 0.00041
Rh31 0.00018 0.00019 0.00249
Rh32 -0.00010 0.00010 -0.00017
Au1 0.00007 0.00009 0.00002
Au2 0.00007 -0.00007 -0.00016
Au3 0.00002 -0.00002 -0.00001
Au4 -0.00002 0.00002 0.00005
Au5 -0.00001 -0.00017 0.00005
Au6 0.00022 0.00052 -0.00014
Au7 -0.00009 -0.00007 0.00002
Au8 -0.00004 0.00004 0.00014
Au9 -0.00052 -0.00022 -0.00014
Au10 0.00002 -0.00002 0.00001
Au11 -0.00011 0.00011 0.00001
Au12 0.00017 0.00001 0.00005

Rh6 moved by 0.00000 -0.01500 0.00000; energy -380373.509876
Ge1 0.00106 -0.00114 0.00118
Ge2 0.00021 -0.00019 0.00010
Ge3 0.00009 -0.00018 0.00030
Ge4 -0.00008 0.00007 -0.00021
Rh1 -0.00022 -0.00006 -0.00014
Rh2 -0.00056 0.00031 -0.00003
Rh3 0.00040 0.00132 0.00005
Rh4 -0.00010 0.00024 -0.00055
Rh5 -0.00023 0.00028 -0.00031
Rh6 0.00011 0.15059 -0.00020
Rh7 -0.00004 0.00022 0.00006
Rh8 -0.00025 0.00009 -0.00010
Rh9 -0.00003 -0.01146 0.00034
Rh10 -0.00021 -0.00110 -0.00007
Rh11 -0.00029 -0.00033 0.00002
Rh12 0.00009 -0.00010 0.00015
Rh13 -0.00015 0.00219 0.00002
Rh14 -0.00002 0.00100 -0.00003
Rh15 -0.00023 -0.00017 -0.00028
Rh16 0.00007 -0.00689 -0.00020
Rh17 0.00002 0.00025 -0.00020
Rh18 0.00044 -0.00040 0.00013
Rh19 -0.00040 -0.00403 0.00012
Rh20 -0.00030 0.00006 -0.00053
Rh21 -0.00013 -0.05170 0.00002
Rh22 0.00010 -0.00345 -0.00012
Rh23 0.00010 0.00025 -0.00009
Rh24 -0.00019 0.00010 0.00039
Rh25 0.00005 -0.03443 -0.00105
Rh26 0.00019 -0.00028 -0.00003
Rh27 0.00015 -0.00032 0.00023
Rh28 0.00012 -0.00005 0.00019
Rh29 0.00006 -0.00197 -0.00006
Rh30 0.00009 0.00036 0.00005
Rh31 0.00039 0.00049 -0.00029
Rh32 -0.00007 -0.03844 0.00117
Au1 0.00007 0.00000 0.00007
Au2 0.00009 -0.00004 -0.00013
Au3 0.00002 -0.00008 -0.00001
Au4 -0.00003 0.00021 0.00001
Au5 -0.00001 -0.00013 0.00004
Au6 0.00021 0.00031 -0.00011
Au7 -0.00010 -0.00003 0.00007
Au8 -0.00005 -0.00105 0.00004
Au9 -0.00051 -0.00014 -0.00012
Au10 0.00003 0.00002 -0.00002
Au11 -0.00010 -0.00009 0.00006
Au12 0.00017 -0.00010 0.00004

Rh6 moved by 0.00000 0.01500 0.00000; energy -380373.509876
Ge1 0.00111 -0.00103 0.00119
Ge2 0.00016 -0.00018 0.00008
Ge3 0.00008 0.00001 0.00032
Ge4 -0.00007 0.00008 -0.00020
Rh1 -0.00021 -0.00001 -0.00018
Rh2 -0.00058 0.00084 -0.00004
Rh3 0.00040 -0.00052 0.00007
Rh4 -0.00008 0.00038 -0.00053
Rh5 -0.00027 0.00022 -0.00033
Rh6 0.00016 -0.15025 -0.00021
Rh7 -0.00002 -0.00016 0.00005
Rh8 -0.00027 -0.00020 -0.00010
Rh9 -0.00005 0.01153 0.00028
Rh10 -0.00024 0.00075 -0.00007
Rh11 -0.00030 0.00092 0.00004
Rh12 0.00009 -0.00011 0.00019
Rh13 -0.00007 -0.00229 0.00003
Rh14 0.00001 -0.00099 -0.00005
Rh15 -0.00027 -0.00062 -0.00031
Rh16 0.00011 0.00671 -0.00020
Rh17 0.00004 0.00018 -0.00011
Rh18 0.00044 -0.00048 0.00012
Rh19 -0.00040 0.00322 0.00008
Rh20 -0.00031 0.00013 -0.00055
Rh21 -0.00020 0.05143 0.00000
Rh22 0.00008 0.00327 -0.00011
Rh23 0.00001 0.00027 -0.00007
Rh24 -0.00015 0.00024 0.00041
Rh25 0.00004 0.03433 -0.00101
Rh26 0.00017 0.00073 -0.00003
Rh27 0.00023 -0.00007 0.00025
Rh28 0.00009 -0.00013 0.00013
Rh29 0.00004 0.00219 -0.00008
Rh30 0.00015 -0.00061 0.00007
Rh31 0.00040 0.00001 -0.00033
Rh32 -0.00012 0.03863 0.00123
Au1 0.00007 0.00019 0.00007
Au2 0.00007 -0.00012 -0.00011
Au3 0.00002 0.00004 0.00000
Au4 -0.00002 -0.00015 0.00000
Au5 -0.00001 -0.00020 0.00003
Au6 0.00020 0.00073 -0.00013
Au7 -0.00009 -0.00011 0.00006
Au8 -0.00002 0.00113 0.00003
Au9 -0.00052 -0.00027 -0.00011
Au10 0.00001 -0.00006 0.00000
Au11 -0.00011 0.00029 0.00006
Au12 0.00017 0.00011 0.00003

Rh6 moved by -0.01500 0.00000 0.00000; energy -380373.509861
Ge1 0.00112 -0.00109 0.00117
Ge2 0.00020 -0.00019 0.00008
Ge3 0.00008 -0.00009 0.00032
Ge4 -0.00007 0.00007 -0.00019
Rh1 -0.00022 -0.00004 -0.00019
Rh2 -0.00034 0.00058 0.00001
Rh3 0.00124 0.00042 0.00001
Rh4 -0.00009 0.00031 -0.00051
Rh5 -0.00031 0.00025 -0.00035
Rh6 0.15292 0.00014 -0.00016
Rh7 -0.00314 0.00005 0.00006
Rh8 -0.00049 0.00005 -0.00009
Rh9 -0.03524 0.00002 -0.00107
Rh10 -0.00075 -0.00015 -0.00005
Rh11 -0.00061 0.00027 0.00004
Rh12 0.00012 -0.00012 0.00016
Rh13 0.00111 -0.00003 0.00003
Rh14 0.00030 -0.00002 -0.00006
Rh15 0.00000 -0.00036 -0.00031
Rh16 -0.03867 -0.00004 0.00135
Rh17 0.00001 0.00022 -0.00013
Rh18 0.00043 -0.00045 0.00014
Rh19 -0.00511 -0.00041 0.00012
Rh20 -0.00025 0.00009 -0.00056
Rh21 -0.05173 -0.00015 -0.00005
Rh22 0.00093 -0.00009 -0.00013
Rh23 0.00035 0.00029 -0.00010
Rh24 -0.00030 0.00021 0.00039
Rh25 -0.01159 -0.00005 0.00037
Rh26 -0.00040 0.00023 -0.00003
Rh27 -0.00016 -0.00026 0.00024
Rh28 0.00019 -0.00010 0.00016
Rh29 -0.00216 0.00009 -0.00011
Rh30 0.00094 -0.00021 0.00008
Rh31 0.00048 0.00022 -0.00030
Rh32 -0.00750 0.00007 -0.00032
Au1 0.00003 0.00009 0.00007
Au2 -0.00092 -0.00006 -0.00013
Au3 0.00004 -0.00002 0.00000
Au4 -0.00020 0.00003 0.00000
Au5 0.00000 -0.00017 0.00004
Au6 0.00013 0.00050 -0.00013
Au7 -0.00001 -0.00007 0.00006
Au8 -0.00008 0.00004 0.00005
Au9 -0.00029 -0.00020 -0.00012
Au10 -0.00006 -0.00002 -0.00002
Au11 0.00005 0.00010 0.00007
Au12 0.00002 0.00001 0.00004

Rh6 moved by 0.01500 0.00000 0.00000; energy -380373.509853
Ge1 0.00104 -0.00108 0.00118
Ge2 0.00016 -0.00018 0.00010
Ge3 0.00009 -0.00008 0.00030
Ge4 -0.00008 0.00009 -0.00021
Rh1 -0.00020 -0.00003 -0.00014
Rh2 -0.00080 0.00056 -0.00003
Rh3 -0.00043 0.00038 0.00007
Rh4 -0.00009 0.00031 -0.00055
Rh5 -0.00018 0.00024 -0.00030
Rh6 -0.15265 0.00019 -0.00018
Rh7 0.00308 0.00001 0.00003
Rh8 -0.00003 -0.00016 -0.00009
Rh9 0.03516 0.00005 -0.00114
Rh10 0.00030 -0.00021 -0.00009
Rh11 0.00003 0.00031 0.00001
Rh12 0.00006 -0.00010 0.00016
Rh13 -0.00133 -0.00006 0.00004
Rh14 -0.00031 0.00003 -0.00005
Rh15 -0.00049 -0.00043 -0.00032
Rh16 0.03885 -0.00014 0.00130
Rh17 0.00006 0.00021 -0.00019
Rh18 0.00045 -0.00043 0.00012
Rh19 0.00432 -0.00040 0.00014
Rh20 -0.00037 0.00010 -0.00053
Rh21 0.05140 -0.00012 -0.00001
Rh22 -0.00075 -0.00009 -0.00009
Rh23 -0.00024 0.00024 -0.00007
Rh24 -0.00005 0.00014 0.00041
Rh25 0.01168 -0.00004 0.00034
Rh26 0.00076 0.00022 -0.00002
Rh27 0.00055 -0.00013 0.00028
Rh28 0.00003 -0.00009 0.00018
Rh29 0.00226 0.00013 -0.00004
Rh30 -0.00070 -0.00003 0.00007
Rh31 0.00031 0.00028 -0.00033
Rh32 0.00731 0.00011 -0.00029
Au1 0.00011 0.00010 0.00007
Au2 0.00108 -0.00010 -0.00012
Au3 0.00000 -0.00002 0.00000
Au4 0.00014 0.00002 0.00000
Au5 -0.00001 -0.00017 0.00003
Au6 0.00028 0.00053 -0.00011
Au7 -0.00019 -0.00007 0.00007
Au8 0.00000 0.00004 0.00003
Au9 -0.00074 -0.00021 -0.00013
Au10 0.00010 -0.00002 -0.00001
Au11 -0.00026 0.00010 0.00007
Au12 0.00031 0.00001 0.00004

Rh6 moved by 0.00061 -0.00061 -0.01498; energy -380373.509448
Ge1 0.00108 -0.00109 0.00120
Ge2 0.00018 -0.00018 0.00003
Ge3 0.00008 -0.00008 0.00013
Ge4 -0.00008 0.00007 -0.00009
Rh1 -0.00021 -0.00003 -0.00022
Rh2 -0.00057 0.00057 -0.00008
Rh3 0.00037 0.00045 -0.01724
Rh4 -0.00010 0.00030 -0.00054
Rh5 -0.00025 0.00025 -0.00035
Rh6 -0.00603 0.00625 0.20013
Rh7 0.00010 0.00004 -0.00039
Rh8 -0.00024 -0.00003 -0.00128
Rh9 0.00150 -0.00041 -0.03776
Rh10 -0.00019 -0.00021 0.00095
Rh11 -0.00029 0.00027 -0.00013
Rh12 0.00010 -0.00011 0.00013
Rh13 -0.00014 0.00004 -0.01148
Rh14 -0.00002 0.00004 0.00103
Rh15 -0.00025 -0.00037 0.00043
Rh16 0.00159 -0.00040 -0.03568
Rh17 0.00004 0.00021 -0.00004
Rh18 0.00045 -0.00044 0.00016
Rh19 -0.00024 -0.00051 -0.00805
Rh20 -0.00032 0.00008 -0.00057
Rh21 0.00191 -0.00219 -0.00273
Rh22 0.00005 -0.00024 -0.00009
Rh23 0.00005 0.00027 0.00013
Rh24 -0.00018 0.00015 0.00034
Rh25 0.00050 -0.00156 -0.03679
Rh26 0.00020 0.00020 -0.00064
Rh27 0.00020 -0.00022 0.00024
Rh28 0.00011 -0.00007 -0.00001
Rh29 0.00012 0.00002 -0.01565
Rh30 0.00007 -0.00011 0.00090
Rh31 0.00040 0.00026 -0.00029
Rh32 0.00019 -0.00139 -0.03617
Au1 0.00007 0.00009 -0.00024
Au2 0.00013 -0.00007 0.00005
Au3 0.00002 -0.00002 0.00008
Au4 -0.00002 0.00003 -0.00001
Au5 -0.00001 -0.00016 -0.00005
Au6 0.00020 0.00052 -0.00024
Au7 -0.00010 -0.00006 0.00034
Au8 -0.00004 -0.00002 -0.00015
Au9 -0.00052 -0.00021 0.00017
Au10 0.00002 -0.00001 0.00007
Au11 -0.00011 0.00010 0.00009
Au12 0.00018 0.00000 0.00033

Rh6 moved by -0.00061 0.00061 0.01498; energy -380373.509539
Ge1 0.00109 -0.00108 0.00116
Ge2 0.00019 -0.00018 0.00015
Ge3 0.00008 -0.00008 0.00049
Ge4 -0.00007 0.00009 -0.00031
Rh1 -0.00022 -0.00004 -0.00009
Rh2 -0.00057 0.00058 0.00005
Rh3 0.00043 0.00036 0.01755
Rh4 -0.00008 0.00032 -0.00054
Rh5 -0.00024 0.00024 -0.00029
Rh6 0.00632 -0.00595 -0.20019
Rh7 -0.00015 0.00002 0.00055
Rh8 -0.00028 -0.00008 0.00110
Rh9 -0.00138 0.00050 0.03538
Rh10 -0.00026 -0.00014 -0.00097
Rh11 -0.00030 0.00032 0.00022
Rh12 0.00008 -0.00011 0.00021
Rh13 -0.00007 -0.00015 0.01126
Rh14 0.00001 -0.00002 -0.00117
Rh15 -0.00024 -0.00041 -0.00110
Rh16 -0.00162 0.00020 0.03818
Rh17 0.00003 0.00021 -0.00028
Rh18 0.00043 -0.00044 0.00009
Rh19 -0.00058 -0.00027 0.00848
Rh20 -0.00029 0.00010 -0.00050
Rh21 -0.00225 0.00194 0.00257
Rh22 0.00014 0.00006 -0.00004
Rh23 0.00006 0.00025 -0.00031
Rh24 -0.00017 0.00020 0.00047
Rh25 -0.00043 0.00127 0.03451
Rh26 0.00015 0.00025 0.00054
Rh27 0.00019 -0.00017 0.00027
Rh28 0.00010 -0.00012 0.00034
Rh29 -0.00001 0.00018 0.01540
Rh30 0.00017 -0.00013 -0.00079
Rh31 0.00039 0.00024 -0.00033
Rh32 -0.00037 0.00177 0.03844
Au1 0.00007 0.00011 0.00036
Au2 0.00003 -0.00008 -0.00029
Au3 0.00002 -0.00002 -0.00008
Au4 -0.00004 0.00002 0.00002
Au5 0.00000 -0.00017 0.00013
Au6 0.00021 0.00052 -0.00002
Au7 -0.00009 -0.00008 -0.00023
Au8 -0.00003 0.00010 0.00023
Au9 -0.00051 -0.00020 -0.00041
Au10 0.00001 -0.00002 -0.00008
Au11 -0.00010 0.00011 0.00006
Au12 0.00016 0.00001 -0.00026

Rh7 moved by 0.00000 -0.01500 0.00000; energy -380373.509808
Ge1 0.00108 -0.00108 0.00116
Ge2 0.00019 -0.00021 0.00009
Ge3 0.00009 -0.00011 0.00029
Ge4 -0.00008 0.00013 -0.00022
Rh1 -0.00021 0.00000 -0.00014
Rh2 -0.00057 0.00061 -0.00002
Rh3 0.00040 0.00069 0.00003
Rh4 -0.00007 0.00032 -0.00053
Rh5 -0.00026 0.00015 -0.00031
Rh6 0.00015 0.00035 -0.00001
Rh7 -0.00007 0.15979 0.00002
Rh8 -0.00025 0.00043 -0.00017
Rh9 -0.00010 0.00208 -0.00005
Rh10 -0.00021 -0.01052 0.00029
Rh11 -0.00033 -0.00024 0.00000
Rh12 0.00011 -0.00026 0.00017
Rh13 -0.00009 -0.01046 -0.00028
Rh14 -0.00007 0.00231 -0.00002
Rh15 -0.00023 0.00023 -0.00029
Rh16 0.00010 -0.00073 0.00012
Rh17 0.00004 0.00027 -0.00019
Rh18 0.00042 -0.00043 0.00013
Rh19 -0.00041 0.00064 0.00001
Rh20 -0.00032 0.00009 -0.00054
Rh21 -0.00018 -0.00325 -0.00001
Rh22 0.00014 -0.05309 -0.00004
Rh23 0.00009 -0.00349 -0.00008
Rh24 -0.00021 0.00056 0.00040
Rh25 0.00007 -0.00245 0.00009
Rh26 0.00017 -0.03898 -0.00132
Rh27 0.00023 -0.00022 0.00028
Rh28 0.00012 -0.00002 0.00018
Rh29 0.00005 -0.04041 0.00134
Rh30 0.00014 -0.00305 -0.00001
Rh31 0.00038 0.00044 -0.00033
Rh32 -0.00010 -0.00028 -0.00002
Au1 0.00007 0.00011 0.00007
Au2 0.00009 0.00002 -0.00014
Au3 0.00001 0.00001 0.00000
Au4 -0.00003 -0.00004 0.00001
Au5 0.00000 -0.00024 0.00003
Au6 0.00021 0.00054 -0.00012
Au7 -0.00010 -0.00006 0.00007
Au8 -0.00005 -0.00014 0.00004
Au9 -0.00051 -0.00020 -0.00011
Au10 0.00003 -0.00006 -0.00001
Au11 -0.00010 0.00018 0.00007
Au12 0.00016 0.00007 0.00003

Rh7 moved by 0.00000 0.01500 0.00000; energy -380373.509801
Ge1 0.00109 -0.00108 0.00119
Ge2 0.00017 -0.00015 0.00009
Ge3 0.00007 -0.00006 0.00032
Ge4 -0.00007 0.00003 -0.00019
Rh1 -0.00022 -0.00006 -0.00018
Rh2 -0.00057 0.00053 -0.00002
Rh3 0.00040 0.00010 0.00004
Rh4 -0.00011 0.00029 -0.00054
Rh5 -0.00024 0.00035 -0.00034
Rh6 0.00011 -0.00002 -0.00002
Rh7 0.00001 -0.15973 -0.00009
Rh8 -0.00027 -0.00055 -0.00011
Rh9 0.00002 -0.00200 -0.00005
Rh10 -0.00024 0.01016 0.00032
Rh11 -0.00026 0.00083 0.00002
Rh12 0.00008 0.00004 0.00018
Rh13 -0.00012 0.01037 -0.00026
Rh14 0.00006 -0.00230 -0.00010
Rh15 -0.00027 -0.00102 -0.00030
Rh16 0.00008 0.00055 0.00015
Rh17 0.00002 0.00016 -0.00013
Rh18 0.00046 -0.00045 0.00013
Rh19 -0.00039 -0.00144 0.00003
Rh20 -0.00030 0.00010 -0.00054
Rh21 -0.00015 0.00298 -0.00002
Rh22 0.00004 0.05291 -0.00006
Rh23 0.00003 0.00401 -0.00008
Rh24 -0.00014 -0.00021 0.00038
Rh25 0.00001 0.00236 0.00007
Rh26 0.00018 0.03943 -0.00126
Rh27 0.00015 -0.00016 0.00024
Rh28 0.00010 -0.00017 0.00016
Rh29 0.00005 0.04063 0.00142
Rh30 0.00011 0.00280 -0.00001
Rh31 0.00041 0.00006 -0.00030
Rh32 -0.00009 0.00046 -0.00005
Au1 0.00007 0.00008 0.00006
Au2 0.00006 -0.00017 -0.00013
Au3 0.00002 -0.00005 0.00000
Au4 -0.00002 0.00009 -0.00001
Au5 -0.00001 -0.00010 0.00003
Au6 0.00020 0.00049 -0.00011
Au7 -0.00010 -0.00008 0.00006
Au8 -0.00002 0.00022 0.00003
Au9 -0.00052 -0.00021 -0.00013
Au10 0.00001 0.00002 -0.00001
Au11 -0.00011 0.00002 0.00006
Au12 0.00017 -0.00005 0.00005

Rh7 moved by 0.00061 -0.00061 -0.01498; energy -380373.509361
Ge1 0.00109 -0.00109 0.00130
Ge2 0.00019 -0.00019 0.00018
Ge3 0.00009 -0.00009 -0.00058
Ge4 -0.00008 0.00008 -0.00006
Rh1 -0.00023 -0.00004 -0.00013
Rh2 -0.00058 0.00058 0.00020
Rh3 0.00036 0.00040 0.00063
Rh4 -0.00009 0.00031 -0.00057
Rh5 -0.00024 0.00024 -0.00062
Rh6 0.00027 0.00018 -0.00054
Rh7 -0.00655 0.00655 0.20404
Rh8 -0.00010 -0.00003 -0.00057
Rh9 -0.00015 0.00015 -0.01189
Rh10 0.00150 -0.00057 -0.03876
Rh11 -0.00027 0.00027 0.00153
Rh12 0.00009 -0.00010 0.00026
Rh13 0.00147 -0.00051 -0.03702
Rh14 -0.00007 0.00007 -0.01316
Rh15 -0.00025 -0.00039 0.00128
Rh16 0.00013 -0.00013 0.00106
Rh17 0.00004 0.00023 -0.00013
Rh18 0.00044 -0.00044 -0.00001
Rh19 -0.00040 -0.00036 0.00063
Rh20 -0.00031 0.00009 -0.00057
Rh21 -0.00018 -0.00027 -0.00054
Rh22 0.00222 -0.00222 -0.00183
Rh23 0.00003 0.00010 -0.00057
Rh24 -0.00018 0.00018 -0.00057
Rh25 0.00011 -0.00011 -0.01313
Rh26 0.00057 -0.00150 -0.03876
Rh27 0.00016 -0.00016 -0.00044
Rh28 0.00010 -0.00009 0.00026
Rh29 0.00051 -0.00147 -0.03702
Rh30 0.00024 -0.00024 -0.01425
Rh31 0.00039 0.00025 0.00128
Rh32 -0.00009 0.00009 -0.00081
Au1 0.00007 0.00010 0.00017
Au2 0.00009 -0.00009 -0.00010
Au3 0.00001 -0.00001 -0.00009
Au4 -0.00002 0.00002 -0.00018
Au5 -0.00001 -0.00017 0.00005
Au6 0.00020 0.00052 -0.00018
Au7 -0.00010 -0.00007 0.00017
Au8 -0.00004 0.00004 -0.00009
Au9 -0.00052 -0.00020 -0.00018
Au10 0.00003 -0.00003 0.00004
Au11 -0.00011 0.00011 0.00016
Au12 0.00017 0.00001 0.00005

Rh7 moved by -0.00061 0.00061 0.01498; energy -380373.509592
Ge1 0.00108 -0.00108 0.00105
Ge2 0.00018 -0.00018 0.00001
Ge3 0.00008 -0.00008 0.00119
Ge4 -0.00007 0.00007 -0.00035
Rh1 -0.00020 -0.00003 -0.00019
Rh2 -0.00056 0.00056 -0.00024
Rh3 0.00044 0.00039 -0.00053
Rh4 -0.00010 0.00030 -0.00051
Rh5 -0.00026 0.00026 -0.00003
Rh6 -0.00001 0.00015 0.00040
Rh7 0.00651 -0.00651 -0.20402
Rh8 -0.00041 -0.00009 0.00051
Rh9 0.00005 -0.00005 0.01210
Rh10 -0.00175 0.00023 0.03639
Rh11 -0.00032 0.00032 -0.00151
Rh12 0.00009 -0.00011 0.00007
Rh13 -0.00189 0.00041 0.03951
Rh14 0.00007 -0.00007 0.01260
Rh15 -0.00025 -0.00040 -0.00193
Rh16 0.00006 -0.00006 -0.00084
Rh17 0.00003 0.00020 -0.00019
Rh18 0.00044 -0.00044 0.00026
Rh19 -0.00039 -0.00044 -0.00053
Rh20 -0.00030 0.00010 -0.00051
Rh21 -0.00015 0.00001 0.00040
Rh22 -0.00204 0.00204 0.00168
Rh23 0.00009 0.00041 0.00051
Rh24 -0.00016 0.00016 0.00139
Rh25 -0.00003 0.00003 0.01348
Rh26 -0.00023 0.00175 0.03639
Rh27 0.00022 -0.00022 0.00099
Rh28 0.00011 -0.00009 0.00007
Rh29 -0.00041 0.00189 0.03951
Rh30 0.00002 -0.00002 0.01401
Rh31 0.00040 0.00025 -0.00193
Rh32 -0.00010 0.00010 0.00073
Au1 0.00007 0.00010 -0.00005
Au2 0.00007 -0.00007 -0.00016
Au3 0.00003 -0.00003 0.00009
Au4 -0.00003 0.00003 0.00019
Au5 -0.00001 -0.00016 0.00003
Au6 0.00021 0.00052 -0.00007
Au7 -0.00010 -0.00007 -0.00005
Au8 -0.00003 0.00003 0.00016
Au9 -0.00052 -0.00021 -0.00007
Au10 0.00001 -0.00001 -0.00006
Au11 -0.00010 0.00010 -0.00003
Au12 0.00016 0.00001 0.00003

Rh8 moved by 0.00000 -0.01500 0.00000; energy -380373.509816
Ge1 0.00109 -0.00112 0.00118
Ge2 0.00016 -0.00028 0.00007
Ge3 0.00007 -0.00062 0.00031
Ge4 -0.00008 0.00008 -0.00020
Rh1 -0.00023 -0.00018 -0.00016
Rh2 -0.00052 0.00045 -0.00001
Rh3 0.00043 0.00001 0.00008
Rh4 -0.00011 0.00036 -0.00052
Rh5 -0.00023 0.00083 -0.00030
Rh6 0.00024 0.00031 -0.00001
Rh7 0.00000 0.00052 0.00012
Rh8 -0.00028 0.15968 0.00005
Rh9 -0.00014 0.00055 -0.00004
Rh10 -0.00026 0.00184 -0.00006
Rh11 -0.00024 -0.00851 0.00031
Rh12 0.00006 -0.00001 0.00016
Rh13 -0.00010 -0.00029 0.00004
Rh14 0.00002 -0.00750 -0.00037
Rh15 -0.00030 -0.00348 -0.00027
Rh16 0.00007 -0.00080 0.00009
Rh17 0.00003 0.00069 -0.00015
Rh18 0.00048 -0.00039 0.00012
Rh19 -0.00044 0.00047 0.00002
Rh20 -0.00033 0.00012 -0.00054
Rh21 -0.00012 0.00016 -0.00002
Rh22 0.00011 -0.00387 -0.00008
Rh23 0.00003 -0.05117 -0.00003
Rh24 -0.00016 -0.00225 0.00034
Rh25 0.00001 0.00021 0.00000
Rh26 0.00019 -0.00228 -0.00003
Rh27 0.00024 -0.04469 -0.00110
Rh28 0.00013 0.00017 0.00014
Rh29 0.00006 -0.00037 0.00005
Rh30 0.00010 -0.03923 0.00124
Rh31 0.00040 0.00043 -0.00032
Rh32 -0.00013 -0.00012 -0.00004
Au1 0.00006 0.00005 0.00006
Au2 0.00008 -0.00002 -0.00014
Au3 0.00003 -0.00006 0.00001
Au4 -0.00002 0.00011 0.00000
Au5 -0.00001 -0.00006 0.00003
Au6 0.00018 0.00041 -0.00012
Au7 -0.00009 -0.00005 0.00006
Au8 -0.00004 0.00007 0.00004
Au9 -0.00050 -0.00014 -0.00013
Au10 0.00001 0.00004 -0.00001
Au11 -0.00012 0.00001 0.00006
Au12 0.00017 -0.00007 0.00004

Rh8 moved by 0.00000 0.01500 0.00000; energy -380373.509816
Ge1 0.00108 -0.00105 0.00117
Ge2 0.00020 -0.00008 0.00009
Ge3 0.00010 0.00046 0.00032
Ge4 -0.00007 0.00007 -0.00022
Rh1 -0.00020 0.00012 -0.00015
Rh2 -0.00062 0.00070 -0.00002
Rh3 0.00037 0.00078 0.00003
Rh4 -0.00007 0.00025 -0.00055
Rh5 -0.00027 -0.00033 -0.00031
Rh6 0.00003 0.00002 -0.00006
Rh7 -0.00006 -0.00046 0.00010
Rh8 -0.00024 -0.15980 0.00008
Rh9 0.00006 -0.00047 -0.00006
Rh10 -0.00019 -0.00220 -0.00004
Rh11 -0.00034 0.00910 0.00034
Rh12 0.00012 -0.00021 0.00015
Rh13 -0.00012 0.00020 0.00013
Rh14 -0.00003 0.00752 -0.00042
Rh15 -0.00020 0.00270 -0.00031
Rh16 0.00011 0.00062 0.00009
Rh17 0.00004 -0.00027 -0.00015
Rh18 0.00040 -0.00050 0.00012
Rh19 -0.00036 -0.00128 0.00004
Rh20 -0.00029 0.00007 -0.00054
Rh21 -0.00021 -0.00043 -0.00001
Rh22 0.00007 0.00369 -0.00005
Rh23 0.00009 0.05169 -0.00010
Rh24 -0.00018 0.00260 0.00039
Rh25 0.00008 -0.00030 -0.00003
Rh26 0.00017 0.00273 -0.00007
Rh27 0.00015 0.04430 -0.00104
Rh28 0.00008 -0.00036 0.00015
Rh29 0.00004 0.00059 0.00001
Rh30 0.00014 0.03898 0.00130
Rh31 0.00039 0.00007 -0.00036
Rh32 -0.00005 0.00031 0.00002
Au1 0.00008 0.00014 0.00006
Au2 0.00007 -0.00013 -0.00011
Au3 0.00001 0.00002 -0.00001
Au4 -0.00003 -0.00005 0.00001
Au5 0.00000 -0.00027 0.00004
Au6 0.00023 0.00062 -0.00013
Au7 -0.00010 -0.00009 0.00007
Au8 -0.00003 0.00000 0.00003
Au9 -0.00053 -0.00027 -0.00011
Au10 0.00002 -0.00008 -0.00001
Au11 -0.00009 0.00019 0.00007
Au12 0.00016 0.00008 0.00003

Rh8 moved by -0.01500 0.00000 0.00000; energy -380373.509858
Ge1 0.00111 -0.00108 0.00118
Ge2 0.00020 -0.00019 0.00007
Ge3 -0.00160 -0.00008 0.00024
Ge4 -0.00024 0.00009 -0.00021
Rh1 -0.00024 -0.00003 -0.00012
Rh2 -0.00043 0.00055 -0.00001
Rh3 0.00009 0.00043 0.00001
Rh4 -0.00016 0.00033 -0.00052
Rh5 -0.00038 0.00021 -0.00031
Rh6 -0.00009 0.00017 -0.00002
Rh7 -0.00378 0.00004 0.00009
Rh8 0.15459 -0.00008 -0.00004
Rh9 0.00061 0.00006 -0.00004
Rh10 0.00087 -0.00022 -0.00003
Rh11 -0.04289 0.00031 -0.00131
Rh12 0.00110 -0.00012 0.00016
Rh13 -0.00040 -0.00008 0.00010
Rh14 -0.03633 -0.00003 0.00121
Rh15 0.00124 -0.00042 -0.00031
Rh16 0.00003 -0.00013 0.00011
Rh17 0.00015 0.00022 -0.00017
Rh18 0.00035 -0.00043 0.00011
Rh19 0.00022 -0.00041 0.00007
Rh20 -0.00035 0.00009 -0.00054
Rh21 -0.00018 -0.00011 -0.00004
Rh22 0.00123 -0.00007 -0.00009
Rh23 -0.05138 0.00028 -0.00008
Rh24 -0.00088 0.00016 0.00041
Rh25 0.00043 -0.00005 0.00001
Rh26 -0.00240 0.00024 -0.00002
Rh27 -0.00787 -0.00020 0.00059
Rh28 -0.00049 -0.00007 0.00019
Rh29 -0.00028 0.00010 0.00001
Rh30 -0.01060 -0.00010 -0.00029
Rh31 -0.00057 0.00029 -0.00032
Rh32 -0.00046 0.00008 -0.00002
Au1 0.00006 0.00009 0.00007
Au2 0.00007 -0.00009 -0.00013
Au3 0.00006 -0.00002 0.00001
Au4 -0.00009 0.00003 0.00000
Au5 0.00012 -0.00017 0.00004
Au6 0.00014 0.00051 -0.00013
Au7 -0.00006 -0.00007 0.00006
Au8 -0.00006 0.00005 0.00003
Au9 -0.00044 -0.00020 -0.00011
Au10 -0.00003 -0.00002 -0.00001
Au11 -0.00002 0.00010 0.00007
Au12 0.00003 0.00001 0.00003

Rh8 moved by 0.01500 0.00000 0.00000; energy -380373.509851
Ge1 0.00106 -0.00109 0.00117
Ge2 0.00017 -0.00017 0.00010
Ge3 0.00177 -0.00008 0.00029
Ge4 0.00009 0.00006 -0.00021
Rh1 -0.00018 -0.00004 -0.00019
Rh2 -0.00071 0.00060 -0.00002
Rh3 0.00071 0.00037 0.00006
Rh4 -0.00002 0.00028 -0.00055
Rh5 -0.00012 0.00028 -0.00033
Rh6 0.00036 0.00015 -0.00005
Rh7 0.00372 0.00002 0.00008
Rh8 -0.15510 -0.00004 -0.00018
Rh9 -0.00069 0.00002 -0.00004
Rh10 -0.00132 -0.00015 0.00000
Rh11 0.04230 0.00027 -0.00127
Rh12 -0.00091 -0.00009 0.00015
Rh13 0.00018 -0.00002 0.00005
Rh14 0.03632 0.00004 0.00118
Rh15 -0.00174 -0.00037 -0.00034
Rh16 0.00015 -0.00005 0.00009
Rh17 -0.00008 0.00021 -0.00012
Rh18 0.00053 -0.00045 0.00014
Rh19 -0.00102 -0.00040 0.00003
Rh20 -0.00026 0.00009 -0.00054
Rh21 -0.00016 -0.00016 -0.00002
Rh22 -0.00105 -0.00012 -0.00007
Rh23 0.05149 0.00024 -0.00006
Rh24 0.00054 0.00019 0.00040
Rh25 -0.00033 -0.00004 0.00001
Rh26 0.00275 0.00022 -0.00003
Rh27 0.00826 -0.00019 0.00066
Rh28 0.00071 -0.00011 0.00017
Rh29 0.00037 0.00012 0.00005
Rh30 0.01085 -0.00014 -0.00025
Rh31 0.00135 0.00021 -0.00029
Rh32 0.00027 0.00010 -0.00001
Au1 0.00008 0.00010 0.00006
Au2 0.00009 -0.00007 -0.00012
Au3 -0.00003 -0.00002 0.00000
Au4 0.00004 0.00002 0.00001
Au5 -0.00013 -0.00017 0.00003
Au6 0.00026 0.00052 -0.00011
Au7 -0.00014 -0.00007 0.00006
Au8 -0.00002 0.00003 0.00003
Au9 -0.00059 -0.00021 -0.00013
Au10 0.00007 -0.00002 0.00000
Au11 -0.00019 0.00011 0.00007
Au12 0.00031 0.00001 0.00004

Rh8 moved by 0.00061 -0.00061 -0.01498; energy -380373.509466
Ge1 0.00107 -0.00110 0.00121
Ge2 0.00018 -0.00019 0.00039
Ge3 0.00016 -0.00011 0.00132
Ge4 -0.00007 0.00007 -0.00022
Rh1 -0.00022 -0.00004 -0.00018
Rh2 -0.00055 0.00057 -0.00010
Rh3 0.00041 0.00038 0.00035
Rh4 -0.00011 0.00031 -0.00063
Rh5 -0.00023 0.00027 -0.00003
Rh6 0.00014 0.00017 -0.00123
Rh7 0.00012 0.00002 -0.00050
Rh8 -0.00646 0.00641 0.20645
Rh9 -0.00007 0.00006 0.00072
Rh10 -0.00029 -0.00009 -0.01240
Rh11 0.00152 -0.00005 -0.04536
Rh12 0.00006 -0.00010 0.00153
Rh13 -0.00008 -0.00007 0.00057
Rh14 0.00134 -0.00031 -0.03384
Rh15 -0.00030 -0.00055 -0.01190
Rh16 0.00010 -0.00013 0.00015
Rh17 0.00004 0.00024 -0.00076
Rh18 0.00044 -0.00043 0.00008
Rh19 -0.00043 -0.00035 -0.00035
Rh20 -0.00029 0.00009 -0.00039
Rh21 -0.00016 -0.00011 0.00017
Rh22 0.00004 -0.00023 -0.00075
Rh23 0.00210 -0.00181 -0.00115
Rh24 -0.00014 0.00004 0.00119
Rh25 0.00002 -0.00004 0.00121
Rh26 0.00028 0.00014 -0.01397
Rh27 0.00051 -0.00212 -0.04208
Rh28 0.00012 -0.00006 -0.00088
Rh29 0.00004 0.00009 0.00020
Rh30 0.00058 -0.00160 -0.03695
Rh31 0.00042 0.00030 -0.01187
Rh32 -0.00008 0.00007 0.00009
Au1 0.00007 0.00010 0.00003
Au2 0.00008 -0.00007 -0.00013
Au3 0.00002 -0.00002 0.00000
Au4 -0.00002 0.00003 -0.00007
Au5 -0.00001 -0.00016 0.00008
Au6 0.00021 0.00051 -0.00019
Au7 -0.00010 -0.00007 0.00012
Au8 -0.00003 0.00004 0.00008
Au9 -0.00052 -0.00020 0.00003
Au10 0.00002 -0.00002 0.00000
Au11 -0.00011 0.00010 0.00006
Au12 0.00017 0.00000 -0.00015

Rh8 moved by -0.00061 0.00061 0.01498; energy -380373.509443
Ge1 0.00110 -0.00107 0.00114
Ge2 0.00019 -0.00018 -0.00022
Ge3 0.00001 -0.00006 -0.00065
Ge4 -0.00008 0.00008 -0.00018
Rh1 -0.00021 -0.00003 -0.00013
Rh2 -0.00059 0.00057 0.00007
Rh3 0.00040 0.00042 -0.00023
Rh4 -0.00008 0.00031 -0.00045
Rh5 -0.00026 0.00023 -0.00061
Rh6 0.00012 0.00016 0.00116
Rh7 -0.00019 0.00004 0.00059
Rh8 0.00594 -0.00650 -0.20618
Rh9 -0.00001 0.00002 -0.00077
Rh10 -0.00018 -0.00026 0.01270
Rh11 -0.00189 0.00065 0.04273
Rh12 0.00013 -0.00012 -0.00124
Rh13 -0.00014 -0.00003 -0.00048
Rh14 -0.00156 0.00030 0.03600
Rh15 -0.00018 -0.00025 0.01084
Rh16 0.00008 -0.00005 0.00004
Rh17 0.00003 0.00019 0.00045
Rh18 0.00044 -0.00045 0.00017
Rh19 -0.00036 -0.00046 0.00043
Rh20 -0.00032 0.00010 -0.00068
Rh21 -0.00017 -0.00016 -0.00027
Rh22 0.00014 0.00005 0.00051
Rh23 -0.00199 0.00233 0.00094
Rh24 -0.00020 0.00030 -0.00035
Rh25 0.00007 -0.00005 -0.00114
Rh26 0.00007 0.00032 0.01414
Rh27 -0.00015 0.00152 0.04047
Rh28 0.00010 -0.00012 0.00122
Rh29 0.00005 0.00013 -0.00019
Rh30 -0.00033 0.00156 0.03928
Rh31 0.00038 0.00018 0.01103
Rh32 -0.00011 0.00011 -0.00014
Au1 0.00007 0.00010 0.00010
Au2 0.00007 -0.00009 -0.00013
Au3 0.00002 -0.00002 0.00000
Au4 -0.00003 0.00002 0.00008
Au5 0.00000 -0.00018 0.00000
Au6 0.00019 0.00052 -0.00005
Au7 -0.00010 -0.00007 0.00000
Au8 -0.00004 0.00004 -0.00002
Au9 -0.00051 -0.00021 -0.00028
Au10 0.00001 -0.00002 -0.00002
Au11 -0.00010 0.00011 0.00007
Au12 0.00016 0.00001 0.00024

Rh9 moved by 0.00000 -0.01500 0.00000; energy -380373.509818
Ge1 0.00109 -0.00112 0.00117
Ge2 0.00019 -0.00017 0.00007
Ge3 0.00009 0.00004 0.00033
Ge4 -0.00007 0.00005 -0.00018
Rh1 -0.00022 -0.00004 -0.00015
Rh2 -0.00057 0.00033 -0.00002
Rh3 0.00039 0.00174 0.00008
Rh4 -0.00010 0.00027 -0.00053
Rh5 -0.00025 0.00018 -0.00034
Rh6 0.00012 -0.01133 -0.00027
Rh7 -0.00009 0.00207 0.00002
Rh8 -0.00024 0.00045 -0.00006
Rh9 -0.00015 0.15805 -0.00005
Rh10 -0.00022 0.00228 -0.00004
Rh11 -0.00029 0.00076 0.00005
Rh12 0.00008 0.00000 0.00019
Rh13 -0.00005 -0.01204 0.00031
Rh14 0.00001 -0.00029 -0.00011
Rh15 -0.00021 -0.00076 -0.00033
Rh16 0.00009 0.00266 0.00006
Rh17 0.00005 0.00023 -0.00015
Rh18 0.00043 -0.00046 0.00012
Rh19 -0.00042 -0.00421 0.00008
Rh20 -0.00030 0.00012 -0.00053
Rh21 -0.00016 -0.03533 0.00124
Rh22 0.00015 -0.00249 -0.00014
Rh23 -0.00004 0.00091 -0.00009
Rh24 -0.00020 0.00021 0.00039
Rh25 0.00013 -0.05541 0.00006
Rh26 0.00015 -0.00474 0.00000
Rh27 0.00025 -0.00049 0.00026
Rh28 0.00012 -0.00003 0.00014
Rh29 0.00004 -0.03656 -0.00127
Rh30 0.00016 -0.00110 0.00003
Rh31 0.00037 -0.00001 -0.00034
Rh32 -0.00006 -0.00352 0.00003
Au1 0.00007 -0.00009 0.00007
Au2 0.00008 -0.00044 -0.00012
Au3 0.00003 0.00003 -0.00001
Au4 -0.00003 0.00017 0.00000
Au5 -0.00001 -0.00003 0.00004
Au6 0.00019 0.00038 -0.00012
Au7 -0.00010 0.00008 0.00007
Au8 -0.00004 0.00007 0.00003
Au9 -0.00052 -0.00012 -0.00012
Au10 0.00001 -0.00006 -0.00001
Au11 -0.00010 -0.00009 0.00007
Au12 0.00017 -0.00016 0.00004

Rh9 moved by 0.00000 0.01500 0.00000; energy -380373.509824
Ge1 0.00108 -0.00105 0.00118
Ge2 0.00017 -0.00019 0.00011
Ge3 0.00008 -0.00020 0.00030
Ge4 -0.00008 0.00010 -0.00022
Rh1 -0.00021 -0.00002 -0.00017
Rh2 -0.00057 0.00081 -0.00003
Rh3 0.00041 -0.00094 0.00007
Rh4 -0.00008 0.00034 -0.00053
Rh5 -0.00025 0.00032 -0.00031
Rh6 0.00015 0.01166 -0.00029
Rh7 0.00003 -0.00201 0.00000
Rh8 -0.00028 -0.00057 -0.00006
Rh9 0.00008 -0.15796 -0.00002
Rh10 -0.00023 -0.00264 -0.00002
Rh11 -0.00030 -0.00017 0.00004
Rh12 0.00010 -0.00022 0.00015
Rh13 -0.00016 0.01194 0.00035
Rh14 -0.00002 0.00030 -0.00008
Rh15 -0.00029 -0.00002 -0.00035
Rh16 0.00009 -0.00284 0.00005
Rh17 0.00002 0.00020 -0.00016
Rh18 0.00044 -0.00042 0.00013
Rh19 -0.00037 0.00341 0.00008
Rh20 -0.00032 0.00006 -0.00056
Rh21 -0.00017 0.03507 0.00126
Rh22 0.00004 0.00231 -0.00013
Rh23 0.00016 -0.00039 -0.00009
Rh24 -0.00014 0.00013 0.00043
Rh25 -0.00004 0.05531 0.00001
Rh26 0.00020 0.00519 -0.00004
Rh27 0.00014 0.00010 0.00025
Rh28 0.00010 -0.00016 0.00019
Rh29 0.00005 0.03677 -0.00123
Rh30 0.00008 0.00085 0.00003
Rh31 0.00042 0.00051 -0.00031
Rh32 -0.00012 0.00371 0.00002
Au1 0.00007 0.00028 0.00006
Au2 0.00008 0.00029 -0.00012
Au3 0.00001 -0.00007 0.00000
Au4 -0.00003 -0.00012 0.00001
Au5 0.00000 -0.00031 0.00003
Au6 0.00021 0.00066 -0.00012
Au7 -0.00010 -0.00023 0.00007
Au8 -0.00004 0.00000 0.00002
Au9 -0.00051 -0.00029 -0.00011
Au10 0.00002 0.00002 -0.00001
Au11 -0.00011 0.00029 0.00006
Au12 0.00017 0.00017 0.00003

Rh9 moved by 0.00061 -0.00061 -0.01498; energy -380373.509458
Ge1 0.00109 -0.00109 0.00146
Ge2 0.00018 -0.00018 0.00018
Ge3 0.00008 -0.00008 0.00055
Ge4 -0.00008 0.00008 -0.00041
Rh1 -0.00019 -0.00001 -0.00025
Rh2 -0.00057 0.00057 -0.00037
Rh3 0.00056 0.00046 0.00003
Rh4 -0.00009 0.00031 -0.00054
Rh5 -0.00023 0.00023 -0.00012
Rh6 0.00150 -0.00028 -0.03538
Rh7 -0.00011 0.00011 -0.01214
Rh8 -0.00029 -0.00003 0.00065
Rh9 -0.00643 0.00643 0.20059
Rh10 -0.00001 -0.00005 -0.00047
Rh11 -0.00031 0.00031 -0.00103
Rh12 0.00008 -0.00010 0.00021
Rh13 0.00152 -0.00052 -0.03938
Rh14 0.00001 -0.00001 0.00163
Rh15 -0.00023 -0.00042 -0.00102
Rh16 -0.00005 0.00005 -0.01357
Rh17 0.00001 0.00019 -0.00025
Rh18 0.00044 -0.00044 0.00009
Rh19 -0.00046 -0.00056 0.00003
Rh20 -0.00031 0.00009 -0.00054
Rh21 0.00028 -0.00150 -0.03538
Rh22 0.00020 -0.00020 -0.01343
Rh23 0.00003 0.00029 0.00065
Rh24 -0.00018 0.00018 0.00111
Rh25 0.00226 -0.00226 0.00111
Rh26 0.00005 0.00001 -0.00047
Rh27 0.00019 -0.00019 0.00090
Rh28 0.00010 -0.00008 0.00021
Rh29 0.00052 -0.00152 -0.03938
Rh30 0.00018 -0.00018 -0.00133
Rh31 0.00042 0.00023 -0.00102
Rh32 0.00006 -0.00006 -0.01330
Au1 0.00007 0.00009 -0.00003
Au2 0.00009 -0.00009 -0.00070
Au3 0.00002 -0.00002 0.00037
Au4 -0.00004 0.00004 0.00027
Au5 0.00000 -0.00016 0.00018
Au6 0.00021 0.00051 -0.00022
Au7 -0.00009 -0.00007 -0.00003
Au8 -0.00005 0.00005 0.00094
Au9 -0.00051 -0.00021 -0.00022
Au10 0.00002 -0.00002 -0.00025
Au11 -0.00009 0.00009 -0.00015
Au12 0.00016 0.00000 0.00018

Rh9 moved by -0.00061 0.00061 0.01498; energy -380373.509520
Ge1 0.00108 -0.00108 0.00091
Ge2 0.00018 -0.00018 0.00001
Ge3 0.00009 -0.00009 0.00009
Ge4 -0.00007 0.00007 0.00000
Rh1 -0.00024 -0.00005 -0.00007
Rh2 -0.00057 0.00057 0.00033
Rh3 0.00024 0.00034 0.00005
Rh4 -0.00010 0.00030 -0.00053
Rh5 -0.00027 0.00027 -0.00053
Rh6 -0.00143 0.00060 0.03776
Rh7 0.00006 -0.00006 0.01185
Rh8 -0.00023 -0.00009 -0.00084
Rh9 0.00635 -0.00635 -0.20079
Rh10 -0.00043 -0.00031 0.00051
Rh11 -0.00028 0.00028 0.00110
Rh12 0.00010 -0.00012 0.00012
Rh13 -0.00154 0.00043 0.03707
Rh14 -0.00002 0.00002 -0.00178
Rh15 -0.00027 -0.00036 0.00040
Rh16 0.00023 -0.00023 0.01387
Rh17 0.00005 0.00024 -0.00007
Rh18 0.00044 -0.00044 0.00015
Rh19 -0.00034 -0.00024 0.00005
Rh20 -0.00030 0.00010 -0.00053
Rh21 -0.00060 0.00143 0.03776
Rh22 0.00000 0.00000 0.01298
Rh23 0.00009 0.00023 -0.00084
Rh24 -0.00016 0.00016 -0.00035
Rh25 -0.00217 0.00217 -0.00097
Rh26 0.00031 0.00043 0.00051
Rh27 0.00019 -0.00019 -0.00035
Rh28 0.00012 -0.00010 0.00012
Rh29 -0.00043 0.00154 0.03707
Rh30 0.00006 -0.00006 0.00141
Rh31 0.00036 0.00027 0.00040
Rh32 -0.00026 0.00026 0.01360
Au1 0.00007 0.00010 0.00015
Au2 0.00006 -0.00006 0.00047
Au3 0.00002 -0.00002 -0.00035
Au4 -0.00002 0.00002 -0.00024
Au5 -0.00001 -0.00017 -0.00011
Au6 0.00020 0.00052 -0.00004
Au7 -0.00010 -0.00007 0.00015
Au8 -0.00003 0.00003 -0.00089
Au9 -0.00052 -0.00020 -0.00004
Au10 0.00002 -0.00002 0.00023
Au11 -0.00012 0.00012 0.00029
Au12 0.00017 0.00001 -0.00011

Rh10 moved by 0.00000 -0.01500 0.00000; energy -380373.509839
Ge1 0.00109 -0.00104 0.00116
Ge2 0.00017 -0.00017 0.00009
Ge3 0.00006 0.00015 0.00030
Ge4 -0.00007 0.00003 -0.00019
Rh1 -0.00022 0.00000 -0.00016
Rh2 -0.00058 0.00074 -0.00001
Rh3 0.00041 0.00068 0.00005
Rh4 -0.00009 0.00037 -0.00054
Rh5 -0.00025 0.00023 -0.00034
Rh6 0.00017 -0.00076 0.00001
Rh7 -0.00003 -0.01031 -0.00012
Rh8 -0.00030 0.00196 -0.00007
Rh9 -0.00007 0.00250 0.00001
Rh10 -0.00030 0.15624 -0.00012
Rh11 -0.00028 0.00141 0.00000
Rh12 0.00011 -0.00056 0.00016
Rh13 -0.00015 0.00174 -0.00001
Rh14 -0.00001 -0.01060 0.00019
Rh15 -0.00026 0.00031 -0.00038
Rh16 0.00007 0.00030 0.00005
Rh17 0.00004 0.00005 -0.00016
Rh18 0.00044 -0.00043 0.00013
Rh19 -0.00041 -0.00171 0.00007
Rh20 -0.00029 0.00003 -0.00053
Rh21 -0.00016 -0.00072 -0.00001
Rh22 0.00013 -0.03757 0.00119
Rh23 0.00007 -0.00231 -0.00012
Rh24 -0.00017 0.00066 0.00044
Rh25 0.00005 -0.00428 0.00004
Rh26 0.00024 -0.05540 0.00003
Rh27 0.00021 -0.00405 0.00026
Rh28 0.00011 -0.00011 0.00019
Rh29 0.00007 -0.00254 0.00005
Rh30 0.00013 -0.03513 -0.00122
Rh31 0.00040 -0.00100 -0.00033
Rh32 -0.00009 0.00121 -0.00005
Au1 0.00007 0.00015 0.00006
Au2 0.00009 -0.00018 -0.00013
Au3 0.00001 -0.00001 0.00000
Au4 -0.00003 -0.00007 0.00000
Au5 0.00000 -0.00033 0.00004
Au6 0.00021 0.00062 -0.00011
Au7 -0.00010 -0.00012 0.00007
Au8 -0.00006 -0.00004 0.00003
Au9 -0.00051 -0.00024 -0.00012
Au10 0.00003 -0.00004 -0.00001
Au11 -0.00011 0.00022 0.00007
Au12 0.00016 0.00011 0.00003

Rh10 moved by 0.00000 0.01500 0.00000; energy -380373.509823
Ge1 0.00108 -0.00113 0.00120
Ge2 0.00019 -0.00019 0.00009
Ge3 0.00011 -0.00032 0.00033
Ge4 -0.00008 0.00012 -0.00022
Rh1 -0.00021 -0.00007 -0.00015
Rh2 -0.00056 0.00040 -0.00002
Rh3 0.00039 0.00012 0.00006
Rh4 -0.00009 0.00024 -0.00053
Rh5 -0.00024 0.00027 -0.00031
Rh6 0.00010 0.00109 0.00000
Rh7 -0.00003 0.01037 -0.00015
Rh8 -0.00023 -0.00208 -0.00008
Rh9 -0.00002 -0.00242 -0.00004
Rh10 -0.00016 -0.15660 -0.00009
Rh11 -0.00030 -0.00083 0.00003
Rh12 0.00008 0.00035 0.00018
Rh13 -0.00007 -0.00183 0.00006
Rh14 -0.00001 0.01061 0.00023
Rh15 -0.00023 -0.00109 -0.00036
Rh16 0.00011 -0.00048 0.00005
Rh17 0.00003 0.00037 -0.00016
Rh18 0.00044 -0.00045 0.00012
Rh19 -0.00038 0.00091 0.00005
Rh20 -0.00032 0.00016 -0.00054
Rh21 -0.00017 0.00045 -0.00001
Rh22 0.00005 0.03739 0.00123
Rh23 0.00005 0.00283 -0.00013
Rh24 -0.00018 -0.00032 0.00040
Rh25 0.00004 0.00419 0.00007
Rh26 0.00012 0.05585 -0.00005
Rh27 0.00017 0.00367 0.00023
Rh28 0.00010 -0.00008 0.00017
Rh29 0.00003 0.00276 0.00002
Rh30 0.00012 0.03488 -0.00123
Rh31 0.00039 0.00149 -0.00034
Rh32 -0.00010 -0.00103 -0.00003
Au1 0.00007 0.00004 0.00007
Au2 0.00007 0.00003 -0.00012
Au3 0.00003 -0.00003 0.00000
Au4 -0.00003 0.00012 0.00000
Au5 -0.00002 -0.00001 0.00002
Au6 0.00020 0.00041 -0.00013
Au7 -0.00009 -0.00003 0.00006
Au8 -0.00002 0.00011 0.00002
Au9 -0.00052 -0.00017 -0.00012
Au10 0.00001 0.00000 -0.00001
Au11 -0.00010 -0.00002 0.00007
Au12 0.00018 -0.00010 0.00004

Rh10 moved by -0.01500 0.00000 0.00000; energy -380373.509791
Ge1 0.00103 -0.00109 0.00117
Ge2 0.00022 -0.00020 0.00009
Ge3 0.00003 -0.00007 0.00032
Ge4 -0.00012 0.00008 -0.00019
Rh1 -0.00005 -0.00003 -0.00017
Rh2 -0.00072 0.00059 -0.00002
Rh3 0.00115 0.00041 0.00005
Rh4 -0.00002 0.00030 -0.00053
Rh5 -0.00030 0.00025 -0.00033
Rh6 -0.00039 0.00018 0.00003
Rh7 -0.03923 0.00004 0.00146
Rh8 0.00083 -0.00009 -0.00011
Rh9 -0.00501 0.00004 -0.00001
Rh10 0.16076 -0.00025 -0.00010
Rh11 -0.00341 0.00030 0.00005
Rh12 0.00010 -0.00013 0.00017
Rh13 0.00247 -0.00009 0.00002
Rh14 -0.03711 0.00006 -0.00130
Rh15 -0.00126 -0.00035 -0.00033
Rh16 0.00102 -0.00010 0.00006
Rh17 -0.00006 0.00021 -0.00016
Rh18 0.00042 -0.00040 0.00014
Rh19 -0.00148 -0.00040 0.00005
Rh20 -0.00039 0.00009 -0.00055
Rh21 -0.00067 -0.00013 -0.00001
Rh22 -0.01043 -0.00006 -0.00036
Rh23 -0.00245 0.00027 -0.00013
Rh24 -0.00009 0.00017 0.00041
Rh25 0.00222 -0.00003 0.00005
Rh26 -0.05545 0.00024 -0.00002
Rh27 0.00110 -0.00021 0.00023
Rh28 0.00054 -0.00011 0.00016
Rh29 -0.00255 0.00012 0.00002
Rh30 -0.01096 -0.00013 0.00029
Rh31 0.00035 0.00024 -0.00035
Rh32 0.00021 0.00008 -0.00005
Au1 0.00012 0.00010 0.00007
Au2 0.00006 -0.00009 -0.00014
Au3 0.00000 -0.00002 0.00000
Au4 0.00007 0.00003 0.00001
Au5 -0.00008 -0.00016 0.00003
Au6 0.00024 0.00053 -0.00012
Au7 -0.00015 -0.00007 0.00006
Au8 -0.00003 0.00003 0.00004
Au9 -0.00061 -0.00020 -0.00012
Au10 0.00004 -0.00002 -0.00001
Au11 -0.00022 0.00010 0.00007
Au12 0.00026 0.00000 0.00004

Rh10 moved by 0.01500 0.00000 0.00000; energy -380373.509795
Ge1 0.00113 -0.00108 0.00120
Ge2 0.00015 -0.00017 0.00010
Ge3 0.00013 -0.00009 0.00034
Ge4 -0.00004 0.00008 -0.00021
Rh1 -0.00038 -0.00004 -0.00014
Rh2 -0.00042 0.00055 -0.00002
Rh3 -0.00035 0.00038 0.00006
Rh4 -0.00016 0.00032 -0.00055
Rh5 -0.00019 0.00024 -0.00032
Rh6 0.00066 0.00015 0.00001
Rh7 0.03918 0.00002 0.00139
Rh8 -0.00135 -0.00002 -0.00009
Rh9 0.00492 0.00004 -0.00002
Rh10 -0.16122 -0.00011 -0.00002
Rh11 0.00282 0.00028 0.00008
Rh12 0.00009 -0.00009 0.00017
Rh13 -0.00269 0.00000 0.00004
Rh14 0.03710 -0.00005 -0.00142
Rh15 0.00076 -0.00044 -0.00036
Rh16 -0.00083 -0.00008 0.00006
Rh17 0.00013 0.00021 -0.00017
Rh18 0.00046 -0.00047 0.00010
Rh19 0.00068 -0.00040 0.00009
Rh20 -0.00022 0.00010 -0.00053
Rh21 0.00034 -0.00014 -0.00002
Rh22 0.01061 -0.00012 -0.00037
Rh23 0.00256 0.00025 -0.00011
Rh24 -0.00025 0.00018 0.00038
Rh25 -0.00213 -0.00006 0.00006
Rh26 0.05581 0.00021 0.00003
Rh27 -0.00072 -0.00017 0.00020
Rh28 -0.00033 -0.00007 0.00018
Rh29 0.00264 0.00010 0.00004
Rh30 0.01121 -0.00012 0.00028
Rh31 0.00044 0.00026 -0.00033
Rh32 -0.00040 0.00011 -0.00008
Au1 0.00003 0.00009 0.00006
Au2 0.00009 -0.00007 -0.00013
Au3 0.00004 -0.00002 0.00000
Au4 -0.00012 0.00003 0.00001
Au5 0.00007 -0.00017 0.00004
Au6 0.00017 0.00050 -0.00013
Au7 -0.00004 -0.00007 0.00007
Au8 -0.00005 0.00004 0.00003
Au9 -0.00042 -0.00021 -0.00013
Au10 0.00000 -0.00001 -0.00001
Au11 0.00001 0.00010 0.00006
Au12 0.00007 0.00001 0.00003

Rh10 moved by 0.00061 -0.00061 -0.01498; energy -380373.509529
Ge1 0.00108 -0.00108 0.00103
Ge2 0.00019 -0.00018 0.00000
Ge3 0.00008 -0.00008 0.00005
Ge4 -0.00007 0.00007 -0.00006
Rh1 -0.00022 -0.00001 -0.00011
Rh2 -0.00057 0.00057 0.00009
Rh3 0.00037 0.00041 -0.00211
Rh4 -0.00010 0.00031 -0.00057
Rh5 -0.00025 0.00026 -0.00048
Rh6 0.00018 0.00013 0.00092
Rh7 0.00148 -0.00041 -0.03626
Rh8 -0.00031 0.00001 -0.01279
Rh9 0.00014 0.00013 -0.00052
Rh10 -0.00679 0.00614 0.19826
Rh11 -0.00016 0.00035 -0.00013
Rh12 0.00010 -0.00012 -0.00014
Rh13 -0.00020 0.00005 -0.01264
Rh14 0.00166 -0.00040 -0.03780
Rh15 -0.00022 -0.00037 0.00133
Rh16 0.00007 -0.00005 0.00115
Rh17 0.00004 0.00019 0.00009
Rh18 0.00043 -0.00045 0.00012
Rh19 -0.00036 -0.00046 0.00061
Rh20 -0.00030 0.00010 -0.00052
Rh21 -0.00015 -0.00015 -0.00062
Rh22 0.00053 -0.00151 -0.03573
Rh23 0.00014 0.00014 -0.01428
Rh24 -0.00017 0.00021 0.00098
Rh25 -0.00005 -0.00022 -0.00040
Rh26 0.00239 -0.00200 0.00080
Rh27 0.00018 -0.00033 -0.00007
Rh28 0.00009 -0.00010 -0.00006
Rh29 0.00012 0.00001 -0.01309
Rh30 0.00059 -0.00166 -0.03767
Rh31 0.00039 0.00018 -0.00066
Rh32 -0.00012 0.00012 0.00121
Au1 0.00007 0.00010 0.00013
Au2 0.00009 -0.00008 -0.00009
Au3 0.00002 -0.00002 0.00002
Au4 -0.00003 0.00002 -0.00005
Au5 -0.00001 -0.00017 -0.00009
Au6 0.00020 0.00052 0.00003
Au7 -0.00010 -0.00007 -0.00002
Au8 -0.00005 0.00004 0.00004
Au9 -0.00051 -0.00020 -0.00019
Au10 0.00002 -0.00002 0.00002
Au11 -0.00010 0.00011 0.00010
Au12 0.00017 0.00001 0.00013

Rh10 moved by -0.00061 0.00061 0.01498; energy -380373.509512
Ge1 0.00109 -0.00109 0.00133
Ge2 0.00018 -0.00019 0.00018
Ge3 0.00008 -0.00009 0.00059
Ge4 -0.00008 0.00008 -0.00034
Rh1 -0.00021 -0.00006 -0.00020
Rh2 -0.00057 0.00057 -0.00013
Rh3 0.00043 0.00039 0.00217
Rh4 -0.00009 0.00031 -0.00050
Rh5 -0.00025 0.00024 -0.00016
Rh6 0.00009 0.00020 -0.00099
Rh7 -0.00175 0.00045 0.03889
Rh8 -0.00020 -0.00014 0.01232
Rh9 -0.00023 -0.00005 0.00045
Rh10 0.00634 -0.00650 -0.19841
Rh11 -0.00042 0.00024 0.00021
Rh12 0.00008 -0.00009 0.00046
Rh13 -0.00003 -0.00013 0.01300
Rh14 -0.00146 0.00043 0.03543
Rh15 -0.00027 -0.00041 -0.00193
Rh16 0.00011 -0.00013 -0.00096
Rh17 0.00002 0.00024 -0.00040
Rh18 0.00045 -0.00043 0.00011
Rh19 -0.00043 -0.00034 -0.00048
Rh20 -0.00032 0.00009 -0.00056
Rh21 -0.00018 -0.00011 0.00057
Rh22 -0.00033 0.00153 0.03793
Rh23 -0.00001 0.00037 0.01384
Rh24 -0.00018 0.00014 -0.00021
Rh25 0.00013 0.00014 0.00041
Rh26 -0.00204 0.00245 -0.00090
Rh27 0.00020 -0.00006 0.00063
Rh28 0.00012 -0.00008 0.00038
Rh29 -0.00004 0.00022 0.01337
Rh30 -0.00035 0.00122 0.03533
Rh31 0.00040 0.00031 0.00003
Rh32 -0.00007 0.00006 -0.00131
Au1 0.00007 0.00009 0.00000
Au2 0.00007 -0.00007 -0.00017
Au3 0.00002 -0.00002 -0.00002
Au4 -0.00002 0.00003 0.00006
Au5 -0.00001 -0.00017 0.00016
Au6 0.00021 0.00052 -0.00026
Au7 -0.00010 -0.00007 0.00014
Au8 -0.00003 0.00004 0.00002
Au9 -0.00052 -0.00021 -0.00004
Au10 0.00002 -0.00002 -0.00004
Au11 -0.00011 0.00010 0.00003
Au12 0.00017 0.00001 -0.00005

Rh11 moved by 0.00000 -0.01500 0.00000; energy -380373.509769
Ge1 0.00106 -0.00113 0.00118
Ge2 0.00020 -0.00016 0.00008
Ge3 0.00010 -0.00510 0.00029
Ge4 -0.00010 -0.00003 -0.00022
Rh1 -0.00024 -0.00022 -0.00018
Rh2 -0.00056 0.00045 -0.00001
Rh3 0.00039 0.00093 0.00005
Rh4 -0.00009 0.00034 -0.00054
Rh5 -0.00025 0.00010 -0.00033
Rh6 0.00011 -0.00046 -0.00002
Rh7 -0.00007 -0.00050 0.00014
Rh8 -0.00024 -0.00886 -0.00004
Rh9 -0.00003 0.00051 -0.00002
Rh10 -0.00022 0.00094 0.00001
Rh11 -0.00033 0.16560 -0.00036
Rh12 0.00009 0.00264 0.00019
Rh13 -0.00011 0.00023 0.00000
Rh14 -0.00003 0.00024 -0.00016
Rh15 -0.00030 -0.01551 -0.00009
Rh16 0.00012 0.00013 0.00005
Rh17 0.00006 0.00030 -0.00012
Rh18 0.00045 -0.00035 0.00012
Rh19 -0.00040 -0.00096 0.00005
Rh20 -0.00030 0.00010 -0.00054
Rh21 -0.00016 -0.00045 -0.00001
Rh22 0.00010 -0.00049 -0.00009
Rh23 0.00011 -0.04233 0.00147
Rh24 -0.00015 -0.00355 0.00035
Rh25 0.00005 0.00012 0.00003
Rh26 0.00019 -0.00289 -0.00004
Rh27 0.00020 -0.06013 0.00023
Rh28 0.00011 0.00026 0.00017
Rh29 0.00005 0.00062 0.00001
Rh30 0.00012 -0.00328 -0.00001
Rh31 0.00039 -0.02773 -0.00158
Rh32 -0.00011 0.00037 -0.00002
Au1 0.00007 0.00008 0.00007
Au2 0.00008 -0.00001 -0.00012
Au3 0.00002 -0.00004 -0.00001
Au4 -0.00002 0.00007 0.00001
Au5 -0.00001 -0.00008 0.00004
Au6 0.00022 0.00044 -0.00013
Au7 -0.00010 -0.00007 0.00007
Au8 -0.00006 0.00007 0.00003
Au9 -0.00053 -0.00017 -0.00012
Au10 0.00002 -0.00001 0.00000
Au11 -0.00011 0.00006 0.00007
Au12 0.00016 -0.00006 0.00003

Rh11 moved by 0.00000 0.01500 0.00000; energy -380373.509768
Ge1 0.00110 -0.00104 0.00117
Ge2 0.00017 -0.00020 0.00008
Ge3 0.00007 0.00493 0.00024
Ge4 -0.00005 0.00018 -0.00022
Rh1 -0.00019 0.00016 -0.00013
Rh2 -0.00058 0.00069 -0.00002
Rh3 0.00041 -0.00014 0.00008
Rh4 -0.00009 0.00028 -0.00053
Rh5 -0.00025 0.00040 -0.00034
Rh6 0.00015 0.00079 -0.00002
Rh7 0.00001 0.00056 0.00015
Rh8 -0.00028 0.00875 -0.00006
Rh9 -0.00005 -0.00043 -0.00002
Rh10 -0.00024 -0.00130 -0.00001
Rh11 -0.00026 -0.16501 -0.00036
Rh12 0.00010 -0.00285 0.00020
Rh13 -0.00011 -0.00032 -0.00003
Rh14 0.00002 -0.00023 -0.00012
Rh15 -0.00020 0.01472 -0.00017
Rh16 0.00006 -0.00030 0.00009
Rh17 0.00000 0.00013 -0.00019
Rh18 0.00043 -0.00053 0.00012
Rh19 -0.00040 0.00016 0.00003
Rh20 -0.00032 0.00008 -0.00053
Rh21 -0.00017 0.00019 -0.00003
Rh22 0.00008 0.00031 -0.00009
Rh23 0.00001 0.04286 0.00142
Rh24 -0.00019 0.00389 0.00036
Rh25 0.00004 -0.00021 0.00004
Rh26 0.00017 0.00334 -0.00003
Rh27 0.00019 0.05974 0.00029
Rh28 0.00011 -0.00044 0.00021
Rh29 0.00005 -0.00040 0.00003
Rh30 0.00012 0.00304 -0.00004
Rh31 0.00040 0.02823 -0.00148
Rh32 -0.00008 -0.00018 -0.00003
Au1 0.00007 0.00011 0.00006
Au2 0.00007 -0.00014 -0.00014
Au3 0.00002 0.00000 0.00000
Au4 -0.00003 -0.00002 0.00000
Au5 -0.00001 -0.00025 0.00003
Au6 0.00019 0.00059 -0.00011
Au7 -0.00009 -0.00008 0.00006
Au8 -0.00002 0.00000 0.00003
Au9 -0.00051 -0.00024 -0.00011
Au10 0.00002 -0.00003 -0.00001
Au11 -0.00010 0.00015 0.00006
Au12 0.00017 0.00008 0.00004

Rh11 moved by 0.00061 -0.00061 -0.01498; energy -380373.509362
Ge1 0.00108 -0.00108 0.00105
Ge2 0.00018 -0.00018 -0.00059
Ge3 0.00029 -0.00029 -0.02012
Ge4 -0.00008 0.00008 -0.00369
Rh1 -0.00023 -0.00005 0.00017
Rh2 -0.00058 0.00058 0.00029
Rh3 0.00045 0.00044 -0.00010
Rh4 -0.00007 0.00033 -0.00041
Rh5 -0.00024 0.00024 0.00143
Rh6 0.00016 0.00013 -0.00021
Rh7 0.00000 0.00000 0.00158
Rh8 0.00134 -0.00044 -0.04262
Rh9 -0.00007 0.00007 -0.00113
Rh10 -0.00012 -0.00015 -0.00026
Rh11 -0.00696 0.00696 0.21793
Rh12 0.00007 -0.00001 0.00217
Rh13 -0.00011 -0.00002 0.00077
Rh14 -0.00005 0.00005 -0.01347
Rh15 0.00094 -0.00099 -0.04070
Rh16 0.00007 -0.00007 -0.00035
Rh17 0.00005 0.00023 0.00017
Rh18 0.00044 -0.00044 -0.00001
Rh19 -0.00044 -0.00045 -0.00010
Rh20 -0.00033 0.00007 -0.00041
Rh21 -0.00013 -0.00016 -0.00021
Rh22 0.00010 -0.00010 -0.00094
Rh23 0.00044 -0.00134 -0.04262
Rh24 0.00002 -0.00002 -0.01284
Rh25 0.00004 -0.00004 0.00020
Rh26 0.00015 0.00012 -0.00026
Rh27 0.00266 -0.00266 0.00309
Rh28 0.00001 -0.00007 0.00217
Rh29 0.00002 0.00011 0.00077
Rh30 0.00024 -0.00024 -0.01102
Rh31 0.00099 -0.00094 -0.04070
Rh32 -0.00011 0.00011 0.00102
Au1 0.00007 0.00009 0.00000
Au2 0.00007 -0.00007 0.00001
Au3 0.00002 -0.00002 0.00004
Au4 -0.00004 0.00004 0.00009
Au5 -0.00001 -0.00017 0.00011
Au6 0.00021 0.00051 -0.00022
Au7 -0.00009 -0.00007 0.00000
Au8 -0.00003 0.00003 -0.00017
Au9 -0.00051 -0.00021 -0.00022
Au10 0.00002 -0.00002 0.00000
Au11 -0.00009 0.00009 0.00016
Au12 0.00017 0.00001 0.00011

Rh11 moved by -0.00061 0.00061 0.01498; energy -380373.509347
Ge1 0.00108 -0.00108 0.00130
Ge2 0.00019 -0.00019 0.00077
Ge3 -0.00011 0.00011 0.02040
Ge4 -0.00007 0.00007 0.00329
Rh1 -0.00019 -0.00001 -0.00050
Rh2 -0.00056 0.00056 -0.00032
Rh3 0.00036 0.00036 0.00017
Rh4 -0.00012 0.00029 -0.00067
Rh5 -0.00026 0.00026 -0.00203
Rh6 0.00010 0.00020 0.00014
Rh7 -0.00005 0.00005 -0.00147
Rh8 -0.00207 0.00031 0.04546
Rh9 -0.00001 0.00001 0.00101
Rh10 -0.00034 -0.00021 0.00008
Rh11 0.00643 -0.00643 -0.21956
Rh12 0.00011 -0.00021 -0.00192
Rh13 -0.00010 -0.00007 -0.00070
Rh14 0.00003 -0.00003 0.01378
Rh15 -0.00128 0.00021 0.03791
Rh16 0.00011 -0.00011 0.00062
Rh17 0.00001 0.00019 -0.00050
Rh18 0.00044 -0.00044 0.00027
Rh19 -0.00036 -0.00036 0.00017
Rh20 -0.00029 0.00012 -0.00067
Rh21 -0.00020 -0.00010 0.00014
Rh22 0.00008 -0.00008 0.00081
Rh23 -0.00031 0.00207 0.04546
Rh24 -0.00035 0.00035 0.01345
Rh25 0.00005 -0.00005 -0.00012
Rh26 0.00021 0.00034 0.00008
Rh27 -0.00228 0.00228 -0.00220
Rh28 0.00021 -0.00011 -0.00192
Rh29 0.00007 0.00010 -0.00070
Rh30 -0.00001 0.00001 0.01116
Rh31 -0.00021 0.00128 0.03791
Rh32 -0.00007 0.00007 -0.00108
Au1 0.00008 0.00010 0.00012
Au2 0.00008 -0.00008 -0.00027
Au3 0.00002 -0.00002 -0.00004
Au4 -0.00002 0.00002 -0.00008
Au5 -0.00001 -0.00017 -0.00003
Au6 0.00020 0.00052 -0.00003
Au7 -0.00010 -0.00008 0.00012
Au8 -0.00004 0.00004 0.00024
Au9 -0.00052 -0.00020 -0.00003
Au10 0.00002 -0.00002 -0.00002
Au11 -0.00012 0.00012 -0.00002
Au12 0.00017 0.00001 -0.00003

Rh12 moved by 0.00000 -0.01500 0.00000; energy -380373.509426
Ge1 0.00109 -0.00101 0.00116
Ge2 0.00022 -0.00038 0.00002
Ge3 0.00008 0.00894 0.00083
Ge4 -0.00007 0.00837 -0.00063
Rh1 -0.00020 0.00142 -0.00002
Rh2 -0.00057 0.00038 0.00000
Rh3 0.00039 0.00050 0.00005
Rh4 -0.00009 -0.00082 -0.00053
Rh5 -0.00024 -0.06091 -0.00146
Rh6 0.00012 0.00017 -0.00004
Rh7 -0.00002 -0.00012 0.00009
Rh8 -0.00027 0.00004 -0.00005
Rh9 -0.00003 0.00015 0.00001
Rh10 -0.00025 -0.00064 -0.00003
Rh11 -0.00029 0.00304 0.00010
Rh12 0.00007 0.21002 0.00058
Rh13 -0.00013 0.00007 0.00000
Rh14 -0.00001 -0.00045 -0.00010
Rh15 -0.00026 -0.00326 -0.00041
Rh16 0.00008 -0.00016 0.00009
Rh17 0.00001 -0.00548 -0.00019
Rh18 0.00041 0.00147 0.00011
Rh19 -0.00039 -0.00055 0.00004
Rh20 -0.00030 0.00030 -0.00054
Rh21 -0.00015 -0.00005 -0.00003
Rh22 0.00010 -0.00005 -0.00003
Rh23 0.00008 -0.00034 -0.00004
Rh24 -0.00018 -0.04957 0.00112
Rh25 0.00004 -0.00023 0.00003
Rh26 0.00018 0.00066 -0.00003
Rh27 0.00019 -0.00287 0.00029
Rh28 0.00012 -0.10762 0.00009
Rh29 0.00005 0.00013 -0.00002
Rh30 0.00012 0.00058 0.00000
Rh31 0.00041 -0.00197 -0.00038
Rh32 -0.00010 0.00012 -0.00003
Au1 0.00007 0.00012 0.00007
Au2 0.00007 -0.00010 -0.00013
Au3 0.00002 -0.00002 0.00000
Au4 -0.00003 0.00000 0.00000
Au5 -0.00001 -0.00020 0.00004
Au6 0.00019 0.00044 -0.00012
Au7 -0.00009 -0.00009 0.00006
Au8 -0.00004 0.00001 0.00003
Au9 -0.00051 -0.00019 -0.00012
Au10 0.00002 -0.00002 -0.00001
Au11 -0.00010 0.00012 0.00007
Au12 0.00017 0.00003 0.00004

Rh12 moved by 0.00000 0.01500 0.00000; energy -380373.509424
Ge1 0.00108 -0.00115 0.00114
Ge2 0.00015 0.00001 0.00003
Ge3 0.00009 -0.00910 0.00087
Ge4 -0.00008 -0.00822 -0.00065
Rh1 -0.00023 -0.00149 -0.00014
Rh2 -0.00056 0.00076 0.00002
Rh3 0.00042 0.00029 0.00005
Rh4 -0.00009 0.00143 -0.00054
Rh5 -0.00025 0.06141 -0.00142
Rh6 0.00015 0.00016 -0.00004
Rh7 -0.00004 0.00018 0.00007
Rh8 -0.00025 -0.00016 -0.00006
Rh9 -0.00005 -0.00007 0.00000
Rh10 -0.00020 0.00028 -0.00003
Rh11 -0.00029 -0.00245 0.00011
Rh12 0.00011 -0.21023 0.00047
Rh13 -0.00009 -0.00016 0.00001
Rh14 0.00000 0.00046 -0.00009
Rh15 -0.00024 0.00247 -0.00042
Rh16 0.00010 -0.00002 0.00009
Rh17 0.00005 0.00590 -0.00014
Rh18 0.00047 -0.00235 0.00012
Rh19 -0.00041 -0.00026 0.00003
Rh20 -0.00032 -0.00011 -0.00052
Rh21 -0.00018 -0.00021 -0.00002
Rh22 0.00008 -0.00013 -0.00003
Rh23 0.00003 0.00086 -0.00007
Rh24 -0.00016 0.04992 0.00123
Rh25 0.00004 0.00014 0.00002
Rh26 0.00017 -0.00021 -0.00003
Rh27 0.00020 0.00249 0.00035
Rh28 0.00009 0.10743 0.00015
Rh29 0.00004 0.00009 -0.00001
Rh30 0.00013 -0.00083 -0.00001
Rh31 0.00037 0.00247 -0.00048
Rh32 -0.00009 0.00007 -0.00003
Au1 0.00007 0.00007 0.00006
Au2 0.00008 -0.00006 -0.00014
Au3 0.00001 -0.00002 0.00000
Au4 -0.00003 0.00005 0.00000
Au5 -0.00001 -0.00014 0.00004
Au6 0.00022 0.00059 -0.00013
Au7 -0.00010 -0.00005 0.00007
Au8 -0.00004 0.00006 0.00003
Au9 -0.00052 -0.00022 -0.00012
Au10 0.00002 -0.00002 -0.00001
Au11 -0.00011 0.00008 0.00007
Au12 0.00017 -0.00001 0.00004

Rh12 moved by -0.01500 0.00000 0.00000; energy -380373.510011
Ge1 0.00113 -0.00109 0.00118
Ge2 0.00084 -0.00020 0.00008
Ge3 -0.01935 -0.00009 0.00168
Ge4 -0.02881 0.00009 -0.00181
Rh1 0.00322 -0.00002 -0.00026
Rh2 -0.00077 0.00056 -0.00004
Rh3 0.00044 0.00039 0.00004
Rh4 0.00004 0.00031 -0.00053
Rh5 0.00982 0.00021 0.00007
Rh6 0.00016 0.00016 -0.00002
Rh7 0.00005 0.00005 0.00009
Rh8 0.00075 -0.00008 -0.00001
Rh9 0.00002 0.00003 -0.00001
Rh10 -0.00022 -0.00016 -0.00004
Rh11 0.00006 0.00029 0.00007
Rh12 0.13273 -0.00012 0.00046
Rh13 -0.00025 -0.00007 0.00000
Rh14 -0.00029 0.00002 -0.00010
Rh15 -0.00285 -0.00039 -0.00047
Rh16 0.00005 -0.00010 0.00009
Rh17 -0.00370 0.00018 -0.00004
Rh18 0.00162 -0.00040 0.00011
Rh19 -0.00046 -0.00039 0.00006
Rh20 -0.00020 0.00009 -0.00053
Rh21 -0.00012 -0.00014 -0.00006
Rh22 0.00008 -0.00010 -0.00007
Rh23 0.00032 0.00028 -0.00011
Rh24 0.01068 0.00018 -0.00010
Rh25 0.00002 -0.00003 0.00004
Rh26 0.00016 0.00020 0.00000
Rh27 0.00045 -0.00020 0.00027
Rh28 -0.10741 -0.00006 0.00023
Rh29 0.00008 0.00013 0.00001
Rh30 -0.00014 -0.00012 0.00003
Rh31 0.00212 0.00025 -0.00024
Rh32 -0.00012 0.00010 -0.00003
Au1 0.00007 0.00009 0.00005
Au2 0.00013 -0.00008 -0.00012
Au3 0.00001 -0.00002 -0.00001
Au4 -0.00003 0.00003 0.00001
Au5 -0.00001 -0.00016 0.00005
Au6 0.00027 0.00051 -0.00012
Au7 -0.00009 -0.00007 0.00008
Au8 -0.00005 0.00004 0.00002
Au9 -0.00054 -0.00020 -0.00013
Au10 0.00002 -0.00002 -0.00001
Au11 -0.00010 0.00010 0.00007
Au12 0.00016 0.00000 0.00004

Rh12 moved by 0.01500 0.00000 0.00000; energy -380373.510007
Ge1 0.00103 -0.00108 0.00113
Ge2 -0.00047 -0.00016 0.00008
Ge3 0.01951 -0.00007 0.00164
Ge4 0.02866 0.00006 -0.00179
Rh1 -0.00364 -0.00004 -0.00029
Rh2 -0.00037 0.00058 0.00005
Rh3 0.00037 0.00041 0.00003
Rh4 -0.00022 0.00030 -0.00053
Rh5 -0.01032 0.00029 0.00013
Rh6 0.00010 0.00016 -0.00004
Rh7 -0.00010 0.00001 0.00009
Rh8 -0.00127 -0.00003 -0.00003
Rh9 -0.00010 0.00005 0.00001
Rh10 -0.00023 -0.00019 -0.00006
Rh11 -0.00064 0.00030 0.00008
Rh12 -0.13255 -0.00009 0.00050
Rh13 0.00003 -0.00003 0.00001
Rh14 0.00028 -0.00001 -0.00009
Rh15 0.00235 -0.00039 -0.00046
Rh16 0.00013 -0.00008 0.00009
Rh17 0.00377 0.00024 -0.00009
Rh18 -0.00074 -0.00048 0.00011
Rh19 -0.00033 -0.00042 0.00005
Rh20 -0.00041 0.00009 -0.00054
Rh21 -0.00020 -0.00013 -0.00001
Rh22 0.00010 -0.00008 -0.00004
Rh23 -0.00021 0.00024 -0.00007
Rh24 -0.01103 0.00016 -0.00009
Rh25 0.00007 -0.00006 0.00003
Rh26 0.00020 0.00025 -0.00002
Rh27 -0.00006 -0.00018 0.00024
Rh28 0.10762 -0.00013 0.00023
Rh29 0.00002 0.00009 -0.00002
Rh30 0.00038 -0.00012 0.00000
Rh31 -0.00133 0.00025 -0.00026
Rh32 -0.00006 0.00008 -0.00004
Au1 0.00007 0.00010 0.00008
Au2 0.00003 -0.00008 -0.00014
Au3 0.00003 -0.00002 0.00001
Au4 -0.00002 0.00002 0.00000
Au5 -0.00001 -0.00017 0.00003
Au6 0.00014 0.00052 -0.00013
Au7 -0.00010 -0.00007 0.00006
Au8 -0.00003 0.00004 0.00004
Au9 -0.00050 -0.00021 -0.00012
Au10 0.00002 -0.00002 -0.00001
Au11 -0.00011 0.00010 0.00007
Au12 0.00017 0.00001 0.00004

Rh12 moved by 0.00061 -0.00061 -0.01498; energy -380373.509972
Ge1 0.00108 -0.00109 0.00156
Ge2 0.00015 -0.00020 -0.00047
Ge3 0.00084 0.00028 -0.02035
Ge4 0.00121 0.00043 -0.02899
Rh1 -0.00031 -0.00003 0.00618
Rh2 -0.00053 0.00059 -0.00036
Rh3 0.00035 0.00041 -0.00039
Rh4 -0.00013 0.00028 -0.00195
Rh5 -0.00070 -0.00243 -0.05671
Rh6 0.00013 0.00015 -0.00007
Rh7 -0.00004 0.00002 0.00019
Rh8 -0.00030 -0.00005 0.00130
Rh9 -0.00002 0.00006 0.00004
Rh10 -0.00023 -0.00021 -0.00031
Rh11 -0.00029 0.00040 0.00214
Rh12 -0.00533 0.00850 0.13901
Rh13 -0.00013 -0.00003 0.00027
Rh14 0.00002 0.00000 -0.00084
Rh15 -0.00011 -0.00049 -0.00640
Rh16 0.00011 -0.00008 0.00012
Rh17 0.00016 0.00006 -0.00487
Rh18 0.00041 -0.00036 0.00053
Rh19 -0.00037 -0.00044 0.00053
Rh20 -0.00031 0.00006 0.00003
Rh21 -0.00019 -0.00012 -0.00021
Rh22 0.00012 -0.00008 -0.00018
Rh23 0.00005 0.00023 -0.00109
Rh24 -0.00065 -0.00177 -0.04772
Rh25 0.00003 -0.00007 0.00014
Rh26 0.00017 0.00025 -0.00025
Rh27 0.00015 -0.00033 -0.00457
Rh28 0.00449 -0.00446 0.01671
Rh29 0.00007 0.00010 -0.00013
Rh30 0.00011 -0.00009 0.00153
Rh31 0.00032 0.00018 0.00560
Rh32 -0.00007 0.00010 -0.00009
Au1 0.00007 0.00009 0.00007
Au2 0.00007 -0.00008 -0.00012
Au3 0.00002 -0.00002 0.00002
Au4 -0.00001 0.00004 -0.00005
Au5 -0.00001 -0.00017 -0.00002
Au6 0.00021 0.00052 0.00002
Au7 -0.00010 -0.00007 0.00003
Au8 -0.00005 0.00004 0.00008
Au9 -0.00051 -0.00020 -0.00011
Au10 0.00002 -0.00002 0.00001
Au11 -0.00012 0.00009 0.00005
Au12 0.00016 0.00001 0.00006

Rh12 moved by -0.00061 0.00061 0.01498; energy -380373.509953
Ge1 0.00109 -0.00108 0.00081
Ge2 0.00022 -0.00016 0.00080
Ge3 -0.00084 -0.00047 0.02256
Ge4 -0.00114 -0.00026 0.02659
Rh1 -0.00013 -0.00003 -0.00624
Rh2 -0.00061 0.00055 0.00034
Rh3 0.00045 0.00038 0.00049
Rh4 -0.00005 0.00033 0.00081
Rh5 0.00021 0.00258 0.05359
Rh6 0.00014 0.00018 0.00001
Rh7 -0.00002 0.00004 0.00000
Rh8 -0.00022 -0.00007 -0.00147
Rh9 -0.00006 0.00002 -0.00005
Rh10 -0.00022 -0.00015 0.00028
Rh11 -0.00029 0.00018 -0.00195
Rh12 0.00546 -0.00866 -0.13778
Rh13 -0.00009 -0.00006 -0.00028
Rh14 -0.00003 0.00001 0.00061
Rh15 -0.00038 -0.00028 0.00584
Rh16 0.00007 -0.00010 0.00005
Rh17 -0.00009 0.00034 0.00442
Rh18 0.00047 -0.00052 -0.00047
Rh19 -0.00043 -0.00036 -0.00043
Rh20 -0.00031 0.00013 -0.00114
Rh21 -0.00013 -0.00015 0.00015
Rh22 0.00006 -0.00010 0.00006
Rh23 0.00006 0.00030 0.00101
Rh24 0.00032 0.00241 0.05079
Rh25 0.00005 -0.00002 -0.00005
Rh26 0.00019 0.00020 0.00019
Rh27 0.00023 -0.00005 0.00513
Rh28 -0.00428 0.00426 -0.01648
Rh29 0.00003 0.00012 0.00012
Rh30 0.00013 -0.00015 -0.00148
Rh31 0.00048 0.00031 -0.00667
Rh32 -0.00011 0.00008 0.00000
Au1 0.00007 0.00010 0.00006
Au2 0.00008 -0.00007 -0.00014
Au3 0.00002 -0.00002 -0.00002
Au4 -0.00004 0.00002 0.00006
Au5 -0.00001 -0.00017 0.00010
Au6 0.00020 0.00051 -0.00026
Au7 -0.00010 -0.00007 0.00010
Au8 -0.00003 0.00004 -0.00002
Au9 -0.00052 -0.00021 -0.00014
Au10 0.00002 -0.00002 -0.00002
Au11 -0.00009 0.00011 0.00009
Au12 0.00017 0.00001 0.00002

Rh13 moved by 0.00000 -0.01500 0.00000; energy -380373.509781
Ge1 0.00108 -0.00109 0.00121
Ge2 0.00019 -0.00016 0.00009
Ge3 0.00008 -0.00022 0.00033
Ge4 -0.00008 0.00010 -0.00020
Rh1 -0.00021 0.00001 -0.00017
Rh2 -0.00058 0.00061 -0.00003
Rh3 0.00041 0.00001 0.00004
Rh4 -0.00010 0.00029 -0.00054
Rh5 -0.00023 0.00022 -0.00032
Rh6 0.00014 0.00240 -0.00003
Rh7 -0.00003 -0.01038 0.00027
Rh8 -0.00029 -0.00030 -0.00015
Rh9 -0.00004 -0.01195 -0.00032
Rh10 -0.00027 0.00161 0.00003
Rh11 -0.00029 0.00057 0.00009
Rh12 0.00007 0.00001 0.00018
Rh13 -0.00016 0.16338 0.00019
Rh14 0.00001 0.00128 -0.00012
Rh15 -0.00023 -0.00055 -0.00032
Rh16 0.00008 0.00046 0.00012
Rh17 0.00002 0.00017 -0.00014
Rh18 0.00044 -0.00047 0.00013
Rh19 -0.00039 -0.00057 0.00005
Rh20 -0.00030 0.00006 -0.00055
Rh21 -0.00015 -0.00234 0.00004
Rh22 0.00010 -0.04210 -0.00147
Rh23 0.00007 -0.00006 -0.00007
Rh24 -0.00017 0.00013 0.00041
Rh25 0.00003 -0.03879 0.00129
Rh26 0.00020 -0.00237 -0.00003
Rh27 0.00019 0.00015 0.00025
Rh28 0.00011 -0.00006 0.00014
Rh29 0.00008 -0.05413 -0.00001
Rh30 0.00013 -0.00409 0.00004
Rh31 0.00039 0.00055 -0.00033
Rh32 -0.00009 -0.00312 -0.00002
Au1 0.00008 0.00006 0.00007
Au2 0.00008 0.00014 -0.00013
Au3 0.00002 0.00004 0.00000
Au4 -0.00003 0.00000 0.00000
Au5 -0.00001 -0.00015 0.00003
Au6 0.00022 0.00052 -0.00012
Au7 -0.00010 -0.00001 0.00007
Au8 -0.00004 0.00027 0.00003
Au9 -0.00052 -0.00021 -0.00012
Au10 0.00002 -0.00008 -0.00002
Au11 -0.00010 0.00012 0.00006
Au12 0.00017 0.00007 0.00004

Rh13 moved by 0.00000 0.01500 0.00000; energy -380373.509780
Ge1 0.00109 -0.00108 0.00115
Ge2 0.00017 -0.00020 0.00009
Ge3 0.00008 0.00006 0.00030
Ge4 -0.00007 0.00005 -0.00020
Rh1 -0.00021 -0.00007 -0.00015
Rh2 -0.00055 0.00053 -0.00001
Rh3 0.00040 0.00079 0.00003
Rh4 -0.00009 0.00033 -0.00055
Rh5 -0.00027 0.00028 -0.00033
Rh6 0.00012 -0.00208 -0.00004
Rh7 -0.00003 0.01044 0.00035
Rh8 -0.00023 0.00019 -0.00013
Rh9 -0.00003 0.01203 -0.00033
Rh10 -0.00018 -0.00196 -0.00001
Rh11 -0.00030 0.00002 0.00006
Rh12 0.00011 -0.00022 0.00016
Rh13 -0.00006 -0.16348 0.00018
Rh14 -0.00003 -0.00127 -0.00008
Rh15 -0.00027 -0.00024 -0.00030
Rh16 0.00010 -0.00064 0.00014
Rh17 0.00005 0.00026 -0.00015
Rh18 0.00043 -0.00041 0.00012
Rh19 -0.00040 -0.00024 0.00007
Rh20 -0.00031 0.00013 -0.00052
Rh21 -0.00017 0.00207 0.00000
Rh22 0.00008 0.04192 -0.00143
Rh23 0.00005 0.00058 -0.00010
Rh24 -0.00017 0.00021 0.00040
Rh25 0.00005 0.03870 0.00130
Rh26 0.00016 0.00282 -0.00008
Rh27 0.00019 -0.00054 0.00028
Rh28 0.00010 -0.00012 0.00017
Rh29 0.00001 0.05435 -0.00004
Rh30 0.00012 0.00385 0.00005
Rh31 0.00039 -0.00005 -0.00034
Rh32 -0.00010 0.00330 -0.00002
Au1 0.00007 0.00014 0.00006
Au2 0.00007 -0.00029 -0.00013
Au3 0.00002 -0.00008 0.00000
Au4 -0.00002 0.00005 0.00001
Au5 -0.00001 -0.00019 0.00004
Au6 0.00019 0.00051 -0.00012
Au7 -0.00010 -0.00013 0.00007
Au8 -0.00004 -0.00020 0.00002
Au9 -0.00051 -0.00020 -0.00012
Au10 0.00002 0.00004 -0.00001
Au11 -0.00011 0.00009 0.00007
Au12 0.00016 -0.00005 0.00003

Rh13 moved by -0.01500 0.00000 0.00000; energy -380373.509804
Ge1 0.00110 -0.00108 0.00120
Ge2 0.00018 -0.00019 0.00009
Ge3 0.00004 -0.00010 0.00035
Ge4 -0.00009 0.00007 -0.00020
Rh1 -0.00021 -0.00001 -0.00015
Rh2 -0.00057 0.00059 -0.00002
Rh3 0.00035 0.00040 0.00005
Rh4 -0.00006 0.00030 -0.00054
Rh5 -0.00016 0.00025 -0.00033
Rh6 0.00135 0.00013 0.00000
Rh7 -0.04055 0.00004 -0.00126
Rh8 -0.00055 -0.00005 -0.00013
Rh9 -0.03671 0.00009 0.00126
Rh10 0.00235 -0.00022 0.00002
Rh11 0.00022 0.00029 0.00008
Rh12 -0.00005 -0.00012 0.00014
Rh13 0.15990 -0.00010 0.00013
Rh14 -0.00435 0.00003 -0.00008
Rh15 0.00001 -0.00033 -0.00031
Rh16 -0.00348 -0.00008 0.00009
Rh17 0.00006 0.00020 -0.00016
Rh18 0.00045 -0.00043 0.00013
Rh19 -0.00071 -0.00040 0.00005
Rh20 -0.00030 0.00007 -0.00054
Rh21 -0.00224 -0.00015 0.00000
Rh22 -0.01014 -0.00011 0.00017
Rh23 -0.00042 0.00025 -0.00010
Rh24 -0.00054 0.00018 0.00038
Rh25 -0.01131 -0.00003 -0.00027
Rh26 -0.00247 0.00024 -0.00005
Rh27 0.00044 -0.00024 0.00027
Rh28 0.00012 -0.00007 0.00017
Rh29 -0.05419 0.00013 -0.00004
Rh30 0.00135 -0.00010 0.00001
Rh31 0.00041 0.00022 -0.00035
Rh32 0.00070 0.00010 0.00000
Au1 0.00000 0.00009 0.00006
Au2 0.00027 -0.00007 -0.00012
Au3 -0.00005 -0.00002 0.00000
Au4 -0.00002 0.00002 -0.00001
Au5 0.00002 -0.00017 0.00003
Au6 0.00020 0.00053 -0.00012
Au7 -0.00006 -0.00007 0.00007
Au8 0.00006 0.00002 0.00002
Au9 -0.00051 -0.00021 -0.00012
Au10 0.00010 -0.00002 -0.00001
Au11 -0.00010 0.00011 0.00007
Au12 0.00019 0.00002 0.00003

Rh13 moved by 0.01500 0.00000 0.00000; energy -380373.509807
Ge1 0.00107 -0.00108 0.00116
Ge2 0.00019 -0.00018 0.00010
Ge3 0.00013 -0.00007 0.00029
Ge4 -0.00007 0.00008 -0.00020
Rh1 -0.00022 -0.00005 -0.00016
Rh2 -0.00057 0.00056 -0.00002
Rh3 0.00045 0.00040 0.00004
Rh4 -0.00012 0.00031 -0.00053
Rh5 -0.00034 0.00024 -0.00032
Rh6 -0.00108 0.00020 -0.00004
Rh7 0.04049 0.00001 -0.00133
Rh8 0.00003 -0.00007 -0.00017
Rh9 0.03663 -0.00001 0.00118
Rh10 -0.00281 -0.00014 -0.00001
Rh11 -0.00080 0.00029 0.00005
Rh12 0.00023 -0.00009 0.00019
Rh13 -0.16012 0.00000 0.00020
Rh14 0.00433 -0.00002 -0.00006
Rh15 -0.00051 -0.00046 -0.00030
Rh16 0.00366 -0.00010 0.00011
Rh17 0.00000 0.00023 -0.00016
Rh18 0.00043 -0.00045 0.00012
Rh19 -0.00009 -0.00041 0.00005
Rh20 -0.00031 0.00011 -0.00054
Rh21 0.00192 -0.00011 -0.00001
Rh22 0.01032 -0.00008 0.00022
Rh23 0.00054 0.00027 -0.00010
Rh24 0.00020 0.00017 0.00039
Rh25 0.01140 -0.00006 -0.00027
Rh26 0.00283 0.00022 -0.00004
Rh27 -0.00005 -0.00014 0.00029
Rh28 0.00009 -0.00011 0.00016
Rh29 0.05429 0.00009 0.00002
Rh30 -0.00110 -0.00015 0.00005
Rh31 0.00038 0.00028 -0.00032
Rh32 -0.00088 0.00008 0.00002
Au1 0.00014 0.00010 0.00007
Au2 -0.00012 -0.00008 -0.00012
Au3 0.00008 -0.00001 0.00000
Au4 -0.00003 0.00003 0.00001
Au5 -0.00003 -0.00016 0.00003
Au6 0.00021 0.00050 -0.00011
Au7 -0.00014 -0.00007 0.00006
Au8 -0.00014 0.00006 0.00002
Au9 -0.00052 -0.00019 -0.00011
Au10 -0.00006 -0.00002 0.00000
Au11 -0.00011 0.00010 0.00006
Au12 0.00015 0.00000 0.00004

Rh13 moved by 0.00061 -0.00061 -0.01498; energy -380373.509594
Ge1 0.00108 -0.00109 0.00106
Ge2 0.00018 -0.00018 0.00011
Ge3 0.00009 -0.00008 0.00042
Ge4 -0.00008 0.00008 -0.00019
Rh1 -0.00023 -0.00004 -0.00010
Rh2 -0.00056 0.00057 0.00001
Rh3 0.00042 0.00038 0.00381
Rh4 -0.00011 0.00031 -0.00056
Rh5 -0.00025 0.00025 -0.00031
Rh6 0.00007 0.00026 -0.01119
Rh7 0.00176 -0.00040 -0.03947
Rh8 -0.00022 -0.00011 0.00041
Rh9 0.00137 -0.00047 -0.03712
Rh10 -0.00034 -0.00015 -0.01298
Rh11 -0.00031 0.00032 0.00078
Rh12 0.00009 -0.00011 0.00043
Rh13 -0.00664 0.00659 0.20525
Rh14 0.00019 0.00008 -0.00037
Rh15 -0.00023 -0.00039 -0.00110
Rh16 0.00023 -0.00008 0.00006
Rh17 0.00004 0.00022 -0.00024
Rh18 0.00045 -0.00042 0.00014
Rh19 -0.00040 -0.00041 -0.00217
Rh20 -0.00031 0.00008 -0.00053
Rh21 -0.00010 -0.00018 -0.01541
Rh22 0.00050 -0.00191 -0.04089
Rh23 0.00006 0.00026 0.00012
Rh24 -0.00017 0.00016 0.00027
Rh25 0.00052 -0.00153 -0.03679
Rh26 0.00028 0.00012 -0.01340
Rh27 0.00015 -0.00021 0.00115
Rh28 0.00011 -0.00010 0.00005
Rh29 0.00223 -0.00206 -0.00031
Rh30 0.00008 -0.00027 -0.00042
Rh31 0.00038 0.00028 -0.00035
Rh32 -0.00012 -0.00003 -0.00004
Au1 0.00007 0.00010 0.00005
Au2 0.00007 -0.00007 -0.00014
Au3 0.00002 -0.00002 -0.00005
Au4 -0.00003 0.00002 -0.00003
Au5 0.00000 -0.00017 -0.00005
Au6 0.00020 0.00052 0.00000
Au7 -0.00010 -0.00007 0.00007
Au8 -0.00005 0.00004 0.00011
Au9 -0.00051 -0.00020 -0.00012
Au10 0.00001 -0.00002 -0.00002
Au11 -0.00010 0.00010 0.00008
Au12 0.00016 0.00001 -0.00003

Rh13 moved by -0.00061 0.00061 0.01498; energy -380373.509334
Ge1 0.00109 -0.00108 0.00130
Ge2 0.00018 -0.00018 0.00008
Ge3 0.00007 -0.00008 0.00020
Ge4 -0.00007 0.00007 -0.00021
Rh1 -0.00020 -0.00003 -0.00021
Rh2 -0.00058 0.00057 -0.00004
Rh3 0.00038 0.00041 -0.00365
Rh4 -0.00008 0.00030 -0.00052
Rh5 -0.00025 0.00025 -0.00034
Rh6 0.00018 0.00008 0.01155
Rh7 -0.00161 0.00046 0.03706
Rh8 -0.00030 0.00000 -0.00065
Rh9 -0.00164 0.00054 0.03933
Rh10 -0.00010 -0.00022 0.01265
Rh11 -0.00028 0.00027 -0.00069
Rh12 0.00009 -0.00011 -0.00012
Rh13 0.00639 -0.00666 -0.20488
Rh14 -0.00019 -0.00007 0.00030
Rh15 -0.00026 -0.00040 0.00051
Rh16 -0.00006 -0.00009 -0.00003
Rh17 0.00003 0.00021 -0.00007
Rh18 0.00043 -0.00046 0.00010
Rh19 -0.00040 -0.00040 0.00234
Rh20 -0.00031 0.00011 -0.00055
Rh21 -0.00025 -0.00007 0.01565
Rh22 -0.00033 0.00151 0.03821
Rh23 0.00006 0.00026 -0.00027
Rh24 -0.00018 0.00019 0.00052
Rh25 -0.00042 0.00164 0.03924
Rh26 0.00009 0.00032 0.01307
Rh27 0.00023 -0.00017 -0.00065
Rh28 0.00010 -0.00008 0.00029
Rh29 -0.00213 0.00227 0.00028
Rh30 0.00016 0.00002 0.00058
Rh31 0.00041 0.00021 -0.00028
Rh32 -0.00006 0.00022 -0.00015
Au1 0.00007 0.00009 0.00007
Au2 0.00008 -0.00009 -0.00010
Au3 0.00001 -0.00002 0.00006
Au4 -0.00002 0.00003 0.00005
Au5 -0.00001 -0.00017 0.00013
Au6 0.00021 0.00051 -0.00025
Au7 -0.00010 -0.00007 0.00006
Au8 -0.00003 0.00004 -0.00004
Au9 -0.00052 -0.00021 -0.00012
Au10 0.00003 -0.00002 0.00001
Au11 -0.00010 0.00010 0.00005
Au12 0.00017 0.00000 0.00011

Rh14 moved by 0.00000 -0.01500 0.00000; energy -380373.509853
Ge1 0.00109 -0.00107 0.00118
Ge2 0.00020 -0.00015 0.00008
Ge3 0.00010 0.00059 0.00035
Ge4 -0.00009 0.00019 -0.00021
Rh1 -0.00022 0.00007 -0.00015
Rh2 -0.00058 0.00064 0.00000
Rh3 0.00039 0.00039 0.00004
Rh4 -0.00009 0.00026 -0.00055
Rh5 -0.00026 0.00023 -0.00031
Rh6 0.00010 0.00116 -0.00007
Rh7 -0.00010 0.00233 0.00008
Rh8 -0.00029 -0.00757 0.00013
Rh9 -0.00003 -0.00026 -0.00003
Rh10 -0.00017 -0.01078 -0.00031
Rh11 -0.00032 0.00053 0.00005
Rh12 0.00011 -0.00056 0.00017
Rh13 -0.00008 0.00123 0.00007
Rh14 -0.00007 0.15339 0.00007
Rh15 -0.00026 0.00027 -0.00036
Rh16 0.00012 0.00020 0.00010
Rh17 0.00005 0.00007 -0.00015
Rh18 0.00043 -0.00047 0.00011
Rh19 -0.00042 -0.00062 0.00006
Rh20 -0.00032 0.00014 -0.00052
Rh21 -0.00018 0.00017 -0.00003
Rh22 0.00008 -0.00249 -0.00001
Rh23 0.00008 -0.03607 -0.00130
Rh24 -0.00017 0.00003 0.00040
Rh25 0.00004 -0.00113 0.00005
Rh26 0.00018 -0.03688 0.00109
Rh27 0.00023 -0.00147 0.00023
Rh28 0.00011 -0.00038 0.00015
Rh29 0.00007 -0.00423 0.00004
Rh30 0.00018 -0.05325 -0.00002
Rh31 0.00037 -0.00444 -0.00036
Rh32 -0.00007 -0.00027 -0.00001
Au1 0.00007 0.00014 0.00006
Au2 0.00008 -0.00010 -0.00012
Au3 0.00002 -0.00006 0.00001
Au4 -0.00003 -0.00001 -0.00001
Au5 0.00000 -0.00014 0.00003
Au6 0.00020 0.00055 -0.00012
Au7 -0.00010 -0.00012 0.00007
Au8 -0.00003 0.00000 0.00003
Au9 -0.00052 -0.00020 -0.00014
Au10 0.00002 0.00003 -0.00001
Au11 -0.00010 0.00013 0.00006
Au12 0.00016 -0.00002 0.00004

Rh14 moved by 0.00000 0.01500 0.00000; energy -380373.509855
Ge1 0.00108 -0.00110 0.00117
Ge2 0.00017 -0.00021 0.00010
Ge3 0.00007 -0.00075 0.00032
Ge4 -0.00006 -0.00004 -0.00020
Rh1 -0.00021 -0.00013 -0.00016
Rh2 -0.00056 0.00050 -0.00003
Rh3 0.00042 0.00041 0.00004
Rh4 -0.00009 0.00035 -0.00054
Rh5 -0.00024 0.00027 -0.00032
Rh6 0.00016 -0.00083 -0.00005
Rh7 0.00004 -0.00228 0.00013
Rh8 -0.00023 0.00746 0.00014
Rh9 -0.00005 0.00034 -0.00002
Rh10 -0.00028 0.01043 -0.00034
Rh11 -0.00027 0.00006 -0.00001
Rh12 0.00007 0.00035 0.00015
Rh13 -0.00014 -0.00133 0.00002
Rh14 0.00006 -0.15337 0.00002
Rh15 -0.00024 -0.00105 -0.00032
Rh16 0.00006 -0.00038 0.00012
Rh17 0.00002 0.00036 -0.00017
Rh18 0.00045 -0.00041 0.00014
Rh19 -0.00038 -0.00019 0.00006
Rh20 -0.00030 0.00005 -0.00056
Rh21 -0.00015 -0.00044 -0.00004
Rh22 0.00010 0.00231 -0.00006
Rh23 0.00003 0.03659 -0.00135
Rh24 -0.00017 0.00031 0.00041
Rh25 0.00005 0.00104 0.00007
Rh26 0.00018 0.03733 0.00120
Rh27 0.00015 0.00108 0.00030
Rh28 0.00011 0.00019 0.00017
Rh29 0.00003 0.00445 0.00006
Rh30 0.00006 0.05300 -0.00002
Rh31 0.00041 0.00493 -0.00036
Rh32 -0.00011 0.00046 -0.00004
Au1 0.00007 0.00006 0.00007
Au2 0.00007 -0.00005 -0.00014
Au3 0.00002 0.00002 -0.00001
Au4 -0.00002 0.00006 0.00002
Au5 -0.00001 -0.00019 0.00004
Au6 0.00021 0.00048 -0.00012
Au7 -0.00010 -0.00002 0.00006
Au8 -0.00004 0.00008 0.00003
Au9 -0.00051 -0.00021 -0.00010
Au10 0.00002 -0.00006 0.00000
Au11 -0.00011 0.00007 0.00008
Au12 0.00017 0.00003 0.00003

Rh14 moved by 0.00061 -0.00061 -0.01498; energy -380373.509614
Ge1 0.00108 -0.00108 0.00123
Ge2 0.00019 -0.00019 -0.00003
Ge3 0.00005 -0.00005 0.00332
Ge4 -0.00008 0.00008 0.00044
Rh1 -0.00020 -0.00003 -0.00019
Rh2 -0.00058 0.00058 -0.00019
Rh3 0.00042 0.00040 0.00047
Rh4 -0.00008 0.00032 -0.00050
Rh5 -0.00024 0.00024 -0.00029
Rh6 0.00012 0.00022 0.00107
Rh7 -0.00017 0.00017 -0.01265
Rh8 0.00133 -0.00033 -0.03623
Rh9 -0.00002 0.00002 0.00166
Rh10 0.00124 -0.00064 -0.03548
Rh11 -0.00028 0.00028 -0.01369
Rh12 0.00010 -0.00013 -0.00055
Rh13 0.00005 -0.00002 -0.00033
Rh14 -0.00626 0.00626 0.19612
Rh15 -0.00004 -0.00035 -0.00277
Rh16 0.00009 -0.00009 -0.00204
Rh17 0.00003 0.00020 -0.00019
Rh18 0.00043 -0.00043 0.00030
Rh19 -0.00040 -0.00042 0.00047
Rh20 -0.00032 0.00008 -0.00050
Rh21 -0.00022 -0.00012 0.00107
Rh22 0.00018 -0.00018 -0.01385
Rh23 0.00033 -0.00133 -0.03623
Rh24 -0.00018 0.00018 0.00088
Rh25 0.00009 -0.00009 -0.00138
Rh26 0.00064 -0.00124 -0.03548
Rh27 0.00026 -0.00026 -0.01055
Rh28 0.00013 -0.00010 -0.00055
Rh29 0.00002 -0.00005 -0.00033
Rh30 0.00224 -0.00224 -0.00048
Rh31 0.00035 0.00004 -0.00277
Rh32 -0.00009 0.00009 0.00019
Au1 0.00007 0.00009 0.00007
Au2 0.00008 -0.00008 -0.00002
Au3 0.00002 -0.00002 -0.00008
Au4 -0.00003 0.00003 0.00012
Au5 0.00000 -0.00016 0.00011
Au6 0.00021 0.00052 -0.00013
Au7 -0.00009 -0.00007 0.00007
Au8 -0.00004 0.00004 -0.00003
Au9 -0.00052 -0.00021 -0.00013
Au10 0.00002 -0.00002 -0.00002
Au11 -0.00010 0.00010 -0.00002
Au12 0.00016 0.00000 0.00011

Rh14 moved by -0.00061 0.00061 0.01498; energy -380373.509452
Ge1 0.00109 -0.00109 0.00113
Ge2 0.00018 -0.00018 0.00022
Ge3 0.00012 -0.00012 -0.00267
Ge4 -0.00007 0.00007 -0.00084
Rh1 -0.00023 -0.00004 -0.00013
Rh2 -0.00056 0.00056 0.00016
Rh3 0.00039 0.00040 -0.00036
Rh4 -0.00011 0.00030 -0.00057
Rh5 -0.00025 0.00025 -0.00039
Rh6 0.00015 0.00011 -0.00112
Rh7 0.00010 -0.00010 0.01312
Rh8 -0.00164 0.00022 0.03362
Rh9 -0.00006 0.00006 -0.00175
Rh10 -0.00190 0.00027 0.03775
Rh11 -0.00030 0.00030 0.01355
Rh12 0.00009 -0.00008 0.00091
Rh13 -0.00028 -0.00008 0.00033
Rh14 0.00622 -0.00622 -0.19620
Rh15 -0.00044 -0.00043 0.00219
Rh16 0.00010 -0.00010 0.00223
Rh17 0.00004 0.00023 -0.00013
Rh18 0.00045 -0.00045 -0.00006
Rh19 -0.00040 -0.00039 -0.00036
Rh20 -0.00030 0.00011 -0.00057
Rh21 -0.00011 -0.00015 -0.00112
Rh22 -0.00001 0.00001 0.01398
Rh23 -0.00022 0.00164 0.03362
Rh24 -0.00017 0.00017 -0.00015
Rh25 0.00000 0.00000 0.00147
Rh26 -0.00027 0.00190 0.03775
Rh27 0.00013 -0.00013 0.01085
Rh28 0.00008 -0.00009 0.00091
Rh29 0.00008 0.00028 0.00033
Rh30 -0.00199 0.00199 0.00053
Rh31 0.00043 0.00044 0.00219
Rh32 -0.00010 0.00010 -0.00027
Au1 0.00008 0.00010 0.00007
Au2 0.00008 -0.00008 -0.00024
Au3 0.00002 -0.00002 0.00008
Au4 -0.00002 0.00002 -0.00011
Au5 -0.00001 -0.00017 -0.00002
Au6 0.00020 0.00051 -0.00011
Au7 -0.00010 -0.00008 0.00007
Au8 -0.00004 0.00004 0.00009
Au9 -0.00051 -0.00020 -0.00011
Au10 0.00002 -0.00002 0.00000
Au11 -0.00010 0.00010 0.00016
Au12 0.00017 0.00001 -0.00002

Rh15 moved by 0.00000 -0.01500 0.00000; energy -380373.509693
Ge1 0.00109 -0.00104 0.00116
Ge2 0.00017 0.00024 0.00009
Ge3 0.00008 0.01012 0.00014
Ge4 -0.00008 0.00096 -0.00019
Rh1 -0.00023 0.00079 -0.00015
Rh2 -0.00053 0.00054 -0.00003
Rh3 0.00040 -0.00012 0.00006
Rh4 -0.00011 0.00006 -0.00051
Rh5 -0.00023 -0.00432 -0.00036
Rh6 0.00017 0.00039 -0.00003
Rh7 -0.00005 0.00065 0.00004
Rh8 -0.00028 -0.00314 0.00005
Rh9 -0.00007 -0.00033 -0.00003
Rh10 -0.00019 0.00052 -0.00003
Rh11 -0.00030 -0.01483 -0.00019
Rh12 0.00009 -0.00298 0.00018
Rh13 -0.00005 -0.00020 0.00005
Rh14 -0.00003 0.00067 -0.00006
Rh15 -0.00026 0.17656 -0.00033
Rh16 0.00011 0.00017 0.00010
Rh17 0.00002 -0.00169 -0.00018
Rh18 0.00044 -0.00047 0.00013
Rh19 -0.00041 0.00011 0.00003
Rh20 -0.00030 -0.00006 -0.00053
Rh21 -0.00017 -0.00005 -0.00003
Rh22 0.00004 0.00002 -0.00008
Rh23 0.00006 -0.00070 0.00003
Rh24 -0.00020 -0.05001 -0.00090
Rh25 0.00001 -0.00027 0.00003
Rh26 0.00019 0.00018 -0.00003
Rh27 0.00021 -0.03997 0.00165
Rh28 0.00012 0.00164 0.00022
Rh29 0.00005 0.00012 0.00002
Rh30 0.00013 -0.00319 0.00004
Rh31 0.00041 -0.07042 -0.00028
Rh32 -0.00010 -0.00016 -0.00004
Au1 0.00007 0.00006 0.00007
Au2 0.00008 -0.00009 -0.00013
Au3 0.00001 -0.00004 0.00000
Au4 -0.00002 0.00009 0.00000
Au5 -0.00001 -0.00011 0.00004
Au6 0.00022 0.00045 -0.00011
Au7 -0.00009 -0.00005 0.00006
Au8 -0.00004 0.00009 0.00004
Au9 -0.00053 -0.00017 -0.00011
Au10 0.00002 0.00001 -0.00001
Au11 -0.00011 0.00002 0.00007
Au12 0.00017 -0.00004 0.00004

Rh15 moved by 0.00000 0.01500 0.00000; energy -380373.509666
Ge1 0.00108 -0.00113 0.00119
Ge2 0.00020 -0.00060 0.00010
Ge3 0.00009 -0.01028 0.00013
Ge4 -0.00007 -0.00081 -0.00021
Rh1 -0.00020 -0.00085 -0.00016
Rh2 -0.00061 0.00060 0.00001
Rh3 0.00041 0.00092 0.00007
Rh4 -0.00008 0.00056 -0.00056
Rh5 -0.00026 0.00481 -0.00030
Rh6 0.00009 -0.00006 -0.00006
Rh7 -0.00001 -0.00059 0.00008
Rh8 -0.00024 0.00303 0.00011
Rh9 -0.00001 0.00041 0.00000
Rh10 -0.00027 -0.00088 -0.00002
Rh11 -0.00029 0.01541 -0.00021
Rh12 0.00009 0.00276 0.00015
Rh13 -0.00017 0.00011 0.00002
Rh14 0.00001 -0.00065 -0.00008
Rh15 -0.00025 -0.17735 -0.00048
Rh16 0.00008 -0.00035 0.00007
Rh17 0.00005 0.00211 -0.00017
Rh18 0.00044 -0.00041 0.00012
Rh19 -0.00039 -0.00092 0.00005
Rh20 -0.00032 0.00024 -0.00054
Rh21 -0.00016 -0.00022 -0.00001
Rh22 0.00014 -0.00020 -0.00008
Rh23 0.00005 0.00122 -0.00001
Rh24 -0.00014 0.05036 -0.00073
Rh25 0.00008 0.00018 0.00004
Rh26 0.00017 0.00027 -0.00004
Rh27 0.00017 0.03958 0.00166
Rh28 0.00009 -0.00182 0.00020
Rh29 0.00005 0.00010 -0.00002
Rh30 0.00011 0.00294 0.00005
Rh31 0.00038 0.07092 -0.00027
Rh32 -0.00008 0.00035 -0.00002
Au1 0.00007 0.00013 0.00006
Au2 0.00007 -0.00006 -0.00012
Au3 0.00003 0.00000 0.00000
Au4 -0.00003 -0.00004 0.00000
Au5 -0.00001 -0.00023 0.00003
Au6 0.00019 0.00058 -0.00013
Au7 -0.00010 -0.00010 0.00007
Au8 -0.00004 -0.00001 0.00002
Au9 -0.00050 -0.00024 -0.00013
Au10 0.00002 -0.00005 -0.00001
Au11 -0.00010 0.00018 0.00007
Au12 0.00017 0.00006 0.00004

Rh15 moved by -0.01500 0.00000 0.00000; energy -380373.510159
Ge1 0.00107 -0.00104 0.00118
Ge2 0.00008 -0.00020 0.00010
Ge3 -0.01575 -0.00008 -0.00053
Ge4 0.00039 0.00009 -0.00017
Rh1 0.00024 -0.00004 -0.00019
Rh2 -0.00053 0.00054 -0.00003
Rh3 -0.00005 0.00039 0.00002
Rh4 0.00007 0.00030 -0.00058
Rh5 0.00118 0.00023 -0.00033
Rh6 0.00038 0.00019 -0.00004
Rh7 0.00016 0.00005 0.00010
Rh8 0.00122 -0.00011 0.00022
Rh9 -0.00030 0.00007 -0.00001
Rh10 -0.00124 -0.00019 -0.00008
Rh11 -0.02829 0.00025 0.00085
Rh12 -0.00251 -0.00012 0.00027
Rh13 0.00015 -0.00003 0.00007
Rh14 -0.00469 0.00000 -0.00007
Rh15 0.11353 -0.00040 -0.00107
Rh16 -0.00017 -0.00008 0.00010
Rh17 -0.00003 0.00021 -0.00016
Rh18 0.00043 -0.00042 0.00013
Rh19 -0.00037 -0.00043 0.00006
Rh20 -0.00032 0.00010 -0.00051
Rh21 0.00007 -0.00016 -0.00002
Rh22 0.00090 -0.00009 -0.00010
Rh23 0.00024 0.00030 0.00000
Rh24 0.01292 0.00019 0.00080
Rh25 -0.00078 -0.00006 0.00004
Rh26 -0.00107 0.00021 -0.00001
Rh27 -0.00664 -0.00015 0.00014
Rh28 -0.00211 -0.00009 0.00011
Rh29 0.00035 0.00008 -0.00002
Rh30 0.00157 -0.00012 -0.00001
Rh31 -0.07028 0.00030 -0.00019
Rh32 0.00052 0.00011 -0.00003
Au1 0.00002 0.00010 0.00007
Au2 0.00002 -0.00010 -0.00013
Au3 0.00002 -0.00001 0.00000
Au4 -0.00010 0.00004 -0.00001
Au5 0.00007 -0.00017 0.00005
Au6 0.00018 0.00051 -0.00010
Au7 -0.00004 -0.00008 0.00006
Au8 -0.00013 0.00007 0.00003
Au9 -0.00044 -0.00021 -0.00011
Au10 0.00001 -0.00002 -0.00001
Au11 -0.00002 0.00010 0.00006
Au12 0.00007 0.00000 0.00003

Rh15 moved by 0.01500 0.00000 0.00000; energy -380373.510151
Ge1 0.00110 -0.00113 0.00118
Ge2 0.00028 -0.00017 0.00009
Ge3 0.01592 -0.00008 -0.00066
Ge4 -0.00054 0.00006 -0.00020
Rh1 -0.00067 -0.00002 -0.00012
Rh2 -0.00061 0.00060 0.00001
Rh3 0.00085 0.00040 0.00007
Rh4 -0.00025 0.00031 -0.00050
Rh5 -0.00167 0.00026 -0.00034
Rh6 -0.00011 0.00014 -0.00004
Rh7 -0.00022 0.00001 0.00008
Rh8 -0.00174 -0.00001 0.00021
Rh9 0.00022 0.00000 -0.00003
Rh10 0.00078 -0.00016 -0.00005
Rh11 0.02770 0.00034 0.00090
Rh12 0.00269 -0.00010 0.00022
Rh13 -0.00037 -0.00006 0.00002
Rh14 0.00468 0.00002 -0.00009
Rh15 -0.11403 -0.00039 -0.00108
Rh16 0.00035 -0.00010 0.00010
Rh17 0.00010 0.00021 -0.00018
Rh18 0.00045 -0.00046 0.00010
Rh19 -0.00043 -0.00037 0.00004
Rh20 -0.00029 0.00009 -0.00057
Rh21 -0.00040 -0.00010 -0.00002
Rh22 -0.00072 -0.00009 -0.00007
Rh23 -0.00012 0.00022 0.00011
Rh24 -0.01326 0.00015 0.00090
Rh25 0.00087 -0.00003 0.00004
Rh26 0.00142 0.00024 -0.00004
Rh27 0.00702 -0.00024 0.00008
Rh28 0.00233 -0.00009 0.00015
Rh29 -0.00025 0.00014 0.00002
Rh30 -0.00133 -0.00012 -0.00002
Rh31 0.07107 0.00021 -0.00020
Rh32 -0.00070 0.00008 -0.00004
Au1 0.00012 0.00009 0.00007
Au2 0.00014 -0.00005 -0.00014
Au3 0.00002 -0.00003 -0.00001
Au4 0.00005 0.00001 0.00001
Au5 -0.00009 -0.00017 0.00003
Au6 0.00023 0.00052 -0.00014
Au7 -0.00016 -0.00006 0.00007
Au8 0.00006 0.00000 0.00004
Au9 -0.00059 -0.00020 -0.00012
Au10 0.00003 -0.00002 0.00000
Au11 -0.00019 0.00011 0.00007
Au12 0.00027 0.00001 0.00003

Rh15 moved by 0.00061 -0.00061 -0.01498; energy -380373.509753
Ge1 0.00110 -0.00108 0.00126
Ge2 0.00019 -0.00019 0.00014
Ge3 0.00086 0.00034 -0.01488
Ge4 -0.00009 0.00010 0.00084
Rh1 -0.00028 0.00006 -0.00037
Rh2 -0.00056 0.00057 -0.00024
Rh3 0.00040 0.00038 0.00007
Rh4 -0.00018 0.00029 -0.00015
Rh5 -0.00027 0.00007 -0.00320
Rh6 0.00013 0.00019 0.00076
Rh7 -0.00002 0.00006 0.00170
Rh8 -0.00032 -0.00015 -0.01112
Rh9 -0.00002 0.00003 -0.00076
Rh10 -0.00017 -0.00016 0.00158
Rh11 0.00079 -0.00027 -0.03809
Rh12 0.00018 -0.00023 -0.00598
Rh13 -0.00012 -0.00007 -0.00077
Rh14 0.00018 0.00001 -0.00261
Rh15 -0.00479 0.00685 0.15500
Rh16 0.00009 -0.00009 0.00012
Rh17 0.00006 0.00007 0.00044
Rh18 0.00052 -0.00038 -0.00012
Rh19 -0.00038 -0.00041 0.00003
Rh20 -0.00029 0.00006 -0.00080
Rh21 -0.00019 -0.00015 0.00001
Rh22 0.00004 -0.00009 0.00017
Rh23 0.00002 0.00024 -0.01137
Rh24 -0.00080 -0.00210 -0.05414
Rh25 0.00008 -0.00006 0.00014
Rh26 0.00023 0.00023 -0.00034
Rh27 0.00044 -0.00171 -0.03311
Rh28 0.00015 -0.00003 0.00639
Rh29 0.00003 0.00013 -0.00004
Rh30 0.00004 -0.00026 -0.00093
Rh31 0.00328 -0.00261 0.01069
Rh32 -0.00010 0.00010 -0.00010
Au1 0.00008 0.00010 0.00011
Au2 0.00009 -0.00008 -0.00016
Au3 0.00002 -0.00002 -0.00004
Au4 -0.00002 0.00002 -0.00005
Au5 -0.00002 -0.00017 0.00000
Au6 0.00019 0.00052 -0.00012
Au7 -0.00010 -0.00007 0.00008
Au8 -0.00004 0.00003 0.00007
Au9 -0.00051 -0.00019 -0.00008
Au10 0.00002 -0.00001 0.00001
Au11 -0.00012 0.00011 -0.00002
Au12 0.00018 0.00001 -0.00004

Rh15 moved by -0.00061 0.00061 0.01498; energy -380373.509902
Ge1 0.00107 -0.00109 0.00109
Ge2 0.00018 -0.00018 0.00002
Ge3 -0.00056 -0.00048 0.01447
Ge4 -0.00006 0.00005 -0.00124
Rh1 -0.00016 -0.00012 0.00006
Rh2 -0.00058 0.00057 0.00022
Rh3 0.00041 0.00041 0.00004
Rh4 0.00000 0.00033 -0.00091
Rh5 -0.00022 0.00041 0.00254
Rh6 0.00013 0.00014 -0.00077
Rh7 -0.00004 0.00000 -0.00151
Rh8 -0.00022 0.00005 0.01163
Rh9 -0.00006 0.00005 0.00066
Rh10 -0.00028 -0.00020 -0.00167
Rh11 -0.00158 0.00086 0.04053
Rh12 -0.00001 0.00000 0.00625
Rh13 -0.00010 -0.00003 0.00084
Rh14 -0.00020 0.00000 0.00235
Rh15 0.00442 -0.00765 -0.15851
Rh16 0.00009 -0.00009 0.00006
Rh17 0.00001 0.00035 -0.00075
Rh18 0.00036 -0.00050 0.00036
Rh19 -0.00042 -0.00040 0.00009
Rh20 -0.00033 0.00013 -0.00028
Rh21 -0.00014 -0.00012 -0.00002
Rh22 0.00014 -0.00009 -0.00032
Rh23 0.00007 0.00029 0.01152
Rh24 0.00040 0.00216 0.05308
Rh25 0.00001 -0.00003 -0.00009
Rh26 0.00013 0.00022 0.00035
Rh27 -0.00005 0.00155 0.03602
Rh28 0.00006 -0.00014 -0.00588
Rh29 0.00007 0.00009 0.00003
Rh30 0.00021 0.00003 0.00082
Rh31 -0.00245 0.00313 -0.01117
Rh32 -0.00009 0.00008 -0.00002
Au1 0.00007 0.00010 0.00002
Au2 0.00007 -0.00008 -0.00009
Au3 0.00002 -0.00002 0.00004
Au4 -0.00003 0.00003 0.00005
Au5 0.00000 -0.00017 0.00007
Au6 0.00022 0.00051 -0.00013
Au7 -0.00009 -0.00007 0.00004
Au8 -0.00004 0.00004 0.00000
Au9 -0.00052 -0.00022 -0.00017
Au10 0.00002 -0.00003 -0.00003
Au11 -0.00009 0.00010 0.00015
Au12 0.00016 0.00001 0.00013

Rh16 moved by 0.00000 -0.01500 0.00000; energy -380373.509734
Ge1 0.00111 -0.00107 0.00120
Ge2 0.00016 -0.00017 0.00008
Ge3 0.00009 -0.00008 0.00032
Ge4 -0.00007 0.00012 -0.00019
Rh1 -0.00020 -0.00002 -0.00018
Rh2 -0.00061 0.00042 -0.00002
Rh3 0.00042 -0.01089 -0.00023
Rh4 -0.00007 0.00034 -0.00054
Rh5 -0.00027 0.00020 -0.00031
Rh6 0.00018 -0.00663 0.00011
Rh7 -0.00001 -0.00061 -0.00009
Rh8 -0.00030 -0.00077 -0.00011
Rh9 -0.00004 0.00279 0.00017
Rh10 -0.00024 0.00021 0.00002
Rh11 -0.00026 0.00051 0.00006
Rh12 0.00008 -0.00018 0.00019
Rh13 -0.00010 0.00050 0.00002
Rh14 0.00002 0.00029 -0.00005
Rh15 -0.00024 -0.00013 -0.00032
Rh16 0.00004 0.16848 0.00005
Rh17 0.00005 0.00024 -0.00014
Rh18 0.00044 -0.00047 0.00013
Rh19 -0.00041 -0.05245 0.00144
Rh20 -0.00031 0.00009 -0.00055
Rh21 -0.00018 -0.03890 -0.00145
Rh22 0.00008 -0.00052 -0.00010
Rh23 0.00004 0.00020 -0.00012
Rh24 -0.00018 0.00047 0.00038
Rh25 0.00007 -0.00351 0.00007
Rh26 0.00016 0.00115 0.00001
Rh27 0.00018 -0.00018 0.00027
Rh28 0.00010 -0.00013 0.00014
Rh29 0.00004 -0.00346 0.00005
Rh30 0.00014 -0.00024 0.00003
Rh31 0.00041 -0.00001 -0.00031
Rh32 -0.00010 -0.05570 0.00000
Au1 0.00007 0.00032 0.00007
Au2 0.00007 0.00009 -0.00012
Au3 0.00002 -0.00057 0.00002
Au4 -0.00002 -0.00005 -0.00001
Au5 -0.00002 0.00021 0.00004
Au6 0.00023 0.00050 -0.00012
Au7 -0.00010 -0.00037 0.00007
Au8 -0.00003 0.00000 0.00005
Au9 -0.00053 -0.00004 -0.00011
Au10 0.00002 0.00046 -0.00001
Au11 -0.00011 0.00022 0.00006
Au12 0.00017 -0.00068 0.00003

Rh16 moved by 0.00000 0.01500 0.00000; energy -380373.509743
Ge1 0.00106 -0.00110 0.00117
Ge2 0.00021 -0.00019 0.00011
Ge3 0.00008 -0.00009 0.00032
Ge4 -0.00008 0.00003 -0.00021
Rh1 -0.00023 -0.00005 -0.00014
Rh2 -0.00053 0.00072 0.00000
Rh3 0.00039 0.01169 -0.00028
Rh4 -0.00011 0.00028 -0.00054
Rh5 -0.00022 0.00029 -0.00033
Rh6 0.00008 0.00696 0.00016
Rh7 -0.00004 0.00067 -0.00007
Rh8 -0.00022 0.00065 -0.00009
Rh9 -0.00004 -0.00271 0.00012
Rh10 -0.00021 -0.00056 -0.00002
Rh11 -0.00033 0.00008 0.00002
Rh12 0.00010 -0.00004 0.00016
Rh13 -0.00012 -0.00060 0.00005
Rh14 -0.00003 -0.00028 -0.00004
Rh15 -0.00026 -0.00066 -0.00030
Rh16 0.00015 -0.16867 0.00003
Rh17 0.00002 0.00019 -0.00017
Rh18 0.00044 -0.00041 0.00012
Rh19 -0.00039 0.05165 0.00149
Rh20 -0.00030 0.00009 -0.00053
Rh21 -0.00015 0.03864 -0.00138
Rh22 0.00010 0.00034 -0.00012
Rh23 0.00008 0.00032 -0.00010
Rh24 -0.00017 -0.00013 0.00038
Rh25 0.00002 0.00342 0.00003
Rh26 0.00019 -0.00070 0.00005
Rh27 0.00021 -0.00021 0.00028
Rh28 0.00012 -0.00005 0.00018
Rh29 0.00006 0.00368 0.00005
Rh30 0.00010 0.00000 0.00001
Rh31 0.00038 0.00051 -0.00033
Rh32 -0.00009 0.05588 -0.00007
Au1 0.00008 -0.00012 0.00007
Au2 0.00009 -0.00024 -0.00016
Au3 0.00002 0.00054 0.00001
Au4 -0.00004 0.00010 -0.00001
Au5 0.00000 -0.00055 0.00004
Au6 0.00018 0.00053 -0.00012
Au7 -0.00010 0.00023 0.00006
Au8 -0.00005 0.00008 0.00007
Au9 -0.00051 -0.00037 -0.00012
Au10 0.00002 -0.00050 -0.00001
Au11 -0.00010 -0.00002 0.00007
Au12 0.00016 0.00070 0.00006

Rh16 moved by 0.00061 -0.00061 -0.01498; energy -380373.509454
Ge1 0.00109 -0.00109 0.00136
Ge2 0.00018 -0.00018 0.00005
Ge3 0.00008 -0.00008 0.00036
Ge4 -0.00008 0.00008 -0.00025
Rh1 -0.00022 -0.00006 -0.00008
Rh2 -0.00058 0.00058 -0.00073
Rh3 0.00242 -0.00004 -0.04828
Rh4 -0.00009 0.00031 -0.00049
Rh5 -0.00026 0.00026 -0.00035
Rh6 0.00183 -0.00011 -0.03814
Rh7 0.00001 -0.00001 0.00091
Rh8 -0.00025 -0.00008 -0.00004
Rh9 -0.00014 0.00014 -0.01373
Rh10 -0.00026 -0.00016 0.00104
Rh11 -0.00028 0.00028 -0.00045
Rh12 0.00009 -0.00011 0.00020
Rh13 0.00003 -0.00003 0.00007
Rh14 -0.00001 0.00001 -0.00221
Rh15 -0.00024 -0.00037 -0.00029
Rh16 -0.00675 0.00675 0.20429
Rh17 0.00006 0.00022 -0.00008
Rh18 0.00044 -0.00044 0.00015
Rh19 0.00004 -0.00242 -0.04828
Rh20 -0.00031 0.00009 -0.00049
Rh21 0.00011 -0.00183 -0.03814
Rh22 0.00010 -0.00010 -0.00048
Rh23 0.00008 0.00025 -0.00004
Rh24 -0.00018 0.00018 0.00016
Rh25 0.00016 -0.00016 -0.01361
Rh26 0.00016 0.00026 0.00104
Rh27 0.00019 -0.00019 0.00079
Rh28 0.00011 -0.00009 0.00020
Rh29 0.00003 -0.00003 0.00007
Rh30 0.00011 -0.00011 0.00061
Rh31 0.00037 0.00024 -0.00029
Rh32 0.00217 -0.00217 0.00437
Au1 0.00008 0.00010 -0.00001
Au2 0.00007 -0.00007 -0.00387
Au3 0.00004 -0.00004 -0.00098
Au4 -0.00003 0.00003 0.00026
Au5 0.00002 -0.00015 -0.00045
Au6 0.00020 0.00051 -0.00015
Au7 -0.00010 -0.00008 -0.00001
Au8 -0.00003 0.00003 -0.00406
Au9 -0.00051 -0.00020 -0.00015
Au10 0.00000 0.00000 0.00073
Au11 -0.00010 0.00010 -0.00010
Au12 0.00015 -0.00002 -0.00045

Rh16 moved by -0.00061 0.00061 0.01498; energy -380373.509478
Ge1 0.00108 -0.00108 0.00097
Ge2 0.00018 -0.00018 0.00012
Ge3 0.00008 -0.00008 0.00028
Ge4 -0.00007 0.00007 -0.00016
Rh1 -0.00021 -0.00001 -0.00022
Rh2 -0.00056 0.00056 0.00071
Rh3 -0.00186 0.00082 0.05106
Rh4 -0.00009 0.00030 -0.00058
Rh5 -0.00023 0.00023 -0.00032
Rh6 -0.00136 0.00045 0.03574
Rh7 -0.00007 0.00007 -0.00099
Rh8 -0.00027 -0.00003 -0.00015
Rh9 0.00008 -0.00008 0.01369
Rh10 -0.00019 -0.00019 -0.00107
Rh11 -0.00030 0.00030 0.00051
Rh12 0.00009 -0.00011 0.00013
Rh13 -0.00024 -0.00006 -0.00002
Rh14 -0.00001 0.00001 0.00206
Rh15 -0.00026 -0.00042 -0.00035
Rh16 0.00693 -0.00693 -0.20454
Rh17 0.00001 0.00021 -0.00022
Rh18 0.00044 -0.00044 0.00010
Rh19 -0.00082 0.00186 0.05106
Rh20 -0.00030 0.00009 -0.00058
Rh21 -0.00045 0.00136 0.03574
Rh22 0.00008 -0.00008 0.00049
Rh23 0.00003 0.00027 -0.00015
Rh24 -0.00016 0.00016 0.00060
Rh25 -0.00006 0.00006 0.01327
Rh26 0.00019 0.00019 -0.00107
Rh27 0.00020 -0.00020 -0.00025
Rh28 0.00011 -0.00009 0.00013
Rh29 0.00006 0.00024 -0.00002
Rh30 0.00013 -0.00013 -0.00045
Rh31 0.00042 0.00026 -0.00035
Rh32 -0.00234 0.00234 -0.00456
Au1 0.00006 0.00009 0.00013
Au2 0.00008 -0.00008 0.00374
Au3 0.00000 0.00000 0.00098
Au4 -0.00002 0.00002 -0.00026
Au5 -0.00004 -0.00018 0.00053
Au6 0.00021 0.00052 -0.00009
Au7 -0.00009 -0.00006 0.00013
Au8 -0.00005 0.00005 0.00420
Au9 -0.00052 -0.00021 -0.00009
Au10 0.00004 -0.00004 -0.00071
Au11 -0.00011 0.00011 0.00026
Au12 0.00018 0.00004 0.00053

Rh18 moved by 0.00000 -0.01500 0.00000; energy -380373.509852
Ge1 0.00111 -0.00343 0.00126
Ge2 0.00015 -0.03066 0.00009
Ge3 0.00008 -0.00004 0.00030
Ge4 -0.00007 -0.00470 -0.00016
Rh1 -0.00017 -0.05640 0.00203
Rh2 -0.00059 0.00204 0.00000
Rh3 0.00039 0.00038 0.00004
Rh4 -0.00009 -0.07036 -0.00300
Rh5 -0.00027 -0.00486 -0.00043
Rh6 0.00013 0.00020 -0.00003
Rh7 -0.00005 0.00004 0.00008
Rh8 -0.00025 0.00000 -0.00007
Rh9 -0.00005 0.00002 -0.00001
Rh10 -0.00019 -0.00017 -0.00003
Rh11 -0.00028 0.00038 0.00003
Rh12 0.00013 0.00180 0.00021
Rh13 -0.00010 -0.00008 0.00002
Rh14 -0.00002 -0.00003 -0.00008
Rh15 -0.00023 -0.00042 -0.00026
Rh16 0.00009 -0.00012 0.00009
Rh17 0.00000 0.00309 -0.00030
Rh18 0.00045 0.15352 0.00020
Rh19 -0.00038 -0.00034 0.00006
Rh20 -0.00032 0.00956 -0.00025
Rh21 -0.00016 -0.00014 -0.00004
Rh22 0.00008 -0.00007 -0.00006
Rh23 0.00010 0.00017 -0.00006
Rh24 -0.00017 -0.00003 0.00043
Rh25 0.00004 -0.00005 0.00004
Rh26 0.00018 0.00020 -0.00002
Rh27 0.00013 -0.00015 0.00027
Rh28 0.00008 0.00109 0.00018
Rh29 0.00005 0.00012 -0.00001
Rh30 0.00009 -0.00008 0.00000
Rh31 0.00040 0.00024 -0.00041
Rh32 -0.00009 0.00007 -0.00004
Au1 0.00008 0.00007 0.00008
Au2 0.00007 -0.00010 -0.00012
Au3 0.00002 -0.00002 0.00000
Au4 -0.00003 -0.00002 0.00000
Au5 -0.00001 -0.00016 0.00003
Au6 0.00020 -0.00068 -0.00012
Au7 -0.00010 -0.00003 0.00007
Au8 -0.00003 0.00004 0.00003
Au9 -0.00051 0.00021 -0.00013
Au10 0.00002 -0.00002 -0.00001
Au11 -0.00010 -0.00010 0.00006
Au12 0.00017 0.00001 0.00003

Rh18 moved by 0.00000 0.01500 0.00000; energy -380373.509845
Ge1 0.00106 0.00126 0.00128
Ge2 0.00020 0.03030 0.00009
Ge3 0.00009 -0.00012 0.00029
Ge4 -0.00008 0.00485 -0.00024
Rh1 -0.00027 0.05633 0.00221
Rh2 -0.00055 -0.00090 0.00003
Rh3 0.00041 0.00042 0.00006
Rh4 -0.00009 0.07097 -0.00305
Rh5 -0.00023 0.00535 -0.00044
Rh6 0.00014 0.00012 -0.00003
Rh7 -0.00001 0.00001 0.00009
Rh8 -0.00027 -0.00011 -0.00008
Rh9 -0.00003 0.00006 0.00000
Rh10 -0.00026 -0.00019 -0.00001
Rh11 -0.00030 0.00020 0.00003
Rh12 0.00005 -0.00202 0.00019
Rh13 -0.00012 -0.00001 -0.00002
Rh14 0.00000 0.00004 -0.00010
Rh15 -0.00027 -0.00037 -0.00038
Rh16 0.00009 -0.00006 0.00009
Rh17 0.00007 -0.00266 -0.00033
Rh18 0.00044 -0.15441 0.00004
Rh19 -0.00042 -0.00047 0.00004
Rh20 -0.00030 -0.00937 -0.00017
Rh21 -0.00017 -0.00013 -0.00003
Rh22 0.00010 -0.00011 -0.00006
Rh23 0.00002 0.00035 -0.00008
Rh24 -0.00017 0.00038 0.00043
Rh25 0.00005 -0.00004 0.00005
Rh26 0.00018 0.00025 -0.00003
Rh27 0.00025 -0.00024 0.00026
Rh28 0.00013 -0.00128 0.00021
Rh29 0.00004 0.00010 0.00000
Rh30 0.00015 -0.00016 0.00005
Rh31 0.00039 0.00026 -0.00026
Rh32 -0.00010 0.00011 -0.00003
Au1 0.00007 0.00013 0.00005
Au2 0.00008 -0.00006 -0.00014
Au3 0.00002 -0.00002 0.00000
Au4 -0.00003 0.00007 0.00001
Au5 0.00000 -0.00017 0.00004
Au6 0.00021 0.00171 -0.00016
Au7 -0.00010 -0.00011 0.00007
Au8 -0.00005 0.00003 0.00003
Au9 -0.00052 -0.00062 -0.00012
Au10 0.00002 -0.00002 -0.00001
Au11 -0.00011 0.00030 0.00007
Au12 0.00016 0.00001 0.00004

Rh18 moved by 0.00061 -0.00061 -0.01498; energy -380373.508800
Ge1 0.00119 -0.00119 -0.00997
Ge2 0.00142 -0.00142 0.01779
Ge3 0.00008 -0.00008 -0.00149
Ge4 0.00011 -0.00011 -0.01463
Rh1 -0.00035 -0.00222 -0.05852
Rh2 -0.00061 0.00061 -0.01687
Rh3 0.00039 0.00039 0.00005
Rh4 -0.00054 -0.00273 -0.06397
Rh5 -0.00001 0.00001 -0.02288
Rh6 0.00014 0.00017 0.00000
Rh7 -0.00003 0.00003 -0.00005
Rh8 -0.00027 -0.00006 -0.00011
Rh9 -0.00004 0.00004 -0.00003
Rh10 -0.00021 -0.00017 -0.00002
Rh11 -0.00030 0.00030 -0.00011
Rh12 0.00005 -0.00003 0.00072
Rh13 -0.00010 -0.00004 0.00002
Rh14 0.00001 -0.00001 0.00009
Rh15 -0.00023 -0.00039 -0.00058
Rh16 0.00009 -0.00009 0.00012
Rh17 0.00222 0.00035 -0.05852
Rh18 -0.00587 0.00587 0.29123
Rh19 -0.00039 -0.00039 0.00005
Rh20 0.00273 0.00054 -0.06397
Rh21 -0.00017 -0.00014 0.00000
Rh22 0.00008 -0.00008 0.00004
Rh23 0.00006 0.00027 -0.00011
Rh24 -0.00019 0.00019 0.00171
Rh25 0.00004 -0.00004 0.00006
Rh26 0.00017 0.00021 -0.00002
Rh27 0.00023 -0.00023 0.00055
Rh28 0.00003 -0.00005 0.00072
Rh29 0.00004 0.00010 0.00002
Rh30 0.00010 -0.00010 -0.00020
Rh31 0.00039 0.00023 -0.00058
Rh32 -0.00009 0.00009 -0.00006
Au1 0.00007 0.00010 0.00007
Au2 0.00007 -0.00007 -0.00019
Au3 0.00001 -0.00001 0.00001
Au4 -0.00002 0.00002 0.00031
Au5 -0.00001 -0.00017 0.00006
Au6 0.00017 0.00045 -0.00033
Au7 -0.00010 -0.00007 0.00007
Au8 -0.00003 0.00003 0.00006
Au9 -0.00045 -0.00017 -0.00033
Au10 0.00003 -0.00003 -0.00004
Au11 -0.00009 0.00009 -0.00027
Au12 0.00017 0.00001 0.00006

Rh18 moved by -0.00061 0.00061 0.01498; energy -380373.508833
Ge1 0.00099 -0.00099 0.01186
Ge2 -0.00105 0.00105 -0.01766
Ge3 0.00009 -0.00009 0.00212
Ge4 -0.00028 0.00028 0.01427
Rh1 -0.00003 0.00245 0.06069
Rh2 -0.00051 0.00051 0.01679
Rh3 0.00041 0.00040 0.00005
Rh4 0.00032 0.00308 0.06055
Rh5 -0.00051 0.00051 0.02282
Rh6 0.00012 0.00016 -0.00006
Rh7 -0.00003 0.00003 0.00022
Rh8 -0.00025 -0.00005 -0.00003
Rh9 -0.00004 0.00004 0.00003
Rh10 -0.00025 -0.00018 -0.00003
Rh11 -0.00029 0.00029 0.00017
Rh12 0.00014 -0.00018 -0.00028
Rh13 -0.00012 -0.00005 -0.00003
Rh14 -0.00002 0.00002 -0.00028
Rh15 -0.00026 -0.00040 -0.00009
Rh16 0.00009 -0.00009 0.00007
Rh17 -0.00245 0.00003 0.06069
Rh18 0.00675 -0.00675 -0.29151
Rh19 -0.00040 -0.00041 0.00005
Rh20 -0.00308 -0.00032 0.06055
Rh21 -0.00016 -0.00012 -0.00006
Rh22 0.00011 -0.00011 -0.00015
Rh23 0.00005 0.00025 -0.00003
Rh24 -0.00016 0.00016 -0.00089
Rh25 0.00005 -0.00005 0.00002
Rh26 0.00018 0.00025 -0.00003
Rh27 0.00016 -0.00016 -0.00002
Rh28 0.00018 -0.00014 -0.00028
Rh29 0.00005 0.00012 -0.00003
Rh30 0.00014 -0.00014 0.00025
Rh31 0.00040 0.00026 -0.00009
Rh32 -0.00010 0.00010 -0.00002
Au1 0.00007 0.00010 0.00007
Au2 0.00009 -0.00009 -0.00007
Au3 0.00003 -0.00003 -0.00001
Au4 -0.00003 0.00003 -0.00029
Au5 0.00000 -0.00016 0.00001
Au6 0.00023 0.00057 0.00006
Au7 -0.00010 -0.00007 0.00007
Au8 -0.00004 0.00004 -0.00001
Au9 -0.00057 -0.00023 0.00006
Au10 0.00001 -0.00001 0.00002
Au11 -0.00011 0.00011 0.00040
Au12 0.00016 0.00000 0.00001

Rh22 moved by 0.00000 -0.01500 0.00000; energy -380373.509797
Ge1 0.00110 -0.00109 0.00119
Ge2 0.00017 -0.00019 0.00008
Ge3 0.00009 -0.00019 0.00034
Ge4 -0.00007 0.00004 -0.00019
Rh1 -0.00021 -0.00004 -0.00018
Rh2 -0.00058 0.00047 -0.00001
Rh3 0.00040 0.00169 0.00005
Rh4 -0.00009 0.00030 -0.00055
Rh5 -0.00025 0.00027 -0.00033
Rh6 0.00013 -0.00319 -0.00002
Rh7 0.00002 -0.05297 0.00011
Rh8 -0.00023 -0.00383 -0.00006
Rh9 0.00001 -0.00236 0.00002
Rh10 -0.00020 -0.03766 -0.00128
Rh11 -0.00028 -0.00010 0.00005
Rh12 0.00008 -0.00007 0.00016
Rh13 -0.00013 -0.04206 0.00134
Rh14 -0.00001 -0.00240 -0.00013
Rh15 -0.00025 -0.00028 -0.00032
Rh16 0.00008 -0.00052 0.00008
Rh17 0.00002 0.00025 -0.00013
Rh18 0.00043 -0.00042 0.00014
Rh19 -0.00040 -0.00032 0.00005
Rh20 -0.00030 0.00013 -0.00053
Rh21 -0.00015 0.00070 0.00001
Rh22 0.00004 0.15974 -0.00017
Rh23 0.00008 0.00141 -0.00010
Rh24 -0.00015 0.00012 0.00040
Rh25 0.00000 0.00193 0.00002
Rh26 0.00022 -0.01030 0.00028
Rh27 0.00019 -0.00081 0.00017
Rh28 0.00012 -0.00010 0.00013
Rh29 0.00006 -0.01013 -0.00027
Rh30 0.00007 0.00161 0.00005
Rh31 0.00035 0.00105 -0.00029
Rh32 -0.00011 -0.00085 -0.00003
Au1 0.00007 0.00008 0.00006
Au2 0.00005 -0.00020 -0.00012
Au3 0.00003 -0.00004 0.00001
Au4 -0.00002 0.00011 -0.00001
Au5 -0.00001 -0.00008 0.00004
Au6 0.00020 0.00048 -0.00012
Au7 -0.00009 -0.00007 0.00006
Au8 -0.00001 0.00020 0.00002
Au9 -0.00053 -0.00020 -0.00013
Au10 0.00001 0.00001 -0.00001
Au11 -0.00011 0.00001 0.00007
Au12 0.00017 -0.00013 0.00004

Rh22 moved by 0.00000 0.01500 0.00000; energy -380373.509815
Ge1 0.00107 -0.00108 0.00116
Ge2 0.00019 -0.00017 0.00010
Ge3 0.00008 0.00003 0.00028
Ge4 -0.00008 0.00011 -0.00021
Rh1 -0.00022 -0.00002 -0.00014
Rh2 -0.00056 0.00067 -0.00002
Rh3 0.00040 -0.00089 0.00004
Rh4 -0.00009 0.00032 -0.00053
Rh5 -0.00025 0.00023 -0.00031
Rh6 0.00013 0.00352 0.00001
Rh7 -0.00008 0.05303 0.00008
Rh8 -0.00028 0.00372 -0.00009
Rh9 -0.00010 0.00244 0.00002
Rh10 -0.00025 0.03730 -0.00128
Rh11 -0.00030 0.00069 0.00003
Rh12 0.00010 -0.00015 0.00016
Rh13 -0.00010 0.04197 0.00135
Rh14 0.00000 0.00241 -0.00013
Rh15 -0.00025 -0.00050 -0.00032
Rh16 0.00010 0.00034 0.00006
Rh17 0.00004 0.00018 -0.00018
Rh18 0.00045 -0.00046 0.00011
Rh19 -0.00040 -0.00049 0.00002
Rh20 -0.00031 0.00005 -0.00054
Rh21 -0.00018 -0.00097 -0.00001
Rh22 0.00014 -0.15992 -0.00018
Rh23 0.00004 -0.00088 -0.00012
Rh24 -0.00019 0.00022 0.00044
Rh25 0.00008 -0.00202 0.00001
Rh26 0.00014 0.01075 0.00029
Rh27 0.00020 0.00042 0.00024
Rh28 0.00009 -0.00009 0.00019
Rh29 0.00004 0.01034 -0.00027
Rh30 0.00017 -0.00186 0.00008
Rh31 0.00044 -0.00056 -0.00033
Rh32 -0.00007 0.00104 0.00000
Au1 0.00008 0.00012 0.00007
Au2 0.00010 0.00004 -0.00012
Au3 0.00001 0.00000 0.00000
Au4 -0.00004 -0.00006 0.00001
Au5 0.00000 -0.00026 0.00003
Au6 0.00021 0.00055 -0.00012
Au7 -0.00010 -0.00007 0.00007
Au8 -0.00007 -0.00012 0.00003
Au9 -0.00050 -0.00021 -0.00010
Au10 0.00003 -0.00005 -0.00001
Au11 -0.00009 0.00020 0.00007
Au12 0.00016 0.00014 0.00003

Rh22 moved by 0.00061 -0.00061 -0.01498; energy -380373.509391
Ge1 0.00108 -0.00108 0.00132
Ge2 0.00018 -0.00018 0.00000
Ge3 0.00009 -0.00009 0.00059
Ge4 -0.00007 0.00007 -0.00047
Rh1 -0.00020 -0.00003 -0.00017
Rh2 -0.00057 0.00057 -0.00032
Rh3 0.00038 0.00044 0.00078
Rh4 -0.00009 0.00031 -0.00049
Rh5 -0.00025 0.00025 0.00002
Rh6 0.00008 0.00003 -0.00009
Rh7 0.00211 -0.00211 -0.00161
Rh8 -0.00031 -0.00023 -0.00066
Rh9 0.00006 -0.00006 -0.01307
Rh10 0.00020 -0.00182 -0.03800
Rh11 -0.00028 0.00028 -0.00084
Rh12 0.00008 -0.00010 0.00004
Rh13 0.00029 -0.00166 -0.03827
Rh14 0.00007 -0.00007 -0.01414
Rh15 -0.00030 -0.00039 -0.00007
Rh16 0.00010 -0.00010 -0.00042
Rh17 0.00003 0.00020 -0.00017
Rh18 0.00044 -0.00044 0.00022
Rh19 -0.00044 -0.00038 0.00078
Rh20 -0.00031 0.00009 -0.00049
Rh21 -0.00003 -0.00008 -0.00009
Rh22 -0.00638 0.00638 0.20503
Rh23 0.00023 0.00031 -0.00066
Rh24 -0.00016 0.00016 0.00032
Rh25 -0.00003 0.00003 -0.01318
Rh26 0.00182 -0.00020 -0.03800
Rh27 0.00024 -0.00024 0.00161
Rh28 0.00010 -0.00008 0.00004
Rh29 0.00166 -0.00029 -0.03827
Rh30 0.00005 -0.00005 -0.01150
Rh31 0.00039 0.00030 -0.00007
Rh32 -0.00004 0.00004 0.00054
Au1 0.00007 0.00009 0.00003
Au2 0.00007 -0.00007 -0.00026
Au3 0.00003 -0.00003 0.00004
Au4 -0.00003 0.00003 0.00023
Au5 0.00000 -0.00017 0.00011
Au6 0.00021 0.00052 -0.00016
Au7 -0.00009 -0.00007 0.00003
Au8 -0.00003 0.00003 -0.00004
Au9 -0.00052 -0.00021 -0.00016
Au10 0.00001 -0.00001 -0.00016
Au11 -0.00010 0.00010 -0.00007
Au12 0.00017 0.00000 0.00011

Rh22 moved by -0.00061 0.00061 0.01498; energy -380373.509539
Ge1 0.00109 -0.00109 0.00104
Ge2 0.00019 -0.00019 0.00019
Ge3 0.00008 -0.00008 0.00003
Ge4 -0.00008 0.00008 0.00008
Rh1 -0.00023 -0.00004 -0.00015
Rh2 -0.00057 0.00057 0.00028
Rh3 0.00042 0.00035 -0.00068
Rh4 -0.00010 0.00030 -0.00059
Rh5 -0.00025 0.00025 -0.00068
Rh6 0.00019 0.00031 -0.00004
Rh7 -0.00217 0.00217 0.00190
Rh8 -0.00021 0.00010 0.00059
Rh9 -0.00015 0.00015 0.01334
Rh10 -0.00066 0.00126 0.03565
Rh11 -0.00031 0.00031 0.00091
Rh12 0.00011 -0.00011 0.00029
Rh13 -0.00049 0.00179 0.04082
Rh14 -0.00007 0.00007 0.01370
Rh15 -0.00020 -0.00040 -0.00056
Rh16 0.00008 -0.00008 0.00055
Rh17 0.00004 0.00023 -0.00015
Rh18 0.00044 -0.00044 0.00003
Rh19 -0.00035 -0.00042 -0.00068
Rh20 -0.00030 0.00010 -0.00059
Rh21 -0.00031 -0.00019 -0.00004
Rh22 0.00658 -0.00658 -0.20573
Rh23 -0.00010 0.00021 0.00059
Rh24 -0.00018 0.00018 0.00044
Rh25 0.00010 -0.00010 0.01350
Rh26 -0.00126 0.00066 0.03565
Rh27 0.00014 -0.00014 -0.00113
Rh28 0.00011 -0.00011 0.00029
Rh29 -0.00179 0.00049 0.04082
Rh30 0.00020 -0.00020 0.01124
Rh31 0.00040 0.00020 -0.00056
Rh32 -0.00015 0.00015 -0.00057
Au1 0.00008 0.00010 0.00009
Au2 0.00009 -0.00009 0.00001
Au3 0.00001 -0.00001 -0.00003
Au4 -0.00002 0.00002 -0.00023
Au5 -0.00001 -0.00017 -0.00003
Au6 0.00020 0.00051 -0.00008
Au7 -0.00010 -0.00008 0.00009
Au8 -0.00005 0.00005 0.00010
Au9 -0.00051 -0.00020 -0.00008
Au10 0.00003 -0.00003 0.00014
Au11 -0.00011 0.00011 0.00020
Au12 0.00017 0.00001 -0.00003

Rh24 moved by 0.00000 -0.01500 0.00000; energy -380373.510088
Ge1 0.00105 -0.00106 0.00119
Ge2 0.00019 0.00018 0.00009
Ge3 0.00006 -0.02848 0.00030
Ge4 -0.00009 -0.00189 -0.00021
Rh1 -0.00021 0.00218 -0.00014
Rh2 -0.00057 0.00064 -0.00004
Rh3 0.00043 0.00040 0.00007
Rh4 -0.00008 0.00021 -0.00054
Rh5 -0.00025 -0.00168 -0.00019
Rh6 0.00017 0.00009 -0.00005
Rh7 -0.00006 0.00041 0.00008
Rh8 -0.00027 -0.00249 -0.00013
Rh9 -0.00007 0.00008 0.00000
Rh10 -0.00023 0.00031 -0.00001
Rh11 -0.00027 -0.00342 -0.00005
Rh12 0.00010 -0.04986 -0.00194
Rh13 -0.00011 -0.00009 -0.00001
Rh14 -0.00001 -0.00013 -0.00007
Rh15 -0.00023 -0.05058 0.00153
Rh16 0.00009 0.00021 0.00008
Rh17 0.00008 -0.00659 -0.00019
Rh18 0.00044 -0.00064 0.00015
Rh19 -0.00039 -0.00050 0.00004
Rh20 -0.00033 -0.00003 -0.00057
Rh21 -0.00018 -0.00026 -0.00002
Rh22 0.00011 -0.00014 -0.00009
Rh23 0.00007 -0.00045 -0.00001
Rh24 -0.00016 0.12128 0.00037
Rh25 0.00006 0.00031 0.00005
Rh26 0.00018 0.00030 -0.00004
Rh27 0.00018 -0.00131 0.00026
Rh28 0.00010 0.01076 0.00051
Rh29 0.00005 -0.00026 0.00001
Rh30 0.00013 -0.00100 0.00005
Rh31 0.00037 0.01334 -0.00042
Rh32 -0.00011 -0.00007 -0.00002
Au1 0.00008 0.00008 0.00006
Au2 0.00010 -0.00007 -0.00012
Au3 0.00001 0.00000 0.00001
Au4 -0.00004 0.00003 0.00000
Au5 0.00000 -0.00013 0.00003
Au6 0.00020 0.00051 -0.00012
Au7 -0.00010 -0.00006 0.00006
Au8 -0.00007 0.00003 0.00003
Au9 -0.00049 -0.00022 -0.00011
Au10 0.00002 -0.00004 -0.00001
Au11 -0.00010 0.00010 0.00006
Au12 0.00016 -0.00002 0.00005

Rh24 moved by 0.00000 0.01500 0.00000; energy -380373.510100
Ge1 0.00112 -0.00111 0.00116
Ge2 0.00018 -0.00054 0.00010
Ge3 0.00011 0.02831 0.00030
Ge4 -0.00007 0.00204 -0.00023
Rh1 -0.00021 -0.00225 -0.00012
Rh2 -0.00057 0.00051 0.00001
Rh3 0.00038 0.00039 0.00003
Rh4 -0.00010 0.00040 -0.00055
Rh5 -0.00024 0.00218 -0.00023
Rh6 0.00010 0.00023 -0.00001
Rh7 0.00000 -0.00036 0.00009
Rh8 -0.00025 0.00237 -0.00006
Rh9 -0.00001 0.00000 -0.00001
Rh10 -0.00022 -0.00067 -0.00004
Rh11 -0.00032 0.00401 0.00002
Rh12 0.00008 0.04964 -0.00180
Rh13 -0.00011 -0.00001 0.00001
Rh14 -0.00001 0.00015 -0.00009
Rh15 -0.00027 0.04979 0.00172
Rh16 0.00009 -0.00039 0.00008
Rh17 -0.00001 0.00702 -0.00017
Rh18 0.00044 -0.00024 0.00010
Rh19 -0.00040 -0.00030 0.00007
Rh20 -0.00028 0.00022 -0.00051
Rh21 -0.00014 -0.00001 -0.00004
Rh22 0.00007 -0.00004 -0.00007
Rh23 0.00004 0.00097 0.00000
Rh24 -0.00019 -0.12093 0.00023
Rh25 0.00003 -0.00040 0.00005
Rh26 0.00017 0.00015 -0.00003
Rh27 0.00021 0.00093 0.00017
Rh28 0.00011 -0.01095 0.00043
Rh29 0.00005 0.00048 -0.00001
Rh30 0.00012 0.00075 0.00006
Rh31 0.00042 -0.01284 -0.00055
Rh32 -0.00007 0.00025 -0.00004
Au1 0.00006 0.00011 0.00007
Au2 0.00006 -0.00008 -0.00014
Au3 0.00003 -0.00004 -0.00001
Au4 -0.00002 0.00002 0.00001
Au5 -0.00001 -0.00021 0.00004
Au6 0.00021 0.00053 -0.00012
Au7 -0.00010 -0.00008 0.00007
Au8 -0.00001 0.00005 0.00003
Au9 -0.00054 -0.00018 -0.00013
Au10 0.00002 0.00000 -0.00001
Au11 -0.00011 0.00011 0.00008
Au12 0.00017 0.00003 0.00002

Rh24 moved by 0.00061 -0.00061 -0.01498; energy -380373.509089
Ge1 0.00108 -0.00108 0.00217
Ge2 0.00017 -0.00017 0.00399
Ge3 0.00123 -0.00123 0.01794
Ge4 0.00002 -0.00002 -0.00530
Rh1 0.00009 0.00006 -0.00468
Rh2 -0.00058 0.00058 -0.00107
Rh3 0.00040 0.00040 0.00005
Rh4 -0.00007 0.00032 -0.00119
Rh5 -0.00020 0.00020 -0.02229
Rh6 0.00013 0.00015 -0.00009
Rh7 -0.00005 0.00005 -0.00087
Rh8 -0.00023 -0.00018 0.00069
Rh9 -0.00002 0.00002 0.00071
Rh10 -0.00022 -0.00014 0.00057
Rh11 -0.00014 0.00014 -0.01273
Rh12 -0.00037 -0.00229 -0.05013
Rh13 -0.00010 -0.00004 -0.00013
Rh14 0.00000 0.00000 0.00037
Rh15 -0.00081 -0.00238 -0.05300
Rh16 0.00008 -0.00008 -0.00015
Rh17 -0.00006 -0.00009 -0.00468
Rh18 0.00045 -0.00045 0.00141
Rh19 -0.00040 -0.00040 0.00005
Rh20 -0.00032 0.00007 -0.00119
Rh21 -0.00015 -0.00013 -0.00009
Rh22 0.00011 -0.00011 -0.00015
Rh23 0.00018 0.00023 0.00069
Rh24 -0.00514 0.00514 0.24872
Rh25 0.00001 -0.00001 -0.00017
Rh26 0.00014 0.00022 0.00057
Rh27 0.00020 -0.00020 -0.01744
Rh28 0.00229 0.00037 -0.05013
Rh29 0.00004 0.00010 -0.00013
Rh30 0.00016 -0.00016 0.00059
Rh31 0.00238 0.00081 -0.05300
Rh32 -0.00008 0.00008 -0.00017
Au1 0.00007 0.00010 0.00009
Au2 0.00007 -0.00007 -0.00023
Au3 0.00002 -0.00002 0.00002
Au4 -0.00003 0.00003 0.00010
Au5 0.00000 -0.00016 0.00016
Au6 0.00020 0.00050 -0.00011
Au7 -0.00010 -0.00007 0.00009
Au8 -0.00003 0.00003 -0.00002
Au9 -0.00050 -0.00020 -0.00011
Au10 0.00002 -0.00002 -0.00012
Au11 -0.00010 0.00010 0.00019
Au12 0.00016 0.00000 0.00016

Rh24 moved by -0.00061 0.00061 0.01498; energy -380373.509179
Ge1 0.00109 -0.00109 0.00017
Ge2 0.00020 -0.00020 -0.00380
Ge3 -0.00108 0.00108 -0.01701
Ge4 -0.00016 0.00016 0.00430
Rh1 -0.00050 -0.00012 0.00440
Rh2 -0.00056 0.00056 0.00108
Rh3 0.00041 0.00040 0.00006
Rh4 -0.00011 0.00030 0.00010
Rh5 -0.00027 0.00027 0.02162
Rh6 0.00014 0.00018 0.00004
Rh7 0.00000 0.00000 0.00109
Rh8 -0.00030 0.00007 -0.00085
Rh9 -0.00005 0.00005 -0.00075
Rh10 -0.00024 -0.00022 -0.00062
Rh11 -0.00046 0.00046 0.01357
Rh12 0.00053 0.00185 0.04837
Rh13 -0.00013 -0.00005 0.00013
Rh14 -0.00001 0.00001 -0.00066
Rh15 0.00036 0.00186 0.05422
Rh16 0.00010 -0.00010 0.00029
Rh17 0.00012 0.00050 0.00440
Rh18 0.00044 -0.00044 -0.00119
Rh19 -0.00040 -0.00041 0.00006
Rh20 -0.00030 0.00011 0.00010
Rh21 -0.00018 -0.00014 0.00004
Rh22 0.00007 -0.00007 -0.00003
Rh23 -0.00007 0.00030 -0.00085
Rh24 0.00481 -0.00481 -0.24805
Rh25 0.00008 -0.00008 0.00026
Rh26 0.00022 0.00024 -0.00062
Rh27 0.00016 -0.00016 0.01811
Rh28 -0.00185 -0.00053 0.04837
Rh29 0.00005 0.00013 0.00013
Rh30 0.00008 -0.00008 -0.00045
Rh31 -0.00186 -0.00036 0.05422
Rh32 -0.00010 0.00010 0.00010
Au1 0.00007 0.00009 0.00004
Au2 0.00009 -0.00009 -0.00002
Au3 0.00002 -0.00002 -0.00002
Au4 -0.00003 0.00003 -0.00009
Au5 -0.00001 -0.00017 -0.00009
Au6 0.00021 0.00053 -0.00014
Au7 -0.00009 -0.00007 0.00004
Au8 -0.00004 0.00004 0.00008
Au9 -0.00053 -0.00021 -0.00014
Au10 0.00002 -0.00002 0.00010
Au11 -0.00011 0.00011 -0.00006
Au12 0.00017 0.00001 -0.00009

Rh25 moved by 0.00000 -0.01500 0.00000; energy -380373.509819
Ge1 0.00109 -0.00105 0.00118
Ge2 0.00017 -0.00019 0.00010
Ge3 0.00009 0.00006 0.00031
Ge4 -0.00006 0.00012 -0.00021
Rh1 -0.00022 -0.00003 -0.00015
Rh2 -0.00058 0.00082 -0.00002
Rh3 0.00040 -0.00363 0.00007
Rh4 -0.00007 0.00036 -0.00053
Rh5 -0.00027 0.00030 -0.00034
Rh6 0.00013 -0.03421 0.00119
Rh7 0.00000 -0.00238 0.00006
Rh8 -0.00027 0.00020 -0.00008
Rh9 0.00004 -0.05532 0.00001
Rh10 -0.00021 -0.00441 -0.00004
Rh11 -0.00028 0.00046 0.00005
Rh12 0.00011 -0.00029 0.00016
Rh13 -0.00010 -0.03879 -0.00128
Rh14 -0.00001 -0.00108 -0.00008
Rh15 -0.00027 -0.00062 -0.00034
Rh16 0.00011 -0.00356 0.00016
Rh17 0.00003 0.00014 -0.00015
Rh18 0.00043 -0.00045 0.00013
Rh19 -0.00039 0.00044 0.00007
Rh20 -0.00032 0.00007 -0.00055
Rh21 -0.00016 -0.01177 -0.00024
Rh22 0.00005 0.00189 -0.00013
Rh23 0.00002 0.00064 -0.00006
Rh24 -0.00016 0.00053 0.00042
Rh25 -0.00004 0.15843 0.00007
Rh26 0.00019 0.00241 -0.00004
Rh27 0.00023 0.00048 0.00024
Rh28 0.00011 -0.00012 0.00017
Rh29 0.00004 -0.01125 0.00027
Rh30 0.00014 -0.00032 0.00002
Rh31 0.00036 -0.00057 -0.00032
Rh32 -0.00012 0.00303 -0.00007
Au1 0.00007 0.00027 0.00007
Au2 0.00005 -0.00019 -0.00013
Au3 0.00002 -0.00008 0.00001
Au4 -0.00002 -0.00014 0.00000
Au5 -0.00001 -0.00031 0.00003
Au6 0.00021 0.00067 -0.00012
Au7 -0.00009 -0.00023 0.00006
Au8 -0.00002 -0.00047 0.00004
Au9 -0.00052 -0.00026 -0.00012
Au10 0.00002 0.00000 -0.00001
Au11 -0.00012 0.00027 0.00007
Au12 0.00017 0.00015 0.00003

Rh25 moved by 0.00000 0.01500 0.00000; energy -380373.509811
Ge1 0.00108 -0.00112 0.00118
Ge2 0.00020 -0.00018 0.00009
Ge3 0.00008 -0.00023 0.00033
Ge4 -0.00009 0.00003 -0.00020
Rh1 -0.00021 -0.00004 -0.00017
Rh2 -0.00056 0.00032 -0.00002
Rh3 0.00041 0.00443 0.00010
Rh4 -0.00012 0.00026 -0.00054
Rh5 -0.00023 0.00019 -0.00031
Rh6 0.00013 0.03455 0.00123
Rh7 -0.00006 0.00244 0.00000
Rh8 -0.00026 -0.00031 -0.00008
Rh9 -0.00012 0.05540 -0.00005
Rh10 -0.00024 0.00406 -0.00002
Rh11 -0.00030 0.00013 0.00005
Rh12 0.00007 0.00008 0.00019
Rh13 -0.00012 0.03870 -0.00124
Rh14 -0.00001 0.00109 -0.00008
Rh15 -0.00023 -0.00017 -0.00032
Rh16 0.00006 0.00338 0.00010
Rh17 0.00004 0.00029 -0.00016
Rh18 0.00045 -0.00043 0.00012
Rh19 -0.00041 -0.00124 0.00008
Rh20 -0.00030 0.00012 -0.00054
Rh21 -0.00017 0.01150 -0.00026
Rh22 0.00013 -0.00207 -0.00009
Rh23 0.00010 -0.00012 -0.00008
Rh24 -0.00019 -0.00019 0.00038
Rh25 0.00012 -0.15853 0.00007
Rh26 0.00017 -0.00195 -0.00005
Rh27 0.00016 -0.00087 0.00025
Rh28 0.00011 -0.00007 0.00015
Rh29 0.00006 0.01147 0.00029
Rh30 0.00010 0.00008 0.00002
Rh31 0.00043 0.00107 -0.00032
Rh32 -0.00007 -0.00284 -0.00006
Au1 0.00008 -0.00008 0.00007
Au2 0.00010 0.00004 -0.00014
Au3 0.00002 0.00004 -0.00001
Au4 -0.00004 0.00019 0.00000
Au5 0.00000 -0.00003 0.00004
Au6 0.00020 0.00036 -0.00012
Au7 -0.00011 0.00009 0.00006
Au8 -0.00006 0.00055 0.00005
Au9 -0.00052 -0.00015 -0.00012
Au10 0.00002 -0.00004 -0.00001
Au11 -0.00009 -0.00007 0.00007
Au12 0.00016 -0.00013 0.00004

Rh25 moved by 0.00061 -0.00061 -0.01498; energy -380373.509475
Ge1 0.00108 -0.00108 0.00105
Ge2 0.00018 -0.00018 0.00013
Ge3 0.00008 -0.00008 0.00038
Ge4 -0.00008 0.00008 -0.00002
Rh1 -0.00022 -0.00004 -0.00020
Rh2 -0.00058 0.00058 0.00031
Rh3 0.00038 0.00021 -0.00031
Rh4 -0.00009 0.00030 -0.00052
Rh5 -0.00026 0.00026 -0.00060
Rh6 0.00062 -0.00115 -0.03448
Rh7 0.00007 -0.00007 -0.01335
Rh8 -0.00028 -0.00003 0.00109
Rh9 0.00218 -0.00218 0.00101
Rh10 -0.00032 -0.00037 -0.00039
Rh11 -0.00030 0.00030 0.00022
Rh12 0.00010 -0.00011 0.00025
Rh13 0.00034 -0.00173 -0.03921
Rh14 0.00005 -0.00005 -0.00153
Rh15 -0.00022 -0.00041 -0.00020
Rh16 0.00021 -0.00021 -0.01320
Rh17 0.00004 0.00022 -0.00020
Rh18 0.00044 -0.00044 0.00014
Rh19 -0.00021 -0.00038 -0.00031
Rh20 -0.00030 0.00009 -0.00052
Rh21 0.00115 -0.00062 -0.03448
Rh22 0.00001 -0.00001 -0.01363
Rh23 0.00003 0.00028 0.00109
Rh24 -0.00019 0.00019 0.00018
Rh25 -0.00638 0.00638 0.19889
Rh26 0.00037 0.00032 -0.00039
Rh27 0.00016 -0.00016 -0.00138
Rh28 0.00011 -0.00010 0.00025
Rh29 0.00173 -0.00034 -0.03921
Rh30 0.00013 -0.00013 0.00189
Rh31 0.00041 0.00022 -0.00020
Rh32 -0.00024 0.00024 -0.01298
Au1 0.00008 0.00010 0.00022
Au2 0.00008 -0.00008 0.00068
Au3 0.00002 -0.00002 -0.00027
Au4 -0.00002 0.00002 -0.00029
Au5 -0.00001 -0.00017 0.00005
Au6 0.00021 0.00052 -0.00008
Au7 -0.00010 -0.00008 0.00022
Au8 -0.00002 0.00002 -0.00041
Au9 -0.00052 -0.00021 -0.00008
Au10 0.00002 -0.00002 0.00020
Au11 -0.00011 0.00011 0.00010
Au12 0.00017 0.00001 0.00005

Rh25 moved by -0.00061 0.00061 0.01498; energy -380373.509538
Ge1 0.00109 -0.00109 0.00131
Ge2 0.00018 -0.00018 0.00005
Ge3 0.00009 -0.00009 0.00025
Ge4 -0.00007 0.00007 -0.00038
Rh1 -0.00020 -0.00003 -0.00010
Rh2 -0.00056 0.00056 -0.00033
Rh3 0.00043 0.00059 0.00041
Rh4 -0.00009 0.00032 -0.00056
Rh5 -0.00024 0.00024 -0.00006
Rh6 -0.00035 0.00168 0.03682
Rh7 -0.00011 0.00011 0.01325
Rh8 -0.00024 -0.00008 -0.00126
Rh9 -0.00226 0.00226 -0.00107
Rh10 -0.00013 0.00000 0.00042
Rh11 -0.00029 0.00029 -0.00009
Rh12 0.00008 -0.00010 0.00007
Rh13 -0.00057 0.00143 0.03683
Rh14 -0.00006 0.00006 0.00132
Rh15 -0.00028 -0.00038 -0.00044
Rh16 -0.00004 0.00004 0.01368
Rh17 0.00003 0.00020 -0.00010
Rh18 0.00044 -0.00044 0.00010
Rh19 -0.00059 -0.00043 0.00041
Rh20 -0.00032 0.00009 -0.00056
Rh21 -0.00168 0.00035 0.03682
Rh22 0.00018 -0.00018 0.01305
Rh23 0.00008 0.00024 -0.00126
Rh24 -0.00016 0.00016 0.00061
Rh25 0.00647 -0.00647 -0.19869
Rh26 0.00000 0.00013 0.00042
Rh27 0.00022 -0.00022 0.00186
Rh28 0.00010 -0.00008 0.00007
Rh29 -0.00143 0.00057 0.03683
Rh30 0.00011 -0.00011 -0.00178
Rh31 0.00038 0.00028 -0.00044
Rh32 0.00005 -0.00005 0.01304
Au1 0.00007 0.00009 -0.00010
Au2 0.00008 -0.00008 -0.00096
Au3 0.00002 -0.00002 0.00028
Au4 -0.00003 0.00003 0.00030
Au5 0.00000 -0.00016 0.00002
Au6 0.00020 0.00051 -0.00017
Au7 -0.00009 -0.00007 -0.00010
Au8 -0.00006 0.00006 0.00050
Au9 -0.00051 -0.00020 -0.00017
Au10 0.00002 -0.00002 -0.00021
Au11 -0.00010 0.00010 0.00005
Au12 0.00016 0.00000 0.00002

Rh27 moved by 0.00000 -0.01500 0.00000; energy -380373.509752
Ge1 0.00107 -0.00106 0.00117
Ge2 0.00021 -0.00014 0.00009
Ge3 0.00009 -0.00077 0.00021
Ge4 -0.00007 0.00043 -0.00022
Rh1 -0.00018 -0.00012 -0.00011
Rh2 -0.00058 0.00069 -0.00001
Rh3 0.00040 0.00010 0.00007
Rh4 -0.00009 0.00033 -0.00053
Rh5 -0.00022 -0.00087 -0.00033
Rh6 0.00007 0.00004 -0.00002
Rh7 0.00001 0.00000 0.00016
Rh8 -0.00027 -0.04455 0.00137
Rh9 0.00001 -0.00026 0.00000
Rh10 -0.00025 -0.00404 0.00000
Rh11 -0.00029 -0.05964 0.00013
Rh12 0.00008 -0.00279 0.00010
Rh13 -0.00016 0.00030 -0.00005
Rh14 0.00003 -0.00126 -0.00012
Rh15 -0.00021 -0.04018 -0.00170
Rh16 0.00008 -0.00007 0.00008
Rh17 0.00002 0.00057 -0.00015
Rh18 0.00038 -0.00040 0.00008
Rh19 -0.00039 -0.00005 0.00003
Rh20 -0.00031 -0.00001 -0.00054
Rh21 -0.00020 -0.00049 -0.00001
Rh22 0.00008 -0.00070 -0.00009
Rh23 0.00010 -0.00780 -0.00037
Rh24 -0.00019 -0.00095 0.00051
Rh25 0.00008 0.00063 0.00003
Rh26 0.00020 0.00114 -0.00004
Rh27 0.00008 0.16630 0.00016
Rh28 0.00010 0.00016 0.00017
Rh29 0.00005 0.00035 0.00002
Rh30 0.00010 0.00125 0.00008
Rh31 0.00041 -0.00657 -0.00009
Rh32 -0.00005 0.00017 -0.00003
Au1 0.00007 0.00009 0.00006
Au2 0.00008 -0.00013 -0.00013
Au3 0.00001 -0.00001 0.00001
Au4 -0.00005 -0.00001 0.00000
Au5 0.00001 -0.00020 0.00003
Au6 0.00021 0.00060 -0.00011
Au7 -0.00010 -0.00006 0.00006
Au8 -0.00004 0.00008 0.00001
Au9 -0.00051 -0.00024 -0.00010
Au10 0.00003 -0.00004 -0.00002
Au11 -0.00008 0.00014 0.00006
Au12 0.00016 0.00003 0.00005

Rh27 moved by 0.00000 0.01500 0.00000; energy -380373.509751
Ge1 0.00109 -0.00111 0.00117
Ge2 0.00016 -0.00022 0.00005
Ge3 0.00008 0.00060 0.00028
Ge4 -0.00008 -0.00028 -0.00018
Rh1 -0.00024 0.00005 -0.00016
Rh2 -0.00056 0.00045 -0.00001
Rh3 0.00040 0.00070 0.00005
Rh4 -0.00010 0.00028 -0.00055
Rh5 -0.00027 0.00137 -0.00036
Rh6 0.00020 0.00029 0.00002
Rh7 -0.00007 0.00006 0.00010
Rh8 -0.00026 0.04444 0.00140
Rh9 -0.00010 0.00034 -0.00003
Rh10 -0.00021 0.00368 -0.00004
Rh11 -0.00030 0.06023 0.00021
Rh12 0.00010 0.00257 0.00016
Rh13 -0.00006 -0.00039 0.00001
Rh14 -0.00005 0.00128 -0.00010
Rh15 -0.00029 0.03939 -0.00167
Rh16 0.00010 -0.00010 0.00007
Rh17 0.00004 -0.00014 -0.00013
Rh18 0.00050 -0.00048 0.00016
Rh19 -0.00041 -0.00076 0.00008
Rh20 -0.00030 0.00019 -0.00053
Rh21 -0.00013 0.00022 -0.00002
Rh22 0.00010 0.00052 -0.00004
Rh23 0.00001 0.00833 -0.00036
Rh24 -0.00016 0.00129 0.00045
Rh25 0.00001 -0.00072 0.00002
Rh26 0.00016 -0.00068 0.00001
Rh27 0.00031 -0.16669 0.00009
Rh28 0.00011 -0.00035 0.00011
Rh29 0.00005 -0.00014 -0.00003
Rh30 0.00015 -0.00150 0.00002
Rh31 0.00037 0.00707 -0.00015
Rh32 -0.00014 0.00001 -0.00006
Au1 0.00007 0.00010 0.00007
Au2 0.00008 -0.00003 -0.00013
Au3 0.00003 -0.00003 -0.00001
Au4 -0.00001 0.00006 0.00000
Au5 -0.00002 -0.00014 0.00004
Au6 0.00020 0.00043 -0.00013
Au7 -0.00010 -0.00008 0.00007
Au8 -0.00004 0.00000 0.00004
Au9 -0.00052 -0.00017 -0.00014
Au10 0.00001 0.00000 0.00000
Au11 -0.00013 0.00006 0.00007
Au12 0.00017 -0.00001 0.00002

Rh27 moved by 0.00061 -0.00061 -0.01498; energy -380373.509472
Ge1 0.00108 -0.00108 0.00099
Ge2 0.00018 -0.00018 -0.00020
Ge3 0.00010 -0.00010 -0.00399
Ge4 -0.00008 0.00008 0.00153
Rh1 -0.00022 -0.00003 0.00054
Rh2 -0.00059 0.00059 0.00018
Rh3 0.00038 0.00038 0.00015
Rh4 -0.00007 0.00031 -0.00075
Rh5 -0.00022 0.00022 0.00088
Rh6 0.00013 0.00016 -0.00005
Rh7 -0.00005 0.00005 -0.00065
Rh8 0.00003 -0.00178 -0.04022
Rh9 -0.00003 0.00003 0.00060
Rh10 -0.00025 -0.00032 -0.00040
Rh11 0.00217 -0.00217 0.00276
Rh12 0.00010 -0.00024 -0.00466
Rh13 -0.00014 -0.00005 0.00092
Rh14 0.00007 -0.00007 -0.01063
Rh15 0.00005 -0.00212 -0.03595
Rh16 0.00009 -0.00009 0.00063
Rh17 0.00003 0.00022 0.00054
Rh18 0.00043 -0.00043 0.00041
Rh19 -0.00038 -0.00038 0.00015
Rh20 -0.00031 0.00007 -0.00075
Rh21 -0.00016 -0.00013 -0.00005
Rh22 0.00015 -0.00015 0.00128
Rh23 0.00178 -0.00003 -0.04022
Rh24 -0.00016 0.00016 -0.01755
Rh25 0.00002 -0.00002 -0.00159
Rh26 0.00032 0.00025 -0.00040
Rh27 -0.00658 0.00658 0.20096
Rh28 0.00024 -0.00010 -0.00466
Rh29 0.00005 0.00014 0.00092
Rh30 0.00004 -0.00004 -0.01408
Rh31 0.00212 -0.00005 -0.03595
Rh32 -0.00009 0.00009 -0.00088
Au1 0.00007 0.00010 0.00005
Au2 0.00009 -0.00009 -0.00023
Au3 0.00002 -0.00002 0.00006
Au4 -0.00003 0.00003 0.00009
Au5 -0.00001 -0.00017 0.00004
Au6 0.00021 0.00052 -0.00011
Au7 -0.00010 -0.00007 0.00005
Au8 -0.00005 0.00005 0.00018
Au9 -0.00052 -0.00021 -0.00011
Au10 0.00002 -0.00002 0.00003
Au11 -0.00011 0.00011 0.00007
Au12 0.00017 0.00001 0.00004

Rh27 moved by -0.00061 0.00061 0.01498; energy -380373.509505
Ge1 0.00108 -0.00108 0.00136
Ge2 0.00019 -0.00019 0.00038
Ge3 0.00008 -0.00008 0.00423
Ge4 -0.00007 0.00007 -0.00187
Rh1 -0.00021 -0.00004 -0.00088
Rh2 -0.00055 0.00055 -0.00022
Rh3 0.00043 0.00042 -0.00007
Rh4 -0.00011 0.00030 -0.00032
Rh5 -0.00028 0.00028 -0.00159
Rh6 0.00014 0.00017 -0.00002
Rh7 -0.00001 0.00001 0.00078
Rh8 -0.00054 0.00189 0.04233
Rh9 -0.00005 0.00005 -0.00065
Rh10 -0.00020 -0.00003 0.00031
Rh11 -0.00275 0.00275 -0.00251
Rh12 0.00009 0.00003 0.00503
Rh13 -0.00008 -0.00005 -0.00088
Rh14 -0.00010 0.00010 0.01077
Rh15 -0.00056 0.00112 0.03317
Rh16 0.00009 -0.00009 -0.00041
Rh17 0.00004 0.00021 -0.00088
Rh18 0.00045 -0.00045 -0.00015
Rh19 -0.00042 -0.00043 -0.00007
Rh20 -0.00030 0.00011 -0.00032
Rh21 -0.00017 -0.00014 -0.00002
Rh22 0.00003 -0.00003 -0.00146
Rh23 -0.00189 0.00054 0.04233
Rh24 -0.00016 0.00016 0.01799
Rh25 0.00007 -0.00007 0.00164
Rh26 0.00003 0.00020 0.00031
Rh27 0.00698 -0.00698 -0.20067
Rh28 -0.00003 -0.00009 0.00503
Rh29 0.00005 0.00008 -0.00088
Rh30 0.00019 -0.00019 0.01448
Rh31 -0.00112 0.00056 0.03317
Rh32 -0.00010 0.00010 0.00087
Au1 0.00007 0.00009 0.00008
Au2 0.00007 -0.00007 -0.00003
Au3 0.00002 -0.00002 -0.00006
Au4 -0.00003 0.00003 -0.00008
Au5 -0.00001 -0.00017 0.00003
Au6 0.00020 0.00051 -0.00013
Au7 -0.00009 -0.00007 0.00008
Au8 -0.00003 0.00003 -0.00013
Au9 -0.00051 -0.00020 -0.00013
Au10 0.00002 -0.00002 -0.00005
Au11 -0.00010 0.00010 0.00007
Au12 0.00017 0.00001 0.00003

Rh30 moved by 0.00000 -0.01500 0.00000; energy -380373.509826
Ge1 0.00108 -0.00109 0.00119
Ge2 0.00019 -0.00023 0.00011
Ge3 0.00008 0.00005 0.00029
Ge4 -0.00008 0.00004 -0.00022
Rh1 -0.00018 -0.00007 -0.00018
Rh2 -0.00058 0.00052 -0.00005
Rh3 0.00038 0.00024 0.00006
Rh4 -0.00008 0.00038 -0.00056
Rh5 -0.00023 0.00049 -0.00029
Rh6 0.00004 0.00065 -0.00004
Rh7 -0.00001 -0.00290 0.00015
Rh8 -0.00024 -0.03916 -0.00137
Rh9 0.00000 -0.00094 -0.00002
Rh10 -0.00023 -0.03518 0.00121
Rh11 -0.00029 -0.00287 0.00000
Rh12 0.00009 0.00060 0.00017
Rh13 -0.00008 -0.00402 0.00005
Rh14 0.00005 -0.05311 -0.00004
Rh15 -0.00025 -0.00346 -0.00035
Rh16 0.00011 -0.00021 0.00010
Rh17 -0.00001 0.00008 -0.00017
Rh18 0.00041 -0.00040 0.00014
Rh19 -0.00038 -0.00055 0.00002
Rh20 -0.00030 0.00006 -0.00055
Rh21 -0.00019 0.00069 -0.00003
Rh22 0.00004 0.00164 -0.00011
Rh23 0.00004 -0.01046 0.00016
Rh24 -0.00017 -0.00070 0.00038
Rh25 0.00006 -0.00025 0.00004
Rh26 0.00018 -0.01086 -0.00031
Rh27 0.00017 0.00118 0.00024
Rh28 0.00010 -0.00035 0.00020
Rh29 0.00005 0.00134 0.00003
Rh30 0.00010 0.15661 0.00007
Rh31 0.00041 0.00170 -0.00032
Rh32 -0.00006 0.00023 0.00000
Au1 0.00007 0.00006 0.00007
Au2 0.00008 -0.00003 -0.00014
Au3 0.00002 0.00003 -0.00001
Au4 -0.00003 0.00005 0.00002
Au5 -0.00001 -0.00015 0.00003
Au6 0.00020 0.00050 -0.00012
Au7 -0.00010 -0.00003 0.00007
Au8 -0.00003 0.00008 0.00003
Au9 -0.00052 -0.00022 -0.00011
Au10 0.00002 -0.00007 0.00000
Au11 -0.00010 0.00008 0.00008
Au12 0.00017 0.00002 0.00004

Rh30 moved by 0.00000 0.01500 0.00000; energy -380373.509834
Ge1 0.00109 -0.00108 0.00118
Ge2 0.00017 -0.00013 0.00009
Ge3 0.00009 -0.00021 0.00034
Ge4 -0.00008 0.00011 -0.00020
Rh1 -0.00024 0.00001 -0.00016
Rh2 -0.00056 0.00062 0.00000
Rh3 0.00042 0.00056 0.00009
Rh4 -0.00010 0.00023 -0.00052
Rh5 -0.00027 0.00001 -0.00031
Rh6 0.00022 -0.00032 -0.00002
Rh7 -0.00004 0.00295 0.00015
Rh8 -0.00028 0.03904 -0.00138
Rh9 -0.00008 0.00101 0.00001
Rh10 -0.00022 0.03483 0.00126
Rh11 -0.00029 0.00345 -0.00001
Rh12 0.00009 -0.00081 0.00016
Rh13 -0.00014 0.00392 0.00001
Rh14 -0.00007 0.05313 -0.00012
Rh15 -0.00025 0.00267 -0.00030
Rh16 0.00007 0.00003 0.00006
Rh17 0.00007 0.00035 -0.00017
Rh18 0.00047 -0.00048 0.00011
Rh19 -0.00042 -0.00026 0.00005
Rh20 -0.00031 0.00013 -0.00054
Rh21 -0.00014 -0.00096 -0.00006
Rh22 0.00014 -0.00182 -0.00012
Rh23 0.00008 0.01098 0.00021
Rh24 -0.00018 0.00105 0.00039
Rh25 0.00003 0.00016 0.00004
Rh26 0.00017 0.01131 -0.00027
Rh27 0.00022 -0.00157 0.00020
Rh28 0.00011 0.00017 0.00015
Rh29 0.00004 -0.00112 0.00004
Rh30 0.00014 -0.15687 0.00010
Rh31 0.00038 -0.00120 -0.00036
Rh32 -0.00012 -0.00004 -0.00004
Au1 0.00007 0.00013 0.00005
Au2 0.00007 -0.00012 -0.00012
Au3 0.00002 -0.00007 0.00001
Au4 -0.00002 0.00000 -0.00001
Au5 0.00000 -0.00018 0.00003
Au6 0.00021 0.00054 -0.00012
Au7 -0.00010 -0.00011 0.00006
Au8 -0.00004 -0.00001 0.00003
Au9 -0.00051 -0.00019 -0.00013
Au10 0.00002 0.00003 -0.00001
Au11 -0.00011 0.00013 0.00005
Au12 0.00016 0.00000 0.00004

Rh30 moved by 0.00061 -0.00061 -0.01498; energy -380373.509467
Ge1 0.00109 -0.00109 0.00132
Ge2 0.00018 -0.00018 0.00034
Ge3 0.00008 -0.00008 -0.00029
Ge4 -0.00007 0.00007 -0.00058
Rh1 -0.00023 -0.00005 -0.00033
Rh2 -0.00056 0.00056 -0.00001
Rh3 0.00041 0.00038 0.00029
Rh4 -0.00011 0.00031 -0.00058
Rh5 -0.00027 0.00027 -0.00068
Rh6 0.00010 0.00017 0.00082
Rh7 0.00008 -0.00008 -0.01389
Rh8 0.00015 -0.00177 -0.03942
Rh9 0.00000 0.00000 -0.00139
Rh10 0.00023 -0.00149 -0.03535
Rh11 -0.00017 0.00017 -0.01120
Rh12 0.00011 -0.00007 0.00168
Rh13 -0.00018 -0.00021 -0.00052
Rh14 0.00215 -0.00215 -0.00053
Rh15 -0.00030 -0.00053 -0.00119
Rh16 0.00009 -0.00009 0.00062
Rh17 0.00005 0.00023 -0.00033
Rh18 0.00046 -0.00046 -0.00010
Rh19 -0.00038 -0.00041 0.00029
Rh20 -0.00031 0.00011 -0.00058
Rh21 -0.00017 -0.00010 0.00082
Rh22 0.00003 -0.00003 -0.01131
Rh23 0.00177 -0.00015 -0.03942
Rh24 -0.00013 0.00013 0.00093
Rh25 0.00005 -0.00005 0.00186
Rh26 0.00149 -0.00023 -0.03535
Rh27 0.00011 -0.00011 -0.01415
Rh28 0.00007 -0.00011 0.00168
Rh29 0.00021 0.00018 -0.00052
Rh30 -0.00621 0.00621 0.20025
Rh31 0.00053 0.00030 -0.00119
Rh32 -0.00010 0.00010 -0.00186
Au1 0.00007 0.00010 0.00003
Au2 0.00007 -0.00007 -0.00027
Au3 0.00002 -0.00002 0.00006
Au4 -0.00002 0.00002 0.00007
Au5 -0.00002 -0.00017 0.00008
Au6 0.00020 0.00051 -0.00019
Au7 -0.00010 -0.00007 0.00003
Au8 -0.00004 0.00004 0.00006
Au9 -0.00051 -0.00020 -0.00019
Au10 0.00002 -0.00002 -0.00003
Au11 -0.00011 0.00011 0.00011
Au12 0.00017 0.00002 0.00008

Rh30 moved by -0.00061 0.00061 0.01498; energy -380373.509540
Ge1 0.00108 -0.00108 0.00104
Ge2 0.00018 -0.00018 -0.00016
Ge3 0.00008 -0.00008 0.00099
Ge4 -0.00008 0.00008 0.00015
Rh1 -0.00019 -0.00002 0.00002
Rh2 -0.00058 0.00058 -0.00002
Rh3 0.00039 0.00041 -0.00018
Rh4 -0.00007 0.00031 -0.00050
Rh5 -0.00023 0.00023 0.00003
Rh6 0.00016 0.00015 -0.00087
Rh7 -0.00015 0.00015 0.01437
Rh8 -0.00068 0.00145 0.03681
Rh9 -0.00008 0.00008 0.00134
Rh10 -0.00067 0.00133 0.03766
Rh11 -0.00040 0.00040 0.01098
Rh12 0.00007 -0.00014 -0.00134
Rh13 -0.00005 0.00013 0.00048
Rh14 -0.00216 0.00216 0.00048
Rh15 -0.00019 -0.00027 0.00056
Rh16 0.00010 -0.00010 -0.00043
Rh17 0.00002 0.00019 0.00002
Rh18 0.00042 -0.00042 0.00034
Rh19 -0.00041 -0.00039 -0.00018
Rh20 -0.00031 0.00007 -0.00050
Rh21 -0.00015 -0.00016 -0.00087
Rh22 0.00014 -0.00014 0.01143
Rh23 -0.00145 0.00068 0.03681
Rh24 -0.00021 0.00021 -0.00010
Rh25 0.00004 -0.00004 -0.00181
Rh26 -0.00133 0.00067 0.03766
Rh27 0.00028 -0.00028 0.01440
Rh28 0.00014 -0.00007 -0.00134
Rh29 -0.00013 0.00005 0.00048
Rh30 0.00645 -0.00645 -0.20014
Rh31 0.00027 0.00019 0.00056
Rh32 -0.00008 0.00008 0.00177
Au1 0.00007 0.00010 0.00010
Au2 0.00009 -0.00009 0.00002
Au3 0.00002 -0.00002 -0.00006
Au4 -0.00003 0.00003 -0.00006
Au5 0.00000 -0.00016 0.00000
Au6 0.00021 0.00052 -0.00005
Au7 -0.00010 -0.00007 0.00010
Au8 -0.00004 0.00004 0.00000
Au9 -0.00052 -0.00021 -0.00005
Au10 0.00002 -0.00002 0.00002
Au11 -0.00010 0.00010 0.00002
Au12 0.00016 0.00000 0.00000

Rh32 moved by 0.00000 -0.01500 0.00000; energy -380373.509745
Ge1 0.00109 -0.00111 0.00118
Ge2 0.00019 -0.00020 0.00009
Ge3 0.00009 -0.00011 0.00033
Ge4 -0.00007 0.00003 -0.00020
Rh1 -0.00018 -0.00003 -0.00015
Rh2 -0.00057 0.00072 -0.00001
Rh3 0.00040 -0.04994 0.00152
Rh4 -0.00009 0.00026 -0.00055
Rh5 -0.00026 0.00032 -0.00032
Rh6 0.00011 -0.03838 -0.00148
Rh7 -0.00004 -0.00034 0.00004
Rh8 -0.00027 -0.00027 -0.00011
Rh9 -0.00001 -0.00357 0.00001
Rh10 -0.00024 0.00094 0.00000
Rh11 -0.00031 0.00057 0.00007
Rh12 0.00010 -0.00008 0.00017
Rh13 -0.00010 -0.00325 0.00007
Rh14 0.00001 -0.00036 -0.00009
Rh15 -0.00023 -0.00065 -0.00030
Rh16 0.00009 -0.05588 0.00013
Rh17 0.00000 0.00025 -0.00016
Rh18 0.00045 -0.00046 0.00012
Rh19 -0.00037 -0.01308 -0.00035
Rh20 -0.00031 0.00016 -0.00052
Rh21 -0.00014 -0.00753 0.00018
Rh22 0.00007 -0.00104 -0.00020
Rh23 0.00002 -0.00011 -0.00010
Rh24 -0.00019 0.00001 0.00040
Rh25 0.00002 0.00289 0.00020
Rh26 0.00018 0.00053 0.00002
Rh27 0.00024 -0.00011 0.00024
Rh28 0.00010 -0.00012 0.00015
Rh29 0.00005 0.00090 0.00000
Rh30 0.00015 0.00001 0.00007
Rh31 0.00038 0.00086 -0.00033
Rh32 -0.00012 0.16814 -0.00010
Au1 0.00007 -0.00012 0.00006
Au2 0.00009 -0.00031 -0.00011
Au3 0.00002 0.00048 0.00000
Au4 -0.00003 0.00010 0.00000
Au5 -0.00001 -0.00090 0.00003
Au6 0.00019 0.00054 -0.00011
Au7 -0.00010 0.00023 0.00007
Au8 -0.00006 0.00060 0.00005
Au9 -0.00050 -0.00037 -0.00013
Au10 0.00002 -0.00059 0.00000
Au11 -0.00010 0.00000 0.00006
Au12 0.00016 0.00035 0.00005

Rh32 moved by 0.00000 0.01500 0.00000; energy -380373.509733
Ge1 0.00108 -0.00106 0.00120
Ge2 0.00017 -0.00017 0.00010
Ge3 0.00008 -0.00006 0.00030
Ge4 -0.00008 0.00012 -0.00021
Rh1 -0.00025 -0.00003 -0.00017
Rh2 -0.00057 0.00042 -0.00005
Rh3 0.00041 0.05073 0.00155
Rh4 -0.00009 0.00035 -0.00052
Rh5 -0.00024 0.00018 -0.00030
Rh6 0.00016 0.03870 -0.00145
Rh7 -0.00002 0.00040 0.00002
Rh8 -0.00025 0.00016 -0.00009
Rh9 -0.00007 0.00365 0.00004
Rh10 -0.00021 -0.00130 0.00002
Rh11 -0.00028 0.00002 0.00005
Rh12 0.00008 -0.00013 0.00016
Rh13 -0.00012 0.00316 0.00005
Rh14 -0.00003 0.00037 -0.00011
Rh15 -0.00026 -0.00014 -0.00035
Rh16 0.00010 0.05570 0.00012
Rh17 0.00007 0.00017 -0.00017
Rh18 0.00043 -0.00042 0.00013
Rh19 -0.00043 0.01227 -0.00028
Rh20 -0.00030 0.00003 -0.00057
Rh21 -0.00019 0.00726 0.00015
Rh22 0.00011 0.00085 -0.00017
Rh23 0.00010 0.00063 -0.00009
Rh24 -0.00015 0.00033 0.00041
Rh25 0.00007 -0.00298 0.00015
Rh26 0.00017 -0.00008 -0.00001
Rh27 0.00015 -0.00028 0.00026
Rh28 0.00011 -0.00006 0.00018
Rh29 0.00004 -0.00068 0.00001
Rh30 0.00009 -0.00026 0.00006
Rh31 0.00041 -0.00036 -0.00030
Rh32 -0.00007 -0.16795 -0.00013
Au1 0.00007 0.00031 0.00006
Au2 0.00007 0.00016 -0.00009
Au3 0.00002 -0.00052 0.00001
Au4 -0.00002 -0.00004 0.00000
Au5 -0.00001 0.00057 0.00005
Au6 0.00022 0.00049 -0.00012
Au7 -0.00010 -0.00037 0.00008
Au8 -0.00002 -0.00052 0.00001
Au9 -0.00053 -0.00004 -0.00010
Au10 0.00002 0.00055 0.00001
Au11 -0.00011 0.00020 0.00005
Au12 0.00017 -0.00033 0.00004

Rh32 moved by 0.00061 -0.00061 -0.01498; energy -380373.509349
Ge1 0.00108 -0.00108 0.00100
Ge2 0.00019 -0.00019 -0.00002
Ge3 0.00009 -0.00009 0.00040
Ge4 -0.00008 0.00008 -0.00032
Rh1 -0.00021 0.00000 -0.00012
Rh2 -0.00058 0.00058 0.00077
Rh3 0.00090 -0.00158 -0.04973
Rh4 -0.00009 0.00030 -0.00051
Rh5 -0.00024 0.00024 -0.00020
Rh6 0.00041 -0.00153 -0.03851
Rh7 -0.00003 0.00003 -0.00062
Rh8 -0.00025 -0.00010 0.00001
Rh9 0.00011 -0.00011 -0.01368
Rh10 -0.00022 -0.00014 0.00124
Rh11 -0.00031 0.00031 0.00109
Rh12 0.00010 -0.00011 0.00012
Rh13 -0.00015 -0.00018 0.00007
Rh14 -0.00001 0.00001 0.00016
Rh15 -0.00027 -0.00041 -0.00037
Rh16 0.00233 -0.00233 0.00451
Rh17 0.00000 0.00021 -0.00012
Rh18 0.00044 -0.00044 0.00010
Rh19 0.00158 -0.00090 -0.04973
Rh20 -0.00030 0.00009 -0.00051
Rh21 0.00153 -0.00041 -0.03851
Rh22 0.00014 -0.00014 0.00039
Rh23 0.00010 0.00025 0.00001
Rh24 -0.00018 0.00018 0.00028
Rh25 -0.00006 0.00006 -0.01295
Rh26 0.00014 0.00022 0.00124
Rh27 0.00018 -0.00018 -0.00062
Rh28 0.00011 -0.00010 0.00012
Rh29 0.00018 0.00015 0.00007
Rh30 0.00010 -0.00010 -0.00175
Rh31 0.00041 0.00027 -0.00037
Rh32 -0.00690 0.00690 0.20687
Au1 0.00007 0.00010 0.00011
Au2 0.00007 -0.00007 -0.00494
Au3 0.00000 0.00000 0.00074
Au4 -0.00002 0.00002 -0.00020
Au5 -0.00003 -0.00020 -0.00048
Au6 0.00021 0.00052 -0.00035
Au7 -0.00010 -0.00007 0.00011
Au8 -0.00007 0.00007 -0.00363
Au9 -0.00052 -0.00021 -0.00035
Au10 0.00004 -0.00004 -0.00072
Au11 -0.00011 0.00011 0.00030
Au12 0.00020 0.00003 -0.00048

Rh32 moved by -0.00061 0.00061 0.01498; energy -380373.509529
Ge1 0.00109 -0.00109 0.00137
Ge2 0.00018 -0.00018 0.00019
Ge3 0.00008 -0.00008 0.00022
Ge4 -0.00007 0.00007 -0.00009
Rh1 -0.00022 -0.00006 -0.00020
Rh2 -0.00056 0.00056 -0.00083
Rh3 -0.00009 0.00262 0.05258
Rh4 -0.00009 0.00031 -0.00056
Rh5 -0.00026 0.00026 -0.00045
Rh6 -0.00016 0.00165 0.03611
Rh7 -0.00003 0.00003 0.00091
Rh8 -0.00027 -0.00002 -0.00020
Rh9 -0.00018 0.00018 0.01323
Rh10 -0.00023 -0.00022 -0.00128
Rh11 -0.00027 0.00027 -0.00101
Rh12 0.00008 -0.00011 0.00021
Rh13 -0.00007 0.00008 -0.00004
Rh14 -0.00001 0.00001 -0.00030
Rh15 -0.00023 -0.00037 -0.00029
Rh16 -0.00213 0.00213 -0.00442
Rh17 0.00006 0.00022 -0.00020
Rh18 0.00044 -0.00044 0.00015
Rh19 -0.00262 0.00009 0.05258
Rh20 -0.00031 0.00009 -0.00056
Rh21 -0.00165 0.00016 0.03611
Rh22 0.00004 -0.00004 -0.00072
Rh23 0.00002 0.00027 -0.00020
Rh24 -0.00017 0.00017 0.00055
Rh25 0.00017 -0.00017 0.01306
Rh26 0.00022 0.00023 -0.00128
Rh27 0.00021 -0.00021 0.00113
Rh28 0.00011 -0.00008 0.00021
Rh29 -0.00008 0.00007 -0.00004
Rh30 0.00015 -0.00015 0.00188
Rh31 0.00037 0.00023 -0.00029
Rh32 0.00673 -0.00673 -0.20756
Au1 0.00008 0.00010 0.00000
Au2 0.00008 -0.00008 0.00478
Au3 0.00004 -0.00004 -0.00070
Au4 -0.00003 0.00003 0.00023
Au5 0.00001 -0.00013 0.00057
Au6 0.00020 0.00051 0.00010
Au7 -0.00010 -0.00008 0.00000
Au8 -0.00001 0.00001 0.00381
Au9 -0.00051 -0.00020 0.00010
Au10 0.00000 0.00000 0.00070
Au11 -0.00010 0.00010 -0.00016
Au12 0.00013 -0.00001 0.00057

Au1 moved by 0.00000 -0.01500 0.00000; energy -380373.509896
Ge1 0.00108 -0.00130 0.00118
Ge2 0.00018 -0.00018 0.00010
Ge3 0.00008 -0.00010 0.00031
Ge4 -0.00008 0.00008 -0.00020
Rh1 -0.00022 -0.00005 -0.00015
Rh2 -0.00057 0.00098 -0.00001
Rh3 0.00041 0.00072 0.00005
Rh4 -0.00009 0.00015 -0.00053
Rh5 -0.00024 0.00024 -0.00032
Rh6 0.00013 0.00007 -0.00004
Rh7 -0.00003 0.00005 0.00009
Rh8 -0.00026 -0.00010 -0.00007
Rh9 -0.00004 -0.00015 0.00000
Rh10 -0.00022 -0.00013 -0.00002
Rh11 -0.00030 0.00028 0.00003
Rh12 0.00009 -0.00008 0.00017
Rh13 -0.00011 -0.00009 0.00000
Rh14 -0.00001 0.00005 -0.00010
Rh15 -0.00025 -0.00043 -0.00032
Rh16 0.00009 0.00013 0.00009
Rh17 0.00004 0.00023 -0.00017
Rh18 0.00044 -0.00047 0.00012
Rh19 -0.00041 -0.00069 0.00006
Rh20 -0.00031 0.00019 -0.00054
Rh21 -0.00017 -0.00004 -0.00003
Rh22 0.00010 -0.00011 -0.00006
Rh23 0.00006 0.00030 -0.00007
Rh24 -0.00017 0.00016 0.00041
Rh25 0.00005 0.00013 0.00004
Rh26 0.00017 0.00017 -0.00002
Rh27 0.00019 -0.00019 0.00026
Rh28 0.00011 -0.00009 0.00017
Rh29 0.00005 0.00015 0.00000
Rh30 0.00012 -0.00016 0.00004
Rh31 0.00040 0.00031 -0.00032
Rh32 -0.00009 -0.00012 -0.00003
Au1 0.00007 0.14787 0.00025
Au2 0.00008 -0.00031 -0.00013
Au3 0.00002 0.00894 0.00004
Au4 -0.00003 0.01020 -0.00009
Au5 0.00000 0.00132 0.00002
Au6 0.00021 0.00187 -0.00010
Au7 -0.00010 -0.13981 0.00006
Au8 -0.00004 0.00029 0.00003
Au9 -0.00051 -0.00099 -0.00012
Au10 0.00002 -0.01782 -0.00059
Au11 -0.00010 -0.01121 0.00052
Au12 0.00016 -0.00026 0.00003

Au1 moved by 0.00000 0.01500 0.00000; energy -380373.509898
Ge1 0.00109 -0.00087 0.00119
Ge2 0.00018 -0.00018 0.00009
Ge3 0.00008 -0.00007 0.00032
Ge4 -0.00007 0.00007 -0.00020
Rh1 -0.00021 -0.00002 -0.00017
Rh2 -0.00057 0.00016 -0.00002
Rh3 0.00039 0.00008 0.00005
Rh4 -0.00009 0.00046 -0.00054
Rh5 -0.00026 0.00026 -0.00032
Rh6 0.00014 0.00026 -0.00002
Rh7 -0.00003 0.00001 0.00009
Rh8 -0.00026 -0.00001 -0.00007
Rh9 -0.00004 0.00022 -0.00001
Rh10 -0.00023 -0.00023 -0.00003
Rh11 -0.00029 0.00030 0.00004
Rh12 0.00010 -0.00013 0.00017
Rh13 -0.00011 -0.00001 -0.00001
Rh14 0.00000 -0.00004 -0.00009
Rh15 -0.00025 -0.00036 -0.00032
Rh16 0.00009 -0.00031 0.00010
Rh17 0.00003 0.00020 -0.00014
Rh18 0.00044 -0.00041 0.00012
Rh19 -0.00039 -0.00011 0.00005
Rh20 -0.00030 -0.00001 -0.00054
Rh21 -0.00016 -0.00022 -0.00003
Rh22 0.00008 -0.00007 -0.00006
Rh23 0.00005 0.00022 -0.00008
Rh24 -0.00017 0.00019 0.00040
Rh25 0.00003 -0.00022 0.00005
Rh26 0.00018 0.00028 -0.00002
Rh27 0.00019 -0.00019 0.00025
Rh28 0.00010 -0.00010 0.00017
Rh29 0.00005 0.00007 0.00000
Rh30 0.00012 -0.00009 0.00003
Rh31 0.00039 0.00019 -0.00033
Rh32 -0.00009 0.00030 -0.00005
Au1 0.00008 -0.14768 0.00037
Au2 0.00007 0.00015 -0.00014
Au3 0.00002 -0.00898 0.00008
Au4 -0.00003 -0.01015 -0.00004
Au5 -0.00002 -0.00166 0.00002
Au6 0.00020 -0.00084 -0.00010
Au7 -0.00010 0.13967 0.00009
Au8 -0.00003 -0.00021 0.00004
Au9 -0.00052 0.00058 -0.00012
Au10 0.00002 0.01778 -0.00073
Au11 -0.00011 0.01141 0.00043
Au12 0.00018 0.00028 0.00003

Au1 moved by -0.01500 0.00000 0.00000; energy -380373.509819
Ge1 0.00118 -0.00108 0.00118
Ge2 0.00019 -0.00019 0.00010
Ge3 0.00010 -0.00008 0.00031
Ge4 -0.00008 0.00008 -0.00020
Rh1 -0.00024 -0.00003 -0.00017
Rh2 -0.00115 0.00057 -0.00002
Rh3 0.00068 0.00040 0.00004
Rh4 -0.00019 0.00031 -0.00053
Rh5 -0.00024 0.00024 -0.00032
Rh6 0.00009 0.00016 -0.00003
Rh7 -0.00002 0.00003 0.00009
Rh8 -0.00027 -0.00006 -0.00007
Rh9 0.00012 0.00004 0.00000
Rh10 -0.00018 -0.00018 -0.00003
Rh11 -0.00029 0.00029 0.00003
Rh12 0.00009 -0.00011 0.00017
Rh13 -0.00018 -0.00004 -0.00001
Rh14 -0.00005 0.00001 -0.00010
Rh15 -0.00030 -0.00039 -0.00032
Rh16 -0.00021 -0.00009 0.00009
Rh17 0.00005 0.00021 -0.00016
Rh18 0.00048 -0.00044 0.00013
Rh19 -0.00071 -0.00040 0.00006
Rh20 -0.00018 0.00009 -0.00054
Rh21 -0.00012 -0.00013 -0.00004
Rh22 0.00009 -0.00009 -0.00007
Rh23 0.00008 0.00026 -0.00007
Rh24 -0.00016 0.00018 0.00041
Rh25 -0.00011 -0.00005 0.00005
Rh26 0.00013 0.00022 -0.00002
Rh27 0.00020 -0.00019 0.00026
Rh28 0.00009 -0.00009 0.00017
Rh29 0.00010 0.00011 0.00000
Rh30 0.00016 -0.00012 0.00004
Rh31 0.00042 0.00024 -0.00032
Rh32 0.00021 0.00009 -0.00003
Au1 0.15802 0.00009 -0.00008
Au2 0.00028 -0.00008 -0.00013
Au3 -0.01530 -0.00001 -0.00062
Au4 -0.02203 0.00003 0.00071
Au5 0.00132 -0.00016 0.00002
Au6 0.00198 0.00051 -0.00010
Au7 -0.13984 -0.00010 0.00008
Au8 -0.00025 0.00004 0.00002
Au9 -0.00033 -0.00020 -0.00012
Au10 0.00924 -0.00001 0.00005
Au11 0.00719 0.00011 0.00006
Au12 -0.00008 0.00001 0.00004

Au1 moved by 0.01500 0.00000 0.00000; energy -380373.509821
Ge1 0.00099 -0.00109 0.00119
Ge2 0.00017 -0.00018 0.00009
Ge3 0.00007 -0.00008 0.00032
Ge4 -0.00008 0.00007 -0.00020
Rh1 -0.00019 -0.00003 -0.00015
Rh2 0.00001 0.00057 -0.00002
Rh3 0.00013 0.00040 0.00004
Rh4 0.00000 0.00031 -0.00053
Rh5 -0.00025 0.00025 -0.00033
Rh6 0.00017 0.00016 -0.00002
Rh7 -0.00004 0.00003 0.00009
Rh8 -0.00025 -0.00005 -0.00007
Rh9 -0.00020 0.00004 -0.00001
Rh10 -0.00027 -0.00018 -0.00003
Rh11 -0.00030 0.00029 0.00003
Rh12 0.00010 -0.00010 0.00017
Rh13 -0.00004 -0.00005 0.00000
Rh14 0.00004 0.00000 -0.00009
Rh15 -0.00020 -0.00039 -0.00032
Rh16 0.00039 -0.00008 0.00009
Rh17 0.00002 0.00021 -0.00017
Rh18 0.00040 -0.00044 0.00012
Rh19 -0.00009 -0.00041 0.00006
Rh20 -0.00044 0.00009 -0.00054
Rh21 -0.00021 -0.00013 -0.00003
Rh22 0.00009 -0.00009 -0.00006
Rh23 0.00004 0.00026 -0.00008
Rh24 -0.00018 0.00017 0.00040
Rh25 0.00020 -0.00004 0.00005
Rh26 0.00022 0.00023 -0.00002
Rh27 0.00018 -0.00020 0.00025
Rh28 0.00012 -0.00009 0.00017
Rh29 -0.00001 0.00011 0.00000
Rh30 0.00008 -0.00012 0.00003
Rh31 0.00037 0.00026 -0.00032
Rh32 -0.00039 0.00009 -0.00005
Au1 -0.15788 0.00010 -0.00028
Au2 -0.00012 -0.00008 -0.00014
Au3 0.01534 -0.00003 -0.00046
Au4 0.02197 0.00002 0.00087
Au5 -0.00133 -0.00017 0.00001
Au6 -0.00158 0.00052 -0.00010
Au7 0.13964 -0.00004 0.00004
Au8 0.00017 0.00004 0.00003
Au9 -0.00070 -0.00021 -0.00012
Au10 -0.00920 -0.00003 0.00001
Au11 -0.00740 0.00010 0.00003
Au12 0.00041 0.00001 0.00004

Au1 moved by 0.00061 -0.00061 -0.01498; energy -380373.510465
Ge1 0.00108 -0.00110 0.00086
Ge2 0.00018 -0.00019 0.00018
Ge3 0.00008 -0.00008 0.00027
Ge4 -0.00008 0.00007 -0.00022
Rh1 -0.00021 -0.00005 -0.00018
Rh2 -0.00055 0.00059 -0.00025
Rh3 0.00040 0.00041 0.00111
Rh4 -0.00008 0.00032 -0.00057
Rh5 -0.00024 0.00027 -0.00027
Rh6 0.00014 0.00016 -0.00033
Rh7 -0.00003 0.00003 0.00020
Rh8 -0.00026 -0.00006 -0.00011
Rh9 -0.00004 0.00003 -0.00010
Rh10 -0.00022 -0.00018 0.00004
Rh11 -0.00030 0.00030 -0.00003
Rh12 0.00008 -0.00010 0.00017
Rh13 -0.00011 -0.00005 -0.00002
Rh14 -0.00001 0.00000 -0.00009
Rh15 -0.00025 -0.00039 -0.00028
Rh16 0.00009 -0.00008 0.00002
Rh17 0.00003 0.00021 -0.00013
Rh18 0.00044 -0.00043 0.00012
Rh19 -0.00039 -0.00041 -0.00115
Rh20 -0.00031 0.00009 -0.00068
Rh21 -0.00017 -0.00013 0.00025
Rh22 0.00010 -0.00010 -0.00009
Rh23 0.00006 0.00026 -0.00001
Rh24 -0.00017 0.00016 0.00043
Rh25 0.00005 -0.00004 0.00021
Rh26 0.00018 0.00023 -0.00010
Rh27 0.00019 -0.00020 0.00024
Rh28 0.00012 -0.00010 0.00013
Rh29 0.00005 0.00011 0.00001
Rh30 0.00011 -0.00011 0.00000
Rh31 0.00040 0.00026 -0.00030
Rh32 -0.00010 0.00008 0.00001
Au1 -0.00621 0.00604 0.06993
Au2 0.00007 -0.00009 -0.00029
Au3 0.00060 0.00033 -0.02354
Au4 0.00072 0.00040 -0.02879
Au5 -0.00006 -0.00010 0.00050
Au6 0.00014 0.00057 0.00058
Au7 0.00558 -0.00575 0.03185
Au8 -0.00003 0.00005 0.00002
Au9 -0.00052 -0.00022 -0.00283
Au10 -0.00035 -0.00071 -0.02636
Au11 -0.00038 -0.00029 -0.01790
Au12 0.00017 -0.00001 -0.00256

Au1 moved by -0.00061 0.00061 0.01498; energy -380373.510495
Ge1 0.00109 -0.00107 0.00149
Ge2 0.00019 -0.00018 0.00000
Ge3 0.00009 -0.00008 0.00036
Ge4 -0.00007 0.00008 -0.00019
Rh1 -0.00021 -0.00001 -0.00014
Rh2 -0.00059 0.00055 0.00020
Rh3 0.00041 0.00039 -0.00102
Rh4 -0.00011 0.00030 -0.00051
Rh5 -0.00026 0.00023 -0.00037
Rh6 0.00013 0.00017 0.00027
Rh7 -0.00002 0.00002 -0.00002
Rh8 -0.00026 -0.00006 -0.00004
Rh9 -0.00004 0.00004 0.00008
Rh10 -0.00023 -0.00018 -0.00009
Rh11 -0.00029 0.00029 0.00009
Rh12 0.00011 -0.00011 0.00016
Rh13 -0.00011 -0.00005 0.00001
Rh14 -0.00001 0.00001 -0.00009
Rh15 -0.00025 -0.00039 -0.00036
Rh16 0.00009 -0.00010 0.00016
Rh17 0.00004 0.00021 -0.00018
Rh18 0.00044 -0.00045 0.00013
Rh19 -0.00041 -0.00039 0.00125
Rh20 -0.00030 0.00010 -0.00040
Rh21 -0.00016 -0.00014 -0.00032
Rh22 0.00008 -0.00008 -0.00004
Rh23 0.00006 0.00026 -0.00013
Rh24 -0.00017 0.00018 0.00038
Rh25 0.00004 -0.00005 -0.00011
Rh26 0.00018 0.00023 0.00005
Rh27 0.00019 -0.00018 0.00027
Rh28 0.00010 -0.00008 0.00020
Rh29 0.00005 0.00011 -0.00001
Rh30 0.00013 -0.00013 0.00007
Rh31 0.00039 0.00024 -0.00034
Rh32 -0.00009 0.00010 -0.00010
Au1 0.00639 -0.00581 -0.06975
Au2 0.00008 -0.00007 0.00003
Au3 -0.00049 -0.00035 0.02230
Au4 -0.00088 -0.00038 0.03038
Au5 0.00004 -0.00023 -0.00045
Au6 0.00027 0.00046 -0.00080
Au7 -0.00578 0.00561 -0.03172
Au8 -0.00004 0.00003 0.00005
Au9 -0.00051 -0.00019 0.00261
Au10 0.00036 0.00058 0.02493
Au11 0.00019 0.00055 0.01907
Au12 0.00016 0.00002 0.00263

Au2 moved by 0.00000 -0.01500 0.00000; energy -380373.509679
Ge1 0.00111 -0.00107 0.00118
Ge2 0.00017 -0.00019 0.00009
Ge3 0.00008 -0.00007 0.00031
Ge4 -0.00006 0.00007 -0.00020
Rh1 -0.00020 -0.00003 -0.00016
Rh2 -0.00058 0.00037 -0.00003
Rh3 0.00040 0.00472 0.00010
Rh4 -0.00008 0.00026 -0.00054
Rh5 -0.00025 0.00023 -0.00033
Rh6 0.00015 0.00020 -0.00003
Rh7 -0.00001 0.00012 0.00008
Rh8 -0.00027 0.00000 -0.00007
Rh9 -0.00004 -0.00033 -0.00001
Rh10 -0.00024 -0.00029 -0.00003
Rh11 -0.00029 0.00036 0.00003
Rh12 0.00009 -0.00013 0.00017
Rh13 -0.00010 0.00017 0.00001
Rh14 0.00000 -0.00002 -0.00010
Rh15 -0.00027 -0.00041 -0.00032
Rh16 0.00008 0.00007 0.00008
Rh17 0.00001 0.00022 -0.00016
Rh18 0.00043 -0.00046 0.00014
Rh19 -0.00039 -0.02928 -0.00086
Rh20 -0.00030 0.00013 -0.00055
Rh21 -0.00015 -0.00113 -0.00003
Rh22 0.00007 -0.00021 -0.00006
Rh23 0.00006 0.00025 -0.00008
Rh24 -0.00015 0.00018 0.00041
Rh25 0.00002 -0.00016 0.00006
Rh26 0.00019 0.00021 -0.00003
Rh27 0.00019 -0.00024 0.00025
Rh28 0.00010 -0.00004 0.00017
Rh29 0.00005 0.00030 0.00000
Rh30 0.00013 -0.00007 0.00004
Rh31 0.00040 0.00019 -0.00032
Rh32 -0.00008 -0.00014 -0.00007
Au1 0.00007 -0.00013 0.00007
Au2 0.00008 0.17608 0.00021
Au3 0.00003 0.00136 0.00001
Au4 -0.00002 0.00033 0.00001
Au5 0.00000 0.00858 -0.00001
Au6 0.00020 0.00032 -0.00013
Au7 -0.00009 0.00013 0.00006
Au8 -0.00006 -0.14252 -0.00006
Au9 -0.00052 -0.00018 -0.00012
Au10 0.00001 -0.00018 0.00000
Au11 -0.00011 -0.00015 0.00007
Au12 0.00017 -0.01743 0.00071

Au2 moved by 0.00000 0.01500 0.00000; energy -380373.509688
Ge1 0.00106 -0.00110 0.00118
Ge2 0.00020 -0.00017 0.00009
Ge3 0.00009 -0.00010 0.00032
Ge4 -0.00009 0.00008 -0.00020
Rh1 -0.00023 -0.00003 -0.00016
Rh2 -0.00056 0.00077 0.00000
Rh3 0.00040 -0.00393 0.00012
Rh4 -0.00010 0.00036 -0.00054
Rh5 -0.00024 0.00027 -0.00032
Rh6 0.00011 0.00012 -0.00004
Rh7 -0.00004 -0.00006 0.00010
Rh8 -0.00025 -0.00011 -0.00008
Rh9 -0.00004 0.00040 -0.00001
Rh10 -0.00022 -0.00007 -0.00002
Rh11 -0.00030 0.00023 0.00003
Rh12 0.00009 -0.00008 0.00017
Rh13 -0.00011 -0.00026 0.00000
Rh14 -0.00001 0.00003 -0.00009
Rh15 -0.00022 -0.00038 -0.00032
Rh16 0.00010 -0.00025 0.00007
Rh17 0.00006 0.00020 -0.00016
Rh18 0.00044 -0.00042 0.00011
Rh19 -0.00041 0.02848 -0.00085
Rh20 -0.00032 0.00005 -0.00053
Rh21 -0.00017 0.00087 -0.00001
Rh22 0.00011 0.00003 -0.00008
Rh23 0.00005 0.00027 -0.00007
Rh24 -0.00019 0.00017 0.00039
Rh25 0.00007 0.00007 0.00005
Rh26 0.00017 0.00024 -0.00002
Rh27 0.00019 -0.00014 0.00026
Rh28 0.00011 -0.00014 0.00017
Rh29 0.00004 -0.00008 0.00000
Rh30 0.00012 -0.00017 0.00003
Rh31 0.00039 0.00031 -0.00032
Rh32 -0.00010 0.00032 -0.00009
Au1 0.00007 0.00032 0.00007
Au2 0.00007 -0.17624 0.00025
Au3 0.00001 -0.00139 0.00001
Au4 -0.00003 -0.00028 0.00000
Au5 -0.00001 -0.00891 0.00002
Au6 0.00021 0.00071 -0.00012
Au7 -0.00010 -0.00027 0.00006
Au8 -0.00002 0.14259 -0.00001
Au9 -0.00051 -0.00023 -0.00013
Au10 0.00003 0.00014 0.00000
Au11 -0.00010 0.00035 0.00006
Au12 0.00016 0.01744 0.00061

Au2 moved by 0.00061 -0.00061 -0.01498; energy -380373.510272
Ge1 0.00108 -0.00108 0.00132
Ge2 0.00019 -0.00019 0.00011
Ge3 0.00009 -0.00009 0.00046
Ge4 -0.00008 0.00008 -0.00029
Rh1 -0.00020 -0.00002 -0.00016
Rh2 -0.00055 0.00055 -0.00063
Rh3 0.00165 0.00059 -0.03558
Rh4 -0.00010 0.00031 -0.00056
Rh5 -0.00024 0.00024 -0.00029
Rh6 0.00017 0.00015 0.00014
Rh7 -0.00003 0.00003 0.00011
Rh8 -0.00026 -0.00007 -0.00007
Rh9 -0.00002 0.00002 -0.00060
Rh10 -0.00023 -0.00019 0.00002
Rh11 -0.00030 0.00030 0.00017
Rh12 0.00010 -0.00011 0.00018
Rh13 -0.00012 -0.00004 -0.00001
Rh14 -0.00002 0.00002 0.00001
Rh15 -0.00024 -0.00040 -0.00036
Rh16 0.00006 -0.00006 -0.00374
Rh17 0.00002 0.00020 -0.00016
Rh18 0.00043 -0.00043 0.00007
Rh19 -0.00059 -0.00165 -0.03558
Rh20 -0.00031 0.00010 -0.00056
Rh21 -0.00015 -0.00017 0.00014
Rh22 0.00009 -0.00009 -0.00020
Rh23 0.00007 0.00026 -0.00007
Rh24 -0.00018 0.00018 0.00030
Rh25 0.00004 -0.00004 0.00086
Rh26 0.00019 0.00023 0.00002
Rh27 0.00019 -0.00019 0.00016
Rh28 0.00011 -0.00010 0.00018
Rh29 0.00004 0.00012 -0.00001
Rh30 0.00013 -0.00013 -0.00011
Rh31 0.00040 0.00024 -0.00036
Rh32 -0.00007 0.00007 -0.00501
Au1 0.00007 0.00009 -0.00009
Au2 -0.00707 0.00707 0.10076
Au3 -0.00004 0.00004 0.00058
Au4 -0.00004 0.00004 0.00076
Au5 0.00061 0.00016 -0.02426
Au6 0.00019 0.00051 -0.00004
Au7 -0.00009 -0.00007 -0.00009
Au8 0.00576 -0.00576 0.02994
Au9 -0.00051 -0.00019 -0.00004
Au10 0.00003 -0.00003 -0.00276
Au11 -0.00009 0.00009 -0.00042
Au12 -0.00016 -0.00061 -0.02426

Au2 moved by -0.00061 0.00061 0.01498; energy -380373.510225
Ge1 0.00109 -0.00109 0.00105
Ge2 0.00018 -0.00018 0.00007
Ge3 0.00008 -0.00008 0.00017
Ge4 -0.00008 0.00008 -0.00012
Rh1 -0.00023 -0.00005 -0.00016
Rh2 -0.00059 0.00059 0.00059
Rh3 -0.00070 0.00023 0.03400
Rh4 -0.00009 0.00031 -0.00051
Rh5 -0.00025 0.00025 -0.00036
Rh6 0.00010 0.00017 -0.00019
Rh7 -0.00003 0.00003 0.00006
Rh8 -0.00026 -0.00005 -0.00008
Rh9 -0.00006 0.00006 0.00057
Rh10 -0.00022 -0.00017 -0.00006
Rh11 -0.00028 0.00028 -0.00011
Rh12 0.00008 -0.00011 0.00016
Rh13 -0.00010 -0.00005 0.00002
Rh14 0.00001 -0.00001 -0.00019
Rh15 -0.00025 -0.00039 -0.00029
Rh16 0.00012 -0.00012 0.00388
Rh17 0.00005 0.00023 -0.00016
Rh18 0.00045 -0.00045 0.00018
Rh19 -0.00023 0.00070 0.03400
Rh20 -0.00031 0.00009 -0.00051
Rh21 -0.00017 -0.00010 -0.00019
Rh22 0.00009 -0.00009 0.00007
Rh23 0.00005 0.00026 -0.00008
Rh24 -0.00016 0.00016 0.00051
Rh25 0.00005 -0.00005 -0.00077
Rh26 0.00017 0.00022 -0.00006
Rh27 0.00019 -0.00019 0.00036
Rh28 0.00011 -0.00008 0.00016
Rh29 0.00005 0.00010 0.00002
Rh30 0.00012 -0.00012 0.00017
Rh31 0.00039 0.00025 -0.00029
Rh32 -0.00011 0.00011 0.00471
Au1 0.00008 0.00010 0.00023
Au2 0.00716 -0.00716 -0.10011
Au3 0.00008 -0.00008 -0.00054
Au4 -0.00001 0.00001 -0.00076
Au5 -0.00070 -0.00052 0.02570
Au6 0.00022 0.00053 -0.00021
Au7 -0.00010 -0.00008 0.00023
Au8 -0.00584 0.00584 -0.02995
Au9 -0.00053 -0.00022 -0.00021
Au10 0.00001 -0.00001 0.00273
Au11 -0.00011 0.00011 0.00056
Au12 0.00052 0.00070 0.02570

Au3 moved by 0.00000 -0.01500 0.00000; energy -380373.509863
Ge1 0.00109 -0.00107 0.00117
Ge2 0.00019 -0.00016 0.00009
Ge3 0.00008 -0.00009 0.00032
Ge4 -0.00007 0.00007 -0.00020
Rh1 -0.00021 -0.00001 -0.00017
Rh2 -0.00057 -0.00005 -0.00002
Rh3 0.00040 -0.00018 0.00005
Rh4 -0.00009 0.00038 -0.00055
Rh5 -0.00026 0.00026 -0.00032
Rh6 0.00013 0.00010 -0.00003
Rh7 -0.00003 0.00006 0.00010
Rh8 -0.00026 -0.00010 -0.00007
Rh9 -0.00003 0.00009 0.00000
Rh10 -0.00022 -0.00017 -0.00003
Rh11 -0.00029 0.00027 0.00004
Rh12 0.00009 -0.00011 0.00017
Rh13 -0.00011 0.00002 0.00000
Rh14 -0.00001 -0.00004 -0.00009
Rh15 -0.00024 -0.00041 -0.00033
Rh16 0.00009 -0.00064 0.00009
Rh17 0.00004 0.00020 -0.00015
Rh18 0.00044 -0.00044 0.00013
Rh19 -0.00040 0.00027 0.00004
Rh20 -0.00031 0.00002 -0.00054
Rh21 -0.00016 -0.00011 -0.00003
Rh22 0.00010 -0.00011 -0.00007
Rh23 0.00006 0.00031 -0.00007
Rh24 -0.00018 0.00019 0.00040
Rh25 0.00004 -0.00010 0.00005
Rh26 0.00017 0.00020 -0.00003
Rh27 0.00018 -0.00018 0.00026
Rh28 0.00011 -0.00010 0.00017
Rh29 0.00004 0.00005 -0.00001
Rh30 0.00012 -0.00007 0.00003
Rh31 0.00039 0.00025 -0.00032
Rh32 -0.00009 0.00059 -0.00003
Au1 0.00008 0.00906 0.00000
Au2 0.00009 0.00130 -0.00014
Au3 0.00001 0.15261 -0.00009
Au4 -0.00002 0.00143 0.00002
Au5 0.00000 0.00907 0.00007
Au6 0.00021 0.00029 -0.00011
Au7 -0.00010 -0.01539 0.00070
Au8 -0.00004 -0.00016 0.00003
Au9 -0.00051 0.00045 -0.00012
Au10 0.00000 -0.13966 0.00006
Au11 -0.00010 -0.00014 0.00007
Au12 0.00018 -0.01805 -0.00054

Au3 moved by 0.00000 0.01500 0.00000; energy -380373.509859
Ge1 0.00108 -0.00110 0.00118
Ge2 0.00018 -0.00021 0.00009
Ge3 0.00008 -0.00008 0.00031
Ge4 -0.00008 0.00008 -0.00020
Rh1 -0.00021 -0.00005 -0.00015
Rh2 -0.00057 0.00119 -0.00004
Rh3 0.00040 0.00098 0.00006
Rh4 -0.00010 0.00023 -0.00053
Rh5 -0.00024 0.00023 -0.00032
Rh6 0.00013 0.00023 -0.00003
Rh7 -0.00002 0.00000 0.00008
Rh8 -0.00026 -0.00002 -0.00007
Rh9 -0.00005 -0.00001 -0.00001
Rh10 -0.00023 -0.00019 -0.00002
Rh11 -0.00029 0.00031 0.00003
Rh12 0.00009 -0.00011 0.00017
Rh13 -0.00010 -0.00011 0.00000
Rh14 -0.00001 0.00005 -0.00010
Rh15 -0.00025 -0.00038 -0.00032
Rh16 0.00009 0.00047 0.00009
Rh17 0.00002 0.00023 -0.00016
Rh18 0.00044 -0.00044 0.00012
Rh19 -0.00040 -0.00107 0.00004
Rh20 -0.00030 0.00016 -0.00054
Rh21 -0.00016 -0.00016 -0.00002
Rh22 0.00008 -0.00007 -0.00006
Rh23 0.00005 0.00022 -0.00007
Rh24 -0.00017 0.00015 0.00041
Rh25 0.00005 0.00001 0.00005
Rh26 0.00019 0.00025 -0.00003
Rh27 0.00020 -0.00020 0.00026
Rh28 0.00010 -0.00009 0.00017
Rh29 0.00005 0.00017 0.00000
Rh30 0.00012 -0.00018 0.00003
Rh31 0.00040 0.00025 -0.00032
Rh32 -0.00009 -0.00041 -0.00004
Au1 0.00006 -0.00887 0.00004
Au2 0.00007 -0.00145 -0.00015
Au3 0.00003 -0.15265 0.00008
Au4 -0.00003 -0.00137 0.00003
Au5 -0.00001 -0.00940 0.00012
Au6 0.00020 0.00074 -0.00012
Au7 -0.00010 0.01525 0.00055
Au8 -0.00003 0.00024 0.00003
Au9 -0.00052 -0.00086 -0.00012
Au10 0.00004 0.13962 0.00009
Au11 -0.00010 0.00034 0.00007
Au12 0.00016 0.01807 -0.00068

Au3 moved by 0.00061 -0.00061 -0.01498; energy -380373.510525
Ge1 0.00109 -0.00109 0.00142
Ge2 0.00018 -0.00018 0.00000
Ge3 0.00009 -0.00009 0.00031
Ge4 -0.00008 0.00008 -0.00024
Rh1 -0.00021 -0.00003 -0.00016
Rh2 -0.00055 0.00055 -0.00117
Rh3 0.00038 0.00038 0.00013
Rh4 -0.00008 0.00030 -0.00048
Rh5 -0.00024 0.00024 -0.00031
Rh6 0.00013 0.00015 0.00005
Rh7 -0.00003 0.00003 0.00000
Rh8 -0.00026 -0.00005 -0.00007
Rh9 -0.00004 0.00004 0.00036
Rh10 -0.00023 -0.00018 0.00000
Rh11 -0.00029 0.00029 0.00007
Rh12 0.00008 -0.00011 0.00019
Rh13 -0.00010 -0.00004 -0.00006
Rh14 -0.00001 0.00001 -0.00017
Rh15 -0.00024 -0.00040 -0.00036
Rh16 0.00011 -0.00011 -0.00090
Rh17 0.00003 0.00021 -0.00016
Rh18 0.00044 -0.00044 0.00013
Rh19 -0.00038 -0.00038 0.00013
Rh20 -0.00030 0.00008 -0.00048
Rh21 -0.00015 -0.00013 0.00005
Rh22 0.00009 -0.00009 -0.00003
Rh23 0.00005 0.00026 -0.00007
Rh24 -0.00018 0.00018 0.00042
Rh25 0.00004 -0.00004 -0.00023
Rh26 0.00018 0.00023 0.00000
Rh27 0.00018 -0.00018 0.00031
Rh28 0.00011 -0.00008 0.00019
Rh29 0.00004 0.00010 -0.00006
Rh30 0.00013 -0.00013 0.00010
Rh31 0.00040 0.00024 -0.00036
Rh32 -0.00011 0.00011 0.00069
Au1 0.00058 0.00043 -0.02223
Au2 0.00002 -0.00002 0.00042
Au3 -0.00608 0.00608 0.07184
Au4 -0.00008 0.00008 0.00098
Au5 0.00070 0.00021 -0.02678
Au6 0.00019 0.00051 -0.00022
Au7 -0.00043 -0.00058 -0.02223
Au8 -0.00003 0.00003 -0.00291
Au9 -0.00051 -0.00019 -0.00022
Au10 0.00569 -0.00569 0.03135
Au11 -0.00010 0.00010 -0.00247
Au12 -0.00021 -0.00070 -0.02678

Au3 moved by -0.00061 0.00061 0.01498; energy -380373.510407
Ge1 0.00108 -0.00108 0.00096
Ge2 0.00019 -0.00019 0.00019
Ge3 0.00008 -0.00008 0.00032
Ge4 -0.00008 0.00008 -0.00017
Rh1 -0.00022 -0.00004 -0.00017
Rh2 -0.00059 0.00059 0.00112
Rh3 0.00042 0.00041 -0.00004
Rh4 -0.00010 0.00031 -0.00060
Rh5 -0.00025 0.00025 -0.00033
Rh6 0.00013 0.00017 -0.00011
Rh7 -0.00003 0.00003 0.00017
Rh8 -0.00026 -0.00006 -0.00007
Rh9 -0.00004 0.00004 -0.00037
Rh10 -0.00022 -0.00018 -0.00004
Rh11 -0.00030 0.00030 -0.00001
Rh12 0.00010 -0.00011 0.00015
Rh13 -0.00012 -0.00005 0.00006
Rh14 0.00000 0.00000 -0.00002
Rh15 -0.00025 -0.00039 -0.00028
Rh16 0.00007 -0.00007 0.00106
Rh17 0.00004 0.00022 -0.00017
Rh18 0.00044 -0.00044 0.00011
Rh19 -0.00041 -0.00042 -0.00004
Rh20 -0.00031 0.00010 -0.00060
Rh21 -0.00017 -0.00013 -0.00011
Rh22 0.00009 -0.00009 -0.00010
Rh23 0.00006 0.00026 -0.00007
Rh24 -0.00016 0.00016 0.00039
Rh25 0.00005 -0.00005 0.00032
Rh26 0.00018 0.00022 -0.00004
Rh27 0.00020 -0.00020 0.00020
Rh28 0.00011 -0.00010 0.00015
Rh29 0.00005 0.00012 0.00006
Rh30 0.00011 -0.00011 -0.00003
Rh31 0.00039 0.00025 -0.00028
Rh32 -0.00007 0.00007 -0.00075
Au1 -0.00051 -0.00026 0.02360
Au2 0.00013 -0.00013 -0.00070
Au3 0.00612 -0.00612 -0.07148
Au4 0.00003 -0.00003 -0.00094
Au5 -0.00062 -0.00052 0.02542
Au6 0.00022 0.00053 -0.00001
Au7 0.00026 0.00051 0.02360
Au8 -0.00004 0.00004 0.00296
Au9 -0.00053 -0.00022 -0.00001
Au10 -0.00566 0.00566 -0.03136
Au11 -0.00011 0.00011 0.00261
Au12 0.00052 0.00062 0.02542

Au4 moved by 0.00000 -0.01500 0.00000; energy -380373.509890
Ge1 0.00108 -0.00009 0.00121
Ge2 0.00019 -0.00007 0.00009
Ge3 0.00009 -0.00006 0.00032
Ge4 -0.00008 0.00007 -0.00020
Rh1 -0.00022 -0.00002 -0.00016
Rh2 -0.00056 0.00048 -0.00003
Rh3 0.00040 0.00017 0.00005
Rh4 -0.00009 0.00047 -0.00054
Rh5 -0.00025 0.00028 -0.00031
Rh6 0.00014 0.00034 -0.00004
Rh7 -0.00003 -0.00004 0.00009
Rh8 -0.00025 0.00002 -0.00007
Rh9 -0.00004 0.00018 0.00000
Rh10 -0.00023 -0.00028 -0.00002
Rh11 -0.00029 0.00033 0.00004
Rh12 0.00009 -0.00013 0.00018
Rh13 -0.00011 -0.00007 -0.00001
Rh14 -0.00001 -0.00003 -0.00009
Rh15 -0.00024 -0.00033 -0.00033
Rh16 0.00010 -0.00016 0.00009
Rh17 0.00004 0.00019 -0.00016
Rh18 0.00044 -0.00048 0.00012
Rh19 -0.00040 -0.00022 0.00005
Rh20 -0.00031 -0.00011 -0.00054
Rh21 -0.00017 -0.00030 -0.00003
Rh22 0.00010 -0.00001 -0.00006
Rh23 0.00006 0.00020 -0.00007
Rh24 -0.00018 0.00018 0.00040
Rh25 0.00006 -0.00021 0.00005
Rh26 0.00018 0.00032 -0.00002
Rh27 0.00017 -0.00023 0.00026
Rh28 0.00011 -0.00010 0.00015
Rh29 0.00004 0.00012 0.00000
Rh30 0.00012 -0.00010 0.00002
Rh31 0.00040 0.00018 -0.00033
Rh32 -0.00010 0.00016 -0.00004
Au1 0.00008 0.01027 0.00013
Au2 0.00009 0.00023 -0.00013
Au3 0.00002 0.00138 -0.00001
Au4 -0.00003 0.14884 -0.00014
Au5 -0.00001 -0.00065 0.00003
Au6 0.00021 0.00988 -0.00015
Au7 -0.00010 -0.02207 -0.00061
Au8 -0.00004 -0.00025 0.00003
Au9 -0.00051 -0.01213 0.00034
Au10 0.00002 -0.00038 -0.00001
Au11 -0.00013 -0.13629 0.00039
Au12 0.00017 0.00050 0.00003

Au4 moved by 0.00000 0.01500 0.00000; energy -380373.509889
Ge1 0.00109 -0.00208 0.00118
Ge2 0.00018 -0.00030 0.00010
Ge3 0.00008 -0.00011 0.00031
Ge4 -0.00007 0.00008 -0.00021
Rh1 -0.00021 -0.00005 -0.00016
Rh2 -0.00058 0.00066 -0.00002
Rh3 0.00040 0.00062 0.00006
Rh4 -0.00009 0.00014 -0.00055
Rh5 -0.00025 0.00022 -0.00033
Rh6 0.00013 -0.00002 -0.00003
Rh7 -0.00002 0.00010 0.00009
Rh8 -0.00027 -0.00014 -0.00007
Rh9 -0.00004 -0.00011 -0.00001
Rh10 -0.00023 -0.00008 -0.00003
Rh11 -0.00030 0.00025 0.00002
Rh12 0.00009 -0.00008 0.00016
Rh13 -0.00010 -0.00003 0.00000
Rh14 0.00000 0.00004 -0.00010
Rh15 -0.00026 -0.00046 -0.00032
Rh16 0.00008 -0.00002 0.00008
Rh17 0.00003 0.00023 -0.00015
Rh18 0.00044 -0.00039 0.00013
Rh19 -0.00039 -0.00059 0.00004
Rh20 -0.00031 0.00030 -0.00054
Rh21 -0.00016 0.00004 -0.00003
Rh22 0.00008 -0.00017 -0.00006
Rh23 0.00005 0.00032 -0.00007
Rh24 -0.00016 0.00017 0.00040
Rh25 0.00003 0.00012 0.00005
Rh26 0.00018 0.00013 -0.00003
Rh27 0.00021 -0.00016 0.00026
Rh28 0.00011 -0.00009 0.00018
Rh29 0.00005 0.00010 -0.00001
Rh30 0.00013 -0.00015 0.00004
Rh31 0.00039 0.00032 -0.00032
Rh32 -0.00009 0.00002 -0.00003
Au1 0.00006 -0.01008 0.00017
Au2 0.00007 -0.00038 -0.00013
Au3 0.00002 -0.00142 0.00000
Au4 -0.00003 -0.14879 0.00001
Au5 -0.00001 0.00031 0.00003
Au6 0.00019 -0.00884 -0.00012
Au7 -0.00010 0.02193 -0.00079
Au8 -0.00004 0.00033 0.00004
Au9 -0.00052 0.01172 0.00027
Au10 0.00002 0.00034 -0.00001
Au11 -0.00008 0.13650 0.00043
Au12 0.00017 -0.00049 0.00003

Au4 moved by 0.00061 -0.00061 -0.01498; energy -380373.510493
Ge1 0.00105 -0.00105 0.00016
Ge2 0.00017 -0.00017 0.00008
Ge3 0.00008 -0.00008 0.00028
Ge4 -0.00008 0.00008 -0.00021
Rh1 -0.00021 -0.00003 0.00003
Rh2 -0.00055 0.00055 -0.00111
Rh3 0.00039 0.00039 -0.00001
Rh4 -0.00008 0.00032 -0.00139
Rh5 -0.00026 0.00026 -0.00038
Rh6 0.00014 0.00017 -0.00004
Rh7 -0.00003 0.00003 -0.00010
Rh8 -0.00026 -0.00006 -0.00015
Rh9 -0.00004 0.00004 0.00025
Rh10 -0.00023 -0.00018 -0.00008
Rh11 -0.00030 0.00030 0.00012
Rh12 0.00010 -0.00011 0.00011
Rh13 -0.00012 -0.00005 -0.00004
Rh14 0.00001 -0.00001 0.00002
Rh15 -0.00025 -0.00039 -0.00037
Rh16 0.00009 -0.00009 0.00035
Rh17 0.00003 0.00021 0.00003
Rh18 0.00045 -0.00045 0.00043
Rh19 -0.00039 -0.00039 -0.00001
Rh20 -0.00032 0.00008 -0.00139
Rh21 -0.00017 -0.00014 -0.00004
Rh22 0.00009 -0.00009 0.00017
Rh23 0.00006 0.00026 -0.00015
Rh24 -0.00017 0.00017 0.00050
Rh25 0.00005 -0.00005 -0.00025
Rh26 0.00018 0.00023 -0.00008
Rh27 0.00020 -0.00020 0.00034
Rh28 0.00011 -0.00010 0.00011
Rh29 0.00005 0.00012 -0.00004
Rh30 0.00011 -0.00011 0.00010
Rh31 0.00039 0.00025 -0.00037
Rh32 -0.00009 0.00009 -0.00026
Au1 0.00094 0.00050 -0.03032
Au2 0.00006 -0.00006 0.00062
Au3 -0.00004 0.00004 0.00095
Au4 -0.00597 0.00597 0.07191
Au5 -0.00003 -0.00019 -0.00030
Au6 0.00061 0.00087 -0.01828
Au7 -0.00050 -0.00094 -0.03032
Au8 -0.00002 0.00002 -0.00030
Au9 -0.00087 -0.00061 -0.01828
Au10 0.00003 -0.00003 -0.00255
Au11 0.00541 -0.00541 0.03052
Au12 0.00019 0.00003 -0.00030

Au4 moved by -0.00061 0.00061 0.01498; energy -380373.510443
Ge1 0.00112 -0.00112 0.00223
Ge2 0.00019 -0.00019 0.00011
Ge3 0.00009 -0.00009 0.00035
Ge4 -0.00007 0.00007 -0.00019
Rh1 -0.00021 -0.00003 -0.00036
Rh2 -0.00059 0.00059 0.00099
Rh3 0.00041 0.00041 0.00011
Rh4 -0.00010 0.00029 0.00031
Rh5 -0.00024 0.00024 -0.00026
Rh6 0.00013 0.00016 -0.00002
Rh7 -0.00002 0.00002 0.00027
Rh8 -0.00026 -0.00006 0.00000
Rh9 -0.00004 0.00004 -0.00026
Rh10 -0.00022 -0.00017 0.00003
Rh11 -0.00029 0.00029 -0.00006
Rh12 0.00009 -0.00010 0.00022
Rh13 -0.00010 -0.00004 0.00004
Rh14 -0.00002 0.00002 -0.00021
Rh15 -0.00025 -0.00040 -0.00027
Rh16 0.00009 -0.00009 -0.00018
Rh17 0.00003 0.00021 -0.00036
Rh18 0.00043 -0.00043 -0.00018
Rh19 -0.00041 -0.00041 0.00011
Rh20 -0.00029 0.00010 0.00031
Rh21 -0.00016 -0.00013 -0.00002
Rh22 0.00009 -0.00009 -0.00030
Rh23 0.00006 0.00026 0.00000
Rh24 -0.00018 0.00018 0.00031
Rh25 0.00004 -0.00004 0.00034
Rh26 0.00017 0.00022 0.00003
Rh27 0.00019 -0.00019 0.00018
Rh28 0.00010 -0.00009 0.00022
Rh29 0.00004 0.00010 0.00004
Rh30 0.00014 -0.00014 -0.00003
Rh31 0.00040 0.00025 -0.00027
Rh32 -0.00009 0.00009 0.00018
Au1 -0.00068 -0.00028 0.02884
Au2 0.00010 -0.00010 -0.00089
Au3 0.00007 -0.00007 -0.00096
Au4 0.00593 -0.00593 -0.07058
Au5 0.00001 -0.00015 0.00037
Au6 -0.00026 0.00013 0.01904
Au7 0.00028 0.00068 0.02884
Au8 -0.00006 0.00006 0.00036
Au9 -0.00013 0.00026 0.01904
Au10 0.00001 -0.00001 0.00251
Au11 -0.00568 0.00568 -0.03040
Au12 0.00015 -0.00001 0.00037

Au5 moved by 0.00000 -0.01500 0.00000; energy -380373.509861
Ge1 0.00108 -0.00110 0.00118
Ge2 0.00018 -0.00017 0.00009
Ge3 0.00009 -0.00007 0.00032
Ge4 -0.00007 0.00008 -0.00020
Rh1 -0.00022 -0.00006 -0.00017
Rh2 -0.00058 0.00094 -0.00002
Rh3 0.00041 0.00249 0.00003
Rh4 -0.00009 0.00035 -0.00054
Rh5 -0.00026 0.00026 -0.00032
Rh6 0.00013 0.00020 -0.00003
Rh7 -0.00003 -0.00004 0.00008
Rh8 -0.00026 0.00005 -0.00007
Rh9 -0.00004 0.00018 -0.00001
Rh10 -0.00022 -0.00034 -0.00002
Rh11 -0.00030 0.00038 0.00003
Rh12 0.00010 -0.00014 0.00017
Rh13 -0.00012 -0.00003 0.00000
Rh14 -0.00001 0.00003 -0.00009
Rh15 -0.00025 -0.00033 -0.00033
Rh16 0.00009 0.00029 0.00009
Rh17 0.00004 0.00021 -0.00014
Rh18 0.00045 -0.00043 0.00012
Rh19 -0.00040 -0.00093 0.00006
Rh20 -0.00031 0.00008 -0.00054
Rh21 -0.00016 -0.00027 -0.00004
Rh22 0.00009 0.00000 -0.00006
Rh23 0.00006 0.00012 -0.00007
Rh24 -0.00017 0.00021 0.00041
Rh25 0.00005 -0.00019 0.00005
Rh26 0.00017 0.00032 -0.00003
Rh27 0.00018 -0.00022 0.00026
Rh28 0.00011 -0.00009 0.00017
Rh29 0.00005 0.00013 0.00000
Rh30 0.00013 -0.00010 0.00002
Rh31 0.00040 0.00015 -0.00033
Rh32 -0.00010 -0.00065 -0.00006
Au1 0.00007 0.00159 0.00008
Au2 0.00008 0.00867 -0.00011
Au3 0.00003 0.00921 -0.00006
Au4 -0.00003 -0.00045 0.00001
Au5 -0.00002 0.15269 0.00002
Au6 0.00021 0.00100 -0.00012
Au7 -0.00011 -0.00031 0.00007
Au8 -0.00004 -0.01766 -0.00051
Au9 -0.00052 -0.00063 -0.00012
Au10 0.00003 -0.01558 0.00060
Au11 -0.00010 0.00054 0.00007
Au12 0.00016 -0.14037 0.00002

Au5 moved by 0.00000 0.01500 0.00000; energy -380373.509856
Ge1 0.00109 -0.00107 0.00118
Ge2 0.00018 -0.00020 0.00010
Ge3 0.00008 -0.00010 0.00031
Ge4 -0.00008 0.00007 -0.00020
Rh1 -0.00021 -0.00001 -0.00015
Rh2 -0.00056 0.00020 -0.00003
Rh3 0.00040 -0.00169 0.00002
Rh4 -0.00010 0.00027 -0.00053
Rh5 -0.00024 0.00024 -0.00032
Rh6 0.00013 0.00013 -0.00003
Rh7 -0.00003 0.00010 0.00009
Rh8 -0.00026 -0.00016 -0.00008
Rh9 -0.00004 -0.00010 0.00000
Rh10 -0.00023 -0.00002 -0.00003
Rh11 -0.00029 0.00020 0.00003
Rh12 0.00009 -0.00008 0.00017
Rh13 -0.00010 -0.00007 0.00000
Rh14 0.00000 -0.00002 -0.00010
Rh15 -0.00025 -0.00045 -0.00032
Rh16 0.00009 -0.00047 0.00009
Rh17 0.00003 0.00022 -0.00017
Rh18 0.00043 -0.00044 0.00013
Rh19 -0.00040 0.00013 0.00005
Rh20 -0.00031 0.00010 -0.00055
Rh21 -0.00016 0.00001 -0.00003
Rh22 0.00009 -0.00018 -0.00006
Rh23 0.00005 0.00040 -0.00008
Rh24 -0.00017 0.00013 0.00040
Rh25 0.00004 0.00010 0.00004
Rh26 0.00019 0.00013 -0.00002
Rh27 0.00020 -0.00016 0.00026
Rh28 0.00011 -0.00009 0.00016
Rh29 0.00004 0.00009 -0.00001
Rh30 0.00012 -0.00014 0.00004
Rh31 0.00039 0.00035 -0.00032
Rh32 -0.00008 0.00083 -0.00004
Au1 0.00007 -0.00139 0.00008
Au2 0.00007 -0.00882 -0.00008
Au3 0.00001 -0.00925 -0.00003
Au4 -0.00003 0.00051 0.00001
Au5 0.00000 -0.15302 0.00016
Au6 0.00020 0.00003 -0.00012
Au7 -0.00009 0.00017 0.00006
Au8 -0.00004 0.01774 -0.00061
Au9 -0.00051 0.00022 -0.00012
Au10 0.00001 0.01554 0.00047
Au11 -0.00011 -0.00033 0.00007
Au12 0.00017 0.14038 0.00006

Au5 moved by -0.01500 0.00000 0.00000; energy -380373.509831
Ge1 0.00105 -0.00108 0.00117
Ge2 0.00016 -0.00018 0.00009
Ge3 0.00008 -0.00008 0.00032
Ge4 -0.00008 0.00007 -0.00020
Rh1 -0.00021 -0.00003 -0.00015
Rh2 -0.00102 0.00057 -0.00002
Rh3 0.00264 0.00040 0.00001
Rh4 -0.00007 0.00031 -0.00053
Rh5 -0.00026 0.00026 -0.00032
Rh6 0.00014 0.00016 -0.00003
Rh7 0.00003 0.00003 0.00009
Rh8 -0.00014 -0.00006 -0.00007
Rh9 -0.00020 0.00003 -0.00001
Rh10 -0.00030 -0.00017 -0.00003
Rh11 -0.00036 0.00029 0.00003
Rh12 0.00009 -0.00011 0.00017
Rh13 -0.00009 -0.00005 0.00000
Rh14 -0.00003 0.00001 -0.00009
Rh15 -0.00017 -0.00039 -0.00033
Rh16 -0.00060 -0.00010 0.00009
Rh17 0.00005 0.00021 -0.00016
Rh18 0.00044 -0.00044 0.00012
Rh19 -0.00102 -0.00039 0.00007
Rh20 -0.00034 0.00009 -0.00054
Rh21 -0.00027 -0.00013 -0.00004
Rh22 -0.00004 -0.00010 -0.00006
Rh23 -0.00002 0.00026 -0.00007
Rh24 -0.00020 0.00018 0.00041
Rh25 0.00018 -0.00005 0.00005
Rh26 0.00028 0.00022 -0.00002
Rh27 0.00021 -0.00018 0.00026
Rh28 0.00013 -0.00010 0.00017
Rh29 0.00011 0.00012 -0.00001
Rh30 0.00013 -0.00013 0.00002
Rh31 0.00034 0.00024 -0.00032
Rh32 0.00025 0.00009 -0.00005
Au1 0.00140 0.00010 0.00008
Au2 -0.01736 -0.00007 -0.00077
Au3 -0.01804 -0.00001 0.00058
Au4 0.00047 0.00003 0.00001
Au5 0.15647 -0.00018 0.00006
Au6 0.00067 0.00052 -0.00013
Au7 -0.00037 -0.00007 0.00007
Au8 0.00868 0.00004 0.00008
Au9 -0.00086 -0.00021 -0.00012
Au10 0.00877 -0.00001 -0.00003
Au11 -0.00053 0.00010 0.00008
Au12 -0.14021 -0.00001 0.00005

Au5 moved by 0.01500 0.00000 0.00000; energy -380373.509832
Ge1 0.00112 -0.00109 0.00118
Ge2 0.00020 -0.00018 0.00010
Ge3 0.00009 -0.00008 0.00031
Ge4 -0.00007 0.00008 -0.00020
Rh1 -0.00022 -0.00003 -0.00017
Rh2 -0.00012 0.00057 -0.00003
Rh3 -0.00184 0.00039 0.00002
Rh4 -0.00012 0.00031 -0.00055
Rh5 -0.00024 0.00024 -0.00032
Rh6 0.00013 0.00016 -0.00002
Rh7 -0.00009 0.00003 0.00009
Rh8 -0.00038 -0.00005 -0.00007
Rh9 0.00012 0.00004 -0.00001
Rh10 -0.00015 -0.00019 -0.00002
Rh11 -0.00022 0.00029 0.00003
Rh12 0.00009 -0.00011 0.00017
Rh13 -0.00013 -0.00005 -0.00001
Rh14 0.00002 0.00000 -0.00010
Rh15 -0.00033 -0.00039 -0.00031
Rh16 0.00078 -0.00008 0.00008
Rh17 0.00002 0.00021 -0.00016
Rh18 0.00044 -0.00043 0.00013
Rh19 0.00022 -0.00041 0.00006
Rh20 -0.00027 0.00010 -0.00053
Rh21 -0.00006 -0.00013 -0.00004
Rh22 0.00022 -0.00008 -0.00006
Rh23 0.00013 0.00026 -0.00008
Rh24 -0.00015 0.00017 0.00040
Rh25 -0.00009 -0.00004 0.00004
Rh26 0.00007 0.00023 -0.00003
Rh27 0.00017 -0.00021 0.00025
Rh28 0.00009 -0.00009 0.00017
Rh29 -0.00001 0.00010 0.00000
Rh30 0.00011 -0.00012 0.00004
Rh31 0.00045 0.00025 -0.00032
Rh32 -0.00043 0.00009 -0.00004
Au1 -0.00125 0.00009 0.00008
Au2 0.01751 -0.00008 -0.00067
Au3 0.01808 -0.00002 0.00073
Au4 -0.00052 0.00002 0.00001
Au5 -0.15648 -0.00016 -0.00008
Au6 -0.00026 0.00051 -0.00012
Au7 0.00017 -0.00007 0.00006
Au8 -0.00876 0.00003 0.00005
Au9 -0.00017 -0.00020 -0.00012
Au10 -0.00873 -0.00002 -0.00008
Au11 0.00032 0.00011 0.00008
Au12 0.14054 0.00003 0.00003

Au5 moved by 0.00061 -0.00061 -0.01498; energy -380373.510459
Ge1 0.00108 -0.00109 0.00115
Ge2 0.00018 -0.00018 0.00003
Ge3 0.00009 -0.00008 0.00027
Ge4 -0.00007 0.00007 -0.00018
Rh1 -0.00021 -0.00005 -0.00019
Rh2 -0.00054 0.00059 -0.00017
Rh3 0.00031 0.00048 0.00165
Rh4 -0.00011 0.00031 -0.00035
Rh5 -0.00025 0.00025 -0.00033
Rh6 0.00013 0.00017 -0.00012
Rh7 -0.00002 0.00003 0.00010
Rh8 -0.00026 -0.00006 -0.00003
Rh9 -0.00004 0.00005 0.00013
Rh10 -0.00023 -0.00018 -0.00015
Rh11 -0.00029 0.00030 0.00010
Rh12 0.00010 -0.00011 0.00011
Rh13 -0.00011 -0.00005 -0.00009
Rh14 -0.00001 0.00001 -0.00003
Rh15 -0.00024 -0.00039 -0.00036
Rh16 0.00013 -0.00007 -0.00040
Rh17 0.00002 0.00023 -0.00006
Rh18 0.00045 -0.00044 0.00015
Rh19 -0.00037 -0.00042 -0.00277
Rh20 -0.00030 0.00011 -0.00070
Rh21 -0.00017 -0.00014 0.00027
Rh22 0.00009 -0.00009 0.00001
Rh23 0.00006 0.00026 -0.00027
Rh24 -0.00018 0.00017 0.00053
Rh25 0.00005 -0.00006 0.00006
Rh26 0.00018 0.00023 0.00007
Rh27 0.00018 -0.00020 0.00026
Rh28 0.00010 -0.00009 0.00019
Rh29 0.00004 0.00012 -0.00007
Rh30 0.00013 -0.00012 0.00008
Rh31 0.00040 0.00024 -0.00041
Rh32 -0.00011 0.00005 -0.00057
Au1 0.00002 0.00015 0.00055
Au2 0.00078 0.00028 -0.02578
Au3 0.00064 0.00032 -0.02538
Au4 -0.00004 0.00001 -0.00033
Au5 -0.00627 0.00596 0.07086
Au6 0.00019 0.00054 0.00063
Au7 -0.00009 -0.00008 -0.00252
Au8 -0.00040 -0.00067 -0.02553
Au9 -0.00050 -0.00022 -0.00053
Au10 -0.00031 -0.00054 -0.02242
Au11 -0.00009 0.00012 -0.00001
Au12 0.00588 -0.00569 0.03256

Au5 moved by -0.00061 0.00061 0.01498; energy -380373.510485
Ge1 0.00108 -0.00108 0.00121
Ge2 0.00019 -0.00018 0.00016
Ge3 0.00008 -0.00009 0.00036
Ge4 -0.00008 0.00008 -0.00022
Rh1 -0.00022 -0.00002 -0.00013
Rh2 -0.00060 0.00056 0.00014
Rh3 0.00049 0.00032 -0.00159
Rh4 -0.00007 0.00031 -0.00072
Rh5 -0.00024 0.00025 -0.00031
Rh6 0.00013 0.00016 0.00006
Rh7 -0.00003 0.00003 0.00007
Rh8 -0.00026 -0.00006 -0.00012
Rh9 -0.00004 0.00003 -0.00015
Rh10 -0.00022 -0.00018 0.00010
Rh11 -0.00030 0.00029 -0.00004
Rh12 0.00008 -0.00010 0.00022
Rh13 -0.00011 -0.00004 0.00009
Rh14 -0.00001 0.00001 -0.00016
Rh15 -0.00026 -0.00040 -0.00029
Rh16 0.00005 -0.00011 0.00057
Rh17 0.00004 0.00020 -0.00026
Rh18 0.00043 -0.00044 0.00010
Rh19 -0.00042 -0.00038 0.00291
Rh20 -0.00032 0.00008 -0.00038
Rh21 -0.00016 -0.00013 -0.00032
Rh22 0.00009 -0.00010 -0.00013
Rh23 0.00006 0.00026 0.00012
Rh24 -0.00016 0.00018 0.00028
Rh25 0.00004 -0.00003 0.00003
Rh26 0.00018 0.00023 -0.00011
Rh27 0.00021 -0.00019 0.00025
Rh28 0.00011 -0.00009 0.00015
Rh29 0.00006 0.00010 0.00007
Rh30 0.00012 -0.00012 -0.00001
Rh31 0.00039 0.00025 -0.00024
Rh32 -0.00007 0.00013 0.00048
Au1 0.00012 0.00003 -0.00040
Au2 -0.00054 -0.00041 0.02417
Au3 -0.00069 -0.00038 0.02681
Au4 -0.00001 0.00005 0.00034
Au5 0.00627 -0.00628 -0.07084
Au6 0.00022 0.00049 -0.00087
Au7 -0.00011 -0.00006 0.00266
Au8 0.00030 0.00066 0.02425
Au9 -0.00053 -0.00019 0.00030
Au10 0.00037 0.00058 0.02366
Au11 -0.00012 0.00009 0.00016
Au12 -0.00554 0.00571 -0.03247

Au6 moved by 0.00000 -0.01500 0.00000; energy -380373.509630
Ge1 0.00109 0.00310 0.00121
Ge2 0.00019 0.00014 0.00009
Ge3 0.00009 -0.00010 0.00032
Ge4 -0.00008 0.00022 -0.00021
Rh1 -0.00020 -0.00067 -0.00017
Rh2 -0.00056 -0.02867 0.00102
Rh3 0.00041 0.00053 0.00005
Rh4 -0.00011 -0.00052 -0.00056
Rh5 -0.00024 0.00014 -0.00032
Rh6 0.00012 -0.00005 -0.00002
Rh7 -0.00003 0.00005 0.00008
Rh8 -0.00027 -0.00016 -0.00008
Rh9 -0.00005 -0.00010 0.00000
Rh10 -0.00021 -0.00007 -0.00003
Rh11 -0.00030 0.00022 0.00004
Rh12 0.00009 -0.00018 0.00017
Rh13 -0.00009 -0.00004 0.00000
Rh14 -0.00001 0.00004 -0.00009
Rh15 -0.00025 -0.00046 -0.00032
Rh16 0.00008 -0.00010 0.00008
Rh17 0.00001 0.00063 -0.00014
Rh18 0.00045 -0.00164 0.00011
Rh19 -0.00040 -0.00050 0.00005
Rh20 -0.00032 -0.00049 -0.00051
Rh21 -0.00016 0.00009 -0.00004
Rh22 0.00007 -0.00012 -0.00006
Rh23 0.00007 0.00034 -0.00007
Rh24 -0.00015 0.00016 0.00039
Rh25 0.00004 0.00011 0.00005
Rh26 0.00018 0.00013 -0.00002
Rh27 0.00020 -0.00011 0.00026
Rh28 0.00012 -0.00011 0.00016
Rh29 0.00004 0.00011 -0.00001
Rh30 0.00012 -0.00014 0.00003
Rh31 0.00038 0.00033 -0.00033
Rh32 -0.00008 0.00012 -0.00004
Au1 0.00007 0.00145 0.00006
Au2 0.00007 -0.00027 -0.00013
Au3 0.00002 -0.00024 0.00001
Au4 -0.00003 0.00939 0.00006
Au5 0.00000 0.00032 0.00004
Au6 0.00018 0.18276 -0.00054
Au7 -0.00010 0.00012 0.00006
Au8 -0.00003 0.00012 0.00004
Au9 -0.00050 -0.14241 -0.00003
Au10 0.00001 0.00039 -0.00001
Au11 -0.00009 -0.02349 -0.00073
Au12 0.00016 -0.00034 0.00004

Au6 moved by 0.00000 0.01500 0.00000; energy -380373.509646
Ge1 0.00108 -0.00527 0.00121
Ge2 0.00017 -0.00051 0.00010
Ge3 0.00008 -0.00007 0.00031
Ge4 -0.00007 -0.00007 -0.00019
Rh1 -0.00022 0.00060 -0.00016
Rh2 -0.00058 0.02981 0.00105
Rh3 0.00039 0.00027 0.00005
Rh4 -0.00007 0.00113 -0.00055
Rh5 -0.00025 0.00036 -0.00032
Rh6 0.00015 0.00037 -0.00004
Rh7 -0.00003 0.00001 0.00009
Rh8 -0.00025 0.00004 -0.00007
Rh9 -0.00003 0.00018 -0.00001
Rh10 -0.00024 -0.00029 -0.00002
Rh11 -0.00028 0.00037 0.00003
Rh12 0.00009 -0.00003 0.00016
Rh13 -0.00013 -0.00005 0.00000
Rh14 0.00000 -0.00003 -0.00009
Rh15 -0.00024 -0.00033 -0.00033
Rh16 0.00010 -0.00008 0.00010
Rh17 0.00005 -0.00020 -0.00017
Rh18 0.00043 0.00076 0.00013
Rh19 -0.00040 -0.00030 0.00004
Rh20 -0.00030 0.00068 -0.00054
Rh21 -0.00017 -0.00035 -0.00003
Rh22 0.00011 -0.00006 -0.00007
Rh23 0.00005 0.00018 -0.00008
Rh24 -0.00019 0.00018 0.00041
Rh25 0.00004 -0.00020 0.00004
Rh26 0.00017 0.00032 -0.00002
Rh27 0.00019 -0.00028 0.00026
Rh28 0.00010 -0.00007 0.00017
Rh29 0.00005 0.00011 0.00000
Rh30 0.00013 -0.00010 0.00003
Rh31 0.00040 0.00017 -0.00031
Rh32 -0.00010 0.00007 -0.00004
Au1 0.00008 -0.00126 0.00007
Au2 0.00009 0.00012 -0.00012
Au3 0.00002 0.00020 0.00001
Au4 -0.00003 -0.00933 0.00008
Au5 -0.00001 -0.00065 0.00003
Au6 0.00023 -0.18173 -0.00056
Au7 -0.00010 -0.00026 0.00007
Au8 -0.00005 -0.00005 0.00003
Au9 -0.00053 0.14200 0.00001
Au10 0.00002 -0.00043 -0.00001
Au11 -0.00011 0.02370 -0.00081
Au12 0.00018 0.00035 0.00004

Au6 moved by -0.01500 0.00000 0.00000; energy -380373.509979
Ge1 -0.00270 -0.00108 0.00131
Ge2 0.00053 -0.00019 0.00011
Ge3 0.00007 -0.00010 0.00034
Ge4 -0.00009 0.00007 -0.00021
Rh1 -0.00049 -0.00008 -0.00014
Rh2 0.01295 0.00059 -0.00005
Rh3 0.00043 0.00039 0.00005
Rh4 -0.00291 0.00032 -0.00061
Rh5 -0.00010 0.00027 -0.00033
Rh6 0.00006 0.00016 -0.00004
Rh7 -0.00002 0.00004 0.00008
Rh8 -0.00032 -0.00008 -0.00006
Rh9 0.00004 0.00003 0.00000
Rh10 -0.00020 -0.00018 -0.00003
Rh11 -0.00026 0.00030 0.00004
Rh12 0.00015 -0.00012 0.00017
Rh13 -0.00011 -0.00003 0.00000
Rh14 0.00000 0.00000 -0.00009
Rh15 -0.00027 -0.00038 -0.00034
Rh16 0.00026 -0.00007 0.00009
Rh17 0.00011 0.00023 -0.00016
Rh18 0.00085 -0.00045 0.00012
Rh19 -0.00043 -0.00040 0.00005
Rh20 -0.00010 0.00009 -0.00053
Rh21 -0.00010 -0.00013 -0.00002
Rh22 0.00009 -0.00010 -0.00005
Rh23 0.00013 0.00027 -0.00008
Rh24 -0.00019 0.00017 0.00040
Rh25 -0.00001 -0.00004 0.00005
Rh26 0.00015 0.00023 -0.00003
Rh27 0.00016 -0.00019 0.00026
Rh28 0.00012 -0.00008 0.00016
Rh29 0.00004 0.00010 0.00000
Rh30 0.00011 -0.00012 0.00003
Rh31 0.00043 0.00024 -0.00034
Rh32 -0.00026 0.00008 -0.00004
Au1 0.00185 0.00010 0.00007
Au2 0.00011 -0.00009 -0.00013
Au3 0.00068 -0.00002 0.00002
Au4 -0.01195 0.00004 -0.00046
Au5 0.00046 -0.00016 0.00004
Au6 0.13714 0.00050 0.00037
Au7 -0.00088 -0.00006 0.00005
Au8 -0.00011 0.00004 0.00003
Au9 -0.14272 -0.00024 -0.00021
Au10 -0.00061 -0.00002 -0.00003
Au11 0.00819 0.00011 0.00011
Au12 -0.00026 0.00001 0.00004

Au6 moved by 0.01500 0.00000 0.00000; energy -380373.509976
Ge1 0.00487 -0.00109 0.00131
Ge2 -0.00016 -0.00018 0.00008
Ge3 0.00009 -0.00007 0.00030
Ge4 -0.00006 0.00008 -0.00019
Rh1 0.00007 0.00001 -0.00016
Rh2 -0.01409 0.00055 -0.00005
Rh3 0.00038 0.00040 0.00005
Rh4 0.00273 0.00030 -0.00057
Rh5 -0.00040 0.00023 -0.00032
Rh6 0.00020 0.00016 -0.00002
Rh7 -0.00004 0.00002 0.00009
Rh8 -0.00020 -0.00004 -0.00008
Rh9 -0.00012 0.00005 -0.00001
Rh10 -0.00026 -0.00018 -0.00002
Rh11 -0.00032 0.00028 0.00002
Rh12 0.00003 -0.00010 0.00016
Rh13 -0.00011 -0.00006 0.00000
Rh14 -0.00001 0.00001 -0.00010
Rh15 -0.00022 -0.00040 -0.00031
Rh16 -0.00008 -0.00011 0.00009
Rh17 -0.00005 0.00019 -0.00019
Rh18 0.00003 -0.00043 0.00015
Rh19 -0.00036 -0.00040 0.00004
Rh20 -0.00052 0.00009 -0.00058
Rh21 -0.00022 -0.00014 -0.00004
Rh22 0.00009 -0.00008 -0.00007
Rh23 -0.00001 0.00025 -0.00007
Rh24 -0.00015 0.00017 0.00041
Rh25 0.00010 -0.00005 0.00005
Rh26 0.00021 0.00022 -0.00002
Rh27 0.00023 -0.00020 0.00026
Rh28 0.00009 -0.00010 0.00017
Rh29 0.00006 0.00012 0.00000
Rh30 0.00013 -0.00012 0.00004
Rh31 0.00036 0.00026 -0.00031
Rh32 0.00008 0.00011 -0.00004
Au1 -0.00171 0.00009 0.00006
Au2 0.00005 -0.00007 -0.00011
Au3 -0.00064 -0.00002 0.00000
Au4 0.01190 0.00002 -0.00035
Au5 -0.00047 -0.00018 0.00003
Au6 -0.13673 0.00054 0.00030
Au7 0.00069 -0.00008 0.00008
Au8 0.00003 0.00003 0.00002
Au9 0.14169 -0.00018 -0.00025
Au10 0.00065 -0.00002 -0.00002
Au11 -0.00840 0.00010 0.00010
Au12 0.00059 0.00001 0.00004

Au6 moved by 0.00061 -0.00061 -0.01498; energy -380373.510492
Ge1 0.00125 -0.00091 -0.00795
Ge2 0.00017 -0.00018 -0.00031
Ge3 0.00009 -0.00008 0.00028
Ge4 -0.00007 0.00008 -0.00036
Rh1 -0.00022 -0.00003 -0.00066
Rh2 -0.00113 -0.00058 -0.03339
Rh3 0.00040 0.00039 0.00061
Rh4 0.00000 0.00028 -0.00020
Rh5 -0.00026 0.00022 -0.00030
Rh6 0.00012 0.00017 -0.00014
Rh7 -0.00004 0.00003 0.00003
Rh8 -0.00027 -0.00006 -0.00015
Rh9 -0.00004 0.00003 -0.00010
Rh10 -0.00022 -0.00017 0.00012
Rh11 -0.00029 0.00028 -0.00006
Rh12 0.00009 -0.00010 0.00031
Rh13 -0.00011 -0.00005 0.00012
Rh14 0.00001 0.00001 -0.00010
Rh15 -0.00023 -0.00039 -0.00031
Rh16 0.00008 -0.00009 0.00006
Rh17 0.00004 0.00022 0.00013
Rh18 0.00043 -0.00047 -0.00006
Rh19 -0.00040 -0.00040 -0.00041
Rh20 -0.00031 0.00006 -0.00105
Rh21 -0.00016 -0.00013 0.00026
Rh22 0.00010 -0.00009 -0.00010
Rh23 0.00007 0.00025 0.00009
Rh24 -0.00018 0.00017 0.00042
Rh25 0.00005 -0.00004 0.00009
Rh26 0.00018 0.00022 -0.00010
Rh27 0.00018 -0.00018 0.00027
Rh28 0.00011 -0.00009 0.00018
Rh29 0.00005 0.00011 0.00000
Rh30 0.00011 -0.00013 -0.00003
Rh31 0.00038 0.00025 -0.00028
Rh32 -0.00007 0.00010 -0.00027
Au1 0.00000 0.00015 0.00074
Au2 0.00007 -0.00009 -0.00005
Au3 -0.00001 -0.00002 -0.00010
Au4 0.00045 0.00040 -0.01917
Au5 -0.00003 -0.00015 0.00079
Au6 -0.00534 0.00788 0.06510
Au7 -0.00007 -0.00006 -0.00265
Au8 -0.00003 0.00005 -0.00020
Au9 0.00527 -0.00598 0.03132
Au10 0.00004 -0.00001 -0.00045
Au11 -0.00043 -0.00085 -0.03160
Au12 0.00019 -0.00001 -0.00038

Au6 moved by -0.00061 0.00061 0.01498; energy -380373.510537
Ge1 0.00090 -0.00127 0.01046
Ge2 0.00019 -0.00019 0.00051
Ge3 0.00008 -0.00008 0.00035
Ge4 -0.00008 0.00007 -0.00005
Rh1 -0.00020 -0.00003 0.00037
Rh2 0.00004 0.00188 0.03545
Rh3 0.00041 0.00040 -0.00050
Rh4 -0.00019 0.00034 -0.00089
Rh5 -0.00024 0.00028 -0.00035
Rh6 0.00014 0.00016 0.00008
Rh7 -0.00002 0.00003 0.00014
Rh8 -0.00025 -0.00006 0.00000
Rh9 -0.00004 0.00004 0.00008
Rh10 -0.00023 -0.00019 -0.00017
Rh11 -0.00030 0.00031 0.00013
Rh12 0.00009 -0.00011 0.00003
Rh13 -0.00011 -0.00004 -0.00013
Rh14 -0.00002 0.00000 -0.00009
Rh15 -0.00027 -0.00040 -0.00033
Rh16 0.00010 -0.00008 0.00012
Rh17 0.00002 0.00021 -0.00045
Rh18 0.00045 -0.00041 0.00033
Rh19 -0.00040 -0.00040 0.00050
Rh20 -0.00030 0.00013 -0.00010
Rh21 -0.00017 -0.00013 -0.00032
Rh22 0.00008 -0.00009 -0.00003
Rh23 0.00005 0.00027 -0.00023
Rh24 -0.00016 0.00017 0.00039
Rh25 0.00004 -0.00005 0.00001
Rh26 0.00018 0.00023 0.00005
Rh27 0.00021 -0.00021 0.00025
Rh28 0.00011 -0.00010 0.00016
Rh29 0.00005 0.00011 0.00000
Rh30 0.00013 -0.00012 0.00010
Rh31 0.00041 0.00025 -0.00036
Rh32 -0.00011 0.00009 0.00018
Au1 0.00014 0.00004 -0.00064
Au2 0.00009 -0.00007 -0.00021
Au3 0.00004 -0.00002 0.00011
Au4 -0.00044 -0.00033 0.01814
Au5 0.00002 -0.00019 -0.00071
Au6 0.00568 -0.00692 -0.06475
Au7 -0.00013 -0.00008 0.00279
Au8 -0.00005 0.00003 0.00027
Au9 -0.00629 0.00558 -0.03155
Au10 0.00000 -0.00003 0.00041
Au11 0.00020 0.00095 0.03001
Au12 0.00015 0.00002 0.00045

Au8 moved by 0.00000 -0.01500 0.00000; energy -380373.509692
Ge1 0.00106 -0.00104 0.00117
Ge2 0.00019 -0.00017 0.00010
Ge3 0.00008 -0.00005 0.00032
Ge4 -0.00007 0.00008 -0.00021
Rh1 -0.00024 -0.00003 -0.00015
Rh2 -0.00056 0.00086 0.00001
Rh3 0.00040 -0.02896 -0.00087
Rh4 -0.00009 0.00037 -0.00054
Rh5 -0.00025 0.00026 -0.00033
Rh6 0.00013 -0.00093 -0.00004
Rh7 -0.00004 -0.00015 0.00008
Rh8 -0.00025 -0.00002 -0.00007
Rh9 -0.00004 0.00007 0.00001
Rh10 -0.00023 -0.00025 -0.00002
Rh11 -0.00031 0.00033 0.00003
Rh12 0.00009 -0.00013 0.00017
Rh13 -0.00013 0.00019 -0.00001
Rh14 0.00000 -0.00003 -0.00010
Rh15 -0.00021 -0.00034 -0.00032
Rh16 0.00010 -0.00013 0.00004
Rh17 0.00005 0.00020 -0.00016
Rh18 0.00045 -0.00043 0.00012
Rh19 -0.00039 0.00404 0.00015
Rh20 -0.00031 0.00006 -0.00055
Rh21 -0.00018 -0.00017 -0.00003
Rh22 0.00012 0.00007 -0.00007
Rh23 0.00005 0.00024 -0.00008
Rh24 -0.00020 0.00016 0.00039
Rh25 0.00007 -0.00056 0.00004
Rh26 0.00016 0.00023 -0.00002
Rh27 0.00019 -0.00015 0.00026
Rh28 0.00011 -0.00010 0.00018
Rh29 0.00005 0.00021 0.00001
Rh30 0.00013 -0.00008 0.00003
Rh31 0.00039 0.00015 -0.00032
Rh32 -0.00011 0.00065 -0.00005
Au1 0.00007 0.00035 0.00006
Au2 0.00006 -0.14263 -0.00022
Au3 0.00002 -0.00022 0.00001
Au4 -0.00003 -0.00027 -0.00001
Au5 0.00000 -0.01787 0.00071
Au6 0.00021 0.00060 -0.00012
Au7 -0.00010 -0.00028 0.00007
Au8 -0.00002 0.17575 0.00034
Au9 -0.00051 -0.00027 -0.00013
Au10 0.00003 0.00123 0.00000
Au11 -0.00010 0.00044 0.00007
Au12 0.00017 0.00873 0.00000

Au8 moved by 0.00000 0.01500 0.00000; energy -380373.509684
Ge1 0.00110 -0.00113 0.00118
Ge2 0.00017 -0.00019 0.00008
Ge3 0.00008 -0.00012 0.00032
Ge4 -0.00008 0.00008 -0.00020
Rh1 -0.00019 -0.00004 -0.00016
Rh2 -0.00057 0.00029 -0.00003
Rh3 0.00041 0.02975 -0.00087
Rh4 -0.00009 0.00025 -0.00053
Rh5 -0.00024 0.00023 -0.00032
Rh6 0.00013 0.00126 -0.00001
Rh7 -0.00002 0.00021 0.00006
Rh8 -0.00027 -0.00009 -0.00007
Rh9 -0.00004 0.00001 0.00000
Rh10 -0.00022 -0.00010 -0.00002
Rh11 -0.00027 0.00026 0.00004
Rh12 0.00009 -0.00008 0.00017
Rh13 -0.00009 -0.00028 0.00001
Rh14 -0.00001 0.00004 -0.00009
Rh15 -0.00028 -0.00044 -0.00032
Rh16 0.00008 -0.00005 0.00006
Rh17 0.00001 0.00022 -0.00015
Rh18 0.00043 -0.00044 0.00013
Rh19 -0.00041 -0.00485 0.00007
Rh20 -0.00030 0.00013 -0.00053
Rh21 -0.00015 -0.00010 -0.00004
Rh22 0.00006 -0.00025 -0.00004
Rh23 0.00006 0.00028 -0.00007
Rh24 -0.00014 0.00018 0.00041
Rh25 0.00002 0.00047 0.00003
Rh26 0.00020 0.00022 -0.00003
Rh27 0.00019 -0.00023 0.00025
Rh28 0.00010 -0.00008 0.00015
Rh29 0.00005 0.00001 0.00000
Rh30 0.00012 -0.00017 0.00003
Rh31 0.00039 0.00034 -0.00032
Rh32 -0.00007 -0.00047 -0.00006
Au1 0.00007 -0.00015 0.00006
Au2 0.00010 0.14248 -0.00016
Au3 0.00002 0.00018 0.00000
Au4 -0.00002 0.00032 0.00000
Au5 -0.00001 0.01754 0.00061
Au6 0.00020 0.00043 -0.00013
Au7 -0.00009 0.00014 0.00007
Au8 -0.00005 -0.17567 0.00044
Au9 -0.00052 -0.00014 -0.00012
Au10 0.00001 -0.00127 0.00000
Au11 -0.00011 -0.00023 0.00007
Au12 0.00017 -0.00871 0.00001

Au8 moved by 0.00061 -0.00061 -0.01498; energy -380373.510219
Ge1 0.00108 -0.00108 0.00105
Ge2 0.00018 -0.00018 0.00012
Ge3 0.00008 -0.00008 0.00024
Ge4 -0.00008 0.00008 -0.00012
Rh1 -0.00022 -0.00005 -0.00018
Rh2 -0.00059 0.00059 0.00051
Rh3 0.00020 -0.00084 -0.03542
Rh4 -0.00009 0.00031 -0.00051
Rh5 -0.00025 0.00025 -0.00044
Rh6 0.00015 0.00012 -0.00022
Rh7 -0.00003 0.00003 -0.00004
Rh8 -0.00026 -0.00005 -0.00002
Rh9 -0.00004 0.00004 0.00091
Rh10 -0.00022 -0.00018 -0.00001
Rh11 -0.00029 0.00029 -0.00018
Rh12 0.00008 -0.00011 0.00022
Rh13 -0.00011 -0.00003 0.00008
Rh14 0.00000 0.00000 -0.00016
Rh15 -0.00025 -0.00038 -0.00029
Rh16 0.00010 -0.00010 -0.00413
Rh17 0.00005 0.00022 -0.00018
Rh18 0.00044 -0.00044 0.00016
Rh19 0.00084 -0.00020 -0.03542
Rh20 -0.00031 0.00009 -0.00051
Rh21 -0.00012 -0.00015 -0.00022
Rh22 0.00009 -0.00009 -0.00013
Rh23 0.00005 0.00026 -0.00002
Rh24 -0.00017 0.00017 0.00035
Rh25 0.00007 -0.00007 -0.00042
Rh26 0.00018 0.00022 -0.00001
Rh27 0.00021 -0.00021 0.00041
Rh28 0.00011 -0.00008 0.00022
Rh29 0.00003 0.00011 0.00008
Rh30 0.00012 -0.00012 0.00007
Rh31 0.00038 0.00025 -0.00029
Rh32 -0.00014 0.00014 -0.00379
Au1 0.00008 0.00010 0.00005
Au2 0.00587 -0.00587 0.02979
Au3 0.00002 -0.00002 -0.00293
Au4 -0.00001 0.00001 -0.00033
Au5 -0.00033 -0.00079 -0.02418
Au6 0.00021 0.00052 -0.00035
Au7 -0.00010 -0.00008 0.00005
Au8 -0.00713 0.00713 0.09941
Au9 -0.00052 -0.00021 -0.00035
Au10 -0.00003 0.00003 0.00036
Au11 -0.00012 0.00012 0.00094
Au12 0.00079 0.00033 -0.02418

Au8 moved by -0.00061 0.00061 0.01498; energy -380373.510302
Ge1 0.00109 -0.00109 0.00132
Ge2 0.00018 -0.00018 0.00007
Ge3 0.00008 -0.00008 0.00039
Ge4 -0.00008 0.00008 -0.00028
Rh1 -0.00021 -0.00002 -0.00014
Rh2 -0.00055 0.00055 -0.00057
Rh3 0.00059 0.00149 0.03385
Rh4 -0.00010 0.00031 -0.00056
Rh5 -0.00024 0.00024 -0.00021
Rh6 0.00012 0.00020 0.00016
Rh7 -0.00003 0.00003 0.00021
Rh8 -0.00026 -0.00007 -0.00012
Rh9 -0.00003 0.00003 -0.00092
Rh10 -0.00023 -0.00018 -0.00003
Rh11 -0.00029 0.00029 0.00024
Rh12 0.00010 -0.00010 0.00012
Rh13 -0.00010 -0.00006 -0.00007
Rh14 -0.00001 0.00001 -0.00004
Rh15 -0.00025 -0.00041 -0.00036
Rh16 0.00008 -0.00008 0.00413
Rh17 0.00002 0.00021 -0.00014
Rh18 0.00044 -0.00044 0.00008
Rh19 -0.00149 -0.00059 0.03385
Rh20 -0.00031 0.00010 -0.00056
Rh21 -0.00020 -0.00012 0.00016
Rh22 0.00009 -0.00009 0.00001
Rh23 0.00007 0.00026 -0.00012
Rh24 -0.00017 0.00017 0.00046
Rh25 0.00002 -0.00002 0.00049
Rh26 0.00018 0.00023 -0.00003
Rh27 0.00018 -0.00018 0.00010
Rh28 0.00010 -0.00010 0.00012
Rh29 0.00006 0.00010 -0.00007
Rh30 0.00012 -0.00012 0.00001
Rh31 0.00041 0.00025 -0.00036
Rh32 -0.00005 0.00005 0.00365
Au1 0.00007 0.00009 0.00008
Au2 -0.00572 0.00572 -0.03010
Au3 0.00002 -0.00002 0.00293
Au4 -0.00004 0.00004 0.00034
Au5 0.00034 0.00054 0.02561
Au6 0.00019 0.00051 0.00011
Au7 -0.00009 -0.00007 0.00008
Au8 0.00700 -0.00700 -0.09846
Au9 -0.00051 -0.00019 0.00011
Au10 0.00007 -0.00007 -0.00035
Au11 -0.00009 0.00009 -0.00082
Au12 -0.00054 -0.00034 0.02561

Au10 moved by 0.00000 -0.01500 0.00000; energy -380373.509858
Ge1 0.00108 -0.00114 0.00117
Ge2 0.00018 -0.00020 0.00009
Ge3 0.00008 -0.00008 0.00031
Ge4 -0.00008 0.00008 -0.00020
Rh1 -0.00021 -0.00005 -0.00015
Rh2 -0.00056 0.00116 -0.00001
Rh3 0.00039 0.00108 0.00005
Rh4 -0.00010 0.00022 -0.00053
Rh5 -0.00024 0.00023 -0.00032
Rh6 0.00013 0.00020 -0.00003
Rh7 -0.00002 -0.00001 0.00007
Rh8 -0.00026 0.00000 -0.00007
Rh9 -0.00004 -0.00001 0.00000
Rh10 -0.00023 -0.00020 -0.00002
Rh11 -0.00029 0.00030 0.00003
Rh12 0.00009 -0.00011 0.00017
Rh13 -0.00011 -0.00010 0.00000
Rh14 -0.00001 0.00005 -0.00010
Rh15 -0.00025 -0.00037 -0.00032
Rh16 0.00009 0.00039 0.00010
Rh17 0.00002 0.00023 -0.00016
Rh18 0.00044 -0.00044 0.00012
Rh19 -0.00039 -0.00094 0.00003
Rh20 -0.00030 0.00018 -0.00054
Rh21 -0.00016 -0.00021 -0.00003
Rh22 0.00008 -0.00006 -0.00005
Rh23 0.00005 0.00021 -0.00008
Rh24 -0.00017 0.00015 0.00041
Rh25 0.00004 -0.00002 0.00004
Rh26 0.00019 0.00024 -0.00003
Rh27 0.00020 -0.00022 0.00025
Rh28 0.00010 -0.00009 0.00017
Rh29 0.00005 0.00019 0.00000
Rh30 0.00012 -0.00017 0.00003
Rh31 0.00040 0.00024 -0.00032
Rh32 -0.00009 -0.00048 -0.00004
Au1 0.00008 -0.01771 0.00078
Au2 0.00007 -0.00024 -0.00014
Au3 0.00000 -0.13966 -0.00011
Au4 -0.00003 -0.00033 0.00001
Au5 0.00000 -0.01573 -0.00045
Au6 0.00020 0.00092 -0.00012
Au7 -0.00010 0.00915 -0.00001
Au8 -0.00003 0.00129 0.00001
Au9 -0.00052 -0.00084 -0.00011
Au10 0.00002 0.15274 -0.00008
Au11 -0.00010 0.00136 0.00009
Au12 0.00017 0.00876 0.00007

Au10 moved by 0.00000 0.01500 0.00000; energy -380373.509861
Ge1 0.00109 -0.00103 0.00116
Ge2 0.00018 -0.00016 0.00009
Ge3 0.00008 -0.00009 0.00032
Ge4 -0.00008 0.00007 -0.00020
Rh1 -0.00022 -0.00001 -0.00017
Rh2 -0.00058 -0.00002 0.00001
Rh3 0.00042 -0.00029 0.00004
Rh4 -0.00009 0.00040 -0.00055
Rh5 -0.00025 0.00026 -0.00032
Rh6 0.00013 0.00012 -0.00003
Rh7 -0.00003 0.00007 0.00009
Rh8 -0.00026 -0.00012 -0.00007
Rh9 -0.00004 0.00008 0.00000
Rh10 -0.00022 -0.00016 -0.00003
Rh11 -0.00029 0.00028 0.00004
Rh12 0.00009 -0.00010 0.00017
Rh13 -0.00011 0.00001 0.00000
Rh14 -0.00001 -0.00004 -0.00009
Rh15 -0.00025 -0.00042 -0.00033
Rh16 0.00009 -0.00057 0.00010
Rh17 0.00004 0.00020 -0.00015
Rh18 0.00044 -0.00044 0.00013
Rh19 -0.00041 0.00014 0.00004
Rh20 -0.00031 0.00000 -0.00054
Rh21 -0.00017 -0.00005 -0.00003
Rh22 0.00010 -0.00012 -0.00006
Rh23 0.00006 0.00031 -0.00007
Rh24 -0.00017 0.00019 0.00040
Rh25 0.00005 -0.00007 0.00004
Rh26 0.00017 0.00021 -0.00002
Rh27 0.00019 -0.00017 0.00025
Rh28 0.00011 -0.00010 0.00017
Rh29 0.00005 0.00003 -0.00001
Rh30 0.00012 -0.00007 0.00003
Rh31 0.00039 0.00026 -0.00032
Rh32 -0.00009 0.00066 -0.00004
Au1 0.00006 0.01790 0.00063
Au2 0.00009 0.00008 -0.00013
Au3 0.00004 0.13962 -0.00007
Au4 -0.00003 0.00039 0.00000
Au5 -0.00001 0.01540 -0.00059
Au6 0.00021 0.00011 -0.00011
Au7 -0.00010 -0.00929 0.00003
Au8 -0.00005 -0.00121 0.00001
Au9 -0.00051 0.00043 -0.00012
Au10 0.00002 -0.15278 0.00009
Au11 -0.00011 -0.00116 0.00008
Au12 0.00016 -0.00875 0.00009

Au10 moved by 0.00061 -0.00061 -0.01498; energy -380373.510467
Ge1 0.00109 -0.00109 0.00090
Ge2 0.00019 -0.00019 0.00021
Ge3 0.00008 -0.00008 0.00035
Ge4 -0.00008 0.00008 -0.00020
Rh1 -0.00021 -0.00002 -0.00022
Rh2 -0.00060 0.00060 0.00119
Rh3 0.00042 0.00043 -0.00002
Rh4 -0.00009 0.00031 -0.00055
Rh5 -0.00024 0.00024 -0.00034
Rh6 0.00013 0.00016 0.00005
Rh7 -0.00003 0.00003 0.00014
Rh8 -0.00026 -0.00006 -0.00006
Rh9 -0.00004 0.00004 -0.00026
Rh10 -0.00023 -0.00018 0.00001
Rh11 -0.00030 0.00030 0.00004
Rh12 0.00009 -0.00011 0.00018
Rh13 -0.00012 -0.00005 -0.00002
Rh14 0.00000 0.00000 -0.00010
Rh15 -0.00025 -0.00040 -0.00030
Rh16 0.00007 -0.00007 0.00082
Rh17 0.00002 0.00021 -0.00022
Rh18 0.00044 -0.00044 0.00009
Rh19 -0.00043 -0.00042 -0.00002
Rh20 -0.00031 0.00009 -0.00055
Rh21 -0.00016 -0.00013 0.00005
Rh22 0.00009 -0.00009 -0.00021
Rh23 0.00006 0.00026 -0.00006
Rh24 -0.00017 0.00017 0.00030
Rh25 0.00005 -0.00005 0.00026
Rh26 0.00018 0.00023 0.00001
Rh27 0.00020 -0.00020 0.00030
Rh28 0.00011 -0.00009 0.00018
Rh29 0.00005 0.00012 -0.00002
Rh30 0.00012 -0.00012 0.00001
Rh31 0.00040 0.00025 -0.00030
Rh32 -0.00007 0.00007 -0.00077
Au1 -0.00027 -0.00051 -0.02487
Au2 0.00008 -0.00008 -0.00289
Au3 0.00570 -0.00570 0.03134
Au4 -0.00001 0.00001 -0.00252
Au5 -0.00035 -0.00077 -0.02363
Au6 0.00022 0.00053 -0.00056
Au7 0.00051 0.00027 -0.02487
Au8 -0.00009 0.00009 0.00038
Au9 -0.00053 -0.00022 -0.00056
Au10 -0.00609 0.00609 0.06985
Au11 -0.00015 0.00015 0.00108
Au12 0.00077 0.00035 -0.02363

Au10 moved by -0.00061 0.00061 0.01498; energy -380373.510488
Ge1 0.00108 -0.00108 0.00144
Ge2 0.00018 -0.00018 -0.00002
Ge3 0.00008 -0.00008 0.00028
Ge4 -0.00008 0.00008 -0.00021
Rh1 -0.00022 -0.00004 -0.00010
Rh2 -0.00054 0.00054 -0.00118
Rh3 0.00039 0.00037 0.00012
Rh4 -0.00010 0.00030 -0.00052
Rh5 -0.00026 0.00026 -0.00030
Rh6 0.00014 0.00017 -0.00011
Rh7 -0.00003 0.00003 0.00004
Rh8 -0.00026 -0.00006 -0.00008
Rh9 -0.00004 0.00004 0.00023
Rh10 -0.00023 -0.00018 -0.00006
Rh11 -0.00029 0.00029 0.00002
Rh12 0.00009 -0.00011 0.00015
Rh13 -0.00010 -0.00004 0.00001
Rh14 -0.00001 0.00001 -0.00009
Rh15 -0.00024 -0.00039 -0.00034
Rh16 0.00011 -0.00011 -0.00061
Rh17 0.00004 0.00022 -0.00010
Rh18 0.00044 -0.00044 0.00016
Rh19 -0.00037 -0.00039 0.00012
Rh20 -0.00030 0.00010 -0.00052
Rh21 -0.00017 -0.00014 -0.00011
Rh22 0.00009 -0.00009 0.00009
Rh23 0.00006 0.00026 -0.00008
Rh24 -0.00017 0.00017 0.00051
Rh25 0.00004 -0.00004 -0.00016
Rh26 0.00018 0.00023 -0.00006
Rh27 0.00018 -0.00018 0.00022
Rh28 0.00011 -0.00009 0.00015
Rh29 0.00004 0.00010 0.00001
Rh30 0.00012 -0.00012 0.00006
Rh31 0.00039 0.00024 -0.00034
Rh32 -0.00012 0.00012 0.00066
Au1 0.00044 0.00079 0.02641
Au2 0.00007 -0.00007 0.00260
Au3 -0.00565 0.00565 -0.03136
Au4 -0.00004 0.00004 0.00254
Au5 0.00032 0.00036 0.02245
Au6 0.00018 0.00050 0.00031
Au7 -0.00079 -0.00044 0.02641
Au8 0.00001 -0.00001 -0.00033
Au9 -0.00050 -0.00018 0.00031
Au10 0.00612 -0.00612 -0.07017
Au11 -0.00005 0.00005 -0.00093
Au12 -0.00036 -0.00032 0.02245

Au11 moved by 0.00000 -0.01500 0.00000; energy -380373.509852
Ge1 0.00109 -0.00213 0.00117
Ge2 0.00018 -0.00028 0.00010
Ge3 0.00008 -0.00011 0.00031
Ge4 -0.00007 0.00009 -0.00021
Rh1 -0.00021 -0.00007 -0.00015
Rh2 -0.00057 0.00363 0.00004
Rh3 0.00039 0.00063 0.00006
Rh4 -0.00010 -0.00031 -0.00054
Rh5 -0.00025 0.00021 -0.00033
Rh6 0.00013 -0.00003 -0.00003
Rh7 -0.00002 0.00011 0.00009
Rh8 -0.00027 -0.00015 -0.00007
Rh9 -0.00004 -0.00015 -0.00001
Rh10 -0.00023 -0.00006 -0.00002
Rh11 -0.00029 0.00024 0.00002
Rh12 0.00009 -0.00009 0.00016
Rh13 -0.00010 -0.00003 0.00000
Rh14 0.00000 0.00004 -0.00010
Rh15 -0.00025 -0.00047 -0.00032
Rh16 0.00008 0.00003 0.00008
Rh17 0.00002 0.00025 -0.00015
Rh18 0.00045 -0.00064 0.00012
Rh19 -0.00039 -0.00057 0.00004
Rh20 -0.00030 0.00032 -0.00054
Rh21 -0.00016 0.00002 -0.00003
Rh22 0.00008 -0.00019 -0.00006
Rh23 0.00005 0.00034 -0.00007
Rh24 -0.00016 0.00017 0.00040
Rh25 0.00003 0.00013 0.00005
Rh26 0.00018 0.00011 -0.00003
Rh27 0.00021 -0.00015 0.00026
Rh28 0.00011 -0.00009 0.00018
Rh29 0.00005 0.00011 0.00000
Rh30 0.00013 -0.00015 0.00004
Rh31 0.00039 0.00033 -0.00031
Rh32 -0.00008 -0.00001 -0.00004
Au1 0.00007 -0.01122 -0.00033
Au2 0.00007 -0.00033 -0.00013
Au3 0.00002 -0.00026 0.00000
Au4 -0.00005 -0.13637 -0.00036
Au5 -0.00001 0.00027 0.00004
Au6 0.00021 -0.02308 0.00072
Au7 -0.00009 0.00723 0.00006
Au8 -0.00003 0.00037 0.00003
Au9 -0.00050 0.00809 -0.00023
Au10 0.00002 0.00124 -0.00004
Au11 -0.00010 0.15338 0.00006
Au12 0.00017 -0.00042 0.00004

Au11 moved by 0.00000 0.01500 0.00000; energy -380373.509859
Ge1 0.00108 -0.00004 0.00118
Ge2 0.00019 -0.00009 0.00009
Ge3 0.00009 -0.00006 0.00032
Ge4 -0.00008 0.00006 -0.00020
Rh1 -0.00022 0.00000 -0.00017
Rh2 -0.00056 -0.00249 0.00003
Rh3 0.00041 0.00016 0.00005
Rh4 -0.00009 0.00093 -0.00054
Rh5 -0.00025 0.00028 -0.00031
Rh6 0.00013 0.00035 -0.00004
Rh7 -0.00004 -0.00005 0.00009
Rh8 -0.00025 0.00003 -0.00007
Rh9 -0.00004 0.00023 0.00000
Rh10 -0.00023 -0.00030 -0.00002
Rh11 -0.00029 0.00034 0.00004
Rh12 0.00009 -0.00013 0.00018
Rh13 -0.00012 -0.00006 0.00000
Rh14 -0.00001 -0.00002 -0.00009
Rh15 -0.00024 -0.00031 -0.00033
Rh16 0.00010 -0.00021 0.00010
Rh17 0.00005 0.00017 -0.00016
Rh18 0.00043 -0.00024 0.00012
Rh19 -0.00041 -0.00023 0.00005
Rh20 -0.00031 -0.00013 -0.00054
Rh21 -0.00017 -0.00028 -0.00003
Rh22 0.00010 0.00000 -0.00006
Rh23 0.00007 0.00018 -0.00007
Rh24 -0.00018 0.00018 0.00040
Rh25 0.00006 -0.00021 0.00005
Rh26 0.00018 0.00034 -0.00002
Rh27 0.00017 -0.00023 0.00026
Rh28 0.00010 -0.00010 0.00015
Rh29 0.00004 0.00011 0.00000
Rh30 0.00011 -0.00010 0.00002
Rh31 0.00040 0.00017 -0.00033
Rh32 -0.00010 0.00019 -0.00005
Au1 0.00007 0.01141 -0.00040
Au2 0.00008 0.00017 -0.00013
Au3 0.00002 0.00022 0.00000
Au4 0.00000 0.13642 -0.00032
Au5 -0.00001 -0.00060 0.00004
Au6 0.00020 0.02411 0.00060
Au7 -0.00010 -0.00737 0.00009
Au8 -0.00004 -0.00029 0.00002
Au9 -0.00053 -0.00850 -0.00019
Au10 0.00002 -0.00128 -0.00004
Au11 -0.00010 -0.15318 0.00017
Au12 0.00017 0.00043 0.00003

Au11 moved by 0.00061 -0.00061 -0.01498; energy -380373.510451
Ge1 0.00112 -0.00112 0.00013
Ge2 0.00019 -0.00019 0.00045
Ge3 0.00008 -0.00008 0.00032
Ge4 -0.00008 0.00008 -0.00019
Rh1 -0.00022 -0.00004 -0.00020
Rh2 -0.00069 0.00069 0.00000
Rh3 0.00041 0.00040 0.00001
Rh4 -0.00010 0.00028 -0.00101
Rh5 -0.00025 0.00025 -0.00026
Rh6 0.00012 0.00015 -0.00002
Rh7 -0.00004 0.00004 0.00018
Rh8 -0.00026 -0.00006 -0.00008
Rh9 -0.00003 0.00003 -0.00023
Rh10 -0.00022 -0.00017 0.00001
Rh11 -0.00030 0.00030 0.00012
Rh12 0.00009 -0.00011 0.00015
Rh13 -0.00011 -0.00005 0.00001
Rh14 0.00000 0.00000 -0.00018
Rh15 -0.00026 -0.00040 -0.00041
Rh16 0.00009 -0.00009 -0.00008
Rh17 0.00004 0.00022 -0.00020
Rh18 0.00045 -0.00045 -0.00021
Rh19 -0.00040 -0.00041 0.00001
Rh20 -0.00028 0.00010 -0.00101
Rh21 -0.00015 -0.00012 -0.00002
Rh22 0.00010 -0.00010 -0.00019
Rh23 0.00006 0.00026 -0.00008
Rh24 -0.00016 0.00016 0.00053
Rh25 0.00003 -0.00003 0.00007
Rh26 0.00017 0.00022 0.00001
Rh27 0.00019 -0.00019 0.00026
Rh28 0.00011 -0.00009 0.00015
Rh29 0.00005 0.00011 0.00001
Rh30 0.00011 -0.00011 0.00008
Rh31 0.00040 0.00026 -0.00041
Rh32 -0.00010 0.00010 0.00018
Au1 -0.00022 -0.00034 -0.01893
Au2 0.00008 -0.00008 -0.00063
Au3 0.00003 -0.00003 -0.00254
Au4 0.00555 -0.00555 0.03047
Au5 0.00001 -0.00015 -0.00005
Au6 -0.00012 -0.00034 -0.03007
Au7 0.00034 0.00022 -0.01893
Au8 -0.00005 0.00005 0.00091
Au9 0.00034 0.00012 -0.03007
Au10 -0.00003 0.00003 0.00097
Au11 -0.00626 0.00626 0.07101
Au12 0.00015 -0.00001 -0.00005

Au11 moved by -0.00061 0.00061 0.01498; energy -380373.510483
Ge1 0.00105 -0.00105 0.00219
Ge2 0.00017 -0.00017 -0.00027
Ge3 0.00008 -0.00008 0.00031
Ge4 -0.00007 0.00007 -0.00022
Rh1 -0.00021 -0.00003 -0.00011
Rh2 -0.00044 0.00044 0.00006
Rh3 0.00040 0.00039 0.00009
Rh4 -0.00008 0.00033 -0.00006
Rh5 -0.00025 0.00025 -0.00038
Rh6 0.00014 0.00017 -0.00005
Rh7 -0.00002 0.00002 -0.00001
Rh8 -0.00026 -0.00005 -0.00007
Rh9 -0.00004 0.00004 0.00021
Rh10 -0.00023 -0.00018 -0.00006
Rh11 -0.00029 0.00029 -0.00006
Rh12 0.00009 -0.00011 0.00019
Rh13 -0.00011 -0.00005 -0.00002
Rh14 -0.00002 0.00002 0.00000
Rh15 -0.00024 -0.00039 -0.00023
Rh16 0.00008 -0.00008 0.00028
Rh17 0.00003 0.00021 -0.00011
Rh18 0.00043 -0.00043 0.00047
Rh19 -0.00039 -0.00040 0.00009
Rh20 -0.00033 0.00008 -0.00006
Rh21 -0.00017 -0.00014 -0.00005
Rh22 0.00008 -0.00008 0.00007
Rh23 0.00005 0.00026 -0.00007
Rh24 -0.00018 0.00018 0.00028
Rh25 0.00005 -0.00005 0.00003
Rh26 0.00018 0.00023 -0.00006
Rh27 0.00019 -0.00019 0.00026
Rh28 0.00011 -0.00009 0.00019
Rh29 0.00005 0.00011 -0.00002
Rh30 0.00013 -0.00013 -0.00001
Rh31 0.00039 0.00024 -0.00023
Rh32 -0.00009 0.00009 -0.00028
Au1 0.00034 0.00048 0.01804
Au2 0.00007 -0.00007 0.00035
Au3 0.00001 -0.00001 0.00254
Au4 -0.00554 0.00554 -0.03044
Au5 -0.00002 -0.00018 0.00012
Au6 0.00055 0.00149 0.03154
Au7 -0.00048 -0.00034 0.01804
Au8 -0.00003 0.00003 -0.00085
Au9 -0.00149 -0.00055 0.03154
Au10 0.00007 -0.00007 -0.00104
Au11 0.00605 -0.00605 -0.07228
Au12 0.00018 0.00002 0.00012
```

The force constants are Φ(iα, jβ) = −ΔF(jβ)/Δu(iα), with the forces at rest taken off. In the first cell the force on Ge1 changes by -0.04698 eV/Å along its shift, so its spring that way is 0.04698/0.015 = 3.132 eV/Å² from this one sense. The two senses are averaged, and symmetry supplies the other atoms.

An exact Φ is symmetric, and each row sums to zero over the atoms, since moving the whole crystal costs nothing. The raw one is asymmetric by 6.2e-05 eV/Å² in root mean square and 0.001 at most, and its sums miss zero by up to 0.0003. Both faults were taken out. That repair, weighted by the masses and applied to a mode's eigenvector, measures the mode's noise, which is taken as no less than the root-mean-square asymmetry divided by the mode's mean mass, weighted by the squared displacements. For the lowest mode its size is 2.41e-06 eV/Å²/amu, which is worth 521.47 × √2.41e-06 = 0.8 cm⁻¹. A mode whose frequency is under its own noise can't be told from zero.

Each site's own block of Φ gives the springs that hold it when all other atoms stand still, and the frequencies at which it would rattle alone:

| Site | Atoms | Principal springs (eV/Å²) | Lone frequencies (cm⁻¹) |
| --- | --- | --- | --- |
| Ge1 | 1 | 3.12 3.14 7.35 | 108 108 166 |
| Ge2 | 1 | 4.73 4.73 7.56 | 133 133 168 |
| Ge3 | 1 | 3.92 3.92 6.67 | 121 121 158 |
| Ge4 | 1 | 4.83 4.83 7.54 | 134 134 168 |
| Rh1 | 2 | 9.13 11.50 11.79 | 155 174 177 |
| Rh2 | 1 | 3.01 3.03 10.68 | 89 89 168 |
| Rh3 | 2 | 10.79 10.90 13.72 | 169 170 190 |
| Rh4 | 2 | 10.04 10.71 14.17 | 163 168 194 |
| Rh5 | 1 | 9.82 9.83 18.47 | 161 161 221 |
| Rh6 | 2 | 10.03 10.19 13.37 | 163 164 188 |
| Rh7 | 1 | 10.65 10.65 13.62 | 168 168 190 |
| Rh8 | 2 | 10.32 10.65 13.78 | 165 168 191 |
| Rh9 | 1 | 10.53 10.54 13.40 | 167 167 188 |
| Rh10 | 2 | 10.43 10.73 13.24 | 166 168 187 |
| Rh11 | 1 | 11.02 11.02 14.61 | 171 171 196 |
| Rh12 | 2 | 8.84 9.24 14.01 | 153 156 192 |
| Rh13 | 2 | 10.67 10.90 13.69 | 168 170 190 |
| Rh14 | 1 | 10.22 10.23 13.10 | 164 164 186 |
| Rh15 | 2 | 7.59 10.47 11.80 | 142 166 177 |
| Rh16 | 1 | 11.23 11.24 13.65 | 172 172 190 |
| Rh18 | 1 | 10.26 10.26 19.46 | 165 165 227 |
| Rh22 | 1 | 10.65 10.66 13.71 | 168 168 190 |
| Rh24 | 1 | 8.07 8.07 16.59 | 146 146 209 |
| Rh25 | 1 | 10.56 10.57 13.27 | 167 167 187 |
| Rh27 | 1 | 11.09 11.11 13.41 | 171 171 188 |
| Rh30 | 1 | 10.45 10.45 13.37 | 166 166 188 |
| Rh32 | 1 | 11.20 11.20 13.84 | 172 172 191 |
| Au1 | 2 | 4.66 9.85 10.53 | 80 117 121 |
| Au2 | 1 | 6.71 11.74 11.74 | 96 127 127 |
| Au3 | 1 | 4.79 10.17 10.18 | 81 119 119 |
| Au4 | 1 | 4.76 9.92 9.92 | 81 117 117 |
| Au5 | 2 | 4.73 10.19 10.43 | 81 119 120 |
| Au6 | 2 | 4.34 9.13 12.15 | 77 112 130 |
| Au8 | 1 | 6.61 11.71 11.72 | 96 127 127 |
| Au10 | 1 | 4.68 10.18 10.18 | 80 119 119 |
| Au11 | 1 | 4.78 10.22 10.22 | 81 119 119 |

### The modes

Dividing Φ by the square roots of the two masses gives the dynamical matrix, whose eigenvalues are the squared frequencies. Three are the crystal's rigid translations, which leaves 141 optical modes. The matrix was first split by the point group's representations, so that each mode has a label however close two frequencies lie. By symmetry the optical modes are 82A′ + 59A″, allowed in both Raman and infrared spectra.

For the highest mode the eigenvalue is 0.2444 eV/Å²/amu, and 521.47 × √0.2444 = 257.8 cm⁻¹. The number of atoms that take part is the inverse of the sum of the squares of their shares of the kinetic energy.

| Mode | cm⁻¹ | THz | Symmetry | Allowed in | Atoms taking part | Kinetic energy and motion |
| --- | --- | --- | --- | --- | --- | --- |
| 1 | 12.5 | 0.37 | A″ | Raman and infrared | 13.8 | Au 70%, Rh 29% |
| 2 | 12.5 | 0.38 | A′ | Raman and infrared | 13.8 | Au 70%, Rh 29% |
| 3 | 14.6 | 0.44 | A″ | Raman and infrared | 19.6 | Au 62%, Rh 32% |
| 4 | 14.6 | 0.44 | A′ | Raman and infrared | 19.7 | Au 62%, Rh 32% |
| 5 | 25.9 | 0.78 | A″ | Raman and infrared | 21.2 | Au 54%, Rh 39% |
| 6 | 25.9 | 0.78 | A′ | Raman and infrared | 21.2 | Au 54%, Rh 39% |
| 7 | 28.8 | 0.86 | A″ | Raman and infrared | 15.0 | Au 69%, Rh 29% |
| 8 | 28.8 | 0.86 | A′ | Raman and infrared | 15.2 | Au 69%, Rh 29% |
| 9 | 31.6 | 0.95 | A′ | Raman and infrared | 23.2 | Au 53%, Rh 45% |
| 10 | 32.3 | 0.97 | A′ | Raman and infrared | 30.1 | Rh 54%, Au 37% |
| 11 | 39.0 | 1.17 | A″ | Raman and infrared | 26.5 | Au 48%, Rh 45% |
| 12 | 39.0 | 1.17 | A′ | Raman and infrared | 26.4 | Au 48%, Rh 45% |
| 13 | 42.5 | 1.27 | A″ | Raman and infrared | 13.1 | Au 79%, Rh 20% |
| 14 | 42.6 | 1.28 | A′ | Raman and infrared | 13.1 | Au 78%, Rh 20% |
| 15 | 50.8 | 1.52 | A″ | Raman and infrared | 9.7 | Au 91% |
| 16 | 50.9 | 1.53 | A′ | Raman and infrared | 9.7 | Au 91% |
| 17 | 52.6 | 1.58 | A″ | Raman and infrared | 23.0 | Rh 50%, Au 38% |
| 18 | 52.6 | 1.58 | A′ | Raman and infrared | 23.1 | Rh 50%, Au 38% |
| 19 | 54.0 | 1.62 | A″ | Raman and infrared | 3.2 | Au 100% |
| 20 | 54.4 | 1.63 | A′ | Raman and infrared | 5.4 | Au 89% |
| 21 | 57.4 | 1.72 | A″ | Raman and infrared | 4.3 | Au 100% |
| 22 | 60.0 | 1.80 | A′ | Raman and infrared | 7.0 | Au 76%, Rh 21% |
| 23 | 62.0 | 1.86 | A″ | Raman and infrared | 20.7 | Rh 63%, Au 25% |
| 24 | 62.0 | 1.86 | A′ | Raman and infrared | 20.8 | Rh 63%, Au 25% |
| 25 | 62.4 | 1.87 | A′ | Raman and infrared | 13.7 | Au 60%, Rh 36% |
| 26 | 62.5 | 1.87 | A″ | Raman and infrared | 4.9 | Au 100% |
| 27 | 67.2 | 2.01 | A′ | Raman and infrared | 11.6 | Au 60%, Rh 37% |
| 28 | 74.9 | 2.25 | A″ | Raman and infrared | 7.8 | Rh 70%, Ge 20%; stretches Rh–Ge |
| 29 | 75.1 | 2.25 | A′ | Raman and infrared | 13.6 | Rh 72%, Ge 17%; stretches Rh–Ge |
| 30 | 76.2 | 2.28 | A″ | Raman and infrared | 7.3 | Rh 83%; stretches Rh–Ge |
| 31 | 76.4 | 2.29 | A′ | Raman and infrared | 4.5 | Rh 81%; stretches Rh–Ge |
| 32 | 80.4 | 2.41 | A′ | Raman and infrared | 2.1 | Au 100% |
| 33 | 89.0 | 2.67 | A′ | Raman and infrared | 23.4 | Au 55%, Rh 40% |
| 34 | 89.7 | 2.69 | A′ | Raman and infrared | 13.3 | Rh 79%, Ge 19% |
| 35 | 89.7 | 2.69 | A″ | Raman and infrared | 13.3 | Rh 79%, Ge 19% |
| 36 | 93.1 | 2.79 | A′ | Raman and infrared | 24.1 | Rh 47%, Au 46% |
| 37 | 97.3 | 2.92 | A″ | Raman and infrared | 21.6 | Rh 94% |
| 38 | 97.3 | 2.92 | A′ | Raman and infrared | 21.6 | Rh 94% |
| 39 | 110.4 | 3.31 | A′ | Raman and infrared | 23.2 | Au 52%, Rh 37% |
| 40 | 114.0 | 3.42 | A″ | Raman and infrared | 19.5 | Rh 85% |
| 41 | 114.0 | 3.42 | A′ | Raman and infrared | 19.4 | Rh 85% |
| 42 | 115.7 | 3.47 | A′ | Raman and infrared | 16.3 | Au 63%, Rh 35% |
| 43 | 119.4 | 3.58 | A′ | Raman and infrared | 3.8 | Ge 54%, Rh 45%; stretches Rh–Ge |
| 44 | 119.4 | 3.58 | A″ | Raman and infrared | 3.8 | Ge 54%, Rh 46%; stretches Rh–Ge |
| 45 | 125.6 | 3.77 | A′ | Raman and infrared | 6.4 | Rh 72%, Ge 28%; stretches Rh–Ge |
| 46 | 125.6 | 3.77 | A″ | Raman and infrared | 6.4 | Rh 72%, Ge 28%; stretches Rh–Ge |
| 47 | 127.3 | 3.82 | A′ | Raman and infrared | 21.6 | Au 58%, Rh 37% |
| 48 | 129.9 | 3.89 | A″ | Raman and infrared | 9.1 | Rh 58%, Ge 42%; stretches Rh–Ge |
| 49 | 129.9 | 3.89 | A′ | Raman and infrared | 9.0 | Rh 58%, Ge 41%; stretches Rh–Ge |
| 50 | 130.9 | 3.92 | A″ | Raman and infrared | 16.2 | Rh 98% |
| 51 | 130.9 | 3.92 | A′ | Raman and infrared | 16.3 | Rh 98% |
| 52 | 131.5 | 3.94 | A′ | Raman and infrared | 12.7 | Au 82%, Rh 17% |
| 53 | 134.3 | 4.03 | A′ | Raman and infrared | 1.7 | Ge 78%, Rh 21%; stretches Rh–Ge |
| 54 | 134.3 | 4.03 | A″ | Raman and infrared | 1.7 | Ge 78%, Rh 21%; stretches Rh–Ge |
| 55 | 135.9 | 4.07 | A″ | Raman and infrared | 4.3 | Rh 100%; stretches Rh–Ge |
| 56 | 141.6 | 4.25 | A′ | Raman and infrared | 8.0 | Rh 54%, Ge 41%; stretches Rh–Ge |
| 57 | 142.5 | 4.27 | A″ | Raman and infrared | 6.3 | Rh 62%, Ge 38%; stretches Rh–Ge |
| 58 | 142.5 | 4.27 | A′ | Raman and infrared | 6.3 | Rh 62%, Ge 38%; stretches Rh–Ge |
| 59 | 145.2 | 4.35 | A′ | Raman and infrared | 17.2 | Rh 96% |
| 60 | 145.3 | 4.35 | A″ | Raman and infrared | 17.2 | Rh 96% |
| 61 | 146.8 | 4.40 | A″ | Raman and infrared | 6.0 | Rh 100%; stretches Rh–Ge |
| 62 | 150.9 | 4.52 | A′ | Raman and infrared | 14.7 | Rh 66%, Ge 26%; stretches Rh–Ge |
| 63 | 151.6 | 4.54 | A′ | Raman and infrared | 7.9 | Au 100% |
| 64 | 151.6 | 4.54 | A″ | Raman and infrared | 7.9 | Au 100% |
| 65 | 155.2 | 4.65 | A′ | Raman and infrared | 9.1 | Au 95% |
| 66 | 155.3 | 4.65 | A″ | Raman and infrared | 9.0 | Au 96% |
| 67 | 155.7 | 4.67 | A′ | Raman and infrared | 6.7 | Rh 86%; stretches Rh–Ge |
| 68 | 155.7 | 4.67 | A″ | Raman and infrared | 6.6 | Rh 87%; stretches Rh–Ge |
| 69 | 157.1 | 4.71 | A′ | Raman and infrared | 4.5 | Ge 49%, Rh 47%; stretches Rh–Ge |
| 70 | 159.9 | 4.79 | A′ | Raman and infrared | 14.7 | Rh 79%, Ge 18%; stretches Rh–Ge |
| 71 | 160.0 | 4.80 | A″ | Raman and infrared | 3.8 | Rh 100%; stretches Rh–Ge |
| 72 | 161.3 | 4.84 | A″ | Raman and infrared | 16.1 | Rh 98% |
| 73 | 161.3 | 4.84 | A′ | Raman and infrared | 16.1 | Rh 98% |
| 74 | 161.8 | 4.85 | A′ | Raman and infrared | 12.3 | Au 90% |
| 75 | 161.9 | 4.85 | A″ | Raman and infrared | 12.3 | Au 90% |
| 76 | 164.2 | 4.92 | A″ | Raman and infrared | 4.6 | Rh 100%; stretches Rh–Ge |
| 77 | 167.4 | 5.02 | A″ | Raman and infrared | 26.6 | Rh 73%, Au 26% |
| 78 | 167.4 | 5.02 | A′ | Raman and infrared | 26.7 | Rh 72%, Au 28% |
| 79 | 168.4 | 5.05 | A″ | Raman and infrared | 21.0 | Au 51%, Rh 49% |
| 80 | 168.4 | 5.05 | A′ | Raman and infrared | 21.1 | Rh 50%, Au 50% |
| 81 | 171.9 | 5.15 | A″ | Raman and infrared | 21.1 | Rh 69%, Au 30% |
| 82 | 171.9 | 5.15 | A′ | Raman and infrared | 21.2 | Rh 68%, Au 31% |
| 83 | 172.7 | 5.18 | A″ | Raman and infrared | 6.9 | Rh 82%; stretches Rh–Ge |
| 84 | 172.7 | 5.18 | A′ | Raman and infrared | 6.9 | Rh 82%; stretches Rh–Ge |
| 85 | 173.4 | 5.20 | A′ | Raman and infrared | 5.2 | Ge 76%, Rh 23%; stretches Rh–Ge |
| 86 | 174.4 | 5.23 | A″ | Raman and infrared | 21.0 | Au 57%, Rh 41% |
| 87 | 174.4 | 5.23 | A′ | Raman and infrared | 21.2 | Au 56%, Rh 42% |
| 88 | 175.9 | 5.27 | A′ | Raman and infrared | 15.3 | Rh 97% |
| 89 | 175.9 | 5.27 | A″ | Raman and infrared | 15.1 | Rh 98% |
| 90 | 176.9 | 5.30 | A′ | Raman and infrared | 16.2 | Au 65%, Rh 34% |
| 91 | 176.9 | 5.30 | A″ | Raman and infrared | 15.9 | Au 67%, Rh 33% |
| 92 | 178.5 | 5.35 | A′ | Raman and infrared | 20.1 | Rh 50%, Au 49% |
| 93 | 178.5 | 5.35 | A″ | Raman and infrared | 20.1 | Rh 51%, Au 49% |
| 94 | 180.4 | 5.41 | A′ | Raman and infrared | 11.3 | Rh 54%, Ge 44%; stretches Rh–Ge |
| 95 | 182.2 | 5.46 | A″ | Raman and infrared | 14.1 | Rh 100% |
| 96 | 182.4 | 5.47 | A′ | Raman and infrared | 14.1 | Rh 100% |
| 97 | 182.7 | 5.48 | A′ | Raman and infrared | 15.1 | Rh 63%, Ge 36%; stretches Rh–Ge |
| 98 | 185.1 | 5.55 | A″ | Raman and infrared | 5.2 | Rh 100% |
| 99 | 185.4 | 5.56 | A′ | Raman and infrared | 5.3 | Rh 99% |
| 100 | 185.7 | 5.57 | A″ | Raman and infrared | 11.7 | Rh 99% |
| 101 | 185.7 | 5.57 | A′ | Raman and infrared | 11.7 | Rh 99% |
| 102 | 186.4 | 5.59 | A″ | Raman and infrared | 2.2 | Rh 100% |
| 103 | 187.2 | 5.61 | A′ | Raman and infrared | 4.7 | Rh 99% |
| 104 | 188.0 | 5.64 | A″ | Raman and infrared | 8.7 | Rh 99% |
| 105 | 188.0 | 5.64 | A′ | Raman and infrared | 8.8 | Rh 99% |
| 106 | 189.1 | 5.67 | A′ | Raman and infrared | 12.5 | Rh 96% |
| 107 | 189.1 | 5.67 | A″ | Raman and infrared | 12.4 | Rh 96% |
| 108 | 189.3 | 5.68 | A′ | Raman and infrared | 3.9 | Rh 100% |
| 109 | 191.2 | 5.73 | A′ | Raman and infrared | 2.9 | Rh 100% |
| 110 | 191.4 | 5.74 | A″ | Raman and infrared | 2.6 | Rh 100% |
| 111 | 191.9 | 5.75 | A″ | Raman and infrared | 4.3 | Rh 100% |
| 112 | 193.0 | 5.79 | A′ | Raman and infrared | 3.3 | Rh 97% |
| 113 | 194.4 | 5.83 | A″ | Raman and infrared | 15.6 | Rh 96% |
| 114 | 194.4 | 5.83 | A′ | Raman and infrared | 15.5 | Rh 96% |
| 115 | 197.6 | 5.92 | A″ | Raman and infrared | 3.2 | Rh 100% |
| 116 | 200.5 | 6.01 | A″ | Raman and infrared | 16.8 | Rh 97% |
| 117 | 200.5 | 6.01 | A′ | Raman and infrared | 16.8 | Rh 97% |
| 118 | 202.3 | 6.07 | A′ | Raman and infrared | 4.4 | Rh 68%, Ge 30%; stretches Rh–Ge |
| 119 | 204.4 | 6.13 | A′ | Raman and infrared | 16.9 | Rh 98% |
| 120 | 206.6 | 6.19 | A″ | Raman and infrared | 9.8 | Rh 98% |
| 121 | 206.6 | 6.19 | A′ | Raman and infrared | 9.8 | Rh 98% |
| 122 | 215.3 | 6.45 | A′ | Raman and infrared | 14.8 | Rh 99% |
| 123 | 215.3 | 6.45 | A″ | Raman and infrared | 14.8 | Rh 99% |
| 124 | 219.4 | 6.58 | A′ | Raman and infrared | 12.9 | Rh 99% |
| 125 | 221.3 | 6.63 | A″ | Raman and infrared | 16.7 | Rh 99% |
| 126 | 221.3 | 6.64 | A′ | Raman and infrared | 16.7 | Rh 99% |
| 127 | 225.1 | 6.75 | A″ | Raman and infrared | 13.0 | Rh 99% |
| 128 | 225.2 | 6.75 | A′ | Raman and infrared | 13.1 | Rh 99% |
| 129 | 228.3 | 6.84 | A′ | Raman and infrared | 9.9 | Rh 100% |
| 130 | 230.7 | 6.92 | A″ | Raman and infrared | 4.2 | Rh 98%; stretches Rh–Ge |
| 131 | 230.7 | 6.92 | A′ | Raman and infrared | 4.2 | Rh 98%; stretches Rh–Ge |
| 132 | 231.6 | 6.94 | A′ | Raman and infrared | 9.8 | Rh 100% |
| 133 | 236.3 | 7.08 | A′ | Raman and infrared | 6.3 | Rh 100% |
| 134 | 238.4 | 7.15 | A′ | Raman and infrared | 7.9 | Rh 97% |
| 135 | 238.7 | 7.15 | A′ | Raman and infrared | 6.0 | Rh 97% |
| 136 | 241.4 | 7.24 | A′ | Raman and infrared | 5.4 | Rh 96%; stretches Rh–Ge |
| 137 | 241.4 | 7.24 | A″ | Raman and infrared | 5.4 | Rh 96%; stretches Rh–Ge |
| 138 | 246.3 | 7.38 | A′ | Raman and infrared | 4.5 | Rh 95%; stretches Rh–Ge |
| 139 | 246.3 | 7.39 | A″ | Raman and infrared | 4.5 | Rh 95%; stretches Rh–Ge |
| 140 | 250.9 | 7.52 | A′ | Raman and infrared | 3.0 | Rh 93%; stretches Rh–Ge |
| 141 | 257.8 | 7.73 | A′ | Raman and infrared | 2.7 | Rh 96%; stretches Rh–Ge |

The eigenvectors of the lowest and highest modes follow, weighted by mass and of unit length, with one partner of any degenerate set:

| Atom | 12 cm⁻¹ (A″) | 13 cm⁻¹ (A′) | 15 cm⁻¹ (A″) | 251 cm⁻¹ (A′) | 258 cm⁻¹ (A′) |
| --- | --- | --- | --- | --- | --- |
| Ge1 | 0.012 0.012 0.000 | 0.012 -0.012 0.000 | 0.106 0.106 0.000 | 0.000 0.000 -0.028 | 0.000 0.000 0.014 |
| Ge2 | 0.020 0.020 0.000 | 0.021 -0.021 0.000 | 0.098 0.098 0.000 | -0.001 0.001 -0.096 | 0.001 -0.001 0.197 |
| Ge3 | 0.051 0.051 0.000 | 0.051 -0.051 0.000 | 0.053 0.053 0.000 | 0.000 0.000 0.046 | 0.000 0.000 -0.002 |
| Ge4 | 0.036 0.036 0.000 | 0.036 -0.036 0.000 | 0.078 0.078 0.000 | 0.001 -0.001 0.231 | 0.000 0.000 0.041 |
| Rh1 | 0.033 0.028 0.000 | 0.034 -0.028 0.000 | 0.105 0.110 0.000 | 0.002 0.002 -0.145 | -0.001 -0.001 -0.295 |
| Rh2 | -0.008 -0.008 0.000 | -0.007 0.007 0.000 | 0.135 0.135 0.000 | 0.000 0.000 0.000 | 0.000 0.000 0.047 |
| Rh3 | 0.073 0.073 0.000 | 0.073 -0.073 0.000 | -0.081 -0.082 0.000 | 0.000 0.000 -0.001 | 0.000 0.000 0.001 |
| Rh4 | 0.012 0.010 0.000 | 0.012 -0.010 0.000 | 0.126 0.126 0.000 | 0.001 0.002 0.115 | -0.002 -0.002 -0.260 |
| Rh5 | 0.043 0.043 0.000 | 0.043 -0.043 0.000 | 0.092 0.092 0.000 | -0.001 0.001 0.744 | 0.000 0.000 0.205 |
| Rh6 | 0.079 0.078 0.000 | 0.078 -0.078 0.000 | -0.064 -0.063 0.000 | 0.000 0.000 -0.001 | 0.000 0.000 0.000 |
| Rh7 | 0.082 0.082 0.000 | 0.082 -0.082 0.000 | -0.027 -0.027 0.000 | 0.000 0.000 -0.006 | 0.000 0.000 -0.002 |
| Rh8 | 0.077 0.077 0.000 | 0.078 -0.077 0.000 | 0.015 0.015 0.000 | 0.000 0.000 0.003 | 0.000 0.000 0.004 |
| Rh9 | 0.080 0.080 0.000 | 0.080 -0.080 0.000 | -0.051 -0.051 0.000 | 0.000 0.000 0.002 | 0.000 0.000 0.001 |
| Rh10 | 0.081 0.082 0.000 | 0.081 -0.082 0.000 | -0.013 -0.013 0.000 | 0.000 0.000 0.003 | 0.000 0.000 0.000 |
| Rh11 | 0.074 0.074 0.000 | 0.074 -0.074 0.000 | 0.027 0.027 0.000 | 0.000 0.000 0.011 | 0.000 0.000 0.000 |
| Rh12 | 0.051 0.051 0.000 | 0.051 -0.051 0.000 | 0.082 0.080 0.000 | -0.001 -0.002 -0.295 | 0.000 0.000 -0.075 |
| Rh13 | 0.082 0.082 0.000 | 0.082 -0.082 0.000 | -0.039 -0.039 0.000 | 0.000 0.000 0.001 | 0.000 0.000 0.000 |
| Rh14 | 0.080 0.080 0.000 | 0.080 -0.080 0.000 | 0.001 0.001 0.000 | 0.000 0.000 0.002 | 0.000 0.000 0.000 |
| Rh15 | 0.071 0.069 0.000 | 0.071 -0.069 0.000 | 0.037 0.041 0.000 | 0.000 -0.001 -0.076 | 0.000 0.000 -0.026 |
| Rh16 | 0.076 0.076 0.000 | 0.076 -0.076 0.000 | -0.074 -0.074 0.000 | 0.000 0.000 0.000 | 0.000 0.000 -0.001 |
| Rh17 | 0.028 0.033 0.000 | 0.028 -0.034 0.000 | 0.110 0.105 0.000 | -0.002 -0.002 -0.145 | 0.001 0.001 -0.295 |
| Rh18 | 0.020 0.020 0.000 | 0.020 -0.020 0.000 | 0.118 0.118 0.000 | 0.001 -0.001 -0.302 | -0.001 0.001 0.767 |
| Rh19 | 0.073 0.073 0.000 | 0.073 -0.073 0.000 | -0.082 -0.081 0.000 | 0.000 0.000 -0.001 | 0.000 0.000 0.001 |
| Rh20 | 0.010 0.012 0.000 | 0.010 -0.012 0.000 | 0.126 0.126 0.000 | -0.002 -0.001 0.115 | 0.002 0.002 -0.260 |
| Rh21 | 0.078 0.079 0.000 | 0.078 -0.078 0.000 | -0.063 -0.064 0.000 | 0.000 0.000 -0.001 | 0.000 0.000 0.000 |
| Rh22 | 0.082 0.082 0.000 | 0.082 -0.082 0.000 | -0.026 -0.026 0.000 | 0.000 0.000 0.000 | 0.000 0.000 0.001 |
| Rh23 | 0.077 0.077 0.000 | 0.077 -0.078 0.000 | 0.015 0.015 0.000 | 0.000 0.000 0.003 | 0.000 0.000 0.004 |
| Rh24 | 0.060 0.060 0.000 | 0.060 -0.060 0.000 | 0.063 0.063 0.000 | -0.001 0.001 0.185 | 0.000 0.000 0.079 |
| Rh25 | 0.081 0.081 0.000 | 0.081 -0.081 0.000 | -0.052 -0.052 0.000 | 0.000 0.000 -0.002 | 0.000 0.000 0.000 |
| Rh26 | 0.082 0.081 0.000 | 0.082 -0.081 0.000 | -0.013 -0.013 0.000 | 0.000 0.000 0.003 | 0.000 0.000 0.000 |
| Rh27 | 0.074 0.074 0.000 | 0.074 -0.074 0.000 | 0.028 0.028 0.000 | 0.000 0.000 0.036 | 0.000 0.000 0.006 |
| Rh28 | 0.051 0.051 0.000 | 0.051 -0.051 0.000 | 0.080 0.082 0.000 | 0.002 0.001 -0.295 | 0.000 0.000 -0.075 |
| Rh29 | 0.082 0.082 0.000 | 0.082 -0.082 0.000 | -0.039 -0.039 0.000 | 0.000 0.000 0.001 | 0.000 0.000 0.000 |
| Rh30 | 0.080 0.080 0.000 | 0.080 -0.080 0.000 | 0.001 0.001 0.000 | 0.000 0.000 -0.013 | 0.000 0.000 -0.003 |
| Rh31 | 0.069 0.071 0.000 | 0.069 -0.071 0.000 | 0.041 0.037 0.000 | 0.001 0.000 -0.076 | 0.000 0.000 -0.026 |
| Rh32 | 0.076 0.076 0.000 | 0.075 -0.075 0.000 | -0.074 -0.074 0.000 | 0.000 0.000 0.002 | 0.000 0.000 -0.001 |
| Au1 | -0.262 -0.263 0.000 | -0.262 0.263 0.000 | -0.043 -0.050 0.000 | 0.000 0.000 0.000 | 0.000 0.000 0.000 |
| Au2 | 0.075 0.075 0.000 | 0.074 -0.074 0.000 | -0.146 -0.146 0.000 | 0.000 0.000 0.000 | 0.000 0.000 0.000 |
| Au3 | -0.196 -0.196 0.000 | -0.196 0.196 0.000 | -0.185 -0.185 0.000 | 0.000 0.000 0.000 | 0.000 0.000 0.000 |
| Au4 | -0.220 -0.220 0.000 | -0.219 0.219 0.000 | 0.109 0.109 0.000 | 0.000 0.000 -0.001 | 0.000 0.000 0.001 |
| Au5 | -0.054 -0.053 0.000 | -0.055 0.054 0.000 | -0.214 -0.215 0.000 | 0.000 0.000 0.000 | 0.000 0.000 0.000 |
| Au6 | -0.112 -0.104 0.000 | -0.112 0.104 0.000 | 0.198 0.195 0.000 | 0.000 0.000 0.001 | 0.000 0.000 -0.004 |
| Au7 | -0.263 -0.262 0.000 | -0.263 0.262 0.000 | -0.050 -0.043 0.000 | 0.000 0.000 0.000 | 0.000 0.000 0.000 |
| Au8 | 0.075 0.075 0.000 | 0.074 -0.074 0.000 | -0.147 -0.147 0.000 | 0.000 0.000 0.000 | 0.000 0.000 0.000 |
| Au9 | -0.104 -0.112 0.000 | -0.104 0.112 0.000 | 0.195 0.198 0.000 | 0.000 0.000 0.001 | 0.000 0.000 -0.004 |
| Au10 | -0.198 -0.198 0.000 | -0.198 0.198 0.000 | -0.185 -0.185 0.000 | 0.000 0.000 0.000 | 0.000 0.000 0.000 |
| Au11 | -0.213 -0.213 0.000 | -0.213 0.213 0.000 | 0.116 0.116 0.000 | 0.000 0.000 0.000 | 0.000 0.000 0.001 |
| Au12 | -0.053 -0.054 0.000 | -0.054 0.055 0.000 | -0.215 -0.214 0.000 | 0.000 0.000 0.000 | 0.000 0.000 0.000 |

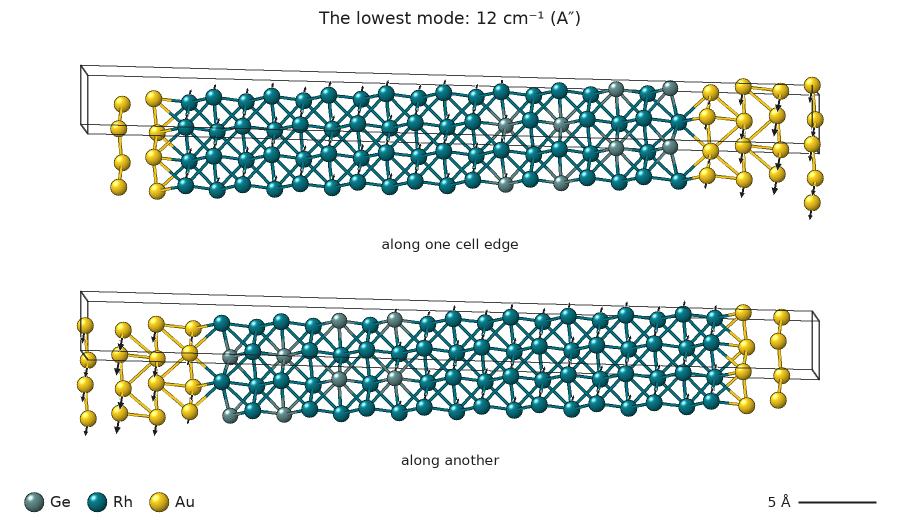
The lowest mode of polymorph S1 of GeRh8Au3, at 12 cm⁻¹ (A″). Its kinetic energy and motion: Au 70%, Rh 29%. The arrows give the atoms' displacements, much enlarged and seen along two edges of the cell. Those under 15% of the largest are left out.

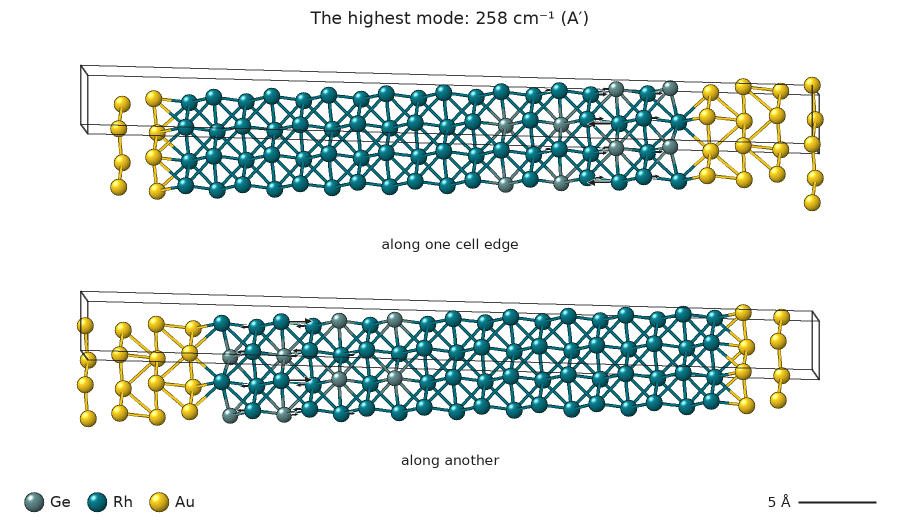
The highest mode of polymorph S1 of GeRh8Au3, at 258 cm⁻¹ (A′). Its kinetic energy and motion: Rh 96%; stretches Rh–Ge. The arrows give the atoms' displacements, much enlarged and seen along two edges of the cell. Those under 15% of the largest are left out.

### Convergence and error bars

To test the settings, a mode was frozen in, by 0.03 Å for the atom that moves most, in both senses. The table has its normal coordinate Q in Å √amu, and the returned forces projected on it, in eV/(Å √amu). The frequency is 521.47 times the root of (F₋ − F₊)/2Q.

| Mode | k-mesh | Cutoff (eV) | Q | F₊ | F₋ | cm⁻¹ |
| --- | --- | --- | --- | --- | --- | --- |
| 12 cm⁻¹ (A″) | 9×9×1 | 500 | 1.13367 | -0.000650 | 0.000650 | 12.48 |
| 12 cm⁻¹ (A″) | 14×14×1 | 500 | 1.13367 | -0.000648 | 0.000648 | 12.47 |
| 12 cm⁻¹ (A″) | 9×9×1 | 650 | 1.13367 | -0.000651 | 0.000651 | 12.50 |
| 258 cm⁻¹ (A′) | 9×9×1 | 500 | 0.39703 | -0.096960 | 0.097202 | 257.86 |
| 258 cm⁻¹ (A′) | 14×14×1 | 500 | 0.39703 | -0.096622 | 0.097467 | 257.81 |
| 258 cm⁻¹ (A′) | 9×9×1 | 650 | 0.39703 | -0.096958 | 0.097172 | 257.84 |

So the mode at 12 cm⁻¹ (A″) moves by 0.02 for the finer mesh, 0.01 for the higher cutoff, 0.00 for freezing the mode in place of single atoms and 0.03 for the noise in the force constants, which add in quadrature to ±0.1 cm⁻¹.

So the mode at 258 cm⁻¹ (A′) moves by 0.05 for the finer mesh, 0.02 for the higher cutoff, 0.09 for freezing the mode in place of single atoms and 0.00 for the noise in the force constants, which add in quadrature to ±0.2 cm⁻¹.

The error bars are numerical, and rounded up. They leave out the functional's own error, which is usually the larger, and all effects of temperature.

### Against the learned potential

The search for structures calculated the same modes in its learned interatomic potential, which is neither PET-MAD nor PET-OMat, and returned the frequencies in the last column.

| Place | DFT (cm⁻¹) | Potential (cm⁻¹) |
| --- | --- | --- |
| 1 | 12 | 15 |
| 2 | 13 | 15 |
| 3 | 15 | 17 |
| 4 | 15 | 17 |
| 5 | 26 | 31 |
| 6 | 26 | 31 |
| 7 | 29 | 31 |
| 8 | 29 | 32 |
| 9 | 32 | 32 |
| 10 | 32 | 32 |
| 11 | 39 | 45 |
| 12 | 39 | 45 |
| 13 | 43 | 48 |
| 14 | 43 | 48 |
| 15 | 51 | 57 |
| 16 | 51 | 57 |
| 17 | 53 | 61 |
| 18 | 53 | 61 |
| 19 | 54 | 61 |
| 20 | 54 | 63 |
| 21 | 57 | 65 |
| 22 | 60 | 65 |
| 23 | 62 | 67 |
| 24 | 62 | 71 |
| 25 | 62 | 71 |
| 26 | 62 | 75 |
| 27 | 67 | 75 |
| 28 | 75 | 76 |
| 29 | 75 | 76 |
| 30 | 76 | 89 |
| 31 | 76 | 89 |
| 32 | 80 | 89 |
| 33 | 89 | 89 |
| 34 | 90 | 93 |
| 35 | 90 | 95 |
| 36 | 93 | 95 |
| 37 | 97 | 97 |
| 38 | 97 | 97 |
| 39 | 110 | 112 |
| 40 | 114 | 113 |
| 41 | 114 | 113 |
| 42 | 116 | 118 |
| 43 | 119 | 124 |
| 44 | 119 | 124 |
| 45 | 126 | 128 |
| 46 | 126 | 128 |
| 47 | 127 | 131 |
| 48 | 130 | 131 |
| 49 | 130 | 131 |
| 50 | 131 | 133 |
| 51 | 131 | 133 |
| 52 | 132 | 136 |
| 53 | 134 | 137 |
| 54 | 134 | 137 |
| 55 | 136 | 138 |
| 56 | 142 | 142 |
| 57 | 143 | 145 |
| 58 | 143 | 145 |
| 59 | 145 | 147 |
| 60 | 145 | 147 |
| 61 | 147 | 147 |
| 62 | 151 | 148 |
| 63 | 152 | 148 |
| 64 | 152 | 149 |
| 65 | 155 | 152 |
| 66 | 155 | 152 |
| 67 | 156 | 153 |
| 68 | 156 | 153 |
| 69 | 157 | 155 |
| 70 | 160 | 158 |
| 71 | 160 | 159 |
| 72 | 161 | 160 |
| 73 | 161 | 160 |
| 74 | 162 | 161 |
| 75 | 162 | 162 |
| 76 | 164 | 162 |
| 77 | 167 | 167 |
| 78 | 167 | 167 |
| 79 | 168 | 169 |
| 80 | 168 | 169 |
| 81 | 172 | 171 |
| 82 | 172 | 172 |
| 83 | 173 | 172 |
| 84 | 173 | 173 |
| 85 | 173 | 173 |
| 86 | 174 | 173 |
| 87 | 174 | 173 |
| 88 | 176 | 175 |
| 89 | 176 | 175 |
| 90 | 177 | 177 |
| 91 | 177 | 178 |
| 92 | 178 | 178 |
| 93 | 178 | 179 |
| 94 | 180 | 180 |
| 95 | 182 | 180 |
| 96 | 182 | 181 |
| 97 | 183 | 181 |
| 98 | 185 | 184 |
| 99 | 185 | 184 |
| 100 | 186 | 185 |
| 101 | 186 | 185 |
| 102 | 186 | 185 |
| 103 | 187 | 185 |
| 104 | 188 | 186 |
| 105 | 188 | 186 |
| 106 | 189 | 187 |
| 107 | 189 | 187 |
| 108 | 189 | 187 |
| 109 | 191 | 188 |
| 110 | 191 | 188 |
| 111 | 192 | 190 |
| 112 | 193 | 193 |
| 113 | 194 | 193 |
| 114 | 194 | 199 |
| 115 | 198 | 199 |
| 116 | 200 | 199 |
| 117 | 201 | 205 |
| 118 | 202 | 205 |
| 119 | 204 | 206 |
| 120 | 207 | 212 |
| 121 | 207 | 212 |
| 122 | 215 | 216 |
| 123 | 215 | 219 |
| 124 | 219 | 219 |
| 125 | 221 | 224 |
| 126 | 221 | 224 |
| 127 | 225 | 227 |
| 128 | 225 | 227 |
| 129 | 228 | 227 |
| 130 | 231 | 228 |
| 131 | 231 | 228 |
| 132 | 232 | 233 |
| 133 | 236 | 233 |
| 134 | 238 | 235 |
| 135 | 239 | 238 |
| 136 | 241 | 244 |
| 137 | 241 | 245 |
| 138 | 246 | 248 |
| 139 | 246 | 248 |
| 140 | 251 | 248 |
| 141 | 258 | 257 |

Paired in order of frequency, the learned potential's 141 optical modes differ from DFT's by 4 cm⁻¹ in root mean square, and by 13 at most. Above 100 cm⁻¹ the potential is 0.2% lower at the median. Its lowest is 15 cm⁻¹ and its highest 257. Each method is on its own relaxed cell.

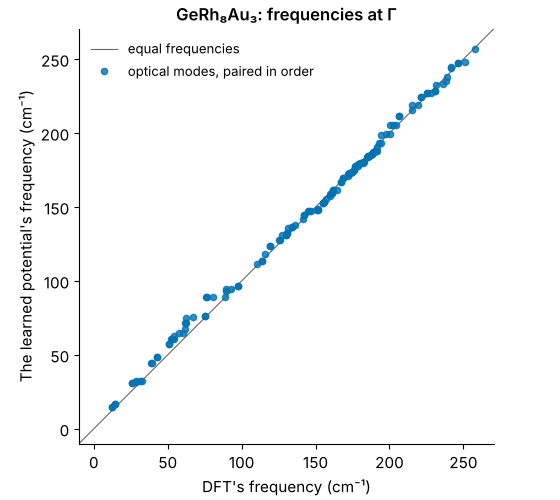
The optical frequencies at Γ of polymorph S1 of GeRh8Au3, in the learned potential against DFT, paired in order of frequency and not by symmetry. An imaginary frequency is drawn as negative.


```
Our DFT code, r²SCAN+rVV10, a relaxation of the cell and the atoms: 48 atoms (Cm at rest), 9×9×1 k-points, 500 eV, 16 s on one NVIDIA H100 GPU
Our DFT code, r²SCAN+rVV10, the forces and stress at rest: 48 atoms (Cm at rest), 9×9×1 k-points, 500 eV, 7 s on one NVIDIA H100 GPU
Our DFT code, r²SCAN+rVV10, the forces of a displaced cell: 48 atoms (Cm at rest), 9×9×1 k-points, 500 eV, 9 s (median of 168 runs) on one NVIDIA H100 GPU
Our DFT code, r²SCAN+rVV10, the forces of a frozen mode: 48 atoms (Cm at rest), 9×9×1 k-points, 500 eV, 8 s (median of 4 runs) on one NVIDIA H100 GPU
Our DFT code, r²SCAN+rVV10, the forces of a frozen mode: 48 atoms (Cm at rest), 14×14×1 k-points, 500 eV, 14 s (median of 4 runs) on one NVIDIA H100 GPU
Our DFT code, r²SCAN+rVV10, the forces of a frozen mode: 48 atoms (Cm at rest), 9×9×1 k-points, 650 eV, 10 s (median of 4 runs) on one NVIDIA H100 GPU
```

### Limits

Only Γ was calculated, so these modes say nothing of distortions that enlarge the cell. They are harmonic, at 0 K.

## The vibrations under pressure: polymorph S1 of GeRh8Au3

The modes are from r²SCAN+rVV10, in our DFT code. The log of the vibrations tells of the occupations.

Pressure shortens bonds and usually raises their frequencies, and a mode that falls instead may point to a coming distortion. The elastic constants and the atoms' shifts under strain, from strained cells, gave the cell and the atoms for a small pressure of each sign. Each of those cells then had its force constants calculated as the relaxed one had, by displacements of 0.015 Å in r²SCAN+rVV10, in our DFT code.

The relaxed cell was strained in each of the six ways, in both senses, with the atoms held at their fractional places. The stress in GPa, positive in tension, and the forces in eV/Å are from r²SCAN+rVV10 on a mesh of 10×10×1 k-points. Shears are engineering strains, and tensors are listed as xx, yy, zz, yz, xz and xy. Our DFT code returned:

```
strain xx +1%
stress 3.4038 1.9557 1.6622 0.0033 -0.0023 -0.0074
Ge1 0.00068 -0.00078 0.05987
Ge2 0.00022 -0.00015 0.00004
Ge3 0.00118 -0.00111 0.00658
Ge4 -0.00026 0.00024 0.00265
Rh1 -0.00214 -0.00073 0.09166
Rh2 0.00063 -0.00053 0.00200
Rh3 -0.00034 0.00083 -0.02350
Rh4 -0.00122 -0.00069 -0.03131
Rh5 0.00101 -0.00083 0.01123
Rh6 0.00056 0.00039 0.00403
Rh7 -0.00030 0.00059 -0.01110
Rh8 -0.00019 -0.00010 -0.01360
Rh9 0.00022 -0.00032 -0.01290
Rh10 -0.00015 -0.00010 0.01346
Rh11 -0.00270 0.00288 0.01032
Rh12 0.00142 0.00021 -0.00862
Rh13 -0.00060 0.00017 0.01556
Rh14 -0.00045 0.00032 0.00907
Rh15 -0.00142 -0.00053 0.02957
Rh16 0.00015 -0.00040 0.02772
Rh17 0.00048 0.00218 -0.08632
Rh18 -0.00064 0.00096 -0.00708
Rh19 -0.00088 0.00062 -0.03616
Rh20 0.00065 0.00110 0.03626
Rh21 -0.00014 -0.00090 0.00655
Rh22 0.00085 -0.00116 -0.02221
Rh23 -0.00002 0.00031 -0.01622
Rh24 -0.00036 -0.00012 0.01911
Rh25 -0.00027 0.00050 -0.00790
Rh26 -0.00004 0.00032 0.01349
Rh27 0.00238 -0.00281 0.01146
Rh28 -0.00013 -0.00165 -0.01152
Rh29 -0.00007 0.00054 0.01696
Rh30 0.00070 -0.00067 -0.01119
Rh31 0.00067 0.00189 -0.06091
Rh32 -0.00006 0.00027 0.01244
Au1 0.00025 0.00019 0.00421
Au2 0.00045 -0.00048 -0.01332
Au3 -0.00058 0.00062 0.00597
Au4 0.00020 -0.00025 0.00436
Au5 -0.00029 -0.00044 -0.00479
Au6 0.00179 0.00104 -0.02562
Au7 -0.00026 -0.00019 -0.01062
Au8 -0.00079 0.00079 -0.01587
Au9 -0.00107 -0.00189 0.01305
Au10 0.00059 -0.00063 -0.00113
Au11 -0.00014 0.00016 0.01644
Au12 0.00043 0.00035 -0.01223

strain xx -1%
stress -3.6034 -2.0912 -2.0095 0.0023 -0.0036 -0.0080
Ge1 0.00053 -0.00045 -0.04608
Ge2 0.00013 -0.00021 0.00923
Ge3 0.00126 -0.00130 0.00977
Ge4 -0.00021 0.00022 -0.01389
Rh1 -0.00244 -0.00068 -0.09110
Rh2 0.00085 -0.00092 -0.00212
Rh3 -0.00068 0.00105 0.03359
Rh4 -0.00133 -0.00082 0.02855
Rh5 0.00061 -0.00081 0.00194
Rh6 0.00094 0.00015 0.01000
Rh7 -0.00064 0.00036 -0.01311
Rh8 -0.00026 0.00004 -0.00846
Rh9 0.00029 -0.00015 -0.00772
Rh10 -0.00036 0.00002 0.01599
Rh11 -0.00336 0.00317 -0.00124
Rh12 0.00188 0.00019 0.00549
Rh13 -0.00062 -0.00003 0.02036
Rh14 -0.00039 0.00056 0.00053
Rh15 -0.00218 -0.00073 -0.05638
Rh16 0.00040 -0.00015 -0.01840
Rh17 0.00089 0.00242 0.09675
Rh18 -0.00074 0.00046 0.00244
Rh19 -0.00097 0.00035 0.04632
Rh20 0.00089 0.00144 -0.04457
Rh21 -0.00045 -0.00057 0.00741
Rh22 0.00122 -0.00092 -0.02937
Rh23 0.00007 0.00016 -0.00583
Rh24 0.00011 0.00032 -0.00985
Rh25 -0.00048 0.00021 -0.00333
Rh26 0.00015 0.00015 0.01559
Rh27 0.00323 -0.00284 -0.00403
Rh28 -0.00032 -0.00157 0.00880
Rh29 -0.00008 0.00071 0.01965
Rh30 0.00077 -0.00080 -0.01019
Rh31 0.00058 0.00172 0.03968
Rh32 -0.00017 -0.00005 -0.03556
Au1 0.00026 0.00030 -0.01144
Au2 0.00059 -0.00057 0.01575
Au3 -0.00067 0.00064 0.01109
Au4 0.00020 -0.00013 0.00709
Au5 -0.00039 -0.00043 -0.00986
Au6 0.00220 0.00123 0.01812
Au7 -0.00025 -0.00031 0.00489
Au8 -0.00093 0.00094 0.00890
Au9 -0.00119 -0.00212 -0.02437
Au10 0.00068 -0.00064 -0.00348
Au11 -0.00008 0.00006 0.01357
Au12 0.00044 0.00031 -0.00127

strain yy +1%
stress 1.9557 3.4038 1.6622 0.0023 -0.0033 -0.0074
Ge1 0.00078 -0.00068 0.05987
Ge2 0.00015 -0.00022 0.00004
Ge3 0.00111 -0.00118 0.00658
Ge4 -0.00024 0.00026 0.00265
Rh1 -0.00218 -0.00048 -0.08632
Rh2 0.00053 -0.00063 0.00200
Rh3 -0.00062 0.00088 -0.03616
Rh4 -0.00110 -0.00065 0.03626
Rh5 0.00083 -0.00101 0.01123
Rh6 0.00090 0.00014 0.00655
Rh7 -0.00059 0.00030 -0.01110
Rh8 -0.00031 0.00002 -0.01622
Rh9 0.00032 -0.00022 -0.01290
Rh10 -0.00032 0.00004 0.01349
Rh11 -0.00288 0.00270 0.01032
Rh12 0.00165 0.00013 -0.01152
Rh13 -0.00054 0.00007 0.01696
Rh14 -0.00032 0.00045 0.00907
Rh15 -0.00189 -0.00067 -0.06091
Rh16 0.00040 -0.00015 0.02772
Rh17 0.00073 0.00214 0.09166
Rh18 -0.00096 0.00064 -0.00708
Rh19 -0.00083 0.00034 -0.02350
Rh20 0.00069 0.00122 -0.03131
Rh21 -0.00039 -0.00056 0.00403
Rh22 0.00116 -0.00085 -0.02221
Rh23 0.00010 0.00019 -0.01360
Rh24 0.00012 0.00036 0.01911
Rh25 -0.00050 0.00027 -0.00790
Rh26 0.00010 0.00015 0.01346
Rh27 0.00281 -0.00238 0.01146
Rh28 -0.00021 -0.00142 -0.00862
Rh29 -0.00017 0.00060 0.01556
Rh30 0.00067 -0.00070 -0.01119
Rh31 0.00053 0.00142 0.02957
Rh32 -0.00027 0.00006 0.01244
Au1 0.00019 0.00026 -0.01061
Au2 0.00048 -0.00045 -0.01332
Au3 -0.00062 0.00058 0.00597
Au4 0.00025 -0.00020 0.00436
Au5 -0.00035 -0.00043 -0.01223
Au6 0.00189 0.00107 0.01305
Au7 -0.00019 -0.00025 0.00421
Au8 -0.00079 0.00079 -0.01587
Au9 -0.00104 -0.00179 -0.02562
Au10 0.00063 -0.00059 -0.00112
Au11 -0.00016 0.00014 0.01644
Au12 0.00044 0.00029 -0.00479

strain yy -1%
stress -2.0912 -3.6034 -2.0095 0.0036 -0.0023 -0.0080
Ge1 0.00045 -0.00053 -0.04608
Ge2 0.00021 -0.00013 0.00923
Ge3 0.00130 -0.00126 0.00977
Ge4 -0.00022 0.00021 -0.01389
Rh1 -0.00242 -0.00089 0.09675
Rh2 0.00092 -0.00085 -0.00212
Rh3 -0.00035 0.00097 0.04632
Rh4 -0.00144 -0.00089 -0.04457
Rh5 0.00081 -0.00061 0.00194
Rh6 0.00057 0.00045 0.00741
Rh7 -0.00036 0.00064 -0.01311
Rh8 -0.00016 -0.00007 -0.00583
Rh9 0.00015 -0.00029 -0.00772
Rh10 -0.00015 -0.00015 0.01559
Rh11 -0.00317 0.00336 -0.00124
Rh12 0.00157 0.00032 0.00880
Rh13 -0.00071 0.00008 0.01965
Rh14 -0.00056 0.00039 0.00053
Rh15 -0.00172 -0.00058 0.03968
Rh16 0.00015 -0.00040 -0.01840
Rh17 0.00068 0.00244 -0.09110
Rh18 -0.00046 0.00074 0.00244
Rh19 -0.00105 0.00068 0.03359
Rh20 0.00082 0.00133 0.02855
Rh21 -0.00015 -0.00094 0.01000
Rh22 0.00092 -0.00122 -0.02937
Rh23 -0.00004 0.00026 -0.00846
Rh24 -0.00032 -0.00011 -0.00985
Rh25 -0.00021 0.00048 -0.00333
Rh26 -0.00002 0.00036 0.01599
Rh27 0.00284 -0.00323 -0.00403
Rh28 -0.00019 -0.00188 0.00549
Rh29 0.00003 0.00062 0.02036
Rh30 0.00080 -0.00077 -0.01019
Rh31 0.00073 0.00218 -0.05638
Rh32 0.00005 0.00017 -0.03556
Au1 0.00031 0.00025 0.00489
Au2 0.00057 -0.00059 0.01575
Au3 -0.00064 0.00067 0.01109
Au4 0.00013 -0.00020 0.00709
Au5 -0.00031 -0.00044 -0.00127
Au6 0.00212 0.00119 -0.02437
Au7 -0.00030 -0.00026 -0.01144
Au8 -0.00094 0.00093 0.00890
Au9 -0.00123 -0.00220 0.01812
Au10 0.00064 -0.00068 -0.00348
Au11 -0.00006 0.00008 0.01357
Au12 0.00043 0.00039 -0.00986

strain zz +1%
stress 1.7749 1.7749 3.1869 0.0020 -0.0020 -0.0074
Ge1 0.00057 -0.00057 0.11817
Ge2 0.00020 -0.00020 -0.01172
Ge3 0.00115 -0.00115 -0.01607
Ge4 -0.00023 0.00023 0.03750
Rh1 -0.00232 -0.00077 -0.00783
Rh2 0.00061 -0.00061 0.05734
Rh3 -0.00049 0.00086 -0.07135
Rh4 -0.00123 -0.00089 0.01311
Rh5 0.00067 -0.00067 -0.01736
Rh6 0.00068 0.00029 0.00837
Rh7 -0.00044 0.00044 -0.01548
Rh8 -0.00015 0.00003 -0.01357
Rh9 0.00018 -0.00018 -0.00657
Rh10 -0.00029 -0.00016 0.01608
Rh11 -0.00310 0.00310 0.00238
Rh12 0.00152 0.00024 -0.00819
Rh13 -0.00063 -0.00001 0.01767
Rh14 -0.00047 0.00047 0.00522
Rh15 -0.00181 -0.00061 0.04416
Rh16 0.00023 -0.00023 0.00355
Rh17 0.00077 0.00232 -0.00783
Rh18 -0.00057 0.00057 0.00960
Rh19 -0.00086 0.00049 -0.07135
Rh20 0.00089 0.00123 0.01311
Rh21 -0.00029 -0.00068 0.00837
Rh22 0.00094 -0.00094 -0.01937
Rh23 -0.00003 0.00015 -0.01357
Rh24 0.00002 -0.00002 -0.00660
Rh25 -0.00027 0.00027 -0.00863
Rh26 0.00016 0.00029 0.01608
Rh27 0.00283 -0.00283 0.00283
Rh28 -0.00024 -0.00152 -0.00819
Rh29 0.00001 0.00063 0.01767
Rh30 0.00074 -0.00074 -0.01254
Rh31 0.00061 0.00181 0.04416
Rh32 -0.00004 0.00004 -0.01875
Au1 0.00029 0.00031 -0.00494
Au2 0.00060 -0.00060 -0.03059
Au3 -0.00062 0.00062 0.00862
Au4 0.00012 -0.00012 -0.02428
Au5 -0.00032 -0.00042 -0.00626
Au6 0.00204 0.00125 -0.02032
Au7 -0.00031 -0.00029 -0.00494
Au8 -0.00086 0.00086 -0.04063
Au9 -0.00125 -0.00204 -0.02032
Au10 0.00065 -0.00065 0.00249
Au11 -0.00006 0.00006 0.04696
Au12 0.00042 0.00032 -0.00626

strain zz -1%
stress -1.8958 -1.8958 -3.6156 0.0039 -0.0039 -0.0082
Ge1 0.00067 -0.00067 -0.10491
Ge2 0.00015 -0.00015 0.02101
Ge3 0.00127 -0.00127 0.03296
Ge4 -0.00024 0.00024 -0.04837
Rh1 -0.00223 -0.00055 0.01378
Rh2 0.00088 -0.00088 -0.05893
Rh3 -0.00055 0.00097 0.08126
Rh4 -0.00136 -0.00065 -0.01939
Rh5 0.00095 -0.00095 0.03102
Rh6 0.00079 0.00028 0.00486
Rh7 -0.00049 0.00049 -0.00868
Rh8 -0.00036 -0.00010 -0.00871
Rh9 0.00034 -0.00034 -0.01472
Rh10 -0.00024 0.00004 0.01372
Rh11 -0.00293 0.00293 0.00831
Rh12 0.00181 0.00020 0.00412
Rh13 -0.00057 0.00018 0.01757
Rh14 -0.00039 0.00039 0.00438
Rh15 -0.00180 -0.00063 -0.07012
Rh16 0.00029 -0.00029 0.00838
Rh17 0.00055 0.00223 0.01378
Rh18 -0.00081 0.00081 -0.01551
Rh19 -0.00097 0.00055 0.08126
Rh20 0.00065 0.00136 -0.01939
Rh21 -0.00028 -0.00079 0.00486
Rh22 0.00113 -0.00113 -0.03114
Rh23 0.00010 0.00036 -0.00871
Rh24 -0.00026 0.00026 0.01589
Rh25 -0.00049 0.00049 -0.00171
Rh26 -0.00004 0.00024 0.01372
Rh27 0.00281 -0.00281 0.00425
Rh28 -0.00020 -0.00181 0.00412
Rh29 -0.00018 0.00057 0.01757
Rh30 0.00077 -0.00077 -0.00819
Rh31 0.00063 0.00180 -0.07012
Rh32 -0.00014 0.00014 -0.00247
Au1 0.00022 0.00018 -0.00113
Au2 0.00043 -0.00043 0.03289
Au3 -0.00063 0.00063 0.00849
Au4 0.00029 -0.00029 0.03736
Au5 -0.00034 -0.00044 -0.00849
Au6 0.00194 0.00101 0.01357
Au7 -0.00018 -0.00022 -0.00113
Au8 -0.00086 0.00086 0.03404
Au9 -0.00101 -0.00194 0.01357
Au10 0.00062 -0.00062 -0.00630
Au11 -0.00017 0.00017 -0.02020
Au12 0.00044 0.00034 -0.00849

strain yz +2%
stress 0.0034 -0.1448 -0.2674 2.5128 -0.0040 -0.0087
Ge1 0.00037 0.12644 0.00246
Ge2 0.00020 -0.00745 0.00499
Ge3 0.00130 -0.00343 0.00736
Ge4 -0.00030 0.02597 -0.00777
Rh1 -0.00135 -0.13587 0.01242
Rh2 0.00109 0.08195 -0.00432
Rh3 -0.00035 -0.12915 0.01224
Rh4 -0.00123 0.07153 -0.00588
Rh5 0.00032 0.02329 0.00676
Rh6 0.00074 0.00977 0.00504
Rh7 -0.00032 -0.00295 -0.01236
Rh8 -0.00034 -0.00670 -0.01086
Rh9 0.00030 0.00188 -0.01184
Rh10 -0.00003 -0.00251 0.01545
Rh11 -0.00266 0.03327 0.00143
Rh12 0.00171 -0.02532 -0.00111
Rh13 -0.00057 -0.00483 0.01649
Rh14 -0.00073 -0.00320 0.00807
Rh15 -0.00191 0.02861 -0.00910
Rh16 0.00006 0.01952 0.00743
Rh17 0.00007 0.11910 -0.00459
Rh18 -0.00087 -0.00774 -0.00190
Rh19 -0.00075 -0.12967 0.00547
Rh20 0.00084 -0.06273 -0.00290
Rh21 -0.00019 -0.00673 0.00496
Rh22 0.00097 0.00625 -0.02595
Rh23 0.00044 -0.00349 -0.00821
Rh24 -0.00004 -0.01299 0.00551
Rh25 -0.00037 -0.00889 -0.00281
Rh26 -0.00018 0.00590 0.01173
Rh27 0.00239 -0.00539 0.00345
Rh28 -0.00008 -0.01765 0.00023
Rh29 -0.00017 0.00016 0.02053
Rh30 0.00087 -0.00223 -0.01183
Rh31 0.00015 0.09618 -0.01913
Rh32 -0.00024 0.01628 -0.01327
Au1 0.00032 -0.01491 -0.00379
Au2 0.00078 -0.05426 0.00336
Au3 -0.00058 0.00362 0.01133
Au4 0.00019 0.00081 0.01065
Au5 -0.00027 -0.01663 -0.00837
Au6 0.00179 0.05756 -0.00776
Au7 -0.00033 0.01824 -0.00254
Au8 -0.00086 -0.06302 -0.00055
Au9 -0.00110 -0.02755 0.00073
Au10 0.00065 -0.00570 -0.00527
Au11 -0.00004 0.00871 0.00977
Au12 0.00033 0.00592 -0.00581

strain yz -2%
stress 0.0013 -0.1424 -0.2637 -2.5067 -0.0019 -0.0061
Ge1 0.00084 -0.12779 0.00293
Ge2 0.00013 0.00722 0.00550
Ge3 0.00112 0.00120 0.00886
Ge4 -0.00014 -0.02556 -0.00897
Rh1 -0.00289 0.13406 0.01326
Rh2 0.00036 -0.08353 -0.00430
Rh3 -0.00059 0.13100 0.01273
Rh4 -0.00136 -0.07293 -0.00627
Rh5 0.00124 -0.02461 0.00721
Rh6 0.00070 -0.00938 0.00489
Rh7 -0.00062 0.00405 -0.01249
Rh8 -0.00022 0.00661 -0.01046
Rh9 0.00023 -0.00238 -0.01185
Rh10 -0.00047 0.00226 0.01567
Rh11 -0.00322 -0.02727 0.00173
Rh12 0.00169 0.02559 -0.00114
Rh13 -0.00071 0.00517 0.01671
Rh14 -0.00008 0.00402 0.00764
Rh15 -0.00179 -0.02992 -0.00865
Rh16 0.00039 -0.02034 0.00722
Rh17 0.00102 -0.11416 -0.00463
Rh18 -0.00049 0.00880 -0.00213
Rh19 -0.00101 0.13089 0.00557
Rh20 0.00078 0.06534 -0.00312
Rh21 -0.00032 0.00544 0.00482
Rh22 0.00109 -0.00847 -0.02601
Rh23 -0.00036 0.00419 -0.00780
Rh24 -0.00026 0.01329 0.00473
Rh25 -0.00039 0.00976 -0.00278
Rh26 0.00026 -0.00513 0.01170
Rh27 0.00313 -0.00019 0.00247
Rh28 -0.00044 0.01452 0.00043
Rh29 0.00011 0.00074 0.02049
Rh30 0.00062 0.00060 -0.01159
Rh31 0.00107 -0.09300 -0.02047
Rh32 -0.00003 -0.01598 -0.01299
Au1 0.00022 0.01538 -0.00396
Au2 0.00031 0.05315 0.00345
Au3 -0.00069 -0.00237 0.01105
Au4 0.00019 -0.00120 0.01052
Au5 -0.00039 0.01586 -0.00805
Au6 0.00211 -0.05537 -0.00847
Au7 -0.00020 -0.01875 -0.00236
Au8 -0.00082 0.06490 -0.00047
Au9 -0.00114 0.02366 0.00058
Au10 0.00064 0.00443 -0.00514
Au11 -0.00018 -0.00847 0.00973
Au12 0.00056 -0.00532 -0.00586

strain xz +2%
stress -0.1424 0.0013 -0.2637 0.0019 2.5067 -0.0061
Ge1 0.12779 -0.00084 0.00293
Ge2 -0.00722 -0.00013 0.00550
Ge3 -0.00120 -0.00112 0.00886
Ge4 0.02556 0.00014 -0.00897
Rh1 0.11416 -0.00102 -0.00463
Rh2 0.08353 -0.00036 -0.00430
Rh3 -0.13089 0.00101 0.00557
Rh4 -0.06534 -0.00078 -0.00312
Rh5 0.02461 -0.00124 0.00721
Rh6 -0.00544 0.00032 0.00482
Rh7 -0.00405 0.00062 -0.01249
Rh8 -0.00419 0.00036 -0.00780
Rh9 0.00238 -0.00023 -0.01185
Rh10 0.00513 -0.00026 0.01170
Rh11 0.02727 0.00322 0.00173
Rh12 -0.01452 0.00044 0.00043
Rh13 -0.00074 -0.00011 0.02049
Rh14 -0.00402 0.00008 0.00764
Rh15 0.09300 -0.00107 -0.02047
Rh16 0.02034 -0.00039 0.00722
Rh17 -0.13406 0.00289 0.01326
Rh18 -0.00880 0.00049 -0.00213
Rh19 -0.13100 0.00059 0.01273
Rh20 0.07293 0.00136 -0.00627
Rh21 0.00938 -0.00070 0.00489
Rh22 0.00847 -0.00109 -0.02601
Rh23 -0.00661 0.00022 -0.01046
Rh24 -0.01329 0.00026 0.00473
Rh25 -0.00976 0.00039 -0.00278
Rh26 -0.00226 0.00047 0.01567
Rh27 0.00019 -0.00313 0.00247
Rh28 -0.02559 -0.00169 -0.00114
Rh29 -0.00517 0.00071 0.01671
Rh30 -0.00060 -0.00062 -0.01159
Rh31 0.02992 0.00179 -0.00865
Rh32 0.01598 0.00003 -0.01299
Au1 0.01875 0.00020 -0.00236
Au2 -0.05315 -0.00031 0.00345
Au3 0.00237 0.00069 0.01105
Au4 0.00120 -0.00019 0.01052
Au5 0.00532 -0.00056 -0.00586
Au6 -0.02366 0.00114 0.00058
Au7 -0.01538 -0.00022 -0.00396
Au8 -0.06490 0.00082 -0.00047
Au9 0.05537 -0.00211 -0.00847
Au10 -0.00443 -0.00064 -0.00514
Au11 0.00847 0.00018 0.00973
Au12 -0.01586 0.00039 -0.00805

strain xz -2%
stress -0.1448 0.0034 -0.2674 0.0040 -2.5128 -0.0087
Ge1 -0.12644 -0.00037 0.00246
Ge2 0.00745 -0.00020 0.00499
Ge3 0.00343 -0.00130 0.00736
Ge4 -0.02597 0.00030 -0.00777
Rh1 -0.11910 -0.00007 -0.00459
Rh2 -0.08195 -0.00109 -0.00432
Rh3 0.12967 0.00075 0.00547
Rh4 0.06273 -0.00084 -0.00290
Rh5 -0.02329 -0.00032 0.00676
Rh6 0.00673 0.00019 0.00496
Rh7 0.00295 0.00032 -0.01236
Rh8 0.00349 -0.00044 -0.00821
Rh9 -0.00188 -0.00030 -0.01184
Rh10 -0.00590 0.00018 0.01173
Rh11 -0.03327 0.00266 0.00143
Rh12 0.01765 0.00008 0.00023
Rh13 -0.00016 0.00017 0.02053
Rh14 0.00320 0.00073 0.00807
Rh15 -0.09618 -0.00015 -0.01913
Rh16 -0.01952 -0.00006 0.00743
Rh17 0.13587 0.00135 0.01242
Rh18 0.00774 0.00087 -0.00190
Rh19 0.12915 0.00035 0.01224
Rh20 -0.07153 0.00123 -0.00588
Rh21 -0.00977 -0.00074 0.00504
Rh22 -0.00625 -0.00097 -0.02595
Rh23 0.00670 0.00034 -0.01086
Rh24 0.01299 0.00004 0.00551
Rh25 0.00889 0.00037 -0.00281
Rh26 0.00251 0.00003 0.01545
Rh27 0.00539 -0.00239 0.00345
Rh28 0.02532 -0.00171 -0.00111
Rh29 0.00483 0.00057 0.01649
Rh30 0.00223 -0.00087 -0.01183
Rh31 -0.02861 0.00191 -0.00910
Rh32 -0.01628 0.00024 -0.01327
Au1 -0.01824 0.00033 -0.00254
Au2 0.05426 -0.00078 0.00336
Au3 -0.00362 0.00058 0.01133
Au4 -0.00081 -0.00019 0.01065
Au5 -0.00592 -0.00033 -0.00581
Au6 0.02755 0.00110 0.00073
Au7 0.01491 -0.00032 -0.00379
Au8 0.06302 0.00086 -0.00055
Au9 -0.05756 -0.00179 -0.00776
Au10 0.00570 -0.00065 -0.00527
Au11 -0.00871 0.00004 0.00977
Au12 0.01663 0.00027 -0.00837

strain xy +2%
stress -0.1862 -0.1862 -0.0859 0.0013 -0.0013 2.9194
Ge1 0.00045 -0.00045 0.00613
Ge2 0.00002 -0.00002 0.00524
Ge3 0.00105 -0.00105 0.00835
Ge4 0.00001 -0.00001 -0.00551
Rh1 -0.00159 -0.00015 0.00309
Rh2 0.00070 -0.00070 -0.00028
Rh3 -0.00060 0.00087 0.00422
Rh4 -0.00095 -0.00031 -0.00394
Rh5 0.00045 -0.00045 0.00322
Rh6 0.00068 0.00032 0.00482
Rh7 -0.00055 0.00055 -0.01371
Rh8 -0.00016 0.00002 -0.01033
Rh9 0.00026 -0.00026 -0.01109
Rh10 -0.00015 0.00004 0.01351
Rh11 -0.00312 0.00312 0.00166
Rh12 0.00146 -0.00004 -0.00160
Rh13 -0.00080 0.00009 0.01940
Rh14 -0.00044 0.00044 0.01000
Rh15 -0.00138 -0.00027 -0.01008
Rh16 0.00054 -0.00054 0.00587
Rh17 0.00015 0.00159 0.00309
Rh18 -0.00047 0.00047 0.00024
Rh19 -0.00087 0.00060 0.00422
Rh20 0.00031 0.00095 -0.00394
Rh21 -0.00032 -0.00068 0.00482
Rh22 0.00114 -0.00114 -0.02523
Rh23 -0.00002 0.00016 -0.01033
Rh24 0.00014 -0.00014 0.00582
Rh25 -0.00015 0.00015 -0.00620
Rh26 -0.00004 0.00015 0.01351
Rh27 0.00271 -0.00271 0.00588
Rh28 0.00004 -0.00146 -0.00160
Rh29 -0.00009 0.00080 0.01940
Rh30 0.00084 -0.00084 -0.01125
Rh31 0.00027 0.00138 -0.01008
Rh32 -0.00034 0.00034 -0.01024
Au1 0.00021 0.00019 -0.00253
Au2 0.00063 -0.00063 -0.00008
Au3 -0.00072 0.00072 0.00783
Au4 0.00018 -0.00018 0.00330
Au5 -0.00030 -0.00041 -0.00731
Au6 0.00164 0.00078 -0.00518
Au7 -0.00019 -0.00021 -0.00253
Au8 -0.00091 0.00091 -0.00455
Au9 -0.00078 -0.00164 -0.00518
Au10 0.00075 -0.00075 -0.00129
Au11 -0.00009 0.00009 0.01764
Au12 0.00041 0.00030 -0.00731

strain xy -2%
stress -0.1869 -0.1869 -0.0875 0.0040 -0.0040 -2.9360
Ge1 0.00075 -0.00075 0.00742
Ge2 0.00031 -0.00031 0.00460
Ge3 0.00137 -0.00137 0.00843
Ge4 -0.00048 0.00048 -0.00440
Rh1 -0.00297 -0.00121 0.00297
Rh2 0.00081 -0.00081 0.00003
Rh3 -0.00047 0.00093 0.00472
Rh4 -0.00172 -0.00131 -0.00408
Rh5 0.00108 -0.00108 0.00285
Rh6 0.00070 0.00028 0.00475
Rh7 -0.00040 0.00040 -0.01348
Rh8 -0.00036 -0.00020 -0.01055
Rh9 0.00018 -0.00018 -0.01120
Rh10 -0.00048 -0.00015 0.01310
Rh11 -0.00288 0.00288 0.00238
Rh12 0.00184 0.00048 -0.00156
Rh13 -0.00044 0.00005 0.01945
Rh14 -0.00035 0.00035 0.01033
Rh15 -0.00209 -0.00096 -0.01022
Rh16 -0.00004 0.00004 0.00481
Rh17 0.00121 0.00297 0.00297
Rh18 -0.00074 0.00074 0.00024
Rh19 -0.00093 0.00047 0.00472
Rh20 0.00131 0.00172 -0.00408
Rh21 -0.00028 -0.00070 0.00475
Rh22 0.00098 -0.00098 -0.02531
Rh23 0.00020 0.00036 -0.01055
Rh24 -0.00037 0.00037 0.00549
Rh25 -0.00045 0.00045 -0.00614
Rh26 0.00015 0.00048 0.01310
Rh27 0.00272 -0.00272 0.00590
Rh28 -0.00048 -0.00184 -0.00156
Rh29 -0.00005 0.00044 0.01945
Rh30 0.00065 -0.00065 -0.01079
Rh31 0.00096 0.00209 -0.01022
Rh32 0.00020 -0.00020 -0.00992
Au1 0.00034 0.00035 -0.00266
Au2 0.00040 -0.00040 0.00063
Au3 -0.00057 0.00057 0.00797
Au4 0.00024 -0.00024 0.00351
Au5 -0.00033 -0.00040 -0.00763
Au6 0.00222 0.00145 -0.00535
Au7 -0.00035 -0.00034 -0.00266
Au8 -0.00078 0.00078 -0.00550
Au9 -0.00145 -0.00222 -0.00535
Au10 0.00057 -0.00057 -0.00120
Au11 -0.00012 0.00012 0.01738
Au12 0.00040 0.00033 -0.00763
```

### The squeezed cell

Its vectors, as rows in Å, are:

```
  0.0000   -3.8291    0.0000
 -3.8291    0.0000    0.0000
  1.9146   -1.9146  -47.1001
```

It returned this stress in GPa, positive in tension:

```
-2.8076   0.0003   0.0036
 0.0003  -2.8076  -0.0036
 0.0036  -0.0036  -2.8139
```

So its pressure is +2.8100 GPa from the relaxed cell's -0.0003, at a volume -1.20% from it. The largest force left on an atom is 8.3 meV/Å. Its displaced cells returned these forces in eV/Å, with the shifts in Å:

```
at rest
Ge1 0.00110 -0.00110 0.00813
Ge2 0.00021 -0.00021 0.00001
Ge3 0.00002 -0.00002 -0.00019
Ge4 -0.00008 0.00008 0.00124
Rh1 -0.00022 -0.00007 -0.00112
Rh2 -0.00069 0.00069 0.00067
Rh3 0.00048 0.00036 -0.00258
Rh4 0.00007 0.00034 0.00160
Rh5 -0.00028 0.00028 -0.00073
Rh6 0.00010 0.00013 -0.00042
Rh7 -0.00001 0.00001 0.00147
Rh8 -0.00017 0.00003 -0.00079
Rh9 -0.00007 0.00007 0.00107
Rh10 -0.00019 -0.00020 -0.00106
Rh11 -0.00017 0.00017 0.00094
Rh12 -0.00005 -0.00013 0.00027
Rh13 -0.00007 -0.00006 -0.00153
Rh14 -0.00001 0.00001 0.00047
Rh15 -0.00018 -0.00035 0.00014
Rh16 0.00008 -0.00008 0.00078
Rh17 0.00007 0.00022 -0.00112
Rh18 0.00046 -0.00046 -0.00065
Rh19 -0.00036 -0.00048 -0.00258
Rh20 -0.00034 -0.00007 0.00160
Rh21 -0.00013 -0.00010 -0.00042
Rh22 0.00001 -0.00001 0.00139
Rh23 -0.00003 0.00017 -0.00079
Rh24 -0.00009 0.00009 -0.00029
Rh25 0.00006 -0.00006 0.00174
Rh26 0.00020 0.00019 -0.00106
Rh27 0.00002 -0.00002 0.00096
Rh28 0.00013 0.00005 0.00027
Rh29 0.00006 0.00007 -0.00153
Rh30 0.00009 -0.00009 0.00060
Rh31 0.00035 0.00018 0.00014
Rh32 -0.00011 0.00011 -0.00030
Au1 0.00005 0.00012 -0.00164
Au2 0.00010 -0.00010 -0.00157
Au3 0.00002 -0.00002 0.00149
Au4 -0.00005 0.00005 -0.00454
Au5 0.00002 -0.00016 -0.00040
Au6 0.00009 0.00048 -0.00004
Au7 -0.00012 -0.00005 -0.00164
Au8 0.00002 -0.00002 -0.00194
Au9 -0.00048 -0.00009 -0.00004
Au10 0.00004 -0.00004 0.00041
Au11 -0.00010 0.00010 0.00396
Au12 0.00016 -0.00002 -0.00040

Ge1 moved by 0.00000 -0.01500 0.00000
Ge1 0.00099 0.04984 0.00684
Ge2 0.00021 -0.00948 -0.00005
Ge3 0.00002 -0.00005 -0.00018
Ge4 -0.00009 0.00001 0.00125
Rh1 -0.00021 0.00217 -0.00114
Rh2 -0.00062 -0.00210 0.00060
Rh3 0.00047 0.00041 -0.00258
Rh4 0.00006 0.00809 0.00153
Rh5 -0.00025 0.00008 -0.00074
Rh6 0.00010 0.00007 -0.00042
Rh7 -0.00001 0.00000 0.00146
Rh8 -0.00016 0.00000 -0.00080
Rh9 -0.00007 0.00003 0.00107
Rh10 -0.00020 -0.00015 -0.00106
Rh11 -0.00019 0.00013 0.00094
Rh12 -0.00006 -0.00006 0.00026
Rh13 -0.00008 -0.00007 -0.00153
Rh14 0.00000 0.00003 0.00048
Rh15 -0.00014 -0.00031 0.00014
Rh16 0.00010 -0.00005 0.00078
Rh17 0.00004 0.00019 -0.00111
Rh18 0.00049 -0.00283 -0.00062
Rh19 -0.00037 -0.00051 -0.00258
Rh20 -0.00033 -0.04626 0.00322
Rh21 -0.00015 -0.00006 -0.00042
Rh22 0.00002 -0.00001 0.00140
Rh23 -0.00003 0.00019 -0.00078
Rh24 -0.00012 0.00011 -0.00028
Rh25 0.00007 -0.00002 0.00174
Rh26 0.00020 0.00013 -0.00105
Rh27 0.00000 0.00001 0.00096
Rh28 0.00014 0.00010 0.00027
Rh29 0.00006 0.00009 -0.00153
Rh30 0.00008 -0.00009 0.00059
Rh31 0.00036 0.00016 0.00012
Rh32 -0.00010 0.00009 -0.00030
Au1 0.00006 -0.00013 -0.00164
Au2 0.00012 -0.00007 -0.00157
Au3 0.00002 0.00002 0.00149
Au4 -0.00006 0.00117 -0.00456
Au5 0.00003 -0.00017 -0.00040
Au6 0.00010 0.00508 -0.00002
Au7 -0.00012 0.00007 -0.00164
Au8 0.00000 0.00002 -0.00194
Au9 -0.00048 -0.00469 -0.00019
Au10 0.00003 -0.00012 0.00040
Au11 -0.00010 -0.00101 0.00394
Au12 0.00016 -0.00004 -0.00039

Ge1 moved by 0.00000 0.01500 0.00000
Ge1 0.00120 -0.05203 0.00679
Ge2 0.00021 0.00906 -0.00006
Ge3 0.00002 0.00001 -0.00020
Ge4 -0.00006 0.00015 0.00124
Rh1 -0.00024 -0.00231 -0.00109
Rh2 -0.00077 0.00348 0.00054
Rh3 0.00049 0.00032 -0.00257
Rh4 0.00009 -0.00740 0.00149
Rh5 -0.00031 0.00049 -0.00076
Rh6 0.00010 0.00018 -0.00042
Rh7 0.00000 0.00001 0.00147
Rh8 -0.00017 0.00006 -0.00078
Rh9 -0.00008 0.00012 0.00107
Rh10 -0.00018 -0.00024 -0.00106
Rh11 -0.00015 0.00021 0.00094
Rh12 -0.00004 -0.00021 0.00028
Rh13 -0.00008 -0.00005 -0.00153
Rh14 -0.00001 -0.00001 0.00047
Rh15 -0.00022 -0.00040 0.00014
Rh16 0.00005 -0.00010 0.00078
Rh17 0.00010 0.00025 -0.00113
Rh18 0.00044 0.00190 -0.00062
Rh19 -0.00035 -0.00046 -0.00258
Rh20 -0.00036 0.04611 0.00332
Rh21 -0.00010 -0.00014 -0.00042
Rh22 -0.00001 -0.00001 0.00139
Rh23 -0.00003 0.00014 -0.00081
Rh24 -0.00005 0.00006 -0.00029
Rh25 0.00005 -0.00010 0.00174
Rh26 0.00019 0.00024 -0.00106
Rh27 0.00003 -0.00004 0.00096
Rh28 0.00013 0.00000 0.00026
Rh29 0.00006 0.00006 -0.00153
Rh30 0.00009 -0.00009 0.00061
Rh31 0.00034 0.00020 0.00016
Rh32 -0.00012 0.00014 -0.00031
Au1 0.00005 0.00037 -0.00163
Au2 0.00007 -0.00012 -0.00158
Au3 0.00002 -0.00006 0.00149
Au4 -0.00005 -0.00107 -0.00455
Au5 0.00001 -0.00015 -0.00039
Au6 0.00008 -0.00413 -0.00005
Au7 -0.00012 -0.00017 -0.00163
Au8 0.00004 -0.00005 -0.00194
Au9 -0.00048 0.00450 -0.00014
Au10 0.00005 0.00004 0.00041
Au11 -0.00011 0.00122 0.00394
Au12 0.00016 0.00000 -0.00040

Ge1 moved by 0.00061 -0.00061 -0.01498
Ge1 -0.00089 0.00089 0.12084
Ge2 0.00055 -0.00055 -0.02110
Ge3 0.00003 -0.00003 -0.00110
Ge4 -0.00008 0.00008 -0.00008
Rh1 -0.00021 0.00002 0.00126
Rh2 -0.00057 0.00057 0.00965
Rh3 0.00048 0.00036 -0.00273
Rh4 0.00188 0.00066 -0.03207
Rh5 -0.00029 0.00029 -0.00300
Rh6 0.00009 0.00013 -0.00039
Rh7 0.00001 -0.00001 0.00159
Rh8 -0.00016 0.00004 -0.00076
Rh9 -0.00006 0.00006 0.00141
Rh10 -0.00020 -0.00021 -0.00120
Rh11 -0.00017 0.00017 0.00086
Rh12 -0.00003 -0.00012 0.00065
Rh13 -0.00005 -0.00003 -0.00165
Rh14 -0.00001 0.00001 0.00050
Rh15 -0.00017 -0.00037 0.00022
Rh16 0.00006 -0.00006 0.00087
Rh17 -0.00002 0.00021 0.00126
Rh18 0.00056 -0.00056 -0.01146
Rh19 -0.00036 -0.00048 -0.00273
Rh20 -0.00066 -0.00188 -0.03207
Rh21 -0.00013 -0.00009 -0.00039
Rh22 0.00000 0.00000 0.00152
Rh23 -0.00004 0.00016 -0.00076
Rh24 -0.00011 0.00011 0.00075
Rh25 0.00006 -0.00006 0.00160
Rh26 0.00021 0.00020 -0.00120
Rh27 0.00001 -0.00001 0.00075
Rh28 0.00012 0.00003 0.00065
Rh29 0.00003 0.00005 -0.00165
Rh30 0.00008 -0.00008 0.00076
Rh31 0.00037 0.00017 0.00022
Rh32 -0.00010 0.00010 -0.00045
Au1 0.00004 0.00010 -0.00200
Au2 0.00009 -0.00009 -0.00144
Au3 0.00003 -0.00003 0.00169
Au4 -0.00012 0.00012 -0.00572
Au5 0.00002 -0.00016 -0.00045
Au6 0.00029 0.00067 -0.01043
Au7 -0.00010 -0.00004 -0.00200
Au8 0.00002 -0.00002 -0.00202
Au9 -0.00067 -0.00029 -0.01043
Au10 0.00003 -0.00003 0.00018
Au11 -0.00005 0.00005 0.00251
Au12 0.00016 -0.00002 -0.00045

Ge1 moved by -0.00061 0.00061 0.01498
Ge1 0.00330 -0.00330 -0.10824
Ge2 -0.00014 0.00014 0.02129
Ge3 0.00001 -0.00001 0.00071
Ge4 -0.00008 0.00008 0.00251
Rh1 -0.00024 -0.00016 -0.00340
Rh2 -0.00079 0.00079 -0.00810
Rh3 0.00048 0.00036 -0.00242
Rh4 -0.00199 0.00000 0.03700
Rh5 -0.00028 0.00028 0.00151
Rh6 0.00011 0.00013 -0.00044
Rh7 -0.00002 0.00002 0.00134
Rh8 -0.00017 0.00003 -0.00081
Rh9 -0.00008 0.00008 0.00074
Rh10 -0.00017 -0.00018 -0.00091
Rh11 -0.00017 0.00017 0.00103
Rh12 -0.00007 -0.00015 -0.00011
Rh13 -0.00010 -0.00009 -0.00141
Rh14 0.00000 0.00000 0.00044
Rh15 -0.00018 -0.00034 0.00006
Rh16 0.00009 -0.00009 0.00069
Rh17 0.00016 0.00024 -0.00340
Rh18 0.00036 -0.00036 0.01042
Rh19 -0.00036 -0.00048 -0.00242
Rh20 0.00000 0.00199 0.03700
Rh21 -0.00013 -0.00011 -0.00044
Rh22 0.00002 -0.00002 0.00127
Rh23 -0.00003 0.00017 -0.00081
Rh24 -0.00007 0.00007 -0.00130
Rh25 0.00005 -0.00005 0.00189
Rh26 0.00018 0.00017 -0.00091
Rh27 0.00002 -0.00002 0.00116
Rh28 0.00015 0.00007 -0.00011
Rh29 0.00009 0.00010 -0.00141
Rh30 0.00010 -0.00010 0.00044
Rh31 0.00034 0.00018 0.00006
Rh32 -0.00013 0.00013 -0.00016
Au1 0.00006 0.00014 -0.00130
Au2 0.00010 -0.00010 -0.00170
Au3 0.00001 -0.00001 0.00131
Au4 0.00001 -0.00001 -0.00333
Au5 0.00002 -0.00016 -0.00034
Au6 -0.00008 0.00030 0.01013
Au7 -0.00014 -0.00006 -0.00130
Au8 0.00002 -0.00002 -0.00185
Au9 -0.00030 0.00008 0.01013
Au10 0.00004 -0.00004 0.00062
Au11 -0.00016 0.00016 0.00527
Au12 0.00016 -0.00002 -0.00034

Ge2 moved by 0.00000 -0.01500 0.00000
Ge1 0.00110 -0.01036 0.00820
Ge2 0.00025 0.07612 0.00020
Ge3 0.00002 -0.00008 -0.00018
Ge4 -0.00006 -0.00248 0.00127
Rh1 -0.00024 0.01197 -0.00110
Rh2 -0.00071 0.00049 0.00065
Rh3 0.00049 0.00038 -0.00256
Rh4 0.00009 0.01142 0.00163
Rh5 -0.00029 -0.00540 -0.00080
Rh6 0.00010 0.00012 -0.00041
Rh7 0.00000 -0.00003 0.00146
Rh8 -0.00018 -0.00007 -0.00079
Rh9 -0.00006 0.00008 0.00108
Rh10 -0.00020 -0.00019 -0.00105
Rh11 -0.00015 0.00019 0.00094
Rh12 -0.00007 -0.00031 0.00025
Rh13 -0.00008 -0.00004 -0.00153
Rh14 0.00001 0.00003 0.00047
Rh15 -0.00020 0.00008 0.00012
Rh16 0.00005 -0.00007 0.00078
Rh17 0.00008 -0.02506 -0.00016
Rh18 0.00044 -0.03349 -0.00067
Rh19 -0.00038 -0.00050 -0.00258
Rh20 -0.00037 -0.02534 0.00041
Rh21 -0.00010 -0.00008 -0.00041
Rh22 0.00000 -0.00002 0.00140
Rh23 -0.00005 0.00018 -0.00078
Rh24 -0.00008 0.00046 -0.00029
Rh25 0.00004 -0.00007 0.00174
Rh26 0.00019 0.00022 -0.00106
Rh27 0.00004 0.00002 0.00097
Rh28 0.00017 0.00071 0.00028
Rh29 0.00007 0.00007 -0.00153
Rh30 0.00010 -0.00014 0.00060
Rh31 0.00034 0.00008 0.00015
Rh32 -0.00010 0.00010 -0.00031
Au1 0.00005 0.00012 -0.00164
Au2 0.00008 -0.00011 -0.00158
Au3 0.00002 0.00000 0.00149
Au4 -0.00005 0.00018 -0.00454
Au5 0.00002 -0.00015 -0.00040
Au6 0.00009 0.00083 -0.00005
Au7 -0.00012 -0.00004 -0.00163
Au8 0.00003 -0.00001 -0.00194
Au9 -0.00047 0.00027 -0.00005
Au10 0.00004 -0.00006 0.00040
Au11 -0.00011 0.00000 0.00395
Au12 0.00016 -0.00004 -0.00039

Ge2 moved by 0.00000 0.01500 0.00000
Ge1 0.00110 0.00817 0.00814
Ge2 0.00017 -0.07654 0.00014
Ge3 0.00002 0.00004 -0.00019
Ge4 -0.00009 0.00264 0.00127
Rh1 -0.00021 -0.01211 -0.00111
Rh2 -0.00068 0.00090 0.00066
Rh3 0.00047 0.00035 -0.00259
Rh4 0.00006 -0.01073 0.00161
Rh5 -0.00027 0.00597 -0.00076
Rh6 0.00010 0.00014 -0.00042
Rh7 -0.00002 0.00004 0.00147
Rh8 -0.00016 0.00014 -0.00078
Rh9 -0.00008 0.00006 0.00107
Rh10 -0.00018 -0.00021 -0.00106
Rh11 -0.00018 0.00015 0.00093
Rh12 -0.00003 0.00005 0.00028
Rh13 -0.00007 -0.00008 -0.00153
Rh14 -0.00002 -0.00002 0.00048
Rh15 -0.00016 -0.00078 0.00016
Rh16 0.00010 -0.00008 0.00078
Rh17 0.00006 0.02551 -0.00014
Rh18 0.00049 0.03256 -0.00067
Rh19 -0.00035 -0.00046 -0.00257
Rh20 -0.00032 0.02519 0.00046
Rh21 -0.00015 -0.00012 -0.00042
Rh22 0.00002 0.00000 0.00139
Rh23 -0.00001 0.00015 -0.00079
Rh24 -0.00009 -0.00028 -0.00029
Rh25 0.00007 -0.00005 0.00174
Rh26 0.00020 0.00015 -0.00105
Rh27 -0.00001 -0.00005 0.00096
Rh28 0.00010 -0.00061 0.00026
Rh29 0.00005 0.00008 -0.00153
Rh30 0.00007 -0.00004 0.00060
Rh31 0.00037 0.00028 0.00014
Rh32 -0.00012 0.00013 -0.00030
Au1 0.00006 0.00012 -0.00163
Au2 0.00011 -0.00008 -0.00157
Au3 0.00002 -0.00004 0.00148
Au4 -0.00006 -0.00007 -0.00455
Au5 0.00002 -0.00017 -0.00039
Au6 0.00010 0.00013 -0.00003
Au7 -0.00012 -0.00006 -0.00164
Au8 0.00001 -0.00003 -0.00194
Au9 -0.00048 -0.00045 -0.00004
Au10 0.00004 -0.00002 0.00041
Au11 -0.00010 0.00020 0.00396
Au12 0.00016 0.00000 -0.00040

Ge2 moved by 0.00061 -0.00061 -0.01498
Ge1 0.00148 -0.00148 -0.01325
Ge2 -0.00293 0.00293 0.11980
Ge3 0.00003 -0.00003 -0.00297
Ge4 0.00002 -0.00002 0.00023
Rh1 0.00080 0.00039 -0.02292
Rh2 -0.00071 0.00071 0.00061
Rh3 0.00047 0.00036 -0.00247
Rh4 0.00121 0.00081 -0.02601
Rh5 -0.00010 0.00010 -0.01708
Rh6 0.00009 0.00014 -0.00048
Rh7 -0.00001 0.00001 0.00157
Rh8 -0.00018 0.00002 -0.00047
Rh9 -0.00005 0.00005 0.00116
Rh10 -0.00019 -0.00019 -0.00115
Rh11 -0.00017 0.00017 0.00023
Rh12 -0.00007 -0.00015 -0.00038
Rh13 -0.00008 -0.00006 -0.00152
Rh14 0.00000 0.00000 0.00033
Rh15 -0.00017 -0.00034 0.00020
Rh16 0.00009 -0.00009 0.00075
Rh17 -0.00039 -0.00080 -0.02292
Rh18 0.00180 -0.00180 0.01792
Rh19 -0.00036 -0.00047 -0.00247
Rh20 -0.00081 -0.00121 -0.02601
Rh21 -0.00014 -0.00009 -0.00048
Rh22 0.00002 -0.00002 0.00128
Rh23 -0.00002 0.00018 -0.00047
Rh24 -0.00010 0.00010 0.00368
Rh25 0.00005 -0.00005 0.00179
Rh26 0.00019 0.00019 -0.00115
Rh27 -0.00001 0.00001 0.00067
Rh28 0.00015 0.00007 -0.00038
Rh29 0.00006 0.00008 -0.00152
Rh30 0.00008 -0.00008 0.00086
Rh31 0.00034 0.00017 0.00020
Rh32 -0.00011 0.00011 -0.00041
Au1 0.00006 0.00012 -0.00153
Au2 0.00010 -0.00010 -0.00155
Au3 0.00002 -0.00002 0.00139
Au4 -0.00006 0.00006 -0.00454
Au5 0.00002 -0.00016 -0.00046
Au6 0.00009 0.00048 -0.00053
Au7 -0.00012 -0.00006 -0.00153
Au8 0.00001 -0.00001 -0.00192
Au9 -0.00048 -0.00009 -0.00053
Au10 0.00004 -0.00004 0.00053
Au11 -0.00010 0.00010 0.00434
Au12 0.00016 -0.00002 -0.00046

Ge2 moved by -0.00061 0.00061 0.01498
Ge1 0.00073 -0.00073 0.02914
Ge2 0.00333 -0.00333 -0.11910
Ge3 0.00001 -0.00001 0.00258
Ge4 -0.00018 0.00018 0.00232
Rh1 -0.00139 -0.00054 0.02182
Rh2 -0.00068 0.00068 0.00057
Rh3 0.00049 0.00037 -0.00268
Rh4 -0.00088 -0.00012 0.02777
Rh5 -0.00048 0.00048 0.01601
Rh6 0.00011 0.00012 -0.00035
Rh7 0.00000 0.00000 0.00137
Rh8 -0.00015 0.00005 -0.00110
Rh9 -0.00009 0.00009 0.00099
Rh10 -0.00018 -0.00020 -0.00097
Rh11 -0.00017 0.00017 0.00164
Rh12 -0.00002 -0.00012 0.00097
Rh13 -0.00007 -0.00006 -0.00154
Rh14 -0.00002 0.00002 0.00062
Rh15 -0.00019 -0.00037 0.00007
Rh16 0.00006 -0.00006 0.00081
Rh17 0.00054 0.00139 0.02182
Rh18 -0.00088 0.00088 -0.01928
Rh19 -0.00037 -0.00049 -0.00268
Rh20 0.00012 0.00088 0.02777
Rh21 -0.00012 -0.00011 -0.00035
Rh22 0.00000 0.00000 0.00151
Rh23 -0.00005 0.00015 -0.00110
Rh24 -0.00007 0.00007 -0.00430
Rh25 0.00006 -0.00006 0.00169
Rh26 0.00020 0.00018 -0.00097
Rh27 0.00004 -0.00004 0.00128
Rh28 0.00012 0.00002 0.00097
Rh29 0.00006 0.00007 -0.00154
Rh30 0.00009 -0.00009 0.00032
Rh31 0.00037 0.00019 0.00007
Rh32 -0.00012 0.00012 -0.00019
Au1 0.00005 0.00012 -0.00174
Au2 0.00009 -0.00009 -0.00160
Au3 0.00002 -0.00002 0.00158
Au4 -0.00005 0.00005 -0.00452
Au5 0.00002 -0.00016 -0.00033
Au6 0.00009 0.00047 0.00042
Au7 -0.00012 -0.00005 -0.00174
Au8 0.00003 -0.00003 -0.00196
Au9 -0.00047 -0.00009 0.00042
Au10 0.00004 -0.00004 0.00028
Au11 -0.00011 0.00011 0.00356
Au12 0.00016 -0.00002 -0.00033

Ge3 moved by 0.00000 -0.01500 0.00000
Ge1 0.00110 -0.00113 0.00812
Ge2 0.00021 -0.00027 0.00001
Ge3 0.00007 0.06412 0.00013
Ge4 -0.00008 -0.00688 0.00128
Rh1 -0.00020 0.00008 -0.00114
Rh2 -0.00068 0.00062 0.00067
Rh3 0.00048 0.00044 -0.00258
Rh4 0.00007 0.00041 0.00159
Rh5 -0.00027 -0.00200 -0.00071
Rh6 0.00010 0.00003 -0.00041
Rh7 0.00000 -0.00003 0.00147
Rh8 -0.00017 -0.00052 -0.00077
Rh9 -0.00007 0.00019 0.00108
Rh10 -0.00017 0.00005 -0.00107
Rh11 -0.00015 -0.00497 0.00093
Rh12 -0.00006 0.00935 0.00029
Rh13 -0.00009 -0.00019 -0.00152
Rh14 0.00001 0.00068 0.00048
Rh15 -0.00018 0.01034 0.00017
Rh16 0.00008 -0.00007 0.00078
Rh17 0.00005 0.00195 -0.00113
Rh18 0.00046 -0.00043 -0.00063
Rh19 -0.00036 -0.00046 -0.00257
Rh20 -0.00036 -0.00015 0.00161
Rh21 -0.00013 -0.00011 -0.00041
Rh22 0.00001 -0.00013 0.00139
Rh23 -0.00004 -0.00153 -0.00079
Rh24 -0.00012 -0.03100 -0.00036
Rh25 0.00006 0.00009 0.00174
Rh26 0.00017 0.00014 -0.00104
Rh27 0.00002 -0.00071 0.00094
Rh28 0.00013 -0.02105 -0.00083
Rh29 0.00006 0.00003 -0.00154
Rh30 0.00008 0.00005 0.00060
Rh31 0.00034 -0.01733 0.00089
Rh32 -0.00011 0.00009 -0.00030
Au1 0.00005 0.00010 -0.00163
Au2 0.00010 -0.00008 -0.00158
Au3 0.00002 -0.00002 0.00148
Au4 -0.00005 0.00008 -0.00454
Au5 0.00002 -0.00014 -0.00039
Au6 0.00008 0.00046 -0.00004
Au7 -0.00012 -0.00004 -0.00163
Au8 0.00002 0.00002 -0.00194
Au9 -0.00047 -0.00011 -0.00004
Au10 0.00004 -0.00004 0.00041
Au11 -0.00011 0.00007 0.00396
Au12 0.00016 -0.00003 -0.00040

Ge3 moved by 0.00000 0.01500 0.00000
Ge1 0.00110 -0.00106 0.00813
Ge2 0.00021 -0.00015 0.00001
Ge3 -0.00003 -0.06416 -0.00007
Ge4 -0.00008 0.00704 0.00126
Rh1 -0.00024 -0.00022 -0.00112
Rh2 -0.00071 0.00077 0.00066
Rh3 0.00048 0.00029 -0.00257
Rh4 0.00007 0.00027 0.00160
Rh5 -0.00030 0.00256 -0.00071
Rh6 0.00010 0.00022 -0.00042
Rh7 -0.00001 0.00004 0.00147
Rh8 -0.00016 0.00058 -0.00077
Rh9 -0.00008 -0.00005 0.00107
Rh10 -0.00020 -0.00044 -0.00107
Rh11 -0.00018 0.00530 0.00093
Rh12 -0.00004 -0.00962 0.00028
Rh13 -0.00006 0.00007 -0.00153
Rh14 -0.00002 -0.00067 0.00046
Rh15 -0.00018 -0.01105 0.00018
Rh16 0.00007 -0.00008 0.00078
Rh17 0.00009 -0.00150 -0.00113
Rh18 0.00047 -0.00050 -0.00065
Rh19 -0.00036 -0.00051 -0.00258
Rh20 -0.00033 0.00000 0.00158
Rh21 -0.00013 -0.00010 -0.00041
Rh22 0.00000 0.00011 0.00139
Rh23 -0.00002 0.00187 -0.00077
Rh24 -0.00006 0.03118 -0.00036
Rh25 0.00006 -0.00020 0.00174
Rh26 0.00022 0.00023 -0.00105
Rh27 0.00001 0.00068 0.00091
Rh28 0.00014 0.02115 -0.00072
Rh29 0.00006 0.00012 -0.00153
Rh30 0.00009 -0.00022 0.00061
Rh31 0.00036 0.01769 0.00102
Rh32 -0.00011 0.00014 -0.00030
Au1 0.00005 0.00014 -0.00164
Au2 0.00010 -0.00011 -0.00157
Au3 0.00002 -0.00002 0.00149
Au4 -0.00005 0.00002 -0.00454
Au5 0.00002 -0.00018 -0.00040
Au6 0.00010 0.00050 -0.00004
Au7 -0.00012 -0.00007 -0.00164
Au8 0.00002 -0.00006 -0.00194
Au9 -0.00048 -0.00008 -0.00004
Au10 0.00004 -0.00004 0.00041
Au11 -0.00010 0.00013 0.00396
Au12 0.00016 -0.00001 -0.00039

Ge3 moved by 0.00061 -0.00061 -0.01498
Ge1 0.00109 -0.00109 0.00722
Ge2 0.00020 -0.00020 -0.00274
Ge3 -0.00270 0.00270 0.10648
Ge4 0.00019 -0.00019 -0.01975
Rh1 -0.00036 -0.00010 0.00116
Rh2 -0.00068 0.00068 0.00220
Rh3 0.00050 0.00039 -0.00248
Rh4 0.00009 0.00035 0.00221
Rh5 -0.00015 0.00015 -0.00664
Rh6 0.00011 0.00012 -0.00061
Rh7 0.00001 -0.00001 0.00055
Rh8 -0.00012 0.00000 0.00022
Rh9 -0.00010 0.00010 0.00132
Rh10 -0.00019 -0.00020 -0.00133
Rh11 0.00000 0.00000 -0.01965
Rh12 0.00091 0.00023 -0.02346
Rh13 -0.00004 -0.00005 -0.00142
Rh14 -0.00005 0.00005 0.00351
Rh15 0.00054 0.00008 -0.01552
Rh16 0.00008 -0.00008 0.00082
Rh17 0.00010 0.00036 0.00116
Rh18 0.00045 -0.00045 -0.00251
Rh19 -0.00039 -0.00050 -0.00248
Rh20 -0.00035 -0.00009 0.00221
Rh21 -0.00012 -0.00011 -0.00061
Rh22 -0.00002 0.00002 0.00167
Rh23 0.00000 0.00012 0.00022
Rh24 0.00117 -0.00117 0.01808
Rh25 0.00006 -0.00006 0.00181
Rh26 0.00020 0.00019 -0.00133
Rh27 0.00008 -0.00008 -0.00320
Rh28 -0.00023 -0.00091 -0.02346
Rh29 0.00005 0.00004 -0.00142
Rh30 0.00011 -0.00011 -0.00004
Rh31 -0.00008 -0.00054 -0.01552
Rh32 -0.00013 0.00013 -0.00020
Au1 0.00005 0.00011 -0.00167
Au2 0.00010 -0.00010 -0.00142
Au3 0.00001 -0.00001 0.00148
Au4 -0.00006 0.00006 -0.00456
Au5 0.00002 -0.00016 -0.00045
Au6 0.00012 0.00049 -0.00008
Au7 -0.00011 -0.00005 -0.00167
Au8 0.00002 -0.00002 -0.00202
Au9 -0.00049 -0.00012 -0.00008
Au10 0.00005 -0.00005 0.00045
Au11 -0.00009 0.00009 0.00395
Au12 0.00016 -0.00002 -0.00045

Ge3 moved by -0.00061 0.00061 0.01498
Ge1 0.00110 -0.00110 0.00903
Ge2 0.00022 -0.00022 0.00281
Ge3 0.00271 -0.00271 -0.10597
Ge4 -0.00034 0.00034 0.02185
Rh1 -0.00009 -0.00004 -0.00346
Rh2 -0.00071 0.00071 -0.00086
Rh3 0.00047 0.00034 -0.00266
Rh4 0.00006 0.00033 0.00098
Rh5 -0.00041 0.00041 0.00504
Rh6 0.00009 0.00014 -0.00022
Rh7 -0.00002 0.00002 0.00240
Rh8 -0.00021 0.00006 -0.00179
Rh9 -0.00005 0.00005 0.00081
Rh10 -0.00018 -0.00019 -0.00078
Rh11 -0.00036 0.00036 0.02189
Rh12 -0.00084 -0.00049 0.02262
Rh13 -0.00011 -0.00008 -0.00164
Rh14 0.00004 -0.00004 -0.00261
Rh15 -0.00102 -0.00080 0.01683
Rh16 0.00007 -0.00007 0.00073
Rh17 0.00004 0.00009 -0.00346
Rh18 0.00047 -0.00047 0.00117
Rh19 -0.00034 -0.00047 -0.00266
Rh20 -0.00033 -0.00006 0.00098
Rh21 -0.00014 -0.00009 -0.00022
Rh22 0.00004 -0.00004 0.00110
Rh23 -0.00006 0.00021 -0.00179
Rh24 -0.00135 0.00135 -0.01879
Rh25 0.00005 -0.00005 0.00167
Rh26 0.00019 0.00018 -0.00078
Rh27 -0.00005 0.00005 0.00531
Rh28 0.00049 0.00084 0.02262
Rh29 0.00008 0.00011 -0.00164
Rh30 0.00006 -0.00006 0.00124
Rh31 0.00080 0.00102 0.01683
Rh32 -0.00010 0.00010 -0.00041
Au1 0.00006 0.00013 -0.00160
Au2 0.00009 -0.00009 -0.00173
Au3 0.00003 -0.00003 0.00150
Au4 -0.00005 0.00005 -0.00451
Au5 0.00002 -0.00016 -0.00034
Au6 0.00007 0.00047 -0.00001
Au7 -0.00013 -0.00006 -0.00160
Au8 0.00002 -0.00002 -0.00185
Au9 -0.00047 -0.00007 -0.00001
Au10 0.00003 -0.00003 0.00036
Au11 -0.00011 0.00011 0.00396
Au12 0.00016 -0.00002 -0.00034

Ge4 moved by 0.00000 -0.01500 0.00000
Ge1 0.00108 -0.00117 0.00813
Ge2 0.00023 -0.00277 -0.00001
Ge3 0.00002 -0.00698 -0.00020
Ge4 -0.00006 0.07782 0.00086
Rh1 -0.00024 -0.02086 -0.00201
Rh2 -0.00068 0.00086 0.00066
Rh3 0.00047 0.00034 -0.00257
Rh4 0.00006 0.00035 0.00159
Rh5 -0.00031 -0.03209 -0.00067
Rh6 0.00009 0.00012 -0.00043
Rh7 -0.00001 0.00006 0.00147
Rh8 -0.00015 0.00003 -0.00079
Rh9 -0.00007 0.00005 0.00108
Rh10 -0.00019 -0.00024 -0.00105
Rh11 -0.00019 0.00006 0.00093
Rh12 -0.00003 0.00864 0.00023
Rh13 -0.00008 -0.00004 -0.00153
Rh14 -0.00002 0.00013 0.00048
Rh15 -0.00017 0.00054 0.00014
Rh16 0.00008 -0.00003 0.00078
Rh17 0.00007 0.01148 -0.00114
Rh18 0.00047 -0.00535 -0.00061
Rh19 -0.00036 -0.00046 -0.00258
Rh20 -0.00033 0.00033 0.00160
Rh21 -0.00013 -0.00010 -0.00041
Rh22 0.00001 -0.00004 0.00139
Rh23 -0.00004 0.00000 -0.00079
Rh24 -0.00009 -0.00193 -0.00031
Rh25 0.00007 -0.00001 0.00174
Rh26 0.00020 0.00014 -0.00106
Rh27 0.00003 0.00034 0.00097
Rh28 0.00013 -0.03027 0.00155
Rh29 0.00006 0.00006 -0.00153
Rh30 0.00009 -0.00012 0.00060
Rh31 0.00035 0.00064 0.00014
Rh32 -0.00011 0.00007 -0.00030
Au1 0.00006 0.00013 -0.00164
Au2 0.00011 -0.00010 -0.00157
Au3 0.00002 -0.00002 0.00149
Au4 -0.00005 0.00005 -0.00454
Au5 0.00002 -0.00015 -0.00040
Au6 0.00009 0.00063 -0.00004
Au7 -0.00012 -0.00005 -0.00163
Au8 0.00002 -0.00002 -0.00194
Au9 -0.00048 -0.00011 -0.00005
Au10 0.00004 -0.00004 0.00041
Au11 -0.00010 0.00012 0.00396
Au12 0.00016 -0.00002 -0.00040

Ge4 moved by 0.00000 0.01500 0.00000
Ge1 0.00111 -0.00103 0.00812
Ge2 0.00019 0.00235 -0.00002
Ge3 0.00002 0.00694 -0.00024
Ge4 -0.00009 -0.07767 0.00081
Rh1 -0.00021 0.02072 -0.00194
Rh2 -0.00070 0.00053 0.00066
Rh3 0.00049 0.00039 -0.00258
Rh4 0.00009 0.00033 0.00161
Rh5 -0.00025 0.03266 -0.00070
Rh6 0.00011 0.00014 -0.00041
Rh7 0.00000 -0.00005 0.00147
Rh8 -0.00018 0.00003 -0.00079
Rh9 -0.00007 0.00009 0.00107
Rh10 -0.00019 -0.00015 -0.00105
Rh11 -0.00015 0.00027 0.00092
Rh12 -0.00006 -0.00890 0.00020
Rh13 -0.00007 -0.00009 -0.00153
Rh14 0.00000 -0.00011 0.00047
Rh15 -0.00019 -0.00124 0.00016
Rh16 0.00007 -0.00012 0.00078
Rh17 0.00007 -0.01103 -0.00113
Rh18 0.00045 0.00443 -0.00061
Rh19 -0.00036 -0.00050 -0.00258
Rh20 -0.00035 -0.00047 0.00158
Rh21 -0.00012 -0.00011 -0.00042
Rh22 0.00000 0.00002 0.00140
Rh23 -0.00003 0.00034 -0.00079
Rh24 -0.00008 0.00210 -0.00030
Rh25 0.00004 -0.00010 0.00174
Rh26 0.00019 0.00023 -0.00106
Rh27 0.00001 -0.00038 0.00098
Rh28 0.00013 0.03037 0.00157
Rh29 0.00006 0.00009 -0.00153
Rh30 0.00009 -0.00005 0.00061
Rh31 0.00036 -0.00028 0.00015
Rh32 -0.00011 0.00016 -0.00031
Au1 0.00005 0.00011 -0.00163
Au2 0.00009 -0.00009 -0.00158
Au3 0.00002 -0.00002 0.00149
Au4 -0.00005 0.00006 -0.00454
Au5 0.00002 -0.00017 -0.00039
Au6 0.00009 0.00032 -0.00003
Au7 -0.00012 -0.00005 -0.00164
Au8 0.00001 -0.00002 -0.00194
Au9 -0.00047 -0.00008 -0.00004
Au10 0.00004 -0.00004 0.00041
Au11 -0.00011 0.00009 0.00395
Au12 0.00016 -0.00001 -0.00039

Ge4 moved by 0.00061 -0.00061 -0.01498
Ge1 0.00109 -0.00109 0.00683
Ge2 0.00032 -0.00032 -0.00108
Ge3 0.00028 -0.00028 -0.02083
Ge4 -0.00323 0.00323 0.11971
Rh1 -0.00064 -0.00100 -0.02165
Rh2 -0.00072 0.00072 0.00335
Rh3 0.00049 0.00036 -0.00255
Rh4 0.00008 0.00034 0.00121
Rh5 0.00104 -0.00104 0.01938
Rh6 0.00011 0.00012 -0.00030
Rh7 0.00001 -0.00001 0.00163
Rh8 -0.00016 0.00004 -0.00080
Rh9 -0.00009 0.00009 0.00087
Rh10 -0.00018 -0.00018 -0.00092
Rh11 -0.00017 0.00017 -0.00256
Rh12 0.00108 0.00023 -0.02820
Rh13 -0.00008 -0.00006 -0.00152
Rh14 -0.00001 0.00001 0.00110
Rh15 -0.00019 -0.00031 0.00117
Rh16 0.00007 -0.00007 0.00072
Rh17 0.00100 0.00064 -0.02165
Rh18 0.00063 -0.00063 -0.01575
Rh19 -0.00036 -0.00049 -0.00255
Rh20 -0.00034 -0.00008 0.00121
Rh21 -0.00012 -0.00011 -0.00030
Rh22 0.00000 0.00000 0.00111
Rh23 -0.00004 0.00016 -0.00080
Rh24 -0.00001 0.00001 -0.00508
Rh25 0.00006 -0.00006 0.00193
Rh26 0.00018 0.00018 -0.00092
Rh27 0.00002 -0.00002 0.00263
Rh28 -0.00023 -0.00108 -0.02820
Rh29 0.00006 0.00008 -0.00152
Rh30 0.00010 -0.00010 0.00026
Rh31 0.00031 0.00019 0.00117
Rh32 -0.00011 0.00011 -0.00040
Au1 0.00005 0.00012 -0.00165
Au2 0.00010 -0.00010 -0.00166
Au3 0.00002 -0.00002 0.00145
Au4 -0.00006 0.00006 -0.00457
Au5 0.00002 -0.00016 -0.00038
Au6 0.00009 0.00048 -0.00021
Au7 -0.00012 -0.00005 -0.00165
Au8 0.00003 -0.00003 -0.00186
Au9 -0.00048 -0.00009 -0.00021
Au10 0.00004 -0.00004 0.00043
Au11 -0.00010 0.00010 0.00397
Au12 0.00016 -0.00002 -0.00038

Ge4 moved by -0.00061 0.00061 0.01498
Ge1 0.00110 -0.00110 0.00943
Ge2 0.00011 -0.00011 0.00101
Ge3 -0.00025 0.00025 0.02076
Ge4 0.00313 -0.00313 -0.11858
Rh1 0.00018 0.00073 0.01842
Rh2 -0.00067 0.00067 -0.00196
Rh3 0.00047 0.00037 -0.00260
Rh4 0.00007 0.00034 0.00196
Rh5 -0.00159 0.00159 -0.02076
Rh6 0.00009 0.00014 -0.00053
Rh7 -0.00002 0.00002 0.00132
Rh8 -0.00017 0.00002 -0.00076
Rh9 -0.00005 0.00005 0.00128
Rh10 -0.00020 -0.00021 -0.00120
Rh11 -0.00017 0.00017 0.00448
Rh12 -0.00137 -0.00050 0.03035
Rh13 -0.00007 -0.00006 -0.00153
Rh14 -0.00001 0.00001 -0.00017
Rh15 -0.00017 -0.00040 -0.00089
Rh16 0.00008 -0.00008 0.00084
Rh17 -0.00073 -0.00018 0.01842
Rh18 0.00031 -0.00031 0.01403
Rh19 -0.00037 -0.00047 -0.00260
Rh20 -0.00034 -0.00007 0.00196
Rh21 -0.00014 -0.00009 -0.00053
Rh22 0.00002 -0.00002 0.00167
Rh23 -0.00002 0.00017 -0.00076
Rh24 -0.00016 0.00016 0.00472
Rh25 0.00005 -0.00005 0.00156
Rh26 0.00021 0.00020 -0.00120
Rh27 0.00001 -0.00001 -0.00078
Rh28 0.00050 0.00137 0.03035
Rh29 0.00006 0.00007 -0.00153
Rh30 0.00008 -0.00008 0.00096
Rh31 0.00040 0.00017 -0.00089
Rh32 -0.00011 0.00011 -0.00020
Au1 0.00005 0.00012 -0.00163
Au2 0.00009 -0.00009 -0.00149
Au3 0.00002 -0.00002 0.00153
Au4 -0.00005 0.00005 -0.00452
Au5 0.00002 -0.00016 -0.00041
Au6 0.00010 0.00048 0.00012
Au7 -0.00012 -0.00005 -0.00163
Au8 0.00001 -0.00001 -0.00202
Au9 -0.00048 -0.00010 0.00012
Au10 0.00004 -0.00004 0.00039
Au11 -0.00011 0.00011 0.00394
Au12 0.00016 -0.00002 -0.00041

Rh1 moved by 0.00000 -0.01500 0.00000
Ge1 0.00107 0.00114 0.00812
Ge2 0.00022 0.01184 -0.00037
Ge3 0.00000 0.00013 -0.00021
Ge4 -0.00008 -0.02071 0.00226
Rh1 -0.00022 0.18160 0.00037
Rh2 -0.00058 -0.00561 0.00070
Rh3 0.00048 0.00033 -0.00259
Rh4 0.00000 -0.00742 0.00137
Rh5 -0.00030 0.00437 -0.00129
Rh6 0.00010 0.00010 -0.00041
Rh7 0.00000 0.00003 0.00146
Rh8 -0.00016 -0.00012 -0.00078
Rh9 -0.00006 0.00006 0.00110
Rh10 -0.00018 -0.00015 -0.00103
Rh11 -0.00014 -0.00003 0.00094
Rh12 -0.00004 0.00137 0.00031
Rh13 -0.00005 -0.00002 -0.00153
Rh14 0.00001 0.00011 0.00047
Rh15 -0.00019 0.00049 0.00019
Rh16 0.00009 -0.00006 0.00075
Rh17 0.00012 -0.10960 -0.00124
Rh18 0.00043 -0.05975 -0.00214
Rh19 -0.00031 -0.00047 -0.00256
Rh20 -0.00033 0.00385 0.00173
Rh21 -0.00014 -0.00013 -0.00042
Rh22 0.00000 -0.00002 0.00140
Rh23 -0.00004 0.00028 -0.00080
Rh24 -0.00004 0.00235 -0.00031
Rh25 0.00005 -0.00006 0.00174
Rh26 0.00020 0.00009 -0.00106
Rh27 0.00001 -0.00010 0.00098
Rh28 0.00012 -0.00375 0.00039
Rh29 0.00004 0.00011 -0.00154
Rh30 0.00004 -0.00013 0.00058
Rh31 0.00033 0.00010 0.00007
Rh32 -0.00016 0.00011 -0.00027
Au1 0.00005 0.00010 -0.00165
Au2 0.00007 -0.00010 -0.00155
Au3 0.00003 0.00000 0.00149
Au4 -0.00004 0.00007 -0.00454
Au5 0.00002 -0.00018 -0.00041
Au6 0.00005 -0.00020 -0.00003
Au7 -0.00011 -0.00004 -0.00163
Au8 0.00004 -0.00002 -0.00195
Au9 -0.00050 -0.00001 -0.00006
Au10 0.00003 -0.00006 0.00042
Au11 -0.00012 0.00007 0.00395
Au12 0.00016 0.00000 -0.00039

Rh1 moved by 0.00000 0.01500 0.00000
Ge1 0.00113 -0.00334 0.00812
Ge2 0.00020 -0.01226 -0.00032
Ge3 0.00004 -0.00017 -0.00013
Ge4 -0.00008 0.02087 0.00230
Rh1 -0.00024 -0.18175 0.00021
Rh2 -0.00082 0.00699 0.00065
Rh3 0.00048 0.00040 -0.00256
Rh4 0.00015 0.00810 0.00138
Rh5 -0.00027 -0.00380 -0.00137
Rh6 0.00010 0.00016 -0.00042
Rh7 -0.00001 -0.00002 0.00148
Rh8 -0.00017 0.00018 -0.00079
Rh9 -0.00008 0.00008 0.00105
Rh10 -0.00019 -0.00024 -0.00108
Rh11 -0.00020 0.00036 0.00097
Rh12 -0.00006 -0.00164 0.00044
Rh13 -0.00010 -0.00010 -0.00152
Rh14 -0.00002 -0.00009 0.00047
Rh15 -0.00017 -0.00119 0.00006
Rh16 0.00005 -0.00009 0.00080
Rh17 0.00003 0.11005 -0.00121
Rh18 0.00050 0.05882 -0.00203
Rh19 -0.00042 -0.00050 -0.00260
Rh20 -0.00035 -0.00399 0.00167
Rh21 -0.00012 -0.00008 -0.00041
Rh22 0.00002 0.00000 0.00139
Rh23 -0.00003 0.00005 -0.00077
Rh24 -0.00013 -0.00218 -0.00030
Rh25 0.00006 -0.00006 0.00175
Rh26 0.00019 0.00028 -0.00105
Rh27 0.00003 0.00006 0.00097
Rh28 0.00015 0.00384 0.00033
Rh29 0.00008 0.00005 -0.00152
Rh30 0.00013 -0.00004 0.00061
Rh31 0.00037 0.00026 0.00011
Rh32 -0.00007 0.00011 -0.00033
Au1 0.00005 0.00013 -0.00162
Au2 0.00012 -0.00009 -0.00159
Au3 0.00001 -0.00004 0.00149
Au4 -0.00006 0.00004 -0.00453
Au5 0.00002 -0.00014 -0.00038
Au6 0.00014 0.00116 -0.00007
Au7 -0.00013 -0.00007 -0.00165
Au8 0.00000 -0.00002 -0.00193
Au9 -0.00046 -0.00018 -0.00003
Au10 0.00005 -0.00002 0.00040
Au11 -0.00009 0.00014 0.00396
Au12 0.00016 -0.00004 -0.00041

Rh1 moved by -0.01500 0.00000 0.00000
Ge1 0.00107 -0.00108 0.00818
Ge2 -0.02508 -0.00023 -0.00113
Ge3 0.00175 0.00000 -0.00021
Ge4 0.01118 0.00006 0.00164
Rh1 0.18589 -0.00006 -0.00233
Rh2 0.00155 0.00059 0.00064
Rh3 0.00047 0.00032 -0.00259
Rh4 -0.00475 0.00032 0.00154
Rh5 -0.05763 0.00031 0.00065
Rh6 0.00009 0.00012 -0.00041
Rh7 0.00005 0.00001 0.00145
Rh8 -0.00019 0.00001 -0.00080
Rh9 -0.00006 0.00007 0.00110
Rh10 -0.00002 -0.00020 -0.00105
Rh11 -0.00008 0.00014 0.00094
Rh12 0.00345 -0.00012 0.00025
Rh13 -0.00007 -0.00006 -0.00155
Rh14 -0.00016 0.00000 0.00048
Rh15 0.00029 -0.00036 0.00007
Rh16 0.00010 -0.00006 0.00077
Rh17 -0.10975 0.00023 -0.00098
Rh18 0.00367 -0.00042 -0.00020
Rh19 -0.00040 -0.00049 -0.00256
Rh20 0.00238 -0.00004 0.00154
Rh21 -0.00009 -0.00010 -0.00041
Rh22 0.00004 0.00000 0.00142
Rh23 0.00046 0.00017 -0.00078
Rh24 -0.00704 0.00009 -0.00030
Rh25 -0.00002 -0.00006 0.00172
Rh26 0.00003 0.00019 -0.00104
Rh27 0.00039 0.00001 0.00097
Rh28 -0.00573 0.00002 0.00042
Rh29 0.00002 0.00006 -0.00153
Rh30 -0.00005 -0.00005 0.00056
Rh31 -0.00159 0.00018 0.00017
Rh32 -0.00007 0.00015 -0.00030
Au1 0.00003 0.00011 -0.00164
Au2 0.00011 -0.00008 -0.00156
Au3 0.00000 -0.00002 0.00149
Au4 -0.00007 0.00005 -0.00454
Au5 0.00002 -0.00016 -0.00039
Au6 -0.00021 0.00049 -0.00006
Au7 -0.00011 -0.00005 -0.00164
Au8 0.00001 -0.00005 -0.00195
Au9 -0.00004 -0.00007 -0.00003
Au10 0.00005 -0.00003 0.00041
Au11 -0.00006 0.00011 0.00395
Au12 0.00016 -0.00002 -0.00041

Rh1 moved by 0.01500 0.00000 0.00000
Ge1 0.00113 -0.00111 0.00816
Ge2 0.02550 -0.00020 -0.00126
Ge3 -0.00170 -0.00004 -0.00007
Ge4 -0.01134 0.00009 0.00154
Rh1 -0.18634 -0.00008 -0.00218
Rh2 -0.00294 0.00079 0.00065
Rh3 0.00049 0.00041 -0.00257
Rh4 0.00489 0.00036 0.00157
Rh5 0.05706 0.00025 0.00051
Rh6 0.00011 0.00014 -0.00042
Rh7 -0.00006 0.00000 0.00148
Rh8 -0.00014 0.00005 -0.00079
Rh9 -0.00009 0.00008 0.00105
Rh10 -0.00035 -0.00019 -0.00105
Rh11 -0.00026 0.00019 0.00097
Rh12 -0.00355 -0.00015 0.00014
Rh13 -0.00008 -0.00006 -0.00152
Rh14 0.00014 0.00001 0.00047
Rh15 -0.00065 -0.00034 0.00016
Rh16 0.00005 -0.00009 0.00079
Rh17 0.10990 0.00022 -0.00095
Rh18 -0.00274 -0.00051 -0.00011
Rh19 -0.00033 -0.00047 -0.00259
Rh20 -0.00306 -0.00011 0.00146
Rh21 -0.00017 -0.00011 -0.00042
Rh22 -0.00003 -0.00001 0.00138
Rh23 -0.00052 0.00016 -0.00077
Rh24 0.00687 0.00008 -0.00034
Rh25 0.00014 -0.00005 0.00175
Rh26 0.00036 0.00019 -0.00108
Rh27 -0.00035 -0.00005 0.00096
Rh28 0.00600 0.00008 0.00060
Rh29 0.00011 0.00009 -0.00152
Rh30 0.00023 -0.00012 0.00062
Rh31 0.00229 0.00018 0.00004
Rh32 -0.00016 0.00008 -0.00031
Au1 0.00007 0.00013 -0.00164
Au2 0.00008 -0.00011 -0.00159
Au3 0.00003 -0.00002 0.00149
Au4 -0.00003 0.00006 -0.00454
Au5 0.00001 -0.00016 -0.00040
Au6 0.00040 0.00047 -0.00002
Au7 -0.00013 -0.00005 -0.00163
Au8 0.00003 0.00001 -0.00193
Au9 -0.00092 -0.00012 -0.00005
Au10 0.00003 -0.00005 0.00040
Au11 -0.00014 0.00009 0.00396
Au12 0.00016 -0.00002 -0.00038

Rh1 moved by 0.00061 -0.00061 -0.01498
Ge1 0.00109 -0.00103 0.01052
Ge2 0.00133 0.00029 -0.02284
Ge3 -0.00005 -0.00003 0.00205
Ge4 -0.00052 -0.00073 -0.01841
Rh1 -0.00776 0.00750 0.14373
Rh2 -0.00076 0.00046 -0.00445
Rh3 0.00050 0.00035 -0.00253
Rh4 0.00032 -0.00001 -0.00351
Rh5 0.00189 0.00046 -0.06024
Rh6 0.00008 0.00015 -0.00048
Rh7 0.00002 0.00003 0.00149
Rh8 -0.00013 0.00002 -0.00079
Rh9 -0.00008 0.00008 0.00098
Rh10 -0.00021 -0.00020 -0.00102
Rh11 -0.00021 0.00013 0.00126
Rh12 -0.00017 -0.00001 0.00665
Rh13 -0.00007 -0.00007 -0.00148
Rh14 0.00000 0.00002 0.00045
Rh15 -0.00024 -0.00032 -0.00014
Rh16 0.00006 -0.00010 0.00087
Rh17 0.00456 -0.00421 0.02087
Rh18 0.00030 -0.00314 -0.06452
Rh19 -0.00037 -0.00044 -0.00270
Rh20 -0.00049 0.00012 0.00830
Rh21 -0.00008 -0.00013 -0.00028
Rh22 -0.00002 -0.00003 0.00140
Rh23 -0.00005 0.00020 -0.00139
Rh24 0.00020 0.00017 -0.00491
Rh25 0.00006 -0.00005 0.00168
Rh26 0.00020 0.00018 -0.00080
Rh27 0.00002 0.00001 0.00173
Rh28 0.00039 -0.00013 -0.00432
Rh29 0.00006 0.00008 -0.00160
Rh30 0.00009 -0.00010 0.00038
Rh31 0.00043 0.00016 0.00075
Rh32 -0.00012 0.00013 -0.00026
Au1 0.00004 0.00012 -0.00164
Au2 0.00009 -0.00009 -0.00158
Au3 0.00002 -0.00002 0.00150
Au4 -0.00005 0.00005 -0.00432
Au5 0.00003 -0.00017 -0.00042
Au6 0.00012 0.00044 -0.00055
Au7 -0.00011 -0.00006 -0.00162
Au8 0.00002 -0.00001 -0.00197
Au9 -0.00051 -0.00010 0.00025
Au10 0.00004 -0.00003 0.00033
Au11 -0.00011 0.00011 0.00389
Au12 0.00014 -0.00001 -0.00030

Rh1 moved by -0.00061 0.00061 0.01498
Ge1 0.00111 -0.00116 0.00587
Ge2 -0.00074 -0.00069 0.02191
Ge3 0.00009 -0.00002 -0.00257
Ge4 0.00038 0.00103 0.02166
Rh1 0.00750 -0.00741 -0.14568
Rh2 -0.00063 0.00092 0.00574
Rh3 0.00047 0.00038 -0.00261
Rh4 -0.00018 0.00068 0.00638
Rh5 -0.00280 0.00009 0.06139
Rh6 0.00013 0.00011 -0.00035
Rh7 -0.00003 -0.00002 0.00143
Rh8 -0.00020 0.00004 -0.00075
Rh9 -0.00007 0.00006 0.00118
Rh10 -0.00016 -0.00019 -0.00109
Rh11 -0.00012 0.00020 0.00058
Rh12 0.00008 -0.00026 -0.00611
Rh13 -0.00009 -0.00005 -0.00159
Rh14 -0.00001 0.00000 0.00050
Rh15 -0.00012 -0.00039 0.00035
Rh16 0.00009 -0.00005 0.00070
Rh17 -0.00440 0.00468 -0.02305
Rh18 0.00060 0.00186 0.06027
Rh19 -0.00035 -0.00052 -0.00247
Rh20 -0.00020 -0.00026 -0.00496
Rh21 -0.00018 -0.00007 -0.00055
Rh22 0.00004 0.00001 0.00142
Rh23 -0.00002 0.00014 -0.00016
Rh24 -0.00038 0.00000 0.00437
Rh25 0.00006 -0.00007 0.00179
Rh26 0.00019 0.00019 -0.00130
Rh27 0.00002 -0.00005 0.00027
Rh28 -0.00014 0.00022 0.00527
Rh29 0.00007 0.00008 -0.00145
Rh30 0.00008 -0.00007 0.00076
Rh31 0.00027 0.00020 -0.00054
Rh32 -0.00011 0.00010 -0.00033
Au1 0.00007 0.00011 -0.00162
Au2 0.00010 -0.00010 -0.00156
Au3 0.00002 -0.00001 0.00148
Au4 -0.00006 0.00005 -0.00476
Au5 0.00001 -0.00015 -0.00037
Au6 0.00007 0.00051 0.00049
Au7 -0.00013 -0.00005 -0.00164
Au8 0.00001 -0.00003 -0.00193
Au9 -0.00044 -0.00008 -0.00034
Au10 0.00004 -0.00005 0.00048
Au11 -0.00009 0.00010 0.00402
Au12 0.00018 -0.00002 -0.00049

Rh2 moved by 0.00000 -0.01500 0.00000
Ge1 0.00117 -0.00389 0.00825
Ge2 0.00019 -0.00041 0.00002
Ge3 0.00004 -0.00010 -0.00019
Ge4 -0.00007 0.00024 0.00126
Rh1 -0.00032 -0.00637 -0.00110
Rh2 -0.00085 0.05400 0.00019
Rh3 0.00050 0.00051 -0.00257
Rh4 0.00017 -0.04442 0.00321
Rh5 -0.00031 -0.00008 -0.00075
Rh6 0.00011 -0.00013 -0.00041
Rh7 -0.00001 0.00003 0.00148
Rh8 -0.00019 -0.00009 -0.00079
Rh9 -0.00006 -0.00020 0.00107
Rh10 -0.00017 -0.00001 -0.00107
Rh11 -0.00016 0.00005 0.00096
Rh12 -0.00006 -0.00032 0.00030
Rh13 -0.00006 -0.00004 -0.00152
Rh14 -0.00002 0.00009 0.00048
Rh15 -0.00021 -0.00038 0.00013
Rh16 0.00003 -0.00017 0.00080
Rh17 0.00019 0.00247 -0.00119
Rh18 0.00045 0.00090 -0.00061
Rh19 -0.00035 -0.00051 -0.00259
Rh20 -0.00034 0.01296 0.00122
Rh21 -0.00012 0.00012 -0.00043
Rh22 0.00000 -0.00010 0.00140
Rh23 0.00003 0.00031 -0.00081
Rh24 -0.00009 0.00017 -0.00028
Rh25 0.00005 0.00022 0.00175
Rh26 0.00018 0.00003 -0.00105
Rh27 0.00001 0.00010 0.00099
Rh28 0.00013 -0.00018 0.00022
Rh29 0.00004 0.00009 -0.00154
Rh30 0.00008 -0.00016 0.00059
Rh31 0.00039 0.00022 0.00012
Rh32 -0.00012 0.00020 -0.00031
Au1 0.00005 0.00049 -0.00163
Au2 0.00008 -0.00030 -0.00159
Au3 0.00002 -0.00064 0.00151
Au4 -0.00005 0.00007 -0.00452
Au5 0.00002 0.00022 -0.00039
Au6 0.00011 -0.03246 -0.00122
Au7 -0.00012 -0.00059 -0.00164
Au8 0.00003 0.00029 -0.00193
Au9 -0.00046 0.01457 0.00027
Au10 0.00005 0.00054 0.00039
Au11 -0.00011 0.00316 0.00388
Au12 0.00015 -0.00048 -0.00041

Rh2 moved by 0.00000 0.01500 0.00000
Ge1 0.00102 0.00170 0.00825
Ge2 0.00023 -0.00001 -0.00002
Ge3 0.00000 0.00005 -0.00017
Ge4 -0.00009 -0.00008 0.00122
Rh1 -0.00012 0.00623 -0.00114
Rh2 -0.00053 -0.05261 0.00006
Rh3 0.00046 0.00022 -0.00256
Rh4 -0.00002 0.04509 0.00333
Rh5 -0.00026 0.00065 -0.00072
Rh6 0.00009 0.00039 -0.00042
Rh7 0.00000 -0.00002 0.00145
Rh8 -0.00014 0.00015 -0.00080
Rh9 -0.00008 0.00035 0.00106
Rh10 -0.00021 -0.00038 -0.00105
Rh11 -0.00018 0.00029 0.00092
Rh12 -0.00004 0.00005 0.00024
Rh13 -0.00009 -0.00008 -0.00153
Rh14 0.00001 -0.00008 0.00047
Rh15 -0.00015 -0.00032 0.00014
Rh16 0.00012 0.00002 0.00077
Rh17 -0.00005 -0.00202 -0.00115
Rh18 0.00048 -0.00182 -0.00058
Rh19 -0.00037 -0.00046 -0.00258
Rh20 -0.00033 -0.01311 0.00122
Rh21 -0.00014 -0.00033 -0.00040
Rh22 0.00002 0.00008 0.00139
Rh23 -0.00009 0.00003 -0.00076
Rh24 -0.00008 0.00000 -0.00030
Rh25 0.00007 -0.00033 0.00174
Rh26 0.00021 0.00035 -0.00106
Rh27 0.00003 -0.00014 0.00095
Rh28 0.00014 0.00027 0.00030
Rh29 0.00008 0.00006 -0.00152
Rh30 0.00009 -0.00002 0.00060
Rh31 0.00032 0.00014 0.00015
Rh32 -0.00011 0.00003 -0.00030
Au1 0.00005 -0.00025 -0.00163
Au2 0.00011 0.00011 -0.00156
Au3 0.00002 0.00060 0.00149
Au4 -0.00006 0.00004 -0.00450
Au5 0.00002 -0.00054 -0.00039
Au6 0.00007 0.03342 -0.00109
Au7 -0.00012 0.00048 -0.00165
Au8 0.00001 -0.00032 -0.00195
Au9 -0.00049 -0.01476 0.00018
Au10 0.00003 -0.00062 0.00039
Au11 -0.00010 -0.00295 0.00388
Au12 0.00017 0.00044 -0.00039

Rh2 moved by 0.00061 -0.00061 -0.01498
Ge1 0.00116 -0.00116 0.01698
Ge2 0.00022 -0.00022 0.00013
Ge3 0.00002 -0.00002 0.00134
Ge4 -0.00008 0.00008 0.00388
Rh1 -0.00032 -0.00030 -0.00621
Rh2 -0.00289 0.00289 0.17531
Rh3 0.00050 0.00039 -0.00239
Rh4 -0.00049 -0.00150 -0.03781
Rh5 -0.00025 0.00025 0.00118
Rh6 0.00012 0.00013 -0.00049
Rh7 -0.00001 0.00001 0.00171
Rh8 -0.00017 0.00003 -0.00087
Rh9 -0.00006 0.00006 0.00063
Rh10 -0.00018 -0.00018 -0.00096
Rh11 -0.00017 0.00017 0.00122
Rh12 -0.00009 -0.00016 -0.00009
Rh13 -0.00008 -0.00007 -0.00152
Rh14 -0.00003 0.00003 0.00033
Rh15 -0.00021 -0.00038 -0.00008
Rh16 0.00009 -0.00009 0.00021
Rh17 0.00030 0.00032 -0.00621
Rh18 0.00041 -0.00041 -0.01802
Rh19 -0.00039 -0.00050 -0.00239
Rh20 0.00150 0.00049 -0.03781
Rh21 -0.00013 -0.00012 -0.00049
Rh22 0.00001 -0.00001 0.00110
Rh23 -0.00003 0.00017 -0.00087
Rh24 -0.00007 0.00007 -0.00140
Rh25 0.00004 -0.00004 0.00216
Rh26 0.00018 0.00018 -0.00096
Rh27 0.00002 -0.00002 0.00118
Rh28 0.00016 0.00009 -0.00009
Rh29 0.00007 0.00008 -0.00152
Rh30 0.00012 -0.00012 0.00058
Rh31 0.00038 0.00021 -0.00008
Rh32 -0.00013 0.00013 0.00039
Au1 0.00007 0.00014 -0.00181
Au2 0.00012 -0.00012 -0.00225
Au3 0.00003 -0.00003 0.00036
Au4 -0.00005 0.00005 -0.00539
Au5 0.00004 -0.00014 -0.00052
Au6 -0.00052 -0.00098 -0.03998
Au7 -0.00014 -0.00007 -0.00181
Au8 -0.00001 0.00001 -0.00137
Au9 0.00098 0.00052 -0.03998
Au10 0.00003 -0.00003 0.00146
Au11 -0.00024 0.00024 0.00370
Au12 0.00014 -0.00004 -0.00052

Rh2 moved by -0.00061 0.00061 0.01498
Ge1 0.00099 -0.00099 -0.00077
Ge2 0.00019 -0.00019 0.00008
Ge3 0.00002 -0.00002 -0.00172
Ge4 -0.00007 0.00007 -0.00143
Rh1 -0.00012 0.00018 0.00398
Rh2 0.00159 -0.00159 -0.17405
Rh3 0.00046 0.00034 -0.00277
Rh4 0.00066 0.00236 0.04298
Rh5 -0.00032 0.00032 -0.00265
Rh6 0.00009 0.00013 -0.00035
Rh7 0.00000 0.00000 0.00124
Rh8 -0.00016 0.00003 -0.00071
Rh9 -0.00008 0.00008 0.00151
Rh10 -0.00019 -0.00021 -0.00116
Rh11 -0.00017 0.00017 0.00066
Rh12 -0.00001 -0.00011 0.00064
Rh13 -0.00007 -0.00005 -0.00155
Rh14 0.00002 -0.00002 0.00062
Rh15 -0.00015 -0.00033 0.00036
Rh16 0.00006 -0.00006 0.00137
Rh17 -0.00018 0.00012 0.00398
Rh18 0.00049 -0.00049 0.01711
Rh19 -0.00034 -0.00046 -0.00277
Rh20 -0.00236 -0.00066 0.04298
Rh21 -0.00013 -0.00009 -0.00035
Rh22 0.00001 -0.00001 0.00169
Rh23 -0.00003 0.00016 -0.00071
Rh24 -0.00011 0.00011 0.00083
Rh25 0.00007 -0.00007 0.00136
Rh26 0.00021 0.00019 -0.00116
Rh27 0.00002 -0.00002 0.00074
Rh28 0.00011 0.00001 0.00064
Rh29 0.00005 0.00007 -0.00155
Rh30 0.00005 -0.00005 0.00061
Rh31 0.00033 0.00015 0.00036
Rh32 -0.00009 0.00009 -0.00101
Au1 0.00003 0.00010 -0.00143
Au2 0.00007 -0.00007 -0.00092
Au3 0.00001 -0.00001 0.00264
Au4 -0.00006 0.00006 -0.00362
Au5 0.00000 -0.00018 -0.00027
Au6 0.00068 0.00175 0.03770
Au7 -0.00010 -0.00003 -0.00143
Au8 0.00005 -0.00005 -0.00249
Au9 -0.00175 -0.00068 0.03770
Au10 0.00005 -0.00005 -0.00069
Au11 0.00003 -0.00003 0.00401
Au12 0.00018 0.00000 -0.00027

Rh3 moved by 0.00000 -0.01500 0.00000
Ge1 0.00109 -0.00105 0.00812
Ge2 0.00020 -0.00020 0.00000
Ge3 0.00002 0.00005 -0.00016
Ge4 -0.00008 0.00006 0.00124
Rh1 -0.00027 -0.00011 -0.00114
Rh2 -0.00068 0.00084 0.00069
Rh3 0.00047 0.17045 -0.00120
Rh4 0.00006 0.00039 0.00159
Rh5 -0.00028 0.00035 -0.00072
Rh6 0.00012 0.00112 -0.00052
Rh7 -0.00002 0.00032 0.00139
Rh8 -0.00013 -0.00036 -0.00080
Rh9 -0.00010 0.00145 0.00114
Rh10 -0.00017 0.00007 -0.00106
Rh11 -0.00017 0.00073 0.00097
Rh12 -0.00006 -0.00003 0.00027
Rh13 -0.00008 -0.00044 -0.00147
Rh14 -0.00003 -0.00002 0.00050
Rh15 -0.00019 -0.00088 0.00015
Rh16 0.00007 -0.01151 0.00049
Rh17 0.00012 0.00019 -0.00110
Rh18 0.00048 -0.00048 -0.00065
Rh19 -0.00038 -0.07501 -0.00251
Rh20 -0.00034 -0.00001 0.00161
Rh21 -0.00013 -0.00489 -0.00027
Rh22 0.00001 0.00129 0.00136
Rh23 -0.00007 0.00081 -0.00080
Rh24 -0.00008 0.00009 -0.00028
Rh25 0.00007 -0.00415 0.00172
Rh26 0.00019 -0.00090 -0.00104
Rh27 0.00003 -0.00033 0.00095
Rh28 0.00015 -0.00003 0.00023
Rh29 0.00007 -0.00026 -0.00149
Rh30 0.00010 -0.00023 0.00059
Rh31 0.00034 0.00019 0.00013
Rh32 -0.00008 -0.05255 -0.00254
Au1 0.00005 0.00047 -0.00165
Au2 0.00011 0.00461 -0.00169
Au3 0.00002 -0.00062 0.00149
Au4 -0.00006 -0.00021 -0.00454
Au5 0.00002 0.00198 -0.00040
Au6 0.00009 0.00066 -0.00006
Au7 -0.00013 -0.00038 -0.00162
Au8 0.00003 -0.03170 -0.00084
Au9 -0.00048 -0.00015 -0.00004
Au10 0.00005 0.00066 0.00042
Au11 -0.00009 0.00038 0.00395
Au12 0.00016 -0.00064 -0.00040

Rh3 moved by 0.00000 0.01500 0.00000
Ge1 0.00111 -0.00114 0.00812
Ge2 0.00022 -0.00022 0.00001
Ge3 0.00002 -0.00010 -0.00021
Ge4 -0.00008 0.00010 0.00124
Rh1 -0.00018 -0.00003 -0.00111
Rh2 -0.00070 0.00055 0.00066
Rh3 0.00049 -0.16972 -0.00125
Rh4 0.00009 0.00029 0.00159
Rh5 -0.00028 0.00022 -0.00074
Rh6 0.00008 -0.00086 -0.00054
Rh7 0.00001 -0.00031 0.00141
Rh8 -0.00020 0.00043 -0.00080
Rh9 -0.00005 -0.00130 0.00113
Rh10 -0.00020 -0.00046 -0.00106
Rh11 -0.00017 -0.00039 0.00094
Rh12 -0.00004 -0.00023 0.00026
Rh13 -0.00007 0.00032 -0.00147
Rh14 0.00001 0.00004 0.00050
Rh15 -0.00018 0.00018 0.00014
Rh16 0.00008 0.01136 0.00044
Rh17 0.00001 0.00026 -0.00113
Rh18 0.00045 -0.00044 -0.00065
Rh19 -0.00034 0.07404 -0.00242
Rh20 -0.00034 -0.00014 0.00160
Rh21 -0.00013 0.00469 -0.00032
Rh22 0.00001 -0.00131 0.00137
Rh23 0.00001 -0.00047 -0.00081
Rh24 -0.00009 0.00008 -0.00028
Rh25 0.00005 0.00403 0.00177
Rh26 0.00021 0.00128 -0.00106
Rh27 0.00001 0.00030 0.00096
Rh28 0.00012 0.00012 0.00028
Rh29 0.00006 0.00041 -0.00152
Rh30 0.00007 0.00005 0.00061
Rh31 0.00036 0.00017 0.00017
Rh32 -0.00014 0.05277 -0.00244
Au1 0.00005 -0.00023 -0.00164
Au2 0.00009 -0.00480 -0.00169
Au3 0.00002 0.00058 0.00148
Au4 -0.00005 0.00032 -0.00454
Au5 0.00002 -0.00231 -0.00040
Au6 0.00010 0.00030 -0.00004
Au7 -0.00011 0.00027 -0.00162
Au8 0.00001 0.03167 -0.00088
Au9 -0.00047 -0.00004 -0.00003
Au10 0.00003 -0.00074 0.00041
Au11 -0.00012 -0.00018 0.00396
Au12 0.00016 0.00060 -0.00040

Rh3 moved by -0.01500 0.00000 0.00000
Ge1 0.00107 -0.00111 0.00813
Ge2 0.00019 -0.00020 -0.00001
Ge3 0.00005 -0.00002 -0.00017
Ge4 -0.00006 0.00007 0.00125
Rh1 -0.00023 -0.00007 -0.00111
Rh2 -0.00072 0.00071 0.00068
Rh3 0.17236 0.00035 -0.00127
Rh4 -0.00004 0.00034 0.00162
Rh5 -0.00033 0.00029 -0.00071
Rh6 0.00101 0.00013 -0.00052
Rh7 0.00105 0.00001 0.00146
Rh8 -0.00047 0.00006 -0.00081
Rh9 -0.00391 0.00006 0.00107
Rh10 0.00059 -0.00019 -0.00108
Rh11 -0.00076 0.00016 0.00097
Rh12 -0.00001 -0.00015 0.00020
Rh13 -0.00015 -0.00005 -0.00145
Rh14 -0.00023 0.00000 0.00049
Rh15 -0.00062 -0.00036 0.00013
Rh16 -0.05421 -0.00005 -0.00129
Rh17 0.00008 0.00021 -0.00116
Rh18 0.00053 -0.00047 -0.00065
Rh19 -0.07489 -0.00047 -0.00247
Rh20 -0.00035 -0.00009 0.00159
Rh21 -0.00384 -0.00011 -0.00035
Rh22 0.00011 -0.00001 0.00130
Rh23 0.00085 0.00016 -0.00083
Rh24 -0.00020 0.00012 -0.00031
Rh25 0.00091 -0.00006 0.00182
Rh26 -0.00113 0.00019 -0.00103
Rh27 0.00040 -0.00002 0.00096
Rh28 -0.00001 0.00006 0.00030
Rh29 -0.00011 0.00008 -0.00150
Rh30 -0.00008 -0.00011 0.00063
Rh31 0.00087 0.00015 0.00018
Rh32 -0.01274 0.00011 -0.00065
Au1 0.00035 0.00013 -0.00164
Au2 -0.03130 -0.00010 -0.00049
Au3 0.00070 -0.00002 0.00150
Au4 0.00016 0.00005 -0.00454
Au5 0.00234 -0.00015 -0.00040
Au6 0.00014 0.00049 -0.00005
Au7 -0.00043 -0.00005 -0.00163
Au8 0.00480 -0.00002 -0.00205
Au9 -0.00062 -0.00009 -0.00004
Au10 -0.00050 -0.00006 0.00040
Au11 -0.00031 0.00009 0.00395
Au12 -0.00034 -0.00001 -0.00040

Rh3 moved by 0.01500 0.00000 0.00000
Ge1 0.00112 -0.00109 0.00813
Ge2 0.00023 -0.00022 0.00002
Ge3 0.00000 -0.00002 -0.00020
Ge4 -0.00010 0.00009 0.00123
Rh1 -0.00022 -0.00007 -0.00114
Rh2 -0.00067 0.00068 0.00063
Rh3 -0.17140 0.00037 -0.00119
Rh4 0.00019 0.00034 0.00158
Rh5 -0.00024 0.00028 -0.00075
Rh6 -0.00081 0.00013 -0.00053
Rh7 -0.00106 0.00000 0.00145
Rh8 0.00013 0.00000 -0.00079
Rh9 0.00376 0.00008 0.00107
Rh10 -0.00096 -0.00021 -0.00108
Rh11 0.00042 0.00017 0.00092
Rh12 -0.00009 -0.00012 0.00030
Rh13 0.00001 -0.00007 -0.00149
Rh14 0.00021 0.00002 0.00047
Rh15 0.00026 -0.00035 0.00018
Rh16 0.05436 -0.00010 -0.00137
Rh17 0.00006 0.00023 -0.00108
Rh18 0.00040 -0.00046 -0.00064
Rh19 0.07416 -0.00049 -0.00253
Rh20 -0.00033 -0.00006 0.00161
Rh21 0.00358 -0.00010 -0.00028
Rh22 -0.00009 -0.00001 0.00134
Rh23 -0.00091 0.00017 -0.00079
Rh24 0.00003 0.00006 -0.00029
Rh25 -0.00080 -0.00005 0.00179
Rh26 0.00153 0.00018 -0.00105
Rh27 -0.00036 -0.00002 0.00097
Rh28 0.00028 0.00003 0.00024
Rh29 0.00023 0.00008 -0.00150
Rh30 0.00025 -0.00006 0.00062
Rh31 -0.00016 0.00021 0.00012
Rh32 0.01252 0.00012 -0.00061
Au1 -0.00024 0.00011 -0.00164
Au2 0.03149 -0.00009 -0.00051
Au3 -0.00066 -0.00002 0.00148
Au4 -0.00027 0.00006 -0.00453
Au5 -0.00230 -0.00016 -0.00039
Au6 0.00005 0.00046 -0.00004
Au7 0.00019 -0.00006 -0.00163
Au8 -0.00477 -0.00001 -0.00202
Au9 -0.00033 -0.00009 -0.00004
Au10 0.00058 -0.00002 0.00040
Au11 0.00010 0.00011 0.00395
Au12 0.00066 -0.00003 -0.00040

Rh3 moved by 0.00061 -0.00061 -0.01498
Ge1 0.00110 -0.00110 0.00798
Ge2 0.00022 -0.00020 0.00011
Ge3 0.00002 -0.00003 -0.00010
Ge4 -0.00008 0.00008 0.00127
Rh1 -0.00023 -0.00009 -0.00108
Rh2 -0.00069 0.00069 0.00085
Rh3 -0.00664 0.00741 0.21414
Rh4 0.00010 0.00034 0.00151
Rh5 -0.00026 0.00030 -0.00080
Rh6 0.00005 0.00016 -0.01837
Rh7 -0.00004 0.00001 0.00202
Rh8 -0.00018 0.00004 -0.00052
Rh9 0.00009 0.00014 0.00115
Rh10 -0.00022 -0.00019 -0.00320
Rh11 -0.00016 0.00017 0.00081
Rh12 -0.00004 -0.00013 -0.00019
Rh13 -0.00007 -0.00006 0.00234
Rh14 0.00001 0.00001 0.00088
Rh15 -0.00018 -0.00038 0.00018
Rh16 0.00244 -0.00052 -0.05247
Rh17 0.00005 0.00021 -0.00123
Rh18 0.00045 -0.00047 -0.00065
Rh19 0.00272 -0.00356 -0.01203
Rh20 -0.00034 -0.00004 0.00157
Rh21 0.00001 -0.00029 -0.00904
Rh22 -0.00001 0.00005 0.00212
Rh23 -0.00006 0.00017 -0.00121
Rh24 -0.00007 0.00011 -0.00031
Rh25 0.00003 -0.00024 0.00141
Rh26 0.00024 0.00016 -0.00048
Rh27 0.00002 -0.00002 0.00109
Rh28 0.00013 0.00004 0.00077
Rh29 0.00007 0.00006 -0.00388
Rh30 0.00011 -0.00011 0.00085
Rh31 0.00034 0.00017 0.00010
Rh32 0.00044 -0.00218 -0.05503
Au1 0.00004 0.00013 -0.00053
Au2 0.00130 0.00008 -0.03811
Au3 -0.00001 -0.00005 0.00157
Au4 -0.00007 0.00004 -0.00460
Au5 -0.00008 -0.00007 0.00112
Au6 0.00009 0.00048 0.00063
Au7 -0.00011 -0.00007 -0.00291
Au8 -0.00021 -0.00123 -0.03815
Au9 -0.00047 -0.00010 -0.00060
Au10 0.00006 -0.00001 0.00033
Au11 -0.00009 0.00012 0.00390
Au12 0.00018 -0.00005 -0.00323

Rh3 moved by -0.00061 0.00061 0.01498
Ge1 0.00110 -0.00110 0.00828
Ge2 0.00020 -0.00022 -0.00009
Ge3 0.00002 -0.00002 -0.00028
Ge4 -0.00008 0.00008 0.00121
Rh1 -0.00022 -0.00005 -0.00116
Rh2 -0.00070 0.00070 0.00047
Rh3 0.00739 -0.00646 -0.21596
Rh4 0.00005 0.00035 0.00168
Rh5 -0.00030 0.00027 -0.00068
Rh6 0.00017 0.00009 0.01714
Rh7 0.00003 0.00000 0.00082
Rh8 -0.00015 0.00002 -0.00117
Rh9 -0.00022 0.00001 0.00116
Rh10 -0.00015 -0.00020 0.00118
Rh11 -0.00018 0.00016 0.00110
Rh12 -0.00005 -0.00014 0.00072
Rh13 -0.00009 -0.00005 -0.00535
Rh14 -0.00002 0.00001 0.00007
Rh15 -0.00018 -0.00033 0.00010
Rh16 -0.00201 0.00036 0.05091
Rh17 0.00009 0.00024 -0.00101
Rh18 0.00048 -0.00045 -0.00066
Rh19 -0.00341 0.00255 0.00659
Rh20 -0.00034 -0.00011 0.00162
Rh21 -0.00026 0.00008 0.00802
Rh22 0.00002 -0.00007 0.00060
Rh23 -0.00001 0.00016 -0.00038
Rh24 -0.00010 0.00006 -0.00029
Rh25 0.00009 0.00012 0.00223
Rh26 0.00015 0.00021 -0.00158
Rh27 0.00001 -0.00001 0.00089
Rh28 0.00013 0.00005 -0.00024
Rh29 0.00005 0.00009 0.00077
Rh30 0.00007 -0.00007 0.00035
Rh31 0.00036 0.00019 0.00019
Rh32 -0.00066 0.00212 0.05120
Au1 0.00006 0.00011 -0.00276
Au2 -0.00127 -0.00029 0.03682
Au3 0.00005 0.00001 0.00141
Au4 -0.00004 0.00007 -0.00447
Au5 0.00012 -0.00025 -0.00185
Au6 0.00010 0.00047 -0.00072
Au7 -0.00013 -0.00004 -0.00038
Au8 0.00027 0.00135 0.03607
Au9 -0.00048 -0.00008 0.00052
Au10 0.00001 -0.00007 0.00050
Au11 -0.00012 0.00009 0.00400
Au12 0.00015 0.00001 0.00239

Rh4 moved by 0.00000 -0.01500 0.00000
Ge1 0.00111 0.00665 0.00780
Ge2 0.00018 0.01086 0.00037
Ge3 0.00001 0.00005 -0.00014
Ge4 -0.00007 0.00009 0.00129
Rh1 -0.00025 -0.00783 -0.00111
Rh2 -0.00070 -0.04406 -0.00019
Rh3 0.00049 0.00041 -0.00258
Rh4 0.00004 0.22323 0.00103
Rh5 -0.00027 0.00167 -0.00074
Rh6 0.00010 0.00006 -0.00042
Rh7 -0.00002 0.00002 0.00147
Rh8 -0.00014 0.00009 -0.00079
Rh9 -0.00006 0.00003 0.00108
Rh10 -0.00019 -0.00013 -0.00106
Rh11 -0.00016 0.00020 0.00097
Rh12 -0.00004 -0.00129 0.00029
Rh13 -0.00008 -0.00008 -0.00152
Rh14 -0.00002 -0.00003 0.00048
Rh15 -0.00019 -0.00061 0.00013
Rh16 0.00007 -0.00004 0.00078
Rh17 0.00008 0.00295 -0.00120
Rh18 0.00045 -0.07435 0.00075
Rh19 -0.00036 -0.00049 -0.00258
Rh20 -0.00028 -0.11709 0.00169
Rh21 -0.00012 -0.00005 -0.00040
Rh22 0.00001 -0.00002 0.00140
Rh23 -0.00005 0.00012 -0.00081
Rh24 -0.00011 0.00000 -0.00031
Rh25 0.00005 -0.00001 0.00173
Rh26 0.00021 0.00010 -0.00106
Rh27 0.00001 0.00001 0.00096
Rh28 0.00014 0.00015 0.00026
Rh29 0.00007 0.00009 -0.00153
Rh30 0.00009 -0.00002 0.00059
Rh31 0.00036 0.00017 0.00011
Rh32 -0.00012 0.00006 -0.00032
Au1 0.00005 -0.00006 -0.00162
Au2 0.00010 -0.00015 -0.00157
Au3 0.00001 0.00007 0.00148
Au4 -0.00006 0.00026 -0.00453
Au5 0.00002 -0.00012 -0.00040
Au6 0.00010 -0.00043 -0.00011
Au7 -0.00012 0.00010 -0.00164
Au8 0.00002 0.00004 -0.00194
Au9 -0.00049 0.00014 -0.00007
Au10 0.00005 -0.00015 0.00041
Au11 -0.00010 -0.00056 0.00395
Au12 0.00016 -0.00005 -0.00041

Rh4 moved by 0.00000 0.01500 0.00000
Ge1 0.00108 -0.00884 0.00778
Ge2 0.00024 -0.01129 0.00035
Ge3 0.00004 -0.00009 -0.00015
Ge4 -0.00009 0.00007 0.00129
Rh1 -0.00020 0.00769 -0.00105
Rh2 -0.00069 0.04545 0.00004
Rh3 0.00048 0.00031 -0.00257
Rh4 0.00010 -0.22254 0.00088
Rh5 -0.00029 -0.00110 -0.00072
Rh6 0.00010 0.00020 -0.00041
Rh7 0.00001 -0.00001 0.00146
Rh8 -0.00019 -0.00003 -0.00079
Rh9 -0.00008 0.00011 0.00107
Rh10 -0.00018 -0.00027 -0.00105
Rh11 -0.00018 0.00014 0.00093
Rh12 -0.00005 0.00103 0.00024
Rh13 -0.00007 -0.00004 -0.00153
Rh14 0.00000 0.00005 0.00046
Rh15 -0.00017 -0.00009 0.00015
Rh16 0.00008 -0.00011 0.00077
Rh17 0.00005 -0.00250 -0.00127
Rh18 0.00048 0.07342 0.00084
Rh19 -0.00036 -0.00047 -0.00258
Rh20 -0.00039 0.11694 0.00159
Rh21 -0.00014 -0.00016 -0.00043
Rh22 0.00000 0.00000 0.00139
Rh23 -0.00001 0.00022 -0.00078
Rh24 -0.00006 0.00017 -0.00033
Rh25 0.00007 -0.00011 0.00175
Rh26 0.00018 0.00028 -0.00105
Rh27 0.00002 -0.00005 0.00095
Rh28 0.00012 -0.00005 0.00028
Rh29 0.00006 0.00007 -0.00153
Rh30 0.00008 -0.00016 0.00060
Rh31 0.00034 0.00019 0.00015
Rh32 -0.00011 0.00017 -0.00030
Au1 0.00005 0.00030 -0.00165
Au2 0.00009 -0.00004 -0.00157
Au3 0.00003 -0.00011 0.00150
Au4 -0.00005 -0.00015 -0.00455
Au5 0.00002 -0.00020 -0.00039
Au6 0.00008 0.00138 -0.00011
Au7 -0.00012 -0.00021 -0.00163
Au8 0.00002 -0.00008 -0.00194
Au9 -0.00046 -0.00033 -0.00006
Au10 0.00003 0.00007 0.00039
Au11 -0.00011 0.00076 0.00395
Au12 0.00016 0.00001 -0.00039

Rh4 moved by -0.01500 0.00000 0.00000
Ge1 -0.04510 -0.00111 0.00623
Ge2 -0.02506 -0.00019 0.00144
Ge3 -0.00005 -0.00002 -0.00015
Ge4 0.00032 0.00007 0.00126
Rh1 -0.00504 -0.00014 -0.00113
Rh2 0.01234 0.00079 0.00094
Rh3 0.00037 0.00035 -0.00257
Rh4 0.16754 0.00031 0.00199
Rh5 0.00161 0.00030 -0.00077
Rh6 0.00010 0.00011 -0.00042
Rh7 0.00000 0.00002 0.00147
Rh8 -0.00024 0.00001 -0.00081
Rh9 -0.00005 0.00006 0.00108
Rh10 -0.00012 -0.00020 -0.00106
Rh11 -0.00016 0.00017 0.00098
Rh12 0.00010 -0.00014 0.00021
Rh13 -0.00004 -0.00007 -0.00155
Rh14 0.00004 0.00001 0.00049
Rh15 -0.00001 -0.00037 0.00005
Rh16 0.00008 -0.00006 0.00078
Rh17 0.00399 0.00026 -0.00106
Rh18 0.01043 -0.00046 -0.00105
Rh19 -0.00030 -0.00049 -0.00260
Rh20 -0.11734 -0.00008 0.00176
Rh21 -0.00017 -0.00010 -0.00041
Rh22 0.00004 0.00000 0.00140
Rh23 -0.00001 0.00017 -0.00078
Rh24 -0.00023 0.00009 -0.00028
Rh25 0.00004 -0.00003 0.00174
Rh26 0.00012 0.00018 -0.00106
Rh27 -0.00008 -0.00001 0.00097
Rh28 0.00036 0.00005 0.00032
Rh29 0.00002 0.00006 -0.00151
Rh30 0.00006 -0.00008 0.00057
Rh31 0.00020 0.00019 0.00017
Rh32 -0.00005 0.00012 -0.00030
Au1 -0.00004 0.00012 -0.00162
Au2 0.00014 -0.00008 -0.00158
Au3 -0.00005 -0.00002 0.00150
Au4 -0.00027 0.00005 -0.00451
Au5 0.00004 -0.00016 -0.00041
Au6 -0.00282 0.00045 -0.00005
Au7 -0.00001 -0.00005 -0.00164
Au8 -0.00002 -0.00002 -0.00194
Au9 -0.00110 -0.00009 -0.00005
Au10 0.00014 -0.00004 0.00041
Au11 0.00011 0.00010 0.00394
Au12 0.00016 -0.00002 -0.00041

Rh4 moved by 0.01500 0.00000 0.00000
Ge1 0.04730 -0.00108 0.00612
Ge2 0.02548 -0.00023 0.00140
Ge3 0.00009 -0.00002 -0.00017
Ge4 -0.00048 0.00009 0.00122
Rh1 0.00459 0.00001 -0.00124
Rh2 -0.01373 0.00060 0.00103
Rh3 0.00059 0.00038 -0.00260
Rh4 -0.16739 0.00037 0.00206
Rh5 -0.00218 0.00026 -0.00071
Rh6 0.00010 0.00014 -0.00040
Rh7 -0.00001 -0.00001 0.00147
Rh8 -0.00010 0.00005 -0.00077
Rh9 -0.00010 0.00008 0.00106
Rh10 -0.00025 -0.00019 -0.00105
Rh11 -0.00017 0.00017 0.00092
Rh12 -0.00019 -0.00013 0.00029
Rh13 -0.00011 -0.00005 -0.00152
Rh14 -0.00005 0.00001 0.00045
Rh15 -0.00035 -0.00034 0.00022
Rh16 0.00007 -0.00010 0.00077
Rh17 -0.00385 0.00019 -0.00099
Rh18 -0.00950 -0.00046 -0.00095
Rh19 -0.00042 -0.00047 -0.00254
Rh20 0.11666 -0.00006 0.00167
Rh21 -0.00009 -0.00010 -0.00043
Rh22 -0.00003 -0.00001 0.00138
Rh23 -0.00006 0.00017 -0.00080
Rh24 0.00006 0.00007 -0.00032
Rh25 0.00008 -0.00009 0.00175
Rh26 0.00027 0.00019 -0.00105
Rh27 0.00011 -0.00002 0.00094
Rh28 -0.00009 0.00005 0.00022
Rh29 0.00011 0.00009 -0.00154
Rh30 0.00012 -0.00009 0.00063
Rh31 0.00051 0.00017 0.00011
Rh32 -0.00018 0.00011 -0.00030
Au1 0.00015 0.00012 -0.00164
Au2 0.00006 -0.00011 -0.00157
Au3 0.00009 -0.00002 0.00149
Au4 0.00016 0.00005 -0.00451
Au5 0.00000 -0.00017 -0.00038
Au6 0.00300 0.00050 -0.00001
Au7 -0.00023 -0.00005 -0.00166
Au8 0.00006 -0.00002 -0.00194
Au9 0.00015 -0.00009 -0.00008
Au10 -0.00006 -0.00003 0.00039
Au11 -0.00032 0.00011 0.00395
Au12 0.00016 -0.00001 -0.00038

Rh4 moved by 0.00061 -0.00061 -0.01498
Ge1 0.00317 -0.00075 -0.02739
Ge2 0.00116 0.00023 -0.02611
Ge3 0.00001 -0.00002 0.00042
Ge4 -0.00011 0.00007 0.00078
Rh1 -0.00004 -0.00037 -0.00594
Rh2 -0.00125 -0.00130 -0.04087
Rh3 0.00051 0.00036 -0.00265
Rh4 -0.00680 0.00942 0.15997
Rh5 -0.00031 0.00038 -0.00067
Rh6 0.00012 0.00012 -0.00042
Rh7 -0.00001 0.00001 0.00143
Rh8 -0.00014 0.00005 -0.00089
Rh9 -0.00009 0.00007 0.00107
Rh10 -0.00018 -0.00020 -0.00108
Rh11 -0.00017 0.00016 0.00108
Rh12 -0.00006 -0.00017 -0.00111
Rh13 -0.00009 -0.00005 -0.00155
Rh14 -0.00003 0.00000 0.00051
Rh15 -0.00023 -0.00034 0.00052
Rh16 0.00009 -0.00008 0.00082
Rh17 -0.00011 0.00029 0.00543
Rh18 0.00010 -0.00327 -0.06413
Rh19 -0.00037 -0.00047 -0.00260
Rh20 0.00436 -0.00488 0.01089
Rh21 -0.00014 -0.00008 -0.00045
Rh22 0.00000 -0.00002 0.00144
Rh23 -0.00004 0.00017 -0.00064
Rh24 -0.00005 0.00009 -0.00092
Rh25 0.00006 -0.00005 0.00176
Rh26 0.00019 0.00019 -0.00104
Rh27 0.00003 0.00000 0.00074
Rh28 0.00014 0.00004 0.00085
Rh29 0.00008 0.00008 -0.00151
Rh30 0.00010 -0.00010 0.00055
Rh31 0.00036 0.00014 -0.00013
Rh32 -0.00014 0.00010 -0.00027
Au1 0.00006 0.00012 -0.00168
Au2 0.00010 -0.00010 -0.00161
Au3 0.00002 -0.00003 0.00154
Au4 -0.00004 0.00007 -0.00543
Au5 0.00003 -0.00017 -0.00021
Au6 0.00019 0.00043 0.00026
Au7 -0.00012 -0.00005 -0.00176
Au8 0.00003 -0.00002 -0.00191
Au9 -0.00047 -0.00011 -0.00033
Au10 0.00004 -0.00003 0.00041
Au11 -0.00011 0.00007 0.00340
Au12 0.00015 -0.00001 -0.00057

Rh4 moved by -0.00061 0.00061 0.01498
Ge1 -0.00068 -0.00142 0.04169
Ge2 -0.00093 -0.00068 0.02768
Ge3 0.00003 -0.00002 -0.00081
Ge4 -0.00006 0.00009 0.00153
Rh1 -0.00040 0.00025 0.00395
Rh2 -0.00019 0.00246 0.03993
Rh3 0.00045 0.00036 -0.00249
Rh4 0.00688 -0.00884 -0.15707
Rh5 -0.00025 0.00018 -0.00068
Rh6 0.00008 0.00014 -0.00042
Rh7 0.00000 0.00000 0.00151
Rh8 -0.00019 0.00002 -0.00069
Rh9 -0.00005 0.00007 0.00108
Rh10 -0.00019 -0.00019 -0.00103
Rh11 -0.00017 0.00018 0.00080
Rh12 -0.00004 -0.00009 0.00166
Rh13 -0.00006 -0.00007 -0.00150
Rh14 0.00001 0.00001 0.00044
Rh15 -0.00013 -0.00037 -0.00025
Rh16 0.00007 -0.00007 0.00074
Rh17 0.00027 0.00015 -0.00783
Rh18 0.00083 0.00269 0.06574
Rh19 -0.00036 -0.00049 -0.00255
Rh20 -0.00505 0.00471 -0.00784
Rh21 -0.00012 -0.00012 -0.00038
Rh22 0.00002 0.00000 0.00134
Rh23 -0.00003 0.00016 -0.00093
Rh24 -0.00013 0.00009 0.00037
Rh25 0.00005 -0.00006 0.00173
Rh26 0.00020 0.00018 -0.00108
Rh27 0.00000 -0.00004 0.00118
Rh28 0.00013 0.00005 -0.00030
Rh29 0.00004 0.00007 -0.00155
Rh30 0.00008 -0.00007 0.00064
Rh31 0.00035 0.00021 0.00042
Rh32 -0.00009 0.00013 -0.00033
Au1 0.00005 0.00012 -0.00159
Au2 0.00009 -0.00009 -0.00155
Au3 0.00002 -0.00001 0.00144
Au4 -0.00007 0.00004 -0.00363
Au5 0.00001 -0.00015 -0.00058
Au6 0.00000 0.00051 -0.00035
Au7 -0.00012 -0.00006 -0.00150
Au8 0.00001 -0.00002 -0.00197
Au9 -0.00049 -0.00008 0.00040
Au10 0.00004 -0.00004 0.00040
Au11 -0.00009 0.00013 0.00446
Au12 0.00017 -0.00002 -0.00023

Rh5 moved by 0.00000 -0.01500 0.00000
Ge1 0.00113 -0.00130 0.00816
Ge2 0.00020 -0.00589 0.00003
Ge3 0.00004 -0.00230 -0.00019
Ge4 -0.00011 -0.03230 0.00126
Rh1 -0.00019 0.00402 -0.00098
Rh2 -0.00072 0.00033 0.00063
Rh3 0.00049 0.00043 -0.00256
Rh4 0.00010 0.00173 0.00161
Rh5 -0.00027 0.15602 -0.00070
Rh6 0.00011 0.00016 -0.00041
Rh7 -0.00002 -0.00009 0.00147
Rh8 -0.00020 0.00062 -0.00079
Rh9 -0.00007 0.00000 0.00106
Rh10 -0.00018 -0.00023 -0.00104
Rh11 -0.00016 0.00002 0.00094
Rh12 -0.00009 -0.06428 0.00273
Rh13 -0.00007 -0.00010 -0.00153
Rh14 -0.00002 -0.00001 0.00047
Rh15 -0.00019 -0.00504 0.00018
Rh16 0.00005 -0.00012 0.00079
Rh17 0.00005 -0.05712 -0.00339
Rh18 0.00044 -0.00573 -0.00058
Rh19 -0.00037 -0.00052 -0.00260
Rh20 -0.00033 0.00183 0.00154
Rh21 -0.00011 -0.00018 -0.00041
Rh22 0.00000 0.00001 0.00140
Rh23 -0.00001 0.00003 -0.00079
Rh24 -0.00010 -0.00196 -0.00043
Rh25 0.00003 0.00000 0.00174
Rh26 0.00019 0.00013 -0.00106
Rh27 0.00004 -0.00115 0.00098
Rh28 0.00014 0.01055 0.00000
Rh29 0.00008 0.00017 -0.00153
Rh30 0.00011 0.00016 0.00060
Rh31 0.00037 0.00165 0.00006
Rh32 -0.00012 0.00020 -0.00031
Au1 0.00005 0.00011 -0.00161
Au2 0.00009 -0.00012 -0.00158
Au3 0.00001 0.00000 0.00148
Au4 -0.00006 0.00009 -0.00453
Au5 0.00003 -0.00015 -0.00040
Au6 0.00011 0.00035 -0.00006
Au7 -0.00011 -0.00005 -0.00165
Au8 0.00002 0.00000 -0.00193
Au9 -0.00047 0.00007 -0.00004
Au10 0.00004 -0.00006 0.00040
Au11 -0.00010 0.00007 0.00396
Au12 0.00015 -0.00003 -0.00039

Rh5 moved by 0.00000 0.01500 0.00000
Ge1 0.00107 -0.00089 0.00813
Ge2 0.00022 0.00547 -0.00006
Ge3 0.00000 0.00226 -0.00012
Ge4 -0.00005 0.03246 0.00128
Rh1 -0.00025 -0.00416 -0.00102
Rh2 -0.00067 0.00106 0.00067
Rh3 0.00047 0.00030 -0.00259
Rh4 0.00005 -0.00104 0.00152
Rh5 -0.00030 -0.15545 -0.00070
Rh6 0.00010 0.00010 -0.00042
Rh7 0.00001 0.00010 0.00148
Rh8 -0.00013 -0.00056 -0.00078
Rh9 -0.00007 0.00014 0.00109
Rh10 -0.00019 -0.00017 -0.00107
Rh11 -0.00017 0.00032 0.00095
Rh12 -0.00001 0.06401 0.00280
Rh13 -0.00008 -0.00003 -0.00153
Rh14 0.00001 0.00002 0.00048
Rh15 -0.00017 0.00434 0.00014
Rh16 0.00010 -0.00003 0.00076
Rh17 0.00009 0.05757 -0.00337
Rh18 0.00048 0.00480 -0.00048
Rh19 -0.00036 -0.00044 -0.00256
Rh20 -0.00035 -0.00197 0.00163
Rh21 -0.00015 -0.00003 -0.00042
Rh22 0.00001 -0.00003 0.00140
Rh23 -0.00005 0.00031 -0.00077
Rh24 -0.00007 0.00213 -0.00051
Rh25 0.00008 -0.00012 0.00173
Rh26 0.00020 0.00024 -0.00106
Rh27 -0.00001 0.00112 0.00095
Rh28 0.00013 -0.01046 -0.00010
Rh29 0.00004 -0.00002 -0.00152
Rh30 0.00006 -0.00034 0.00058
Rh31 0.00034 -0.00130 0.00013
Rh32 -0.00011 0.00003 -0.00028
Au1 0.00006 0.00013 -0.00166
Au2 0.00010 -0.00007 -0.00157
Au3 0.00003 -0.00004 0.00149
Au4 -0.00005 0.00002 -0.00455
Au5 0.00001 -0.00017 -0.00040
Au6 0.00007 0.00060 -0.00002
Au7 -0.00013 -0.00006 -0.00162
Au8 0.00002 -0.00004 -0.00194
Au9 -0.00048 -0.00026 -0.00005
Au10 0.00004 -0.00002 0.00041
Au11 -0.00010 0.00014 0.00395
Au12 0.00017 -0.00001 -0.00040

Rh5 moved by 0.00061 -0.00061 -0.01498
Ge1 0.00109 -0.00109 0.00588
Ge2 0.00047 -0.00047 -0.01660
Ge3 0.00011 -0.00011 -0.00571
Ge4 0.00122 -0.00122 0.02119
Rh1 0.00232 0.00016 -0.06309
Rh2 -0.00067 0.00067 0.00259
Rh3 0.00050 0.00037 -0.00263
Rh4 -0.00003 0.00039 0.00154
Rh5 -0.00661 0.00661 0.28848
Rh6 0.00008 0.00014 -0.00045
Rh7 -0.00002 0.00002 0.00118
Rh8 -0.00015 0.00006 -0.00049
Rh9 -0.00005 0.00005 0.00129
Rh10 -0.00019 -0.00022 -0.00124
Rh11 -0.00017 0.00017 0.00273
Rh12 -0.00050 -0.00263 -0.05650
Rh13 -0.00008 -0.00006 -0.00151
Rh14 -0.00001 0.00001 0.00053
Rh15 -0.00023 -0.00057 -0.00283
Rh16 0.00007 -0.00007 0.00075
Rh17 -0.00016 -0.00232 -0.06309
Rh18 0.00069 -0.00069 -0.02431
Rh19 -0.00037 -0.00050 -0.00263
Rh20 -0.00039 0.00003 0.00154
Rh21 -0.00014 -0.00008 -0.00045
Rh22 0.00002 -0.00002 0.00175
Rh23 -0.00006 0.00015 -0.00049
Rh24 -0.00003 0.00003 -0.02286
Rh25 0.00006 -0.00006 0.00147
Rh26 0.00022 0.00019 -0.00124
Rh27 0.00004 -0.00004 0.00223
Rh28 0.00263 0.00050 -0.05650
Rh29 0.00006 0.00008 -0.00151
Rh30 0.00007 -0.00007 0.00025
Rh31 0.00057 0.00023 -0.00283
Rh32 -0.00011 0.00011 -0.00017
Au1 0.00005 0.00012 -0.00159
Au2 0.00010 -0.00010 -0.00154
Au3 0.00002 -0.00002 0.00150
Au4 -0.00006 0.00006 -0.00461
Au5 0.00002 -0.00016 -0.00041
Au6 0.00008 0.00047 -0.00001
Au7 -0.00012 -0.00005 -0.00159
Au8 0.00002 -0.00002 -0.00205
Au9 -0.00047 -0.00008 -0.00001
Au10 0.00004 -0.00004 0.00038
Au11 -0.00010 0.00010 0.00403
Au12 0.00016 -0.00002 -0.00041

Rh5 moved by -0.00061 0.00061 0.01498
Ge1 0.00110 -0.00110 0.01039
Ge2 -0.00003 0.00003 0.01648
Ge3 -0.00008 0.00008 0.00598
Ge4 -0.00138 0.00138 -0.01895
Rh1 -0.00248 -0.00025 0.05853
Rh2 -0.00072 0.00072 -0.00124
Rh3 0.00046 0.00035 -0.00251
Rh4 0.00018 0.00030 0.00154
Rh5 0.00604 -0.00604 -0.28908
Rh6 0.00012 0.00012 -0.00038
Rh7 0.00001 -0.00001 0.00177
Rh8 -0.00019 0.00000 -0.00106
Rh9 -0.00009 0.00009 0.00085
Rh10 -0.00018 -0.00018 -0.00090
Rh11 -0.00017 0.00017 -0.00077
Rh12 0.00043 0.00262 0.05931
Rh13 -0.00007 -0.00006 -0.00154
Rh14 0.00000 0.00000 0.00039
Rh15 -0.00012 -0.00013 0.00300
Rh16 0.00008 -0.00008 0.00080
Rh17 0.00025 0.00248 0.05853
Rh18 0.00027 -0.00027 0.02236
Rh19 -0.00035 -0.00046 -0.00251
Rh20 -0.00030 -0.00018 0.00154
Rh21 -0.00012 -0.00012 -0.00038
Rh22 0.00000 0.00000 0.00103
Rh23 0.00000 0.00019 -0.00106
Rh24 -0.00016 0.00016 0.02228
Rh25 0.00005 -0.00005 0.00202
Rh26 0.00018 0.00018 -0.00090
Rh27 -0.00001 0.00001 -0.00038
Rh28 -0.00262 -0.00043 0.05931
Rh29 0.00006 0.00007 -0.00154
Rh30 0.00010 -0.00010 0.00099
Rh31 0.00013 0.00012 0.00300
Rh32 -0.00012 0.00012 -0.00044
Au1 0.00005 0.00012 -0.00168
Au2 0.00009 -0.00009 -0.00161
Au3 0.00002 -0.00002 0.00147
Au4 -0.00005 0.00005 -0.00448
Au5 0.00002 -0.00016 -0.00039
Au6 0.00011 0.00048 -0.00008
Au7 -0.00012 -0.00005 -0.00168
Au8 0.00002 -0.00002 -0.00183
Au9 -0.00048 -0.00011 -0.00008
Au10 0.00004 -0.00004 0.00044
Au11 -0.00011 0.00011 0.00388
Au12 0.00016 -0.00002 -0.00039

Rh6 moved by 0.00000 -0.01500 0.00000
Ge1 0.00107 -0.00115 0.00813
Ge2 0.00024 -0.00022 0.00002
Ge3 0.00002 -0.00012 -0.00020
Ge4 -0.00008 0.00007 0.00123
Rh1 -0.00023 -0.00010 -0.00110
Rh2 -0.00069 0.00043 0.00066
Rh3 0.00048 0.00136 -0.00257
Rh4 0.00006 0.00028 0.00158
Rh5 -0.00026 0.00031 -0.00073
Rh6 0.00007 0.15871 -0.00060
Rh7 -0.00001 0.00016 0.00144
Rh8 -0.00016 0.00022 -0.00082
Rh9 -0.00006 -0.01142 0.00144
Rh10 -0.00017 -0.00114 -0.00111
Rh11 -0.00016 -0.00049 0.00093
Rh12 -0.00005 -0.00013 0.00025
Rh13 -0.00012 0.00218 -0.00151
Rh14 -0.00003 0.00105 0.00055
Rh15 -0.00016 -0.00010 0.00019
Rh16 0.00006 -0.00692 0.00047
Rh17 0.00006 0.00026 -0.00117
Rh18 0.00047 -0.00042 -0.00064
Rh19 -0.00036 -0.00420 -0.00250
Rh20 -0.00033 -0.00011 0.00161
Rh21 -0.00009 -0.05533 -0.00036
Rh22 0.00002 -0.00337 0.00134
Rh23 0.00001 0.00012 -0.00081
Rh24 -0.00010 0.00000 -0.00031
Rh25 0.00005 -0.03655 0.00059
Rh26 0.00020 -0.00032 -0.00106
Rh27 -0.00002 -0.00014 0.00094
Rh28 0.00015 0.00009 0.00029
Rh29 0.00007 -0.00204 -0.00159
Rh30 0.00006 0.00038 0.00062
Rh31 0.00035 0.00043 0.00018
Rh32 -0.00009 -0.04066 0.00096
Au1 0.00005 0.00003 -0.00163
Au2 0.00011 -0.00008 -0.00158
Au3 0.00002 -0.00008 0.00148
Au4 -0.00006 0.00025 -0.00454
Au5 0.00002 -0.00013 -0.00039
Au6 0.00009 0.00026 -0.00003
Au7 -0.00013 -0.00001 -0.00163
Au8 0.00000 -0.00112 -0.00193
Au9 -0.00047 -0.00003 -0.00004
Au10 0.00005 0.00000 0.00040
Au11 -0.00010 -0.00010 0.00395
Au12 0.00016 -0.00013 -0.00039

Rh6 moved by 0.00000 0.01500 0.00000
Ge1 0.00112 -0.00104 0.00814
Ge2 0.00019 -0.00020 -0.00001
Ge3 0.00002 0.00007 -0.00018
Ge4 -0.00008 0.00009 0.00125
Rh1 -0.00022 -0.00004 -0.00114
Rh2 -0.00070 0.00095 0.00064
Rh3 0.00048 -0.00063 -0.00256
Rh4 0.00009 0.00041 0.00161
Rh5 -0.00030 0.00025 -0.00074
Rh6 0.00014 -0.15844 -0.00059
Rh7 0.00001 -0.00015 0.00144
Rh8 -0.00018 -0.00016 -0.00082
Rh9 -0.00008 0.01156 0.00137
Rh10 -0.00020 0.00075 -0.00111
Rh11 -0.00017 0.00083 0.00095
Rh12 -0.00005 -0.00014 0.00029
Rh13 -0.00003 -0.00230 -0.00149
Rh14 0.00001 -0.00103 0.00052
Rh15 -0.00020 -0.00060 0.00015
Rh16 0.00009 0.00677 0.00048
Rh17 0.00008 0.00018 -0.00107
Rh18 0.00046 -0.00051 -0.00065
Rh19 -0.00036 0.00323 -0.00254
Rh20 -0.00035 -0.00003 0.00159
Rh21 -0.00018 0.05513 -0.00038
Rh22 -0.00001 0.00335 0.00135
Rh23 -0.00008 0.00021 -0.00079
Rh24 -0.00007 0.00017 -0.00028
Rh25 0.00006 0.03643 0.00064
Rh26 0.00019 0.00070 -0.00107
Rh27 0.00006 0.00010 0.00095
Rh28 0.00012 0.00001 0.00023
Rh29 0.00005 0.00219 -0.00161
Rh30 0.00011 -0.00055 0.00064
Rh31 0.00036 -0.00007 0.00014
Rh32 -0.00014 0.04089 0.00101
Au1 0.00005 0.00021 -0.00163
Au2 0.00008 -0.00012 -0.00155
Au3 0.00002 0.00004 0.00149
Au4 -0.00005 -0.00014 -0.00454
Au5 0.00002 -0.00019 -0.00040
Au6 0.00009 0.00069 -0.00005
Au7 -0.00011 -0.00009 -0.00164
Au8 0.00004 0.00109 -0.00194
Au9 -0.00048 -0.00016 -0.00003
Au10 0.00003 -0.00008 0.00042
Au11 -0.00011 0.00031 0.00395
Au12 0.00016 0.00009 -0.00040

Rh6 moved by -0.01500 0.00000 0.00000
Ge1 0.00113 -0.00110 0.00812
Ge2 0.00023 -0.00021 -0.00001
Ge3 0.00002 -0.00002 -0.00019
Ge4 -0.00008 0.00007 0.00126
Rh1 -0.00023 -0.00007 -0.00115
Rh2 -0.00047 0.00070 0.00069
Rh3 0.00140 0.00038 -0.00261
Rh4 0.00008 0.00034 0.00162
Rh5 -0.00036 0.00029 -0.00076
Rh6 0.16126 0.00010 -0.00055
Rh7 -0.00313 0.00003 0.00144
Rh8 -0.00040 0.00014 -0.00081
Rh9 -0.03739 0.00006 -0.00004
Rh10 -0.00073 -0.00016 -0.00108
Rh11 -0.00047 0.00015 0.00095
Rh12 -0.00001 -0.00015 0.00025
Rh13 0.00112 -0.00005 -0.00149
Rh14 0.00029 -0.00002 0.00051
Rh15 0.00008 -0.00031 0.00016
Rh16 -0.04104 -0.00002 0.00210
Rh17 0.00005 0.00023 -0.00109
Rh18 0.00045 -0.00047 -0.00063
Rh19 -0.00516 -0.00049 -0.00250
Rh20 -0.00029 -0.00008 0.00158
Rh21 -0.05536 -0.00011 -0.00044
Rh22 0.00086 -0.00001 0.00132
Rh23 0.00024 0.00020 -0.00082
Rh24 -0.00021 0.00012 -0.00030
Rh25 -0.01166 -0.00006 0.00208
Rh26 -0.00040 0.00019 -0.00107
Rh27 -0.00035 -0.00009 0.00094
Rh28 0.00022 0.00004 0.00026
Rh29 -0.00217 0.00006 -0.00164
Rh30 0.00095 -0.00018 0.00065
Rh31 0.00042 0.00015 0.00017
Rh32 -0.00760 0.00009 -0.00060
Au1 0.00002 0.00012 -0.00163
Au2 -0.00089 -0.00008 -0.00157
Au3 0.00004 -0.00002 0.00149
Au4 -0.00023 0.00006 -0.00454
Au5 0.00003 -0.00016 -0.00040
Au6 0.00001 0.00046 -0.00005
Au7 -0.00004 -0.00005 -0.00164
Au8 -0.00002 -0.00002 -0.00192
Au9 -0.00025 -0.00009 -0.00004
Au10 -0.00005 -0.00004 0.00040
Au11 0.00006 0.00010 0.00395
Au12 0.00001 -0.00002 -0.00039

Rh6 moved by 0.01500 0.00000 0.00000
Ge1 0.00106 -0.00110 0.00813
Ge2 0.00019 -0.00021 0.00001
Ge3 0.00003 -0.00002 -0.00020
Ge4 -0.00008 0.00009 0.00123
Rh1 -0.00021 -0.00007 -0.00110
Rh2 -0.00092 0.00069 0.00065
Rh3 -0.00043 0.00034 -0.00256
Rh4 0.00007 0.00034 0.00158
Rh5 -0.00021 0.00028 -0.00071
Rh6 -0.16104 0.00016 -0.00058
Rh7 0.00312 -0.00002 0.00141
Rh8 0.00007 -0.00007 -0.00081
Rh9 0.03724 0.00009 -0.00012
Rh10 0.00036 -0.00023 -0.00112
Rh11 0.00013 0.00019 0.00091
Rh12 -0.00009 -0.00012 0.00026
Rh13 -0.00128 -0.00007 -0.00148
Rh14 -0.00031 0.00003 0.00052
Rh15 -0.00044 -0.00039 0.00014
Rh16 0.04119 -0.00013 0.00205
Rh17 0.00009 0.00022 -0.00115
Rh18 0.00047 -0.00045 -0.00066
Rh19 0.00443 -0.00048 -0.00248
Rh20 -0.00040 -0.00007 0.00161
Rh21 0.05510 -0.00010 -0.00038
Rh22 -0.00084 -0.00001 0.00137
Rh23 -0.00031 0.00014 -0.00079
Rh24 0.00004 0.00005 -0.00028
Rh25 0.01177 -0.00006 0.00205
Rh26 0.00079 0.00018 -0.00106
Rh27 0.00038 0.00005 0.00098
Rh28 0.00005 0.00005 0.00028
Rh29 0.00229 0.00009 -0.00157
Rh30 -0.00077 0.00000 0.00064
Rh31 0.00029 0.00021 0.00014
Rh32 0.00737 0.00014 -0.00057
Au1 0.00009 0.00012 -0.00163
Au2 0.00109 -0.00012 -0.00157
Au3 0.00000 -0.00002 0.00149
Au4 0.00012 0.00005 -0.00454
Au5 0.00001 -0.00016 -0.00040
Au6 0.00018 0.00049 -0.00003
Au7 -0.00020 -0.00006 -0.00163
Au8 0.00005 -0.00002 -0.00194
Au9 -0.00071 -0.00010 -0.00005
Au10 0.00012 -0.00004 0.00041
Au11 -0.00027 0.00010 0.00396
Au12 0.00031 -0.00002 -0.00040

Rh6 moved by 0.00061 -0.00061 -0.01498
Ge1 0.00110 -0.00110 0.00815
Ge2 0.00020 -0.00021 -0.00006
Ge3 0.00002 -0.00002 -0.00038
Ge4 -0.00008 0.00007 0.00136
Rh1 -0.00022 -0.00007 -0.00118
Rh2 -0.00069 0.00069 0.00060
Rh3 0.00044 0.00042 -0.02023
Rh4 0.00006 0.00033 0.00159
Rh5 -0.00028 0.00029 -0.00077
Rh6 -0.00642 0.00655 0.20925
Rh7 0.00012 0.00001 0.00101
Rh8 -0.00014 0.00006 -0.00200
Rh9 0.00156 -0.00037 -0.03872
Rh10 -0.00015 -0.00023 -0.00006
Rh11 -0.00017 0.00014 0.00076
Rh12 -0.00004 -0.00013 0.00022
Rh13 -0.00010 0.00003 -0.01331
Rh14 -0.00002 0.00004 0.00163
Rh15 -0.00018 -0.00033 0.00092
Rh16 0.00167 -0.00039 -0.03719
Rh17 0.00008 0.00022 -0.00099
Rh18 0.00047 -0.00046 -0.00061
Rh19 -0.00020 -0.00059 -0.01093
Rh20 -0.00036 -0.00008 0.00157
Rh21 0.00210 -0.00231 -0.00291
Rh22 -0.00003 -0.00017 0.00140
Rh23 -0.00003 0.00017 -0.00060
Rh24 -0.00009 0.00006 -0.00034
Rh25 0.00052 -0.00166 -0.03722
Rh26 0.00022 0.00016 -0.00173
Rh27 0.00003 -0.00004 0.00094
Rh28 0.00014 0.00007 0.00008
Rh29 0.00014 -0.00002 -0.01760
Rh30 0.00003 -0.00008 0.00150
Rh31 0.00036 0.00019 0.00017
Rh32 0.00018 -0.00145 -0.03853
Au1 0.00005 0.00011 -0.00195
Au2 0.00015 -0.00009 -0.00136
Au3 0.00002 -0.00002 0.00157
Au4 -0.00004 0.00006 -0.00455
Au5 0.00001 -0.00016 -0.00046
Au6 0.00009 0.00048 -0.00018
Au7 -0.00012 -0.00005 -0.00134
Au8 0.00001 -0.00008 -0.00211
Au9 -0.00048 -0.00010 0.00026
Au10 0.00004 -0.00003 0.00049
Au11 -0.00011 0.00010 0.00396
Au12 0.00017 -0.00003 -0.00009

Rh6 moved by -0.00061 0.00061 0.01498
Ge1 0.00110 -0.00109 0.00810
Ge2 0.00022 -0.00021 0.00007
Ge3 0.00002 -0.00002 0.00000
Ge4 -0.00008 0.00009 0.00113
Rh1 -0.00023 -0.00007 -0.00105
Rh2 -0.00070 0.00070 0.00074
Rh3 0.00051 0.00032 0.01529
Rh4 0.00009 0.00035 0.00160
Rh5 -0.00028 0.00028 -0.00070
Rh6 0.00664 -0.00632 -0.21009
Rh7 -0.00012 0.00000 0.00192
Rh8 -0.00019 0.00001 0.00038
Rh9 -0.00149 0.00053 0.03843
Rh10 -0.00022 -0.00016 -0.00202
Rh11 -0.00017 0.00019 0.00114
Rh12 -0.00006 -0.00013 0.00031
Rh13 -0.00004 -0.00016 0.01003
Rh14 0.00001 -0.00002 -0.00062
Rh15 -0.00017 -0.00038 -0.00067
Rh16 -0.00174 0.00022 0.04116
Rh17 0.00006 0.00022 -0.00125
Rh18 0.00046 -0.00047 -0.00068
Rh19 -0.00055 -0.00035 0.00612
Rh20 -0.00033 -0.00006 0.00164
Rh21 -0.00236 0.00212 0.00199
Rh22 0.00005 0.00014 0.00139
Rh23 -0.00003 0.00016 -0.00101
Rh24 -0.00008 0.00011 -0.00023
Rh25 -0.00042 0.00135 0.03826
Rh26 0.00017 0.00021 -0.00044
Rh27 0.00001 0.00001 0.00098
Rh28 0.00013 0.00002 0.00045
Rh29 0.00000 0.00015 0.01429
Rh30 0.00014 -0.00010 -0.00024
Rh31 0.00035 0.00017 0.00014
Rh32 -0.00039 0.00189 0.04035
Au1 0.00005 0.00013 -0.00133
Au2 0.00004 -0.00010 -0.00177
Au3 0.00002 -0.00002 0.00141
Au4 -0.00006 0.00005 -0.00451
Au5 0.00003 -0.00016 -0.00032
Au6 0.00010 0.00048 0.00008
Au7 -0.00012 -0.00006 -0.00195
Au8 0.00002 0.00004 -0.00175
Au9 -0.00047 -0.00009 -0.00035
Au10 0.00003 -0.00005 0.00034
Au11 -0.00009 0.00011 0.00396
Au12 0.00015 -0.00001 -0.00070

Rh7 moved by 0.00000 -0.01500 0.00000
Ge1 0.00109 -0.00110 0.00811
Ge2 0.00022 -0.00024 0.00001
Ge3 0.00003 -0.00005 -0.00021
Ge4 -0.00008 0.00013 0.00122
Rh1 -0.00022 -0.00005 -0.00110
Rh2 -0.00070 0.00072 0.00066
Rh3 0.00049 0.00068 -0.00260
Rh4 0.00009 0.00035 0.00160
Rh5 -0.00029 0.00019 -0.00072
Rh6 0.00012 0.00029 -0.00040
Rh7 -0.00004 0.16818 0.00140
Rh8 -0.00016 0.00051 -0.00089
Rh9 -0.00014 0.00214 0.00103
Rh10 -0.00017 -0.01055 -0.00073
Rh11 -0.00021 -0.00036 0.00091
Rh12 -0.00003 -0.00029 0.00027
Rh13 -0.00006 -0.01051 -0.00182
Rh14 -0.00008 0.00234 0.00056
Rh15 -0.00016 0.00029 0.00018
Rh16 0.00010 -0.00070 0.00082
Rh17 0.00008 0.00028 -0.00115
Rh18 0.00044 -0.00045 -0.00065
Rh19 -0.00038 0.00057 -0.00262
Rh20 -0.00035 -0.00007 0.00160
Rh21 -0.00014 -0.00323 -0.00040
Rh22 0.00006 -0.05672 0.00142
Rh23 0.00000 -0.00363 -0.00080
Rh24 -0.00012 0.00049 -0.00030
Rh25 0.00009 -0.00250 0.00179
Rh26 0.00019 -0.04122 -0.00241
Rh27 0.00005 -0.00004 0.00099
Rh28 0.00014 0.00011 0.00028
Rh29 0.00006 -0.04280 -0.00013
Rh30 0.00010 -0.00306 0.00056
Rh31 0.00034 0.00035 0.00013
Rh32 -0.00013 -0.00027 -0.00029
Au1 0.00005 0.00013 -0.00163
Au2 0.00011 0.00001 -0.00158
Au3 0.00001 0.00001 0.00149
Au4 -0.00006 0.00000 -0.00453
Au5 0.00002 -0.00023 -0.00040
Au6 0.00010 0.00048 -0.00004
Au7 -0.00012 -0.00004 -0.00163
Au8 0.00001 -0.00020 -0.00193
Au9 -0.00048 -0.00009 -0.00003
Au10 0.00005 -0.00008 0.00041
Au11 -0.00010 0.00018 0.00396
Au12 0.00016 0.00005 -0.00040

Rh7 moved by 0.00000 0.01500 0.00000
Ge1 0.00111 -0.00109 0.00814
Ge2 0.00020 -0.00018 0.00000
Ge3 0.00001 0.00001 -0.00018
Ge4 -0.00007 0.00002 0.00125
Rh1 -0.00023 -0.00009 -0.00115
Rh2 -0.00069 0.00067 0.00067
Rh3 0.00048 0.00004 -0.00258
Rh4 0.00006 0.00033 0.00160
Rh5 -0.00027 0.00038 -0.00076
Rh6 0.00008 -0.00003 -0.00041
Rh7 0.00003 -0.16817 0.00129
Rh8 -0.00017 -0.00045 -0.00083
Rh9 -0.00001 -0.00200 0.00103
Rh10 -0.00020 0.01016 -0.00070
Rh11 -0.00013 0.00070 0.00093
Rh12 -0.00007 0.00002 0.00028
Rh13 -0.00009 0.01039 -0.00180
Rh14 0.00006 -0.00232 0.00047
Rh15 -0.00020 -0.00100 0.00017
Rh16 0.00006 0.00055 0.00084
Rh17 0.00006 0.00017 -0.00109
Rh18 0.00049 -0.00048 -0.00064
Rh19 -0.00035 -0.00153 -0.00260
Rh20 -0.00033 -0.00008 0.00160
Rh21 -0.00012 0.00302 -0.00041
Rh22 -0.00004 0.05671 0.00139
Rh23 -0.00007 0.00397 -0.00080
Rh24 -0.00005 -0.00032 -0.00032
Rh25 0.00002 0.00238 0.00176
Rh26 0.00020 0.04159 -0.00235
Rh27 -0.00002 0.00001 0.00094
Rh28 0.00013 -0.00002 0.00026
Rh29 0.00006 0.04295 -0.00004
Rh30 0.00008 0.00289 0.00055
Rh31 0.00037 0.00002 0.00017
Rh32 -0.00010 0.00050 -0.00031
Au1 0.00005 0.00011 -0.00164
Au2 0.00008 -0.00020 -0.00157
Au3 0.00002 -0.00005 0.00149
Au4 -0.00005 0.00011 -0.00455
Au5 0.00002 -0.00010 -0.00040
Au6 0.00008 0.00047 -0.00003
Au7 -0.00012 -0.00007 -0.00164
Au8 0.00003 0.00016 -0.00194
Au9 -0.00048 -0.00010 -0.00005
Au10 0.00003 0.00000 0.00041
Au11 -0.00011 0.00003 0.00395
Au12 0.00016 -0.00009 -0.00039

Rh7 moved by 0.00061 -0.00061 -0.01498
Ge1 0.00110 -0.00110 0.00825
Ge2 0.00022 -0.00022 0.00011
Ge3 0.00002 -0.00002 -0.00112
Ge4 -0.00008 0.00008 0.00139
Rh1 -0.00024 -0.00008 -0.00109
Rh2 -0.00071 0.00071 0.00090
Rh3 0.00044 0.00037 -0.00198
Rh4 0.00008 0.00035 0.00156
Rh5 -0.00027 0.00027 -0.00103
Rh6 0.00024 0.00014 -0.00092
Rh7 -0.00688 0.00688 0.21464
Rh8 0.00000 0.00006 -0.00129
Rh9 -0.00018 0.00018 -0.01118
Rh10 0.00163 -0.00059 -0.04189
Rh11 -0.00015 0.00015 0.00246
Rh12 -0.00005 -0.00013 0.00036
Rh13 0.00160 -0.00053 -0.04056
Rh14 -0.00007 0.00007 -0.01291
Rh15 -0.00018 -0.00035 0.00180
Rh16 0.00011 -0.00011 0.00171
Rh17 0.00008 0.00024 -0.00109
Rh18 0.00047 -0.00047 -0.00079
Rh19 -0.00037 -0.00044 -0.00198
Rh20 -0.00035 -0.00008 0.00156
Rh21 -0.00014 -0.00024 -0.00092
Rh22 0.00229 -0.00229 -0.00009
Rh23 -0.00006 0.00000 -0.00129
Rh24 -0.00010 0.00010 -0.00130
Rh25 0.00012 -0.00012 -0.01177
Rh26 0.00059 -0.00163 -0.04189
Rh27 -0.00001 0.00001 0.00024
Rh28 0.00013 0.00005 0.00036
Rh29 0.00053 -0.00160 -0.04056
Rh30 0.00021 -0.00021 -0.01399
Rh31 0.00035 0.00018 0.00180
Rh32 -0.00011 0.00011 -0.00107
Au1 0.00005 0.00012 -0.00153
Au2 0.00010 -0.00010 -0.00152
Au3 0.00001 -0.00001 0.00141
Au4 -0.00005 0.00005 -0.00473
Au5 0.00002 -0.00016 -0.00037
Au6 0.00009 0.00048 -0.00010
Au7 -0.00012 -0.00005 -0.00153
Au8 0.00001 -0.00001 -0.00208
Au9 -0.00048 -0.00009 -0.00010
Au10 0.00005 -0.00005 0.00045
Au11 -0.00011 0.00011 0.00405
Au12 0.00016 -0.00002 -0.00037

Rh7 moved by -0.00061 0.00061 0.01498
Ge1 0.00109 -0.00109 0.00800
Ge2 0.00021 -0.00021 -0.00010
Ge3 0.00002 -0.00002 0.00072
Ge4 -0.00007 0.00007 0.00109
Rh1 -0.00020 -0.00006 -0.00115
Rh2 -0.00068 0.00068 0.00043
Rh3 0.00052 0.00036 -0.00317
Rh4 0.00007 0.00034 0.00164
Rh5 -0.00029 0.00029 -0.00044
Rh6 -0.00005 0.00012 -0.00001
Rh7 0.00689 -0.00689 -0.21187
Rh8 -0.00032 0.00000 -0.00020
Rh9 0.00002 -0.00002 0.01356
Rh10 -0.00179 0.00021 0.03737
Rh11 -0.00020 0.00020 -0.00062
Rh12 -0.00005 -0.00014 0.00016
Rh13 -0.00197 0.00040 0.04008
Rh14 0.00007 -0.00007 0.01349
Rh15 -0.00019 -0.00036 -0.00152
Rh16 0.00005 -0.00005 -0.00011
Rh17 0.00006 0.00020 -0.00115
Rh18 0.00046 -0.00046 -0.00050
Rh19 -0.00036 -0.00052 -0.00317
Rh20 -0.00034 -0.00007 0.00164
Rh21 -0.00012 0.00005 -0.00001
Rh22 -0.00228 0.00228 0.00285
Rh23 0.00000 0.00032 -0.00020
Rh24 -0.00007 0.00007 0.00073
Rh25 -0.00002 0.00002 0.01553
Rh26 -0.00021 0.00179 0.03737
Rh27 0.00005 -0.00005 0.00173
Rh28 0.00014 0.00005 0.00016
Rh29 -0.00040 0.00197 0.04008
Rh30 -0.00002 0.00002 0.01488
Rh31 0.00036 0.00019 -0.00152
Rh32 -0.00012 0.00012 0.00047
Au1 0.00005 0.00012 -0.00175
Au2 0.00009 -0.00009 -0.00163
Au3 0.00003 -0.00003 0.00157
Au4 -0.00006 0.00006 -0.00434
Au5 0.00002 -0.00016 -0.00041
Au6 0.00010 0.00048 0.00001
Au7 -0.00012 -0.00005 -0.00175
Au8 0.00002 -0.00002 -0.00178
Au9 -0.00048 -0.00010 0.00001
Au10 0.00003 -0.00003 0.00037
Au11 -0.00010 0.00010 0.00386
Au12 0.00016 -0.00002 -0.00041

Rh8 moved by 0.00000 -0.01500 0.00000
Ge1 0.00110 -0.00113 0.00813
Ge2 0.00019 -0.00032 -0.00001
Ge3 0.00001 -0.00057 -0.00020
Ge4 -0.00008 0.00008 0.00124
Rh1 -0.00024 -0.00022 -0.00112
Rh2 -0.00064 0.00057 0.00068
Rh3 0.00051 -0.00003 -0.00254
Rh4 0.00006 0.00040 0.00161
Rh5 -0.00026 0.00087 -0.00072
Rh6 0.00021 0.00032 -0.00040
Rh7 0.00003 0.00049 0.00150
Rh8 -0.00019 0.16806 -0.00068
Rh9 -0.00017 0.00061 0.00104
Rh10 -0.00023 0.00183 -0.00110
Rh11 -0.00012 -0.00857 0.00123
Rh12 -0.00008 -0.00004 0.00025
Rh13 -0.00007 -0.00030 -0.00148
Rh14 0.00001 -0.00746 0.00019
Rh15 -0.00023 -0.00352 0.00020
Rh16 0.00005 -0.00083 0.00079
Rh17 0.00006 0.00071 -0.00112
Rh18 0.00051 -0.00041 -0.00066
Rh19 -0.00040 0.00040 -0.00261
Rh20 -0.00036 -0.00005 0.00160
Rh21 -0.00008 0.00017 -0.00041
Rh22 0.00003 -0.00384 0.00138
Rh23 -0.00005 -0.05490 -0.00075
Rh24 -0.00007 -0.00235 -0.00035
Rh25 0.00002 0.00018 0.00169
Rh26 0.00020 -0.00237 -0.00106
Rh27 0.00006 -0.04688 -0.00045
Rh28 0.00016 0.00033 0.00024
Rh29 0.00007 -0.00041 -0.00147
Rh30 0.00007 -0.04143 0.00186
Rh31 0.00036 0.00036 0.00015
Rh32 -0.00015 -0.00009 -0.00031
Au1 0.00005 0.00008 -0.00164
Au2 0.00010 -0.00004 -0.00159
Au3 0.00003 -0.00006 0.00150
Au4 -0.00005 0.00013 -0.00454
Au5 0.00001 -0.00005 -0.00041
Au6 0.00007 0.00038 -0.00004
Au7 -0.00011 -0.00003 -0.00164
Au8 0.00001 0.00001 -0.00192
Au9 -0.00047 -0.00002 -0.00006
Au10 0.00003 0.00002 0.00041
Au11 -0.00011 0.00001 0.00395
Au12 0.00017 -0.00009 -0.00039

Rh8 moved by 0.00000 0.01500 0.00000
Ge1 0.00110 -0.00107 0.00812
Ge2 0.00023 -0.00011 0.00000
Ge3 0.00003 0.00053 -0.00018
Ge4 -0.00007 0.00008 0.00122
Rh1 -0.00020 0.00008 -0.00112
Rh2 -0.00075 0.00082 0.00066
Rh3 0.00045 0.00076 -0.00260
Rh4 0.00009 0.00028 0.00159
Rh5 -0.00030 -0.00031 -0.00072
Rh6 0.00000 -0.00006 -0.00044
Rh7 -0.00004 -0.00048 0.00147
Rh8 -0.00015 -0.16800 -0.00063
Rh9 0.00002 -0.00046 0.00102
Rh10 -0.00015 -0.00222 -0.00107
Rh11 -0.00022 0.00891 0.00127
Rh12 -0.00002 -0.00023 0.00025
Rh13 -0.00008 0.00018 -0.00139
Rh14 -0.00003 0.00747 0.00013
Rh15 -0.00013 0.00281 0.00016
Rh16 0.00010 0.00068 0.00078
Rh17 0.00007 -0.00027 -0.00111
Rh18 0.00042 -0.00052 -0.00065
Rh19 -0.00032 -0.00136 -0.00259
Rh20 -0.00032 -0.00010 0.00159
Rh21 -0.00017 -0.00038 -0.00040
Rh22 -0.00001 0.00382 0.00140
Rh23 0.00000 0.05523 -0.00082
Rh24 -0.00010 0.00252 -0.00030
Rh25 0.00010 -0.00029 0.00167
Rh26 0.00019 0.00274 -0.00111
Rh27 -0.00002 0.04685 -0.00039
Rh28 0.00011 -0.00023 0.00024
Rh29 0.00005 0.00056 -0.00151
Rh30 0.00011 0.04126 0.00192
Rh31 0.00035 0.00000 0.00010
Rh32 -0.00008 0.00032 -0.00024
Au1 0.00006 0.00016 -0.00164
Au2 0.00009 -0.00015 -0.00156
Au3 0.00001 0.00002 0.00148
Au4 -0.00006 -0.00002 -0.00453
Au5 0.00003 -0.00027 -0.00039
Au6 0.00012 0.00058 -0.00005
Au7 -0.00013 -0.00007 -0.00164
Au8 0.00002 -0.00005 -0.00194
Au9 -0.00049 -0.00017 -0.00003
Au10 0.00005 -0.00010 0.00041
Au11 -0.00009 0.00020 0.00396
Au12 0.00015 0.00006 -0.00040

Rh8 moved by -0.01500 0.00000 0.00000
Ge1 0.00112 -0.00109 0.00813
Ge2 0.00023 -0.00022 -0.00001
Ge3 -0.00168 -0.00002 -0.00027
Ge4 -0.00025 0.00009 0.00123
Rh1 -0.00025 -0.00006 -0.00108
Rh2 -0.00056 0.00067 0.00067
Rh3 0.00018 0.00039 -0.00262
Rh4 0.00000 0.00037 0.00162
Rh5 -0.00042 0.00025 -0.00072
Rh6 -0.00013 0.00014 -0.00041
Rh7 -0.00380 0.00001 0.00147
Rh8 0.16291 0.00001 -0.00075
Rh9 0.00058 0.00009 0.00103
Rh10 0.00088 -0.00023 -0.00106
Rh11 -0.04508 0.00019 -0.00046
Rh12 0.00097 -0.00015 0.00025
Rh13 -0.00037 -0.00009 -0.00142
Rh14 -0.03853 -0.00002 0.00184
Rh15 0.00128 -0.00038 0.00016
Rh16 0.00003 -0.00012 0.00080
Rh17 0.00018 0.00023 -0.00114
Rh18 0.00037 -0.00045 -0.00066
Rh19 0.00028 -0.00048 -0.00256
Rh20 -0.00039 -0.00008 0.00159
Rh21 -0.00018 -0.00007 -0.00043
Rh22 0.00117 0.00002 0.00136
Rh23 -0.05510 0.00019 -0.00080
Rh24 -0.00080 0.00007 -0.00028
Rh25 0.00048 -0.00006 0.00170
Rh26 -0.00240 0.00020 -0.00105
Rh27 -0.00802 -0.00003 0.00131
Rh28 -0.00048 0.00007 0.00029
Rh29 -0.00028 0.00007 -0.00151
Rh30 -0.01065 -0.00007 0.00026
Rh31 -0.00059 0.00023 0.00014
Rh32 -0.00050 0.00010 -0.00028
Au1 0.00004 0.00012 -0.00163
Au2 0.00009 -0.00011 -0.00157
Au3 0.00007 -0.00002 0.00150
Au4 -0.00011 0.00006 -0.00454
Au5 0.00014 -0.00016 -0.00039
Au6 0.00003 0.00047 -0.00005
Au7 -0.00009 -0.00005 -0.00164
Au8 0.00000 -0.00001 -0.00194
Au9 -0.00040 -0.00008 -0.00003
Au10 -0.00001 -0.00004 0.00040
Au11 -0.00002 0.00010 0.00396
Au12 0.00002 -0.00002 -0.00040

Rh8 moved by 0.01500 0.00000 0.00000
Ge1 0.00107 -0.00110 0.00812
Ge2 0.00019 -0.00020 0.00001
Ge3 0.00172 -0.00002 -0.00021
Ge4 0.00009 0.00006 0.00124
Rh1 -0.00020 -0.00007 -0.00115
Rh2 -0.00083 0.00072 0.00067
Rh3 0.00078 0.00033 -0.00256
Rh4 0.00014 0.00032 0.00158
Rh5 -0.00014 0.00032 -0.00075
Rh6 0.00034 0.00012 -0.00043
Rh7 0.00380 0.00000 0.00146
Rh8 -0.16324 0.00005 -0.00091
Rh9 -0.00073 0.00005 0.00104
Rh10 -0.00125 -0.00017 -0.00103
Rh11 0.04474 0.00015 -0.00041
Rh12 -0.00107 -0.00012 0.00025
Rh13 0.00022 -0.00003 -0.00148
Rh14 0.03851 0.00004 0.00180
Rh15 -0.00164 -0.00033 0.00012
Rh16 0.00012 -0.00003 0.00078
Rh17 -0.00005 0.00022 -0.00109
Rh18 0.00056 -0.00047 -0.00063
Rh19 -0.00100 -0.00048 -0.00260
Rh20 -0.00029 -0.00008 0.00160
Rh21 -0.00008 -0.00013 -0.00041
Rh22 -0.00116 -0.00003 0.00138
Rh23 0.05503 0.00015 -0.00077
Rh24 0.00063 0.00010 -0.00030
Rh25 -0.00036 -0.00005 0.00171
Rh26 0.00279 0.00018 -0.00106
Rh27 0.00806 -0.00001 0.00139
Rh28 0.00075 0.00003 0.00027
Rh29 0.00040 0.00008 -0.00147
Rh30 0.01082 -0.00011 0.00030
Rh31 0.00129 0.00013 0.00018
Rh32 0.00027 0.00013 -0.00028
Au1 0.00006 0.00012 -0.00164
Au2 0.00010 -0.00008 -0.00156
Au3 -0.00003 -0.00002 0.00148
Au4 0.00000 0.00005 -0.00453
Au5 -0.00011 -0.00016 -0.00040
Au6 0.00016 0.00049 -0.00003
Au7 -0.00015 -0.00006 -0.00164
Au8 0.00003 -0.00003 -0.00194
Au9 -0.00055 -0.00010 -0.00005
Au10 0.00009 -0.00004 0.00041
Au11 -0.00019 0.00011 0.00396
Au12 0.00030 -0.00002 -0.00039

Rh8 moved by 0.00061 -0.00061 -0.01498
Ge1 0.00108 -0.00111 0.00815
Ge2 0.00020 -0.00022 0.00031
Ge3 0.00010 -0.00005 0.00084
Ge4 -0.00007 0.00008 0.00123
Rh1 -0.00022 -0.00007 -0.00114
Rh2 -0.00067 0.00069 0.00059
Rh3 0.00048 0.00034 -0.00224
Rh4 0.00006 0.00034 0.00150
Rh5 -0.00027 0.00030 -0.00044
Rh6 0.00011 0.00014 -0.00161
Rh7 0.00015 0.00000 0.00088
Rh8 -0.00670 0.00684 0.21512
Rh9 -0.00010 0.00009 0.00180
Rh10 -0.00025 -0.00010 -0.01377
Rh11 0.00174 -0.00017 -0.04668
Rh12 -0.00008 -0.00013 0.00167
Rh13 -0.00004 -0.00008 -0.00092
Rh14 0.00143 -0.00030 -0.03534
Rh15 -0.00022 -0.00052 -0.01170
Rh16 0.00008 -0.00012 0.00085
Rh17 0.00008 0.00025 -0.00173
Rh18 0.00046 -0.00045 -0.00068
Rh19 -0.00040 -0.00043 -0.00300
Rh20 -0.00033 -0.00008 0.00175
Rh21 -0.00012 -0.00008 -0.00023
Rh22 -0.00005 -0.00014 0.00072
Rh23 0.00216 -0.00205 -0.00151
Rh24 -0.00005 -0.00005 0.00054
Rh25 0.00003 -0.00005 0.00293
Rh26 0.00029 0.00010 -0.01535
Rh27 0.00034 -0.00205 -0.04363
Rh28 0.00015 0.00008 -0.00081
Rh29 0.00006 0.00006 -0.00134
Rh30 0.00055 -0.00166 -0.03845
Rh31 0.00038 0.00023 -0.01170
Rh32 -0.00010 0.00009 -0.00018
Au1 0.00005 0.00012 -0.00167
Au2 0.00010 -0.00008 -0.00157
Au3 0.00002 -0.00002 0.00149
Au4 -0.00005 0.00006 -0.00461
Au5 0.00002 -0.00015 -0.00034
Au6 0.00010 0.00047 -0.00012
Au7 -0.00012 -0.00005 -0.00157
Au8 0.00002 -0.00002 -0.00189
Au9 -0.00049 -0.00009 0.00012
Au10 0.00005 -0.00003 0.00041
Au11 -0.00011 0.00010 0.00395
Au12 0.00016 -0.00003 -0.00059

Rh8 moved by -0.00061 0.00061 0.01498
Ge1 0.00111 -0.00108 0.00810
Ge2 0.00022 -0.00020 -0.00031
Ge3 -0.00005 0.00000 -0.00117
Ge4 -0.00009 0.00008 0.00126
Rh1 -0.00022 -0.00007 -0.00109
Rh2 -0.00072 0.00069 0.00075
Rh3 0.00048 0.00038 -0.00289
Rh4 0.00009 0.00034 0.00170
Rh5 -0.00030 0.00027 -0.00102
Rh6 0.00009 0.00012 0.00077
Rh7 -0.00017 0.00001 0.00197
Rh8 0.00638 -0.00675 -0.21628
Rh9 -0.00004 0.00005 0.00030
Rh10 -0.00014 -0.00028 0.01202
Rh11 -0.00186 0.00052 0.04579
Rh12 -0.00001 -0.00014 -0.00119
Rh13 -0.00011 -0.00004 -0.00204
Rh14 -0.00165 0.00030 0.03872
Rh15 -0.00012 -0.00020 0.01156
Rh16 0.00007 -0.00004 0.00073
Rh17 0.00006 0.00020 -0.00050
Rh18 0.00046 -0.00047 -0.00061
Rh19 -0.00033 -0.00054 -0.00217
Rh20 -0.00036 -0.00007 0.00145
Rh21 -0.00014 -0.00013 -0.00064
Rh22 0.00006 0.00014 0.00195
Rh23 -0.00223 0.00238 -0.00014
Rh24 -0.00012 0.00022 -0.00109
Rh25 0.00009 -0.00007 0.00053
Rh26 0.00009 0.00029 0.01346
Rh27 -0.00033 0.00179 0.04335
Rh28 0.00012 0.00002 0.00134
Rh29 0.00006 0.00010 -0.00170
Rh30 -0.00037 0.00169 0.04198
Rh31 0.00034 0.00011 0.01179
Rh32 -0.00013 0.00013 -0.00039
Au1 0.00005 0.00012 -0.00160
Au2 0.00009 -0.00011 -0.00157
Au3 0.00002 -0.00002 0.00149
Au4 -0.00006 0.00005 -0.00446
Au5 0.00002 -0.00017 -0.00044
Au6 0.00008 0.00049 0.00004
Au7 -0.00012 -0.00005 -0.00170
Au8 0.00001 -0.00002 -0.00199
Au9 -0.00047 -0.00010 -0.00021
Au10 0.00003 -0.00004 0.00040
Au11 -0.00010 0.00011 0.00396
Au12 0.00016 -0.00001 -0.00020

Rh9 moved by 0.00000 -0.01500 0.00000
Ge1 0.00110 -0.00114 0.00812
Ge2 0.00022 -0.00020 -0.00002
Ge3 0.00003 0.00010 -0.00017
Ge4 -0.00008 0.00006 0.00126
Rh1 -0.00023 -0.00008 -0.00111
Rh2 -0.00069 0.00042 0.00067
Rh3 0.00047 0.00174 -0.00255
Rh4 0.00006 0.00030 0.00160
Rh5 -0.00028 0.00021 -0.00076
Rh6 0.00009 -0.01136 -0.00067
Rh7 -0.00007 0.00207 0.00141
Rh8 -0.00015 0.00057 -0.00078
Rh9 -0.00018 0.16629 0.00102
Rh10 -0.00018 0.00230 -0.00107
Rh11 -0.00016 0.00069 0.00096
Rh12 -0.00006 -0.00002 0.00029
Rh13 -0.00002 -0.01212 -0.00119
Rh14 0.00000 -0.00028 0.00046
Rh15 -0.00014 -0.00074 0.00014
Rh16 0.00007 0.00269 0.00075
Rh17 0.00008 0.00024 -0.00111
Rh18 0.00046 -0.00048 -0.00065
Rh19 -0.00039 -0.00431 -0.00254
Rh20 -0.00033 -0.00005 0.00161
Rh21 -0.00012 -0.03742 0.00090
Rh22 0.00007 -0.00242 0.00131
Rh23 -0.00013 0.00082 -0.00081
Rh24 -0.00012 0.00014 -0.00030
Rh25 0.00014 -0.05914 0.00176
Rh26 0.00017 -0.00489 -0.00104
Rh27 0.00007 -0.00036 0.00096
Rh28 0.00014 0.00011 0.00023
Rh29 0.00005 -0.03879 -0.00285
Rh30 0.00012 -0.00109 0.00060
Rh31 0.00032 -0.00010 0.00013
Rh32 -0.00008 -0.00351 -0.00024
Au1 0.00005 -0.00007 -0.00164
Au2 0.00009 -0.00048 -0.00156
Au3 0.00003 0.00001 0.00148
Au4 -0.00005 0.00022 -0.00454
Au5 0.00001 0.00001 -0.00039
Au6 0.00008 0.00032 -0.00004
Au7 -0.00012 0.00011 -0.00163
Au8 0.00002 0.00002 -0.00194
Au9 -0.00049 0.00001 -0.00005
Au10 0.00004 -0.00007 0.00041
Au11 -0.00010 -0.00012 0.00396
Au12 0.00016 -0.00020 -0.00040

Rh9 moved by 0.00000 0.01500 0.00000
Ge1 0.00109 -0.00105 0.00813
Ge2 0.00020 -0.00022 0.00002
Ge3 0.00002 -0.00014 -0.00021
Ge4 -0.00008 0.00010 0.00122
Rh1 -0.00022 -0.00006 -0.00113
Rh2 -0.00070 0.00097 0.00066
Rh3 0.00049 -0.00101 -0.00256
Rh4 0.00009 0.00038 0.00160
Rh5 -0.00028 0.00035 -0.00072
Rh6 0.00012 0.01162 -0.00069
Rh7 0.00006 -0.00206 0.00138
Rh8 -0.00019 -0.00051 -0.00078
Rh9 0.00003 -0.16615 0.00107
Rh10 -0.00019 -0.00269 -0.00105
Rh11 -0.00018 -0.00035 0.00094
Rh12 -0.00004 -0.00025 0.00025
Rh13 -0.00013 0.01200 -0.00116
Rh14 -0.00002 0.00030 0.00049
Rh15 -0.00022 0.00004 0.00012
Rh16 0.00008 -0.00284 0.00075
Rh17 0.00006 0.00021 -0.00112
Rh18 0.00047 -0.00044 -0.00064
Rh19 -0.00034 0.00335 -0.00254
Rh20 -0.00035 -0.00010 0.00158
Rh21 -0.00014 0.03722 0.00092
Rh22 -0.00005 0.00240 0.00132
Rh23 0.00006 -0.00049 -0.00081
Rh24 -0.00005 0.00003 -0.00026
Rh25 -0.00002 0.05903 0.00170
Rh26 0.00022 0.00526 -0.00107
Rh27 -0.00004 0.00032 0.00095
Rh28 0.00012 -0.00002 0.00029
Rh29 0.00007 0.03894 -0.00281
Rh30 0.00005 0.00092 0.00059
Rh31 0.00038 0.00045 0.00016
Rh32 -0.00015 0.00374 -0.00024
Au1 0.00005 0.00030 -0.00164
Au2 0.00010 0.00029 -0.00156
Au3 0.00001 -0.00005 0.00149
Au4 -0.00005 -0.00011 -0.00453
Au5 0.00002 -0.00033 -0.00040
Au6 0.00010 0.00064 -0.00004
Au7 -0.00012 -0.00021 -0.00163
Au8 0.00001 -0.00006 -0.00195
Au9 -0.00047 -0.00020 -0.00003
Au10 0.00004 -0.00001 0.00040
Au11 -0.00010 0.00033 0.00395
Au12 0.00016 0.00017 -0.00040

Rh9 moved by 0.00061 -0.00061 -0.01498
Ge1 0.00110 -0.00110 0.00846
Ge2 0.00021 -0.00021 0.00009
Ge3 0.00001 -0.00001 0.00007
Ge4 -0.00008 0.00008 0.00104
Rh1 -0.00020 -0.00005 -0.00122
Rh2 -0.00069 0.00069 0.00022
Rh3 0.00063 0.00043 -0.00259
Rh4 0.00008 0.00035 0.00159
Rh5 -0.00027 0.00027 -0.00052
Rh6 0.00155 -0.00031 -0.03773
Rh7 -0.00009 0.00009 -0.01114
Rh8 -0.00020 0.00006 -0.00007
Rh9 -0.00680 0.00680 0.21082
Rh10 0.00003 -0.00006 -0.00148
Rh11 -0.00019 0.00019 -0.00016
Rh12 -0.00006 -0.00012 0.00030
Rh13 0.00165 -0.00054 -0.04304
Rh14 0.00001 -0.00001 0.00223
Rh15 -0.00016 -0.00038 -0.00057
Rh16 -0.00006 0.00006 -0.01313
Rh17 0.00005 0.00020 -0.00122
Rh18 0.00047 -0.00047 -0.00067
Rh19 -0.00043 -0.00063 -0.00259
Rh20 -0.00035 -0.00008 0.00159
Rh21 0.00031 -0.00155 -0.03773
Rh22 0.00011 -0.00011 -0.01231
Rh23 -0.00006 0.00020 -0.00007
Rh24 -0.00009 0.00009 0.00043
Rh25 0.00243 -0.00243 0.00316
Rh26 0.00006 -0.00003 -0.00148
Rh27 0.00002 -0.00002 0.00164
Rh28 0.00012 0.00006 0.00030
Rh29 0.00054 -0.00165 -0.04304
Rh30 0.00015 -0.00015 -0.00079
Rh31 0.00038 0.00016 -0.00057
Rh32 0.00004 -0.00004 -0.01391
Au1 0.00005 0.00012 -0.00174
Au2 0.00011 -0.00011 -0.00219
Au3 0.00002 -0.00002 0.00186
Au4 -0.00006 0.00006 -0.00422
Au5 0.00003 -0.00015 -0.00026
Au6 0.00009 0.00047 -0.00013
Au7 -0.00012 -0.00005 -0.00174
Au8 0.00001 -0.00001 -0.00097
Au9 -0.00047 -0.00009 -0.00013
Au10 0.00004 -0.00004 0.00016
Au11 -0.00009 0.00009 0.00370
Au12 0.00015 -0.00003 -0.00026

Rh9 moved by -0.00061 0.00061 0.01498
Ge1 0.00110 -0.00110 0.00780
Ge2 0.00021 -0.00021 -0.00007
Ge3 0.00003 -0.00003 -0.00044
Ge4 -0.00008 0.00008 0.00144
Rh1 -0.00025 -0.00009 -0.00102
Rh2 -0.00070 0.00070 0.00111
Rh3 0.00032 0.00031 -0.00258
Rh4 0.00007 0.00034 0.00160
Rh5 -0.00030 0.00030 -0.00095
Rh6 -0.00156 0.00056 0.03942
Rh7 0.00009 -0.00009 0.01361
Rh8 -0.00014 0.00000 -0.00156
Rh9 0.00666 -0.00666 -0.20888
Rh10 -0.00039 -0.00033 -0.00055
Rh11 -0.00015 0.00015 0.00204
Rh12 -0.00004 -0.00014 0.00023
Rh13 -0.00159 0.00042 0.03760
Rh14 -0.00002 0.00002 -0.00124
Rh15 -0.00020 -0.00032 0.00089
Rh16 0.00021 -0.00021 0.01481
Rh17 0.00009 0.00025 -0.00102
Rh18 0.00046 -0.00046 -0.00063
Rh19 -0.00031 -0.00032 -0.00258
Rh20 -0.00034 -0.00007 0.00160
Rh21 -0.00056 0.00156 0.03942
Rh22 -0.00008 0.00008 0.01476
Rh23 0.00000 0.00014 -0.00156
Rh24 -0.00008 0.00008 -0.00106
Rh25 -0.00231 0.00231 0.00039
Rh26 0.00033 0.00039 -0.00055
Rh27 0.00001 -0.00001 0.00031
Rh28 0.00014 0.00004 0.00023
Rh29 -0.00042 0.00159 0.03760
Rh30 0.00003 -0.00003 0.00200
Rh31 0.00032 0.00020 0.00089
Rh32 -0.00028 0.00028 0.01370
Au1 0.00006 0.00012 -0.00155
Au2 0.00008 -0.00008 -0.00093
Au3 0.00002 -0.00002 0.00113
Au4 -0.00004 0.00004 -0.00483
Au5 0.00001 -0.00017 -0.00053
Au6 0.00009 0.00048 0.00004
Au7 -0.00012 -0.00006 -0.00155
Au8 0.00003 -0.00003 -0.00292
Au9 -0.00048 -0.00009 0.00004
Au10 0.00004 -0.00004 0.00066
Au11 -0.00012 0.00012 0.00421
Au12 0.00017 -0.00001 -0.00053

Rh10 moved by 0.00000 -0.01500 0.00000
Ge1 0.00110 -0.00105 0.00810
Ge2 0.00020 -0.00020 0.00001
Ge3 0.00000 0.00022 -0.00020
Ge4 -0.00007 0.00003 0.00125
Rh1 -0.00023 -0.00003 -0.00113
Rh2 -0.00071 0.00088 0.00068
Rh3 0.00049 0.00063 -0.00258
Rh4 0.00007 0.00041 0.00159
Rh5 -0.00029 0.00025 -0.00076
Rh6 0.00014 -0.00081 -0.00038
Rh7 -0.00001 -0.01035 0.00125
Rh8 -0.00020 0.00206 -0.00079
Rh9 -0.00009 0.00257 0.00109
Rh10 -0.00027 0.16451 -0.00117
Rh11 -0.00015 0.00130 0.00091
Rh12 -0.00003 -0.00059 0.00026
Rh13 -0.00012 0.00174 -0.00153
Rh14 -0.00001 -0.01063 0.00077
Rh15 -0.00020 0.00033 0.00008
Rh16 0.00006 0.00034 0.00074
Rh17 0.00007 0.00006 -0.00113
Rh18 0.00047 -0.00045 -0.00064
Rh19 -0.00037 -0.00181 -0.00256
Rh20 -0.00032 -0.00015 0.00161
Rh21 -0.00013 -0.00070 -0.00040
Rh22 0.00005 -0.03972 0.00270
Rh23 -0.00003 -0.00243 -0.00084
Rh24 -0.00008 0.00058 -0.00025
Rh25 0.00007 -0.00433 0.00174
Rh26 0.00026 -0.05916 -0.00100
Rh27 0.00004 -0.00391 0.00097
Rh28 0.00014 0.00003 0.00029
Rh29 0.00008 -0.00264 -0.00147
Rh30 0.00009 -0.03725 -0.00070
Rh31 0.00036 -0.00107 0.00014
Rh32 -0.00011 0.00124 -0.00031
Au1 0.00005 0.00017 -0.00164
Au2 0.00011 -0.00021 -0.00157
Au3 0.00001 -0.00001 0.00149
Au4 -0.00005 -0.00006 -0.00454
Au5 0.00003 -0.00033 -0.00040
Au6 0.00010 0.00060 -0.00003
Au7 -0.00012 -0.00010 -0.00163
Au8 0.00000 -0.00009 -0.00194
Au9 -0.00047 -0.00014 -0.00004
Au10 0.00005 -0.00006 0.00041
Au11 -0.00010 0.00024 0.00396
Au12 0.00015 0.00009 -0.00040

Rh10 moved by 0.00000 0.01500 0.00000
Ge1 0.00109 -0.00114 0.00814
Ge2 0.00022 -0.00022 0.00001
Ge3 0.00005 -0.00026 -0.00017
Ge4 -0.00009 0.00012 0.00122
Rh1 -0.00022 -0.00011 -0.00111
Rh2 -0.00068 0.00051 0.00066
Rh3 0.00047 0.00010 -0.00256
Rh4 0.00008 0.00027 0.00160
Rh5 -0.00027 0.00031 -0.00072
Rh6 0.00007 0.00107 -0.00039
Rh7 0.00000 0.01036 0.00121
Rh8 -0.00014 -0.00199 -0.00079
Rh9 -0.00005 -0.00242 0.00103
Rh10 -0.00011 -0.16490 -0.00111
Rh11 -0.00018 -0.00096 0.00095
Rh12 -0.00007 0.00032 0.00028
Rh13 -0.00003 -0.00186 -0.00146
Rh14 -0.00001 0.01065 0.00082
Rh15 -0.00016 -0.00103 0.00011
Rh16 0.00009 -0.00049 0.00074
Rh17 0.00007 0.00039 -0.00112
Rh18 0.00046 -0.00047 -0.00065
Rh19 -0.00035 0.00085 -0.00257
Rh20 -0.00036 0.00000 0.00159
Rh21 -0.00013 0.00049 -0.00039
Rh22 -0.00003 0.03970 0.00274
Rh23 -0.00004 0.00276 -0.00085
Rh24 -0.00009 -0.00041 -0.00030
Rh25 0.00005 0.00422 0.00176
Rh26 0.00014 0.05953 -0.00110
Rh27 0.00000 0.00387 0.00093
Rh28 0.00013 0.00006 0.00026
Rh29 0.00004 0.00278 -0.00151
Rh30 0.00009 0.03707 -0.00072
Rh31 0.00035 0.00143 0.00013
Rh32 -0.00012 -0.00101 -0.00030
Au1 0.00005 0.00006 -0.00164
Au2 0.00008 0.00001 -0.00156
Au3 0.00003 -0.00002 0.00149
Au4 -0.00005 0.00016 -0.00453
Au5 0.00001 0.00001 -0.00041
Au6 0.00009 0.00035 -0.00005
Au7 -0.00011 0.00000 -0.00164
Au8 0.00004 0.00005 -0.00195
Au9 -0.00048 -0.00005 -0.00004
Au10 0.00003 -0.00002 0.00041
Au11 -0.00010 -0.00003 0.00395
Au12 0.00017 -0.00013 -0.00039

Rh10 moved by -0.01500 0.00000 0.00000
Ge1 0.00105 -0.00111 0.00812
Ge2 0.00024 -0.00022 0.00000
Ge3 -0.00002 -0.00001 -0.00018
Ge4 -0.00012 0.00008 0.00125
Rh1 -0.00006 -0.00007 -0.00113
Rh2 -0.00086 0.00072 0.00066
Rh3 0.00126 0.00038 -0.00257
Rh4 0.00014 0.00033 0.00161
Rh5 -0.00034 0.00029 -0.00074
Rh6 -0.00044 0.00015 -0.00035
Rh7 -0.04141 0.00002 0.00289
Rh8 0.00089 -0.00001 -0.00083
Rh9 -0.00514 0.00008 0.00107
Rh10 0.16899 -0.00028 -0.00113
Rh11 -0.00326 0.00018 0.00095
Rh12 -0.00004 -0.00015 0.00027
Rh13 0.00256 -0.00011 -0.00150
Rh14 -0.03923 0.00006 -0.00078
Rh15 -0.00125 -0.00031 0.00014
Rh16 0.00102 -0.00009 0.00075
Rh17 -0.00002 0.00022 -0.00112
Rh18 0.00044 -0.00043 -0.00063
Rh19 -0.00146 -0.00048 -0.00258
Rh20 -0.00043 -0.00008 0.00159
Rh21 -0.00064 -0.00010 -0.00040
Rh22 -0.01056 0.00002 0.00108
Rh23 -0.00259 0.00018 -0.00085
Rh24 0.00000 0.00008 -0.00028
Rh25 0.00229 -0.00004 0.00175
Rh26 -0.05915 0.00021 -0.00106
Rh27 0.00096 -0.00004 0.00094
Rh28 0.00058 0.00002 0.00026
Rh29 -0.00258 0.00009 -0.00151
Rh30 -0.01098 -0.00009 0.00087
Rh31 0.00030 0.00017 0.00012
Rh32 0.00019 0.00010 -0.00032
Au1 0.00010 0.00012 -0.00163
Au2 0.00008 -0.00010 -0.00158
Au3 0.00000 -0.00002 0.00149
Au4 0.00005 0.00005 -0.00453
Au5 -0.00006 -0.00015 -0.00040
Au6 0.00013 0.00049 -0.00004
Au7 -0.00018 -0.00005 -0.00164
Au8 0.00003 -0.00003 -0.00193
Au9 -0.00059 -0.00009 -0.00004
Au10 0.00006 -0.00004 0.00041
Au11 -0.00023 0.00010 0.00396
Au12 0.00026 -0.00002 -0.00039

Rh10 moved by 0.01500 0.00000 0.00000
Ge1 0.00115 -0.00109 0.00814
Ge2 0.00018 -0.00020 0.00001
Ge3 0.00007 -0.00003 -0.00017
Ge4 -0.00004 0.00008 0.00123
Rh1 -0.00039 -0.00008 -0.00110
Rh2 -0.00053 0.00067 0.00066
Rh3 -0.00030 0.00035 -0.00257
Rh4 0.00001 0.00035 0.00159
Rh5 -0.00022 0.00027 -0.00073
Rh6 0.00064 0.00011 -0.00038
Rh7 0.04140 -0.00001 0.00283
Rh8 -0.00123 0.00007 -0.00080
Rh9 0.00500 0.00007 0.00106
Rh10 -0.16937 -0.00012 -0.00106
Rh11 0.00293 0.00015 0.00099
Rh12 -0.00006 -0.00011 0.00027
Rh13 -0.00271 -0.00001 -0.00149
Rh14 0.03922 -0.00005 -0.00090
Rh15 0.00089 -0.00039 0.00011
Rh16 -0.00086 -0.00006 0.00075
Rh17 0.00016 0.00022 -0.00113
Rh18 0.00049 -0.00050 -0.00067
Rh19 0.00073 -0.00048 -0.00254
Rh20 -0.00025 -0.00007 0.00161
Rh21 0.00038 -0.00011 -0.00040
Rh22 0.01058 -0.00004 0.00107
Rh23 0.00252 0.00016 -0.00083
Rh24 -0.00017 0.00009 -0.00031
Rh25 -0.00218 -0.00007 0.00176
Rh26 0.05954 0.00017 -0.00099
Rh27 -0.00092 0.00001 0.00090
Rh28 -0.00031 0.00007 0.00028
Rh29 0.00270 0.00006 -0.00148
Rh30 0.01116 -0.00008 0.00086
Rh31 0.00041 0.00019 0.00014
Rh32 -0.00042 0.00013 -0.00035
Au1 0.00000 0.00011 -0.00164
Au2 0.00011 -0.00009 -0.00157
Au3 0.00004 -0.00002 0.00149
Au4 -0.00016 0.00006 -0.00453
Au5 0.00009 -0.00017 -0.00039
Au6 0.00005 0.00046 -0.00005
Au7 -0.00006 -0.00005 -0.00163
Au8 0.00000 -0.00001 -0.00194
Au9 -0.00037 -0.00009 -0.00005
Au10 0.00002 -0.00003 0.00041
Au11 0.00003 0.00010 0.00395
Au12 0.00006 -0.00001 -0.00040

Rh10 moved by 0.00061 -0.00061 -0.01498
Ge1 0.00109 -0.00109 0.00798
Ge2 0.00021 -0.00020 -0.00008
Ge3 0.00002 -0.00001 -0.00046
Ge4 -0.00008 0.00008 0.00138
Rh1 -0.00023 -0.00005 -0.00108
Rh2 -0.00069 0.00069 0.00076
Rh3 0.00045 0.00037 -0.00478
Rh4 0.00007 0.00034 0.00157
Rh5 -0.00028 0.00029 -0.00090
Rh6 0.00015 0.00009 0.00056
Rh7 0.00160 -0.00043 -0.03689
Rh8 -0.00022 0.00010 -0.01385
Rh9 0.00011 0.00016 0.00058
Rh10 -0.00709 0.00646 0.20641
Rh11 -0.00004 0.00022 0.00077
Rh12 -0.00004 -0.00015 -0.00003
Rh13 -0.00017 0.00004 -0.01451
Rh14 0.00175 -0.00040 -0.03930
Rh15 -0.00015 -0.00033 0.00182
Rh16 0.00006 -0.00004 0.00188
Rh17 0.00008 0.00020 -0.00086
Rh18 0.00046 -0.00048 -0.00066
Rh19 -0.00033 -0.00054 -0.00201
Rh20 -0.00033 -0.00007 0.00162
Rh21 -0.00011 -0.00012 -0.00106
Rh22 0.00045 -0.00152 -0.03636
Rh23 0.00006 0.00005 -0.01535
Rh24 -0.00008 0.00012 0.00030
Rh25 -0.00003 -0.00024 0.00132
Rh26 0.00256 -0.00219 0.00008
Rh27 0.00001 -0.00016 0.00066
Rh28 0.00012 0.00004 0.00002
Rh29 0.00014 -0.00003 -0.01495
Rh30 0.00055 -0.00172 -0.03915
Rh31 0.00035 0.00011 -0.00020
Rh32 -0.00014 0.00014 0.00099
Au1 0.00005 0.00012 -0.00156
Au2 0.00010 -0.00010 -0.00153
Au3 0.00002 -0.00002 0.00151
Au4 -0.00006 0.00005 -0.00460
Au5 0.00002 -0.00016 -0.00053
Au6 0.00009 0.00048 0.00013
Au7 -0.00012 -0.00006 -0.00172
Au8 0.00001 -0.00002 -0.00193
Au9 -0.00047 -0.00009 -0.00013
Au10 0.00004 -0.00004 0.00044
Au11 -0.00010 0.00011 0.00398
Au12 0.00016 -0.00002 -0.00029

Rh10 moved by -0.00061 0.00061 0.01498
Ge1 0.00110 -0.00110 0.00828
Ge2 0.00021 -0.00022 0.00009
Ge3 0.00002 -0.00003 0.00008
Ge4 -0.00008 0.00008 0.00110
Rh1 -0.00021 -0.00009 -0.00115
Rh2 -0.00069 0.00070 0.00056
Rh3 0.00051 0.00035 -0.00041
Rh4 0.00008 0.00034 0.00163
Rh5 -0.00028 0.00027 -0.00056
Rh6 0.00006 0.00017 -0.00140
Rh7 -0.00183 0.00043 0.04236
Rh8 -0.00010 -0.00005 0.01193
Rh9 -0.00026 -0.00002 0.00151
Rh10 0.00672 -0.00686 -0.20862
Rh11 -0.00030 0.00011 0.00112
Rh12 -0.00006 -0.00012 0.00055
Rh13 0.00001 -0.00015 0.01183
Rh14 -0.00155 0.00043 0.03798
Rh15 -0.00020 -0.00037 -0.00148
Rh16 0.00009 -0.00012 -0.00031
Rh17 0.00006 0.00025 -0.00137
Rh18 0.00047 -0.00045 -0.00066
Rh19 -0.00040 -0.00042 -0.00311
Rh20 -0.00035 -0.00008 0.00158
Rh21 -0.00015 -0.00008 0.00024
Rh22 -0.00042 0.00171 0.04154
Rh23 -0.00010 0.00027 0.01346
Rh24 -0.00009 0.00005 -0.00092
Rh25 0.00015 0.00013 0.00207
Rh26 -0.00217 0.00256 -0.00225
Rh27 0.00003 0.00011 0.00131
Rh28 0.00015 0.00006 0.00049
Rh29 -0.00003 0.00019 0.01219
Rh30 -0.00039 0.00134 0.03786
Rh31 0.00036 0.00025 0.00051
Rh32 -0.00009 0.00008 -0.00162
Au1 0.00005 0.00012 -0.00171
Au2 0.00009 -0.00009 -0.00161
Au3 0.00002 -0.00002 0.00147
Au4 -0.00005 0.00005 -0.00448
Au5 0.00002 -0.00016 -0.00026
Au6 0.00010 0.00048 -0.00020
Au7 -0.00012 -0.00005 -0.00155
Au8 0.00003 -0.00002 -0.00195
Au9 -0.00048 -0.00010 0.00005
Au10 0.00004 -0.00004 0.00038
Au11 -0.00011 0.00010 0.00392
Au12 0.00016 -0.00002 -0.00049

Rh11 moved by 0.00000 -0.01500 0.00000
Ge1 0.00108 -0.00114 0.00812
Ge2 0.00023 -0.00019 -0.00001
Ge3 0.00004 -0.00516 -0.00021
Ge4 -0.00010 -0.00003 0.00122
Rh1 -0.00025 -0.00027 -0.00115
Rh2 -0.00069 0.00058 0.00068
Rh3 0.00047 0.00092 -0.00258
Rh4 0.00007 0.00037 0.00159
Rh5 -0.00028 0.00013 -0.00074
Rh6 0.00008 -0.00053 -0.00040
Rh7 -0.00004 -0.00053 0.00152
Rh8 -0.00014 -0.00871 -0.00077
Rh9 -0.00006 0.00059 0.00105
Rh10 -0.00017 0.00094 -0.00102
Rh11 -0.00021 0.17382 0.00054
Rh12 -0.00005 0.00266 0.00029
Rh13 -0.00007 0.00023 -0.00153
Rh14 -0.00004 0.00014 0.00041
Rh15 -0.00023 -0.01551 0.00039
Rh16 0.00011 0.00015 0.00074
Rh17 0.00010 0.00031 -0.00107
Rh18 0.00047 -0.00037 -0.00065
Rh19 -0.00036 -0.00107 -0.00257
Rh20 -0.00033 -0.00007 0.00160
Rh21 -0.00012 -0.00040 -0.00039
Rh22 0.00001 -0.00042 0.00137
Rh23 0.00002 -0.04474 0.00081
Rh24 -0.00007 -0.00376 -0.00035
Rh25 0.00006 0.00008 0.00173
Rh26 0.00021 -0.00291 -0.00107
Rh27 0.00003 -0.06379 0.00093
Rh28 0.00014 0.00040 0.00027
Rh29 0.00006 0.00056 -0.00152
Rh30 0.00009 -0.00326 0.00056
Rh31 0.00035 -0.02971 -0.00117
Rh32 -0.00013 0.00039 -0.00028
Au1 0.00005 0.00011 -0.00163
Au2 0.00010 -0.00003 -0.00156
Au3 0.00002 -0.00004 0.00148
Au4 -0.00005 0.00010 -0.00453
Au5 0.00002 -0.00007 -0.00040
Au6 0.00011 0.00040 -0.00005
Au7 -0.00012 -0.00005 -0.00163
Au8 0.00000 0.00002 -0.00194
Au9 -0.00049 -0.00006 -0.00005
Au10 0.00004 -0.00003 0.00041
Au11 -0.00011 0.00005 0.00396
Au12 0.00016 -0.00010 -0.00040

Rh11 moved by 0.00000 0.01500 0.00000
Ge1 0.00112 -0.00105 0.00812
Ge2 0.00020 -0.00023 -0.00001
Ge3 0.00000 0.00512 -0.00027
Ge4 -0.00006 0.00019 0.00122
Rh1 -0.00020 0.00013 -0.00109
Rh2 -0.00070 0.00081 0.00067
Rh3 0.00049 -0.00020 -0.00255
Rh4 0.00008 0.00031 0.00161
Rh5 -0.00028 0.00043 -0.00075
Rh6 0.00012 0.00079 -0.00041
Rh7 0.00003 0.00054 0.00153
Rh8 -0.00019 0.00877 -0.00078
Rh9 -0.00008 -0.00045 0.00106
Rh10 -0.00020 -0.00133 -0.00104
Rh11 -0.00013 -0.17347 0.00054
Rh12 -0.00004 -0.00293 0.00030
Rh13 -0.00008 -0.00035 -0.00155
Rh14 0.00002 -0.00012 0.00046
Rh15 -0.00013 0.01481 0.00030
Rh16 0.00004 -0.00030 0.00078
Rh17 0.00004 0.00014 -0.00115
Rh18 0.00046 -0.00055 -0.00065
Rh19 -0.00036 0.00011 -0.00260
Rh20 -0.00035 -0.00008 0.00160
Rh21 -0.00013 0.00020 -0.00041
Rh22 0.00001 0.00040 0.00136
Rh23 -0.00008 0.04507 0.00075
Rh24 -0.00011 0.00393 -0.00033
Rh25 0.00005 -0.00019 0.00173
Rh26 0.00018 0.00328 -0.00106
Rh27 0.00001 0.06376 0.00100
Rh28 0.00013 -0.00031 0.00031
Rh29 0.00006 -0.00041 -0.00150
Rh30 0.00009 0.00309 0.00052
Rh31 0.00036 0.03007 -0.00106
Rh32 -0.00010 -0.00016 -0.00030
Au1 0.00005 0.00013 -0.00164
Au2 0.00009 -0.00016 -0.00158
Au3 0.00002 0.00000 0.00149
Au4 -0.00006 0.00001 -0.00454
Au5 0.00002 -0.00025 -0.00040
Au6 0.00008 0.00056 -0.00003
Au7 -0.00012 -0.00006 -0.00164
Au8 0.00004 -0.00006 -0.00194
Au9 -0.00047 -0.00013 -0.00003
Au10 0.00004 -0.00005 0.00041
Au11 -0.00010 0.00016 0.00394
Au12 0.00016 0.00006 -0.00039

Rh11 moved by 0.00061 -0.00061 -0.01498
Ge1 0.00110 -0.00110 0.00803
Ge2 0.00020 -0.00020 -0.00070
Ge3 0.00023 -0.00023 -0.02114
Ge4 -0.00008 0.00008 -0.00228
Rh1 -0.00024 -0.00009 -0.00078
Rh2 -0.00071 0.00071 0.00095
Rh3 0.00053 0.00040 -0.00273
Rh4 0.00010 0.00036 0.00174
Rh5 -0.00027 0.00027 0.00104
Rh6 0.00013 0.00009 -0.00061
Rh7 0.00003 -0.00003 0.00297
Rh8 0.00153 -0.00035 -0.04548
Rh9 -0.00010 0.00010 -0.00008
Rh10 -0.00008 -0.00017 -0.00130
Rh11 -0.00719 0.00719 0.22831
Rh12 -0.00007 -0.00003 0.00224
Rh13 -0.00008 -0.00003 -0.00074
Rh14 -0.00005 0.00005 -0.01326
Rh15 0.00109 -0.00095 -0.04233
Rh16 0.00005 -0.00005 0.00030
Rh17 0.00009 0.00024 -0.00078
Rh18 0.00046 -0.00046 -0.00078
Rh19 -0.00040 -0.00053 -0.00273
Rh20 -0.00036 -0.00010 0.00174
Rh21 -0.00009 -0.00013 -0.00061
Rh22 0.00002 -0.00002 0.00050
Rh23 0.00035 -0.00153 -0.04548
Rh24 0.00011 -0.00011 -0.01384
Rh25 0.00005 -0.00005 0.00191
Rh26 0.00017 0.00008 -0.00130
Rh27 0.00265 -0.00265 0.00420
Rh28 0.00003 0.00007 0.00224
Rh29 0.00003 0.00008 -0.00074
Rh30 0.00020 -0.00020 -0.01063
Rh31 0.00095 -0.00109 -0.04233
Rh32 -0.00014 0.00014 0.00083
Au1 0.00005 0.00012 -0.00170
Au2 0.00009 -0.00009 -0.00142
Au3 0.00002 -0.00002 0.00153
Au4 -0.00006 0.00006 -0.00446
Au5 0.00002 -0.00016 -0.00033
Au6 0.00010 0.00048 -0.00013
Au7 -0.00012 -0.00005 -0.00170
Au8 0.00002 -0.00002 -0.00215
Au9 -0.00048 -0.00010 -0.00013
Au10 0.00004 -0.00004 0.00043
Au11 -0.00009 0.00009 0.00405
Au12 0.00016 -0.00002 -0.00033

Rh11 moved by -0.00061 0.00061 0.01498
Ge1 0.00110 -0.00110 0.00821
Ge2 0.00022 -0.00022 0.00071
Ge3 -0.00018 0.00018 0.02040
Ge4 -0.00008 0.00008 0.00476
Rh1 -0.00020 -0.00005 -0.00147
Rh2 -0.00068 0.00068 0.00040
Rh3 0.00043 0.00032 -0.00245
Rh4 0.00005 0.00032 0.00146
Rh5 -0.00030 0.00030 -0.00246
Rh6 0.00007 0.00017 -0.00023
Rh7 -0.00003 0.00003 -0.00011
Rh8 -0.00208 0.00040 0.04699
Rh9 -0.00004 0.00004 0.00212
Rh10 -0.00030 -0.00022 -0.00095
Rh11 0.00691 -0.00691 -0.22818
Rh12 -0.00003 -0.00024 -0.00181
Rh13 -0.00007 -0.00009 -0.00224
Rh14 0.00003 -0.00003 0.01473
Rh15 -0.00128 0.00025 0.04041
Rh16 0.00010 -0.00010 0.00135
Rh17 0.00005 0.00020 -0.00147
Rh18 0.00047 -0.00047 -0.00050
Rh19 -0.00032 -0.00043 -0.00245
Rh20 -0.00032 -0.00005 0.00146
Rh21 -0.00017 -0.00007 -0.00023
Rh22 0.00000 0.00000 0.00227
Rh23 -0.00040 0.00208 0.04699
Rh24 -0.00027 0.00027 0.01306
Rh25 0.00006 -0.00006 0.00155
Rh26 0.00022 0.00030 -0.00095
Rh27 -0.00262 0.00262 -0.00189
Rh28 0.00024 0.00003 -0.00181
Rh29 0.00009 0.00007 -0.00224
Rh30 -0.00004 0.00004 0.01190
Rh31 -0.00025 0.00128 0.04041
Rh32 -0.00009 0.00009 -0.00142
Au1 0.00006 0.00012 -0.00158
Au2 0.00010 -0.00010 -0.00172
Au3 0.00002 -0.00002 0.00145
Au4 -0.00004 0.00004 -0.00461
Au5 0.00002 -0.00016 -0.00046
Au6 0.00008 0.00048 0.00005
Au7 -0.00012 -0.00006 -0.00158
Au8 0.00002 -0.00002 -0.00172
Au9 -0.00048 -0.00008 0.00005
Au10 0.00004 -0.00004 0.00039
Au11 -0.00012 0.00012 0.00386
Au12 0.00016 -0.00002 -0.00046

Rh12 moved by 0.00000 -0.01500 0.00000
Ge1 0.00110 -0.00102 0.00811
Ge2 0.00024 -0.00039 -0.00006
Ge3 0.00001 0.00947 0.00033
Ge4 -0.00008 0.00885 0.00081
Rh1 -0.00021 0.00144 -0.00098
Rh2 -0.00070 0.00051 0.00068
Rh3 0.00047 0.00046 -0.00258
Rh4 0.00007 -0.00082 0.00161
Rh5 -0.00028 -0.06386 -0.00193
Rh6 0.00009 0.00014 -0.00042
Rh7 0.00000 -0.00015 0.00147
Rh8 -0.00018 0.00013 -0.00077
Rh9 -0.00006 0.00018 0.00109
Rh10 -0.00021 -0.00065 -0.00106
Rh11 -0.00017 0.00297 0.00101
Rh12 -0.00007 0.21994 0.00068
Rh13 -0.00009 0.00004 -0.00153
Rh14 -0.00001 -0.00045 0.00047
Rh15 -0.00019 -0.00336 0.00005
Rh16 0.00007 -0.00015 0.00078
Rh17 0.00005 -0.00564 -0.00115
Rh18 0.00044 0.00147 -0.00066
Rh19 -0.00035 -0.00062 -0.00258
Rh20 -0.00033 0.00015 0.00159
Rh21 -0.00011 -0.00002 -0.00041
Rh22 0.00002 0.00003 0.00143
Rh23 -0.00001 -0.00045 -0.00076
Rh24 -0.00009 -0.05247 0.00048
Rh25 0.00006 -0.00024 0.00173
Rh26 0.00020 0.00063 -0.00106
Rh27 0.00001 -0.00272 0.00099
Rh28 0.00015 -0.11230 0.00018
Rh29 0.00007 0.00010 -0.00155
Rh30 0.00008 0.00063 0.00057
Rh31 0.00037 -0.00208 0.00008
Rh32 -0.00012 0.00013 -0.00029
Au1 0.00005 0.00014 -0.00163
Au2 0.00009 -0.00012 -0.00157
Au3 0.00002 -0.00002 0.00149
Au4 -0.00005 0.00003 -0.00454
Au5 0.00002 -0.00019 -0.00040
Au6 0.00008 0.00040 -0.00004
Au7 -0.00012 -0.00007 -0.00164
Au8 0.00002 -0.00005 -0.00194
Au9 -0.00047 -0.00008 -0.00005
Au10 0.00004 -0.00004 0.00041
Au11 -0.00010 0.00013 0.00396
Au12 0.00016 0.00000 -0.00039

Rh12 moved by 0.00000 0.01500 0.00000
Ge1 0.00109 -0.00117 0.00809
Ge2 0.00018 -0.00003 -0.00006
Ge3 0.00003 -0.00951 0.00037
Ge4 -0.00008 -0.00869 0.00079
Rh1 -0.00023 -0.00158 -0.00111
Rh2 -0.00069 0.00088 0.00071
Rh3 0.00049 0.00026 -0.00258
Rh4 0.00008 0.00150 0.00160
Rh5 -0.00028 0.06443 -0.00189
Rh6 0.00011 0.00012 -0.00042
Rh7 -0.00001 0.00016 0.00145
Rh8 -0.00015 -0.00006 -0.00077
Rh9 -0.00008 -0.00004 0.00108
Rh10 -0.00017 0.00026 -0.00106
Rh11 -0.00017 -0.00263 0.00102
Rh12 -0.00003 -0.22021 0.00057
Rh13 -0.00006 -0.00016 -0.00151
Rh14 0.00000 0.00047 0.00049
Rh15 -0.00017 0.00265 0.00004
Rh16 0.00009 0.00000 0.00078
Rh17 0.00008 0.00609 -0.00110
Rh18 0.00049 -0.00240 -0.00065
Rh19 -0.00038 -0.00034 -0.00260
Rh20 -0.00035 -0.00030 0.00162
Rh21 -0.00015 -0.00019 -0.00040
Rh22 0.00000 -0.00005 0.00142
Rh23 -0.00006 0.00078 -0.00078
Rh24 -0.00008 0.05264 0.00057
Rh25 0.00006 0.00013 0.00172
Rh26 0.00019 -0.00026 -0.00106
Rh27 0.00003 0.00268 0.00106
Rh28 0.00011 0.11240 0.00026
Rh29 0.00006 0.00004 -0.00154
Rh30 0.00009 -0.00080 0.00055
Rh31 0.00033 0.00244 -0.00002
Rh32 -0.00011 0.00010 -0.00029
Au1 0.00006 0.00010 -0.00164
Au2 0.00010 -0.00007 -0.00158
Au3 0.00001 -0.00002 0.00149
Au4 -0.00005 0.00008 -0.00454
Au5 0.00002 -0.00013 -0.00039
Au6 0.00011 0.00056 -0.00005
Au7 -0.00012 -0.00003 -0.00163
Au8 0.00001 0.00001 -0.00194
Au9 -0.00048 -0.00011 -0.00004
Au10 0.00004 -0.00003 0.00041
Au11 -0.00011 0.00008 0.00396
Au12 0.00016 -0.00004 -0.00040

Rh12 moved by -0.01500 0.00000 0.00000
Ge1 0.00115 -0.00110 0.00813
Ge2 0.00087 -0.00023 0.00000
Ge3 -0.02109 -0.00003 0.00123
Ge4 -0.03041 0.00010 -0.00041
Rh1 0.00328 -0.00006 -0.00122
Rh2 -0.00092 0.00068 0.00064
Rh3 0.00052 0.00036 -0.00258
Rh4 0.00022 0.00035 0.00160
Rh5 0.01023 0.00025 -0.00033
Rh6 0.00014 0.00013 -0.00040
Rh7 0.00006 0.00002 0.00147
Rh8 0.00085 0.00000 -0.00072
Rh9 -0.00001 0.00006 0.00107
Rh10 -0.00018 -0.00018 -0.00108
Rh11 0.00019 0.00017 0.00098
Rh12 0.13971 -0.00015 0.00056
Rh13 -0.00022 -0.00009 -0.00153
Rh14 -0.00030 0.00003 0.00047
Rh15 -0.00282 -0.00035 -0.00001
Rh16 0.00003 -0.00008 0.00078
Rh17 -0.00372 0.00019 -0.00100
Rh18 0.00168 -0.00043 -0.00066
Rh19 -0.00044 -0.00047 -0.00257
Rh20 -0.00024 -0.00007 0.00161
Rh21 -0.00009 -0.00011 -0.00044
Rh22 0.00001 -0.00002 0.00139
Rh23 0.00025 0.00019 -0.00083
Rh24 0.01120 0.00010 -0.00082
Rh25 0.00003 -0.00004 0.00174
Rh26 0.00018 0.00016 -0.00104
Rh27 0.00027 -0.00003 0.00098
Rh28 -0.11221 0.00009 0.00032
Rh29 0.00010 0.00009 -0.00152
Rh30 -0.00019 -0.00008 0.00059
Rh31 0.00217 0.00018 0.00023
Rh32 -0.00014 0.00012 -0.00029
Au1 0.00005 0.00011 -0.00165
Au2 0.00015 -0.00009 -0.00156
Au3 0.00001 -0.00002 0.00148
Au4 -0.00006 0.00005 -0.00453
Au5 0.00002 -0.00015 -0.00038
Au6 0.00016 0.00047 -0.00004
Au7 -0.00011 -0.00005 -0.00162
Au8 0.00001 -0.00002 -0.00195
Au9 -0.00050 -0.00008 -0.00005
Au10 0.00004 -0.00004 0.00040
Au11 -0.00010 0.00010 0.00396
Au12 0.00016 -0.00002 -0.00039

Rh12 moved by 0.01500 0.00000 0.00000
Ge1 0.00105 -0.00109 0.00808
Ge2 -0.00045 -0.00019 0.00000
Ge3 0.02113 -0.00001 0.00119
Ge4 0.03025 0.00006 -0.00039
Rh1 -0.00372 -0.00008 -0.00126
Rh2 -0.00047 0.00071 0.00074
Rh3 0.00044 0.00037 -0.00260
Rh4 -0.00007 0.00033 0.00161
Rh5 -0.01079 0.00032 -0.00025
Rh6 0.00006 0.00013 -0.00042
Rh7 -0.00007 -0.00001 0.00147
Rh8 -0.00119 0.00006 -0.00074
Rh9 -0.00014 0.00008 0.00109
Rh10 -0.00020 -0.00021 -0.00109
Rh11 -0.00052 0.00017 0.00099
Rh12 -0.13981 -0.00011 0.00059
Rh13 0.00007 -0.00004 -0.00152
Rh14 0.00029 -0.00001 0.00048
Rh15 0.00246 -0.00035 0.00001
Rh16 0.00012 -0.00007 0.00078
Rh17 0.00386 0.00025 -0.00105
Rh18 -0.00076 -0.00050 -0.00065
Rh19 -0.00029 -0.00049 -0.00257
Rh20 -0.00044 -0.00007 0.00159
Rh21 -0.00017 -0.00010 -0.00040
Rh22 0.00001 0.00000 0.00142
Rh23 -0.00031 0.00015 -0.00079
Rh24 -0.01137 0.00007 -0.00081
Rh25 0.00009 -0.00008 0.00172
Rh26 0.00021 0.00021 -0.00105
Rh27 -0.00023 -0.00001 0.00095
Rh28 0.11247 0.00000 0.00033
Rh29 0.00002 0.00006 -0.00155
Rh30 0.00036 -0.00009 0.00057
Rh31 -0.00147 0.00018 0.00020
Rh32 -0.00008 0.00011 -0.00030
Au1 0.00006 0.00012 -0.00162
Au2 0.00004 -0.00010 -0.00159
Au3 0.00003 -0.00002 0.00150
Au4 -0.00005 0.00005 -0.00455
Au5 0.00002 -0.00017 -0.00041
Au6 0.00003 0.00048 -0.00005
Au7 -0.00013 -0.00005 -0.00165
Au8 0.00003 -0.00002 -0.00193
Au9 -0.00046 -0.00010 -0.00004
Au10 0.00004 -0.00004 0.00041
Au11 -0.00011 0.00010 0.00396
Au12 0.00016 -0.00001 -0.00040

Rh12 moved by 0.00061 -0.00061 -0.01498
Ge1 0.00109 -0.00111 0.00851
Ge2 0.00017 -0.00023 -0.00059
Ge3 0.00084 0.00036 -0.02241
Ge4 0.00127 0.00046 -0.02906
Rh1 -0.00032 -0.00007 0.00539
Rh2 -0.00065 0.00072 0.00031
Rh3 0.00043 0.00037 -0.00304
Rh4 0.00003 0.00032 0.00018
Rh5 -0.00076 -0.00253 -0.05991
Rh6 0.00010 0.00011 -0.00046
Rh7 -0.00002 -0.00001 0.00158
Rh8 -0.00021 0.00003 0.00063
Rh9 -0.00005 0.00009 0.00111
Rh10 -0.00019 -0.00023 -0.00134
Rh11 -0.00016 0.00028 0.00303
Rh12 -0.00577 0.00889 0.14714
Rh13 -0.00010 -0.00005 -0.00125
Rh14 0.00002 0.00000 -0.00029
Rh15 -0.00004 -0.00045 -0.00606
Rh16 0.00010 -0.00006 0.00083
Rh17 0.00019 0.00007 -0.00599
Rh18 0.00043 -0.00038 -0.00024
Rh19 -0.00033 -0.00052 -0.00207
Rh20 -0.00034 -0.00011 0.00216
Rh21 -0.00016 -0.00009 -0.00060
Rh22 0.00004 0.00000 0.00127
Rh23 -0.00004 0.00013 -0.00183
Rh24 -0.00059 -0.00196 -0.05117
Rh25 0.00005 -0.00008 0.00185
Rh26 0.00018 0.00022 -0.00130
Rh27 -0.00003 -0.00016 -0.00395
Rh28 0.00473 -0.00452 0.01754
Rh29 0.00008 0.00007 -0.00166
Rh30 0.00007 -0.00006 0.00213
Rh31 0.00028 0.00011 0.00615
Rh32 -0.00010 0.00012 -0.00036
Au1 0.00006 0.00012 -0.00163
Au2 0.00009 -0.00010 -0.00157
Au3 0.00002 -0.00002 0.00151
Au4 -0.00004 0.00006 -0.00459
Au5 0.00002 -0.00016 -0.00045
Au6 0.00009 0.00048 0.00010
Au7 -0.00012 -0.00005 -0.00167
Au8 0.00001 -0.00002 -0.00189
Au9 -0.00047 -0.00009 -0.00003
Au10 0.00004 -0.00004 0.00043
Au11 -0.00012 0.00009 0.00394
Au12 0.00015 -0.00002 -0.00037

Rh12 moved by -0.00061 0.00061 0.01498
Ge1 0.00110 -0.00109 0.00775
Ge2 0.00025 -0.00019 0.00075
Ge3 -0.00098 -0.00042 0.02368
Ge4 -0.00121 -0.00028 0.02949
Rh1 -0.00014 -0.00006 -0.00738
Rh2 -0.00074 0.00067 0.00104
Rh3 0.00053 0.00035 -0.00212
Rh4 0.00012 0.00036 0.00295
Rh5 0.00019 0.00274 0.05590
Rh6 0.00011 0.00015 -0.00037
Rh7 0.00001 0.00002 0.00138
Rh8 -0.00013 0.00003 -0.00223
Rh9 -0.00010 0.00005 0.00103
Rh10 -0.00018 -0.00016 -0.00076
Rh11 -0.00017 0.00005 -0.00102
Rh12 0.00562 -0.00910 -0.14571
Rh13 -0.00005 -0.00007 -0.00181
Rh14 -0.00003 0.00001 0.00119
Rh15 -0.00031 -0.00024 0.00644
Rh16 0.00005 -0.00009 0.00074
Rh17 -0.00005 0.00035 0.00361
Rh18 0.00049 -0.00055 -0.00124
Rh19 -0.00039 -0.00044 -0.00308
Rh20 -0.00035 -0.00004 0.00101
Rh21 -0.00010 -0.00012 -0.00023
Rh22 -0.00002 -0.00002 0.00153
Rh23 -0.00002 0.00020 0.00032
Rh24 0.00043 0.00245 0.05292
Rh25 0.00007 -0.00003 0.00164
Rh26 0.00021 0.00015 -0.00083
Rh27 0.00006 0.00013 0.00592
Rh28 -0.00446 0.00460 -0.01712
Rh29 0.00004 0.00008 -0.00141
Rh30 0.00010 -0.00012 -0.00095
Rh31 0.00044 0.00024 -0.00631
Rh32 -0.00013 0.00010 -0.00025
Au1 0.00005 0.00012 -0.00164
Au2 0.00010 -0.00009 -0.00158
Au3 0.00002 -0.00002 0.00147
Au4 -0.00007 0.00004 -0.00448
Au5 0.00002 -0.00016 -0.00033
Au6 0.00009 0.00047 -0.00018
Au7 -0.00012 -0.00006 -0.00160
Au8 0.00003 -0.00002 -0.00199
Au9 -0.00048 -0.00010 -0.00006
Au10 0.00004 -0.00004 0.00039
Au11 -0.00009 0.00012 0.00398
Au12 0.00017 -0.00002 -0.00042

Rh13 moved by 0.00000 -0.01500 0.00000
Ge1 0.00109 -0.00111 0.00816
Ge2 0.00022 -0.00019 0.00000
Ge3 0.00002 -0.00016 -0.00017
Ge4 -0.00008 0.00010 0.00124
Rh1 -0.00022 -0.00003 -0.00113
Rh2 -0.00071 0.00071 0.00066
Rh3 0.00049 -0.00002 -0.00258
Rh4 0.00007 0.00032 0.00160
Rh5 -0.00026 0.00025 -0.00073
Rh6 0.00011 0.00237 -0.00041
Rh7 -0.00001 -0.01044 0.00166
Rh8 -0.00020 -0.00021 -0.00087
Rh9 -0.00008 -0.01199 0.00074
Rh10 -0.00023 0.00160 -0.00100
Rh11 -0.00017 0.00045 0.00100
Rh12 -0.00007 -0.00003 0.00027
Rh13 -0.00013 0.17163 -0.00134
Rh14 0.00001 0.00131 0.00045
Rh15 -0.00017 -0.00048 0.00014
Rh16 0.00006 0.00050 0.00081
Rh17 0.00005 0.00018 -0.00110
Rh18 0.00047 -0.00049 -0.00064
Rh19 -0.00036 -0.00065 -0.00258
Rh20 -0.00034 -0.00012 0.00158
Rh21 -0.00012 -0.00233 -0.00034
Rh22 0.00001 -0.04425 -0.00007
Rh23 -0.00002 -0.00017 -0.00079
Rh24 -0.00009 0.00003 -0.00028
Rh25 0.00005 -0.04095 0.00304
Rh26 0.00022 -0.00245 -0.00107
Rh27 0.00002 0.00031 0.00095
Rh28 0.00014 0.00009 0.00023
Rh29 0.00010 -0.05784 -0.00152
Rh30 0.00009 -0.00410 0.00061
Rh31 0.00036 0.00049 0.00014
Rh32 -0.00011 -0.00312 -0.00029
Au1 0.00006 0.00007 -0.00163
Au2 0.00010 0.00013 -0.00158
Au3 0.00001 0.00004 0.00149
Au4 -0.00006 0.00005 -0.00454
Au5 0.00002 -0.00014 -0.00041
Au6 0.00011 0.00046 -0.00005
Au7 -0.00012 0.00001 -0.00164
Au8 0.00002 0.00022 -0.00194
Au9 -0.00048 -0.00010 -0.00004
Au10 0.00004 -0.00010 0.00040
Au11 -0.00010 0.00009 0.00395
Au12 0.00016 0.00005 -0.00039

Rh13 moved by 0.00000 0.01500 0.00000
Ge1 0.00110 -0.00108 0.00810
Ge2 0.00020 -0.00023 0.00001
Ge3 0.00002 0.00011 -0.00021
Ge4 -0.00008 0.00005 0.00125
Rh1 -0.00022 -0.00011 -0.00111
Rh2 -0.00068 0.00067 0.00068
Rh3 0.00048 0.00074 -0.00260
Rh4 0.00008 0.00036 0.00159
Rh5 -0.00030 0.00032 -0.00074
Rh6 0.00009 -0.00211 -0.00042
Rh7 0.00000 0.01045 0.00175
Rh8 -0.00014 0.00027 -0.00085
Rh9 -0.00006 0.01213 0.00073
Rh10 -0.00014 -0.00199 -0.00104
Rh11 -0.00017 -0.00012 0.00096
Rh12 -0.00002 -0.00024 0.00026
Rh13 -0.00002 -0.17176 -0.00133
Rh14 -0.00003 -0.00130 0.00049
Rh15 -0.00020 -0.00022 0.00017
Rh16 0.00009 -0.00065 0.00083
Rh17 0.00008 0.00027 -0.00112
Rh18 0.00046 -0.00043 -0.00066
Rh19 -0.00037 -0.00031 -0.00256
Rh20 -0.00035 -0.00003 0.00162
Rh21 -0.00014 0.00213 -0.00039
Rh22 0.00000 0.04424 -0.00003
Rh23 -0.00004 0.00051 -0.00082
Rh24 -0.00008 0.00014 -0.00029
Rh25 0.00007 0.04084 0.00305
Rh26 0.00018 0.00282 -0.00112
Rh27 0.00002 -0.00034 0.00098
Rh28 0.00013 0.00001 0.00027
Rh29 0.00002 0.05799 -0.00157
Rh30 0.00008 0.00392 0.00062
Rh31 0.00035 -0.00013 0.00013
Rh32 -0.00012 0.00335 -0.00028
Au1 0.00005 0.00017 -0.00164
Au2 0.00009 -0.00033 -0.00157
Au3 0.00003 -0.00008 0.00149
Au4 -0.00005 0.00006 -0.00453
Au5 0.00002 -0.00018 -0.00039
Au6 0.00008 0.00049 -0.00004
Au7 -0.00012 -0.00012 -0.00163
Au8 0.00002 -0.00026 -0.00194
Au9 -0.00048 -0.00009 -0.00004
Au10 0.00004 0.00002 0.00041
Au11 -0.00011 0.00011 0.00396
Au12 0.00016 -0.00008 -0.00040

Rh13 moved by -0.01500 0.00000 0.00000
Ge1 0.00111 -0.00110 0.00815
Ge2 0.00021 -0.00022 0.00000
Ge3 -0.00003 -0.00003 -0.00016
Ge4 -0.00009 0.00007 0.00124
Rh1 -0.00022 -0.00004 -0.00111
Rh2 -0.00068 0.00071 0.00066
Rh3 0.00040 0.00036 -0.00257
Rh4 0.00011 0.00033 0.00159
Rh5 -0.00019 0.00029 -0.00074
Rh6 0.00130 0.00009 -0.00038
Rh7 -0.04288 0.00002 0.00007
Rh8 -0.00046 0.00004 -0.00085
Rh9 -0.03893 0.00012 0.00239
Rh10 0.00245 -0.00024 -0.00101
Rh11 0.00031 0.00017 0.00099
Rh12 -0.00019 -0.00015 0.00023
Rh13 0.16837 -0.00012 -0.00139
Rh14 -0.00439 0.00004 0.00049
Rh15 0.00010 -0.00029 0.00016
Rh16 -0.00353 -0.00006 0.00078
Rh17 0.00010 0.00020 -0.00112
Rh18 0.00047 -0.00045 -0.00064
Rh19 -0.00070 -0.00048 -0.00257
Rh20 -0.00033 -0.00009 0.00159
Rh21 -0.00224 -0.00012 -0.00039
Rh22 -0.01027 -0.00003 0.00164
Rh23 -0.00052 0.00016 -0.00082
Rh24 -0.00046 0.00009 -0.00031
Rh25 -0.01135 -0.00004 0.00140
Rh26 -0.00251 0.00020 -0.00108
Rh27 0.00028 -0.00007 0.00097
Rh28 0.00016 0.00007 0.00027
Rh29 -0.05785 0.00011 -0.00157
Rh30 0.00133 -0.00006 0.00058
Rh31 0.00035 0.00015 0.00011
Rh32 0.00067 0.00012 -0.00027
Au1 -0.00003 0.00012 -0.00164
Au2 0.00029 -0.00009 -0.00156
Au3 -0.00005 -0.00002 0.00149
Au4 -0.00007 0.00005 -0.00455
Au5 0.00005 -0.00017 -0.00040
Au6 0.00009 0.00049 -0.00004
Au7 -0.00007 -0.00005 -0.00163
Au8 0.00013 -0.00004 -0.00195
Au9 -0.00045 -0.00010 -0.00004
Au10 0.00011 -0.00004 0.00040
Au11 -0.00008 0.00011 0.00396
Au12 0.00018 -0.00001 -0.00041

Rh13 moved by 0.01500 0.00000 0.00000
Ge1 0.00108 -0.00110 0.00810
Ge2 0.00022 -0.00020 0.00001
Ge3 0.00007 -0.00001 -0.00022
Ge4 -0.00007 0.00009 0.00124
Rh1 -0.00023 -0.00010 -0.00112
Rh2 -0.00071 0.00068 0.00067
Rh3 0.00056 0.00036 -0.00259
Rh4 0.00004 0.00035 0.00161
Rh5 -0.00038 0.00028 -0.00073
Rh6 -0.00110 0.00017 -0.00043
Rh7 0.04287 -0.00001 -0.00001
Rh8 0.00013 0.00003 -0.00089
Rh9 0.03879 0.00002 0.00231
Rh10 -0.00282 -0.00015 -0.00105
Rh11 -0.00065 0.00016 0.00096
Rh12 0.00010 -0.00012 0.00029
Rh13 -0.16852 0.00000 -0.00133
Rh14 0.00437 -0.00002 0.00051
Rh15 -0.00046 -0.00041 0.00016
Rh16 0.00368 -0.00009 0.00080
Rh17 0.00004 0.00024 -0.00112
Rh18 0.00045 -0.00048 -0.00065
Rh19 -0.00003 -0.00048 -0.00258
Rh20 -0.00035 -0.00006 0.00160
Rh21 0.00198 -0.00009 -0.00039
Rh22 0.01028 0.00001 0.00169
Rh23 0.00045 0.00017 -0.00082
Rh24 0.00029 0.00008 -0.00031
Rh25 0.01146 -0.00007 0.00141
Rh26 0.00291 0.00017 -0.00108
Rh27 -0.00024 0.00004 0.00100
Rh28 0.00010 0.00003 0.00025
Rh29 0.05797 0.00005 -0.00150
Rh30 -0.00115 -0.00012 0.00062
Rh31 0.00035 0.00021 0.00015
Rh32 -0.00090 0.00010 -0.00024
Au1 0.00013 0.00012 -0.00163
Au2 -0.00009 -0.00010 -0.00157
Au3 0.00009 -0.00001 0.00149
Au4 -0.00004 0.00006 -0.00454
Au5 -0.00001 -0.00015 -0.00040
Au6 0.00010 0.00046 -0.00004
Au7 -0.00017 -0.00006 -0.00164
Au8 -0.00009 0.00000 -0.00195
Au9 -0.00051 -0.00008 -0.00003
Au10 -0.00004 -0.00004 0.00041
Au11 -0.00013 0.00010 0.00395
Au12 0.00014 -0.00003 -0.00039

Rh13 moved by 0.00061 -0.00061 -0.01498
Ge1 0.00110 -0.00110 0.00801
Ge2 0.00021 -0.00021 0.00002
Ge3 0.00003 -0.00002 -0.00008
Ge4 -0.00008 0.00008 0.00125
Rh1 -0.00024 -0.00008 -0.00107
Rh2 -0.00069 0.00070 0.00068
Rh3 0.00050 0.00035 0.00130
Rh4 0.00006 0.00034 0.00157
Rh5 -0.00028 0.00028 -0.00072
Rh6 0.00004 0.00022 -0.01187
Rh7 0.00189 -0.00043 -0.04018
Rh8 -0.00013 -0.00002 -0.00028
Rh9 0.00143 -0.00044 -0.03810
Rh10 -0.00030 -0.00016 -0.01437
Rh11 -0.00018 0.00019 0.00171
Rh12 -0.00005 -0.00014 0.00053
Rh13 -0.00696 0.00692 0.21300
Rh14 0.00019 0.00009 0.00022
Rh15 -0.00016 -0.00035 -0.00064
Rh16 0.00022 -0.00007 0.00077
Rh17 0.00008 0.00023 -0.00119
Rh18 0.00047 -0.00044 -0.00063
Rh19 -0.00036 -0.00049 -0.00487
Rh20 -0.00034 -0.00009 0.00162
Rh21 -0.00006 -0.00015 -0.01621
Rh22 0.00042 -0.00193 -0.04151
Rh23 -0.00003 0.00017 -0.00061
Rh24 -0.00008 0.00007 -0.00042
Rh25 0.00054 -0.00163 -0.03707
Rh26 0.00030 0.00009 -0.01477
Rh27 -0.00002 -0.00003 0.00187
Rh28 0.00014 0.00004 0.00014
Rh29 0.00239 -0.00224 -0.00161
Rh30 0.00004 -0.00024 0.00014
Rh31 0.00033 0.00022 0.00010
Rh32 -0.00014 -0.00001 -0.00030
Au1 0.00005 0.00012 -0.00167
Au2 0.00009 -0.00008 -0.00158
Au3 0.00002 -0.00002 0.00143
Au4 -0.00006 0.00005 -0.00457
Au5 0.00002 -0.00016 -0.00048
Au6 0.00009 0.00048 0.00008
Au7 -0.00012 -0.00005 -0.00162
Au8 0.00001 -0.00002 -0.00185
Au9 -0.00047 -0.00009 -0.00003
Au10 0.00003 -0.00004 0.00040
Au11 -0.00010 0.00010 0.00397
Au12 0.00016 -0.00001 -0.00048

Rh13 moved by -0.00061 0.00061 0.01498
Ge1 0.00110 -0.00110 0.00825
Ge2 0.00021 -0.00021 0.00000
Ge3 0.00001 -0.00002 -0.00030
Ge4 -0.00008 0.00008 0.00123
Rh1 -0.00021 -0.00006 -0.00117
Rh2 -0.00070 0.00069 0.00065
Rh3 0.00046 0.00038 -0.00639
Rh4 0.00009 0.00034 0.00162
Rh5 -0.00028 0.00028 -0.00075
Rh6 0.00015 0.00005 0.01147
Rh7 -0.00168 0.00044 0.04045
Rh8 -0.00021 0.00009 -0.00140
Rh9 -0.00177 0.00057 0.04253
Rh10 -0.00006 -0.00024 0.01197
Rh11 -0.00016 0.00014 0.00020
Rh12 -0.00005 -0.00013 -0.00003
Rh13 0.00678 -0.00701 -0.21566
Rh14 -0.00019 -0.00007 0.00086
Rh15 -0.00019 -0.00036 0.00099
Rh16 -0.00007 -0.00008 0.00063
Rh17 0.00006 0.00022 -0.00104
Rh18 0.00046 -0.00049 -0.00067
Rh19 -0.00036 -0.00048 -0.00021
Rh20 -0.00034 -0.00006 0.00158
Rh21 -0.00022 -0.00004 0.01568
Rh22 -0.00041 0.00168 0.04166
Rh23 -0.00003 0.00016 -0.00097
Rh24 -0.00009 0.00010 -0.00018
Rh25 -0.00041 0.00172 0.04298
Rh26 0.00011 0.00027 0.01237
Rh27 0.00006 0.00000 0.00003
Rh28 0.00013 0.00006 0.00040
Rh29 -0.00226 0.00239 -0.00148
Rh30 0.00013 0.00005 0.00115
Rh31 0.00037 0.00014 0.00020
Rh32 -0.00009 0.00024 -0.00041
Au1 0.00005 0.00012 -0.00162
Au2 0.00010 -0.00011 -0.00155
Au3 0.00001 -0.00002 0.00155
Au4 -0.00005 0.00006 -0.00449
Au5 0.00001 -0.00016 -0.00030
Au6 0.00010 0.00048 -0.00017
Au7 -0.00012 -0.00005 -0.00166
Au8 0.00003 -0.00002 -0.00201
Au9 -0.00048 -0.00010 -0.00005
Au10 0.00004 -0.00004 0.00042
Au11 -0.00010 0.00011 0.00394
Au12 0.00016 -0.00002 -0.00031

Rh14 moved by 0.00000 -0.01500 0.00000
Ge1 0.00110 -0.00108 0.00813
Ge2 0.00022 -0.00018 -0.00001
Ge3 0.00004 0.00066 -0.00015
Ge4 -0.00009 0.00020 0.00123
Rh1 -0.00023 0.00003 -0.00111
Rh2 -0.00071 0.00078 0.00069
Rh3 0.00047 0.00033 -0.00259
Rh4 0.00008 0.00030 0.00159
Rh5 -0.00029 0.00027 -0.00072
Rh6 0.00007 0.00117 -0.00046
Rh7 -0.00008 0.00233 0.00146
Rh8 -0.00020 -0.00744 -0.00057
Rh9 -0.00006 -0.00022 0.00105
Rh10 -0.00013 -0.01084 -0.00136
Rh11 -0.00020 0.00030 0.00096
Rh12 -0.00003 -0.00059 0.00027
Rh13 -0.00004 0.00125 -0.00145
Rh14 -0.00007 0.16158 0.00065
Rh15 -0.00019 0.00035 0.00011
Rh16 0.00011 0.00026 0.00079
Rh17 0.00009 0.00008 -0.00112
Rh18 0.00045 -0.00049 -0.00066
Rh19 -0.00038 -0.00070 -0.00257
Rh20 -0.00035 -0.00003 0.00162
Rh21 -0.00015 0.00019 -0.00041
Rh22 0.00000 -0.00247 0.00145
Rh23 -0.00001 -0.03835 -0.00206
Rh24 -0.00008 -0.00007 -0.00029
Rh25 0.00005 -0.00120 0.00174
Rh26 0.00020 -0.03904 0.00011
Rh27 0.00006 -0.00132 0.00093
Rh28 0.00013 -0.00025 0.00024
Rh29 0.00008 -0.00431 -0.00148
Rh30 0.00015 -0.05688 0.00055
Rh31 0.00033 -0.00456 0.00010
Rh32 -0.00010 -0.00029 -0.00027
Au1 0.00005 0.00017 -0.00165
Au2 0.00010 -0.00012 -0.00156
Au3 0.00002 -0.00006 0.00150
Au4 -0.00006 0.00000 -0.00455
Au5 0.00003 -0.00014 -0.00040
Au6 0.00009 0.00052 -0.00004
Au7 -0.00012 -0.00010 -0.00163
Au8 0.00003 -0.00007 -0.00194
Au9 -0.00048 -0.00009 -0.00006
Au10 0.00004 0.00001 0.00040
Au11 -0.00010 0.00015 0.00395
Au12 0.00016 -0.00004 -0.00040

Rh14 moved by 0.00000 0.01500 0.00000
Ge1 0.00109 -0.00112 0.00812
Ge2 0.00020 -0.00024 0.00001
Ge3 0.00001 -0.00070 -0.00019
Ge4 -0.00007 -0.00004 0.00124
Rh1 -0.00022 -0.00017 -0.00112
Rh2 -0.00068 0.00061 0.00065
Rh3 0.00049 0.00039 -0.00258
Rh4 0.00007 0.00038 0.00160
Rh5 -0.00027 0.00030 -0.00073
Rh6 0.00013 -0.00091 -0.00044
Rh7 0.00006 -0.00232 0.00151
Rh8 -0.00013 0.00750 -0.00057
Rh9 -0.00008 0.00036 0.00105
Rh10 -0.00024 0.01044 -0.00139
Rh11 -0.00014 0.00004 0.00090
Rh12 -0.00007 0.00033 0.00024
Rh13 -0.00011 -0.00137 -0.00151
Rh14 0.00006 -0.16156 0.00061
Rh15 -0.00017 -0.00106 0.00015
Rh16 0.00004 -0.00042 0.00081
Rh17 0.00005 0.00037 -0.00113
Rh18 0.00047 -0.00044 -0.00064
Rh19 -0.00035 -0.00026 -0.00256
Rh20 -0.00033 -0.00012 0.00158
Rh21 -0.00011 -0.00040 -0.00042
Rh22 0.00002 0.00246 0.00139
Rh23 -0.00005 0.03868 -0.00212
Rh24 -0.00009 0.00024 -0.00029
Rh25 0.00006 0.00109 0.00176
Rh26 0.00019 0.03941 0.00022
Rh27 -0.00002 0.00128 0.00100
Rh28 0.00014 0.00034 0.00027
Rh29 0.00004 0.00445 -0.00146
Rh30 0.00002 0.05670 0.00054
Rh31 0.00037 0.00492 0.00010
Rh32 -0.00012 0.00052 -0.00031
Au1 0.00005 0.00007 -0.00163
Au2 0.00009 -0.00007 -0.00159
Au3 0.00002 0.00002 0.00148
Au4 -0.00005 0.00010 -0.00452
Au5 0.00001 -0.00018 -0.00040
Au6 0.00010 0.00043 -0.00005
Au7 -0.00012 0.00000 -0.00164
Au8 0.00001 0.00003 -0.00193
Au9 -0.00048 -0.00010 -0.00002
Au10 0.00004 -0.00009 0.00041
Au11 -0.00011 0.00006 0.00397
Au12 0.00016 0.00001 -0.00040

Rh14 moved by 0.00061 -0.00061 -0.01498
Ge1 0.00109 -0.00109 0.00816
Ge2 0.00022 -0.00022 -0.00014
Ge3 -0.00001 0.00001 0.00288
Ge4 -0.00009 0.00009 0.00188
Rh1 -0.00021 -0.00007 -0.00114
Rh2 -0.00070 0.00070 0.00052
Rh3 0.00050 0.00036 -0.00216
Rh4 0.00009 0.00035 0.00163
Rh5 -0.00028 0.00028 -0.00068
Rh6 0.00009 0.00019 0.00071
Rh7 -0.00015 0.00015 -0.01158
Rh8 0.00152 -0.00024 -0.03909
Rh9 -0.00005 0.00005 0.00276
Rh10 0.00137 -0.00066 -0.03850
Rh11 -0.00015 0.00015 -0.01316
Rh12 -0.00004 -0.00016 -0.00047
Rh13 0.00009 -0.00003 -0.00185
Rh14 -0.00660 0.00660 0.20585
Rh15 0.00003 -0.00031 -0.00236
Rh16 0.00007 -0.00007 -0.00140
Rh17 0.00007 0.00021 -0.00114
Rh18 0.00046 -0.00046 -0.00047
Rh19 -0.00036 -0.00050 -0.00216
Rh20 -0.00035 -0.00009 0.00163
Rh21 -0.00019 -0.00009 0.00071
Rh22 0.00010 -0.00010 -0.01274
Rh23 0.00024 -0.00152 -0.03909
Rh24 -0.00009 0.00009 0.00022
Rh25 0.00010 -0.00010 0.00027
Rh26 0.00066 -0.00137 -0.03850
Rh27 0.00009 -0.00009 -0.01009
Rh28 0.00016 0.00004 -0.00047
Rh29 0.00003 -0.00009 -0.00185
Rh30 0.00235 -0.00235 0.00047
Rh31 0.00031 -0.00003 -0.00236
Rh32 -0.00011 0.00011 -0.00007
Au1 0.00005 0.00012 -0.00164
Au2 0.00010 -0.00010 -0.00147
Au3 0.00002 -0.00002 0.00141
Au4 -0.00005 0.00005 -0.00442
Au5 0.00002 -0.00016 -0.00033
Au6 0.00010 0.00048 -0.00005
Au7 -0.00012 -0.00005 -0.00164
Au8 0.00002 -0.00002 -0.00201
Au9 -0.00048 -0.00010 -0.00005
Au10 0.00004 -0.00004 0.00040
Au11 -0.00010 0.00010 0.00387
Au12 0.00016 -0.00002 -0.00033

Rh14 moved by -0.00061 0.00061 0.01498
Ge1 0.00110 -0.00110 0.00810
Ge2 0.00021 -0.00021 0.00016
Ge3 0.00005 -0.00005 -0.00324
Ge4 -0.00007 0.00007 0.00061
Rh1 -0.00024 -0.00007 -0.00110
Rh2 -0.00069 0.00069 0.00081
Rh3 0.00046 0.00037 -0.00298
Rh4 0.00006 0.00033 0.00156
Rh5 -0.00029 0.00029 -0.00082
Rh6 0.00012 0.00007 -0.00154
Rh7 0.00013 -0.00013 0.01483
Rh8 -0.00164 0.00031 0.03496
Rh9 -0.00010 0.00010 -0.00070
Rh10 -0.00195 0.00025 0.03878
Rh11 -0.00018 0.00018 0.01483
Rh12 -0.00005 -0.00011 0.00101
Rh13 -0.00025 -0.00009 -0.00120
Rh14 0.00656 -0.00656 -0.20479
Rh15 -0.00038 -0.00039 0.00272
Rh16 0.00008 -0.00008 0.00297
Rh17 0.00007 0.00024 -0.00110
Rh18 0.00047 -0.00047 -0.00084
Rh19 -0.00037 -0.00046 -0.00298
Rh20 -0.00033 -0.00006 0.00156
Rh21 -0.00007 -0.00012 -0.00154
Rh22 -0.00010 0.00010 0.01578
Rh23 -0.00031 0.00164 0.03496
Rh24 -0.00008 0.00008 -0.00088
Rh25 0.00001 -0.00001 0.00322
Rh26 -0.00025 0.00195 0.03878
Rh27 -0.00004 0.00004 0.01180
Rh28 0.00011 0.00005 0.00101
Rh29 0.00009 0.00025 -0.00120
Rh30 -0.00217 0.00217 0.00072
Rh31 0.00039 0.00038 0.00272
Rh32 -0.00012 0.00012 -0.00053
Au1 0.00006 0.00012 -0.00164
Au2 0.00009 -0.00009 -0.00168
Au3 0.00002 -0.00002 0.00156
Au4 -0.00005 0.00005 -0.00465
Au5 0.00001 -0.00016 -0.00046
Au6 0.00008 0.00048 -0.00004
Au7 -0.00012 -0.00006 -0.00164
Au8 0.00002 -0.00002 -0.00187
Au9 -0.00048 -0.00008 -0.00004
Au10 0.00004 -0.00004 0.00041
Au11 -0.00010 0.00010 0.00404
Au12 0.00016 -0.00001 -0.00046

Rh15 moved by 0.00000 -0.01500 0.00000
Ge1 0.00111 -0.00105 0.00811
Ge2 0.00020 0.00022 0.00000
Ge3 0.00001 0.01067 -0.00036
Ge4 -0.00008 0.00097 0.00125
Rh1 -0.00024 0.00077 -0.00112
Rh2 -0.00066 0.00066 0.00065
Rh3 0.00048 -0.00016 -0.00256
Rh4 0.00006 0.00008 0.00162
Rh5 -0.00026 -0.00441 -0.00077
Rh6 0.00014 0.00038 -0.00041
Rh7 -0.00002 0.00065 0.00142
Rh8 -0.00019 -0.00313 -0.00067
Rh9 -0.00011 -0.00032 0.00105
Rh10 -0.00015 0.00048 -0.00106
Rh11 -0.00017 -0.01499 0.00070
Rh12 -0.00005 -0.00314 0.00028
Rh13 -0.00001 -0.00019 -0.00147
Rh14 -0.00003 0.00071 0.00051
Rh15 -0.00019 0.18581 0.00016
Rh16 0.00010 0.00020 0.00079
Rh17 0.00005 -0.00172 -0.00114
Rh18 0.00047 -0.00050 -0.00065
Rh19 -0.00038 0.00003 -0.00260
Rh20 -0.00033 -0.00023 0.00160
Rh21 -0.00013 -0.00004 -0.00041
Rh22 -0.00004 0.00010 0.00137
Rh23 -0.00003 -0.00077 -0.00068
Rh24 -0.00011 -0.05317 -0.00166
Rh25 0.00002 -0.00028 0.00172
Rh26 0.00020 0.00013 -0.00106
Rh27 0.00004 -0.04202 0.00240
Rh28 0.00015 0.00187 0.00032
Rh29 0.00006 0.00007 -0.00151
Rh30 0.00010 -0.00317 0.00061
Rh31 0.00038 -0.07463 0.00019
Rh32 -0.00013 -0.00015 -0.00031
Au1 0.00005 0.00008 -0.00164
Au2 0.00010 -0.00011 -0.00157
Au3 0.00001 -0.00004 0.00149
Au4 -0.00005 0.00012 -0.00454
Au5 0.00002 -0.00010 -0.00039
Au6 0.00010 0.00040 -0.00004
Au7 -0.00012 -0.00003 -0.00164
Au8 0.00002 0.00003 -0.00193
Au9 -0.00049 -0.00005 -0.00003
Au10 0.00004 -0.00001 0.00040
Au11 -0.00011 0.00001 0.00395
Au12 0.00016 -0.00007 -0.00040

Rh15 moved by 0.00000 0.01500 0.00000
Ge1 0.00109 -0.00114 0.00814
Ge2 0.00023 -0.00064 0.00002
Ge3 0.00003 -0.01072 -0.00037
Ge4 -0.00007 -0.00081 0.00123
Rh1 -0.00021 -0.00091 -0.00112
Rh2 -0.00073 0.00072 0.00069
Rh3 0.00048 0.00089 -0.00255
Rh4 0.00009 0.00060 0.00157
Rh5 -0.00030 0.00498 -0.00071
Rh6 0.00006 -0.00012 -0.00044
Rh7 0.00001 -0.00064 0.00146
Rh8 -0.00014 0.00319 -0.00061
Rh9 -0.00004 0.00046 0.00108
Rh10 -0.00022 -0.00087 -0.00105
Rh11 -0.00017 0.01533 0.00068
Rh12 -0.00005 0.00287 0.00025
Rh13 -0.00014 0.00007 -0.00150
Rh14 0.00001 -0.00069 0.00049
Rh15 -0.00018 -0.18652 0.00000
Rh16 0.00006 -0.00035 0.00076
Rh17 0.00009 0.00216 -0.00113
Rh18 0.00046 -0.00043 -0.00066
Rh19 -0.00035 -0.00100 -0.00258
Rh20 -0.00035 0.00008 0.00159
Rh21 -0.00013 -0.00017 -0.00040
Rh22 0.00005 -0.00012 0.00138
Rh23 -0.00004 0.00111 -0.00072
Rh24 -0.00006 0.05334 -0.00148
Rh25 0.00009 0.00017 0.00174
Rh26 0.00019 0.00024 -0.00107
Rh27 0.00000 0.04198 0.00241
Rh28 0.00012 -0.00177 0.00030
Rh29 0.00006 0.00008 -0.00154
Rh30 0.00008 0.00299 0.00062
Rh31 0.00033 0.07499 0.00020
Rh32 -0.00010 0.00037 -0.00028
Au1 0.00005 0.00016 -0.00164
Au2 0.00009 -0.00008 -0.00156
Au3 0.00003 0.00000 0.00149
Au4 -0.00006 -0.00001 -0.00454
Au5 0.00002 -0.00022 -0.00041
Au6 0.00008 0.00055 -0.00005
Au7 -0.00012 -0.00008 -0.00163
Au8 0.00002 -0.00006 -0.00195
Au9 -0.00047 -0.00014 -0.00005
Au10 0.00004 -0.00007 0.00041
Au11 -0.00010 0.00019 0.00396
Au12 0.00016 0.00003 -0.00039

Rh15 moved by -0.01500 0.00000 0.00000
Ge1 0.00108 -0.00106 0.00812
Ge2 0.00011 -0.00023 0.00001
Ge3 -0.01750 -0.00002 -0.00108
Ge4 0.00038 0.00009 0.00127
Rh1 0.00025 -0.00008 -0.00116
Rh2 -0.00065 0.00066 0.00065
Rh3 0.00004 0.00036 -0.00260
Rh4 0.00024 0.00033 0.00156
Rh5 0.00119 0.00027 -0.00074
Rh6 0.00036 0.00015 -0.00042
Rh7 0.00016 0.00002 0.00148
Rh8 0.00129 -0.00002 -0.00048
Rh9 -0.00035 0.00012 0.00107
Rh10 -0.00126 -0.00021 -0.00112
Rh11 -0.03008 0.00012 0.00180
Rh12 -0.00269 -0.00014 0.00038
Rh13 0.00021 -0.00005 -0.00145
Rh14 -0.00475 0.00000 0.00050
Rh15 0.12078 -0.00036 -0.00061
Rh16 -0.00020 -0.00007 0.00080
Rh17 -0.00001 0.00022 -0.00112
Rh18 0.00046 -0.00044 -0.00064
Rh19 -0.00035 -0.00052 -0.00257
Rh20 -0.00035 -0.00007 0.00163
Rh21 0.00012 -0.00013 -0.00041
Rh22 0.00087 -0.00001 0.00135
Rh23 0.00015 0.00021 -0.00071
Rh24 0.01359 0.00011 0.00013
Rh25 -0.00080 -0.00008 0.00173
Rh26 -0.00105 0.00017 -0.00104
Rh27 -0.00674 0.00003 0.00083
Rh28 -0.00212 0.00005 0.00020
Rh29 0.00037 0.00004 -0.00155
Rh30 0.00156 -0.00009 0.00055
Rh31 -0.07446 0.00023 0.00028
Rh32 0.00052 0.00013 -0.00029
Au1 0.00000 0.00012 -0.00164
Au2 0.00003 -0.00012 -0.00157
Au3 0.00002 -0.00001 0.00149
Au4 -0.00013 0.00006 -0.00455
Au5 0.00011 -0.00016 -0.00038
Au6 0.00006 0.00047 -0.00002
Au7 -0.00006 -0.00006 -0.00164
Au8 -0.00008 0.00002 -0.00193
Au9 -0.00038 -0.00010 -0.00003
Au10 0.00003 -0.00004 0.00040
Au11 -0.00001 0.00010 0.00395
Au12 0.00005 -0.00002 -0.00040

Rh15 moved by 0.01500 0.00000 0.00000
Ge1 0.00112 -0.00114 0.00812
Ge2 0.00031 -0.00019 0.00000
Ge3 0.01754 -0.00002 -0.00122
Ge4 -0.00054 0.00007 0.00125
Rh1 -0.00070 -0.00006 -0.00108
Rh2 -0.00073 0.00073 0.00070
Rh3 0.00093 0.00037 -0.00256
Rh4 -0.00010 0.00035 0.00165
Rh5 -0.00176 0.00030 -0.00076
Rh6 -0.00016 0.00011 -0.00043
Rh7 -0.00017 -0.00001 0.00146
Rh8 -0.00163 0.00008 -0.00050
Rh9 0.00020 0.00003 0.00105
Rh10 0.00089 -0.00018 -0.00108
Rh11 0.02974 0.00022 0.00185
Rh12 0.00259 -0.00013 0.00032
Rh13 -0.00036 -0.00008 -0.00151
Rh14 0.00473 0.00002 0.00048
Rh15 -0.12115 -0.00035 -0.00063
Rh16 0.00035 -0.00009 0.00080
Rh17 0.00015 0.00022 -0.00115
Rh18 0.00047 -0.00048 -0.00067
Rh19 -0.00038 -0.00045 -0.00259
Rh20 -0.00033 -0.00008 0.00156
Rh21 -0.00038 -0.00007 -0.00041
Rh22 -0.00085 -0.00001 0.00139
Rh23 -0.00021 0.00012 -0.00060
Rh24 -0.01376 0.00006 0.00023
Rh25 0.00092 -0.00003 0.00174
Rh26 0.00145 0.00020 -0.00107
Rh27 0.00678 -0.00006 0.00077
Rh28 0.00239 0.00005 0.00025
Rh29 -0.00025 0.00011 -0.00150
Rh30 -0.00138 -0.00009 0.00055
Rh31 0.07516 0.00014 0.00028
Rh32 -0.00075 0.00010 -0.00031
Au1 0.00011 0.00012 -0.00163
Au2 0.00016 -0.00007 -0.00158
Au3 0.00002 -0.00003 0.00148
Au4 0.00003 0.00004 -0.00453
Au5 -0.00007 -0.00016 -0.00041
Au6 0.00012 0.00049 -0.00006
Au7 -0.00018 -0.00004 -0.00163
Au8 0.00012 -0.00005 -0.00193
Au9 -0.00057 -0.00009 -0.00004
Au10 0.00005 -0.00004 0.00041
Au11 -0.00020 0.00011 0.00396
Au12 0.00027 -0.00001 -0.00040

Rh15 moved by 0.00061 -0.00061 -0.01498
Ge1 0.00112 -0.00109 0.00820
Ge2 0.00021 -0.00021 0.00006
Ge3 0.00087 0.00043 -0.01691
Ge4 -0.00010 0.00011 0.00227
Rh1 -0.00029 0.00003 -0.00137
Rh2 -0.00068 0.00069 0.00046
Rh3 0.00047 0.00035 -0.00253
Rh4 -0.00002 0.00032 0.00199
Rh5 -0.00031 0.00010 -0.00365
Rh6 0.00010 0.00016 0.00041
Rh7 0.00001 0.00004 0.00313
Rh8 -0.00022 -0.00007 -0.01209
Rh9 -0.00005 0.00007 0.00030
Rh10 -0.00012 -0.00018 0.00057
Rh11 0.00100 -0.00040 -0.03921
Rh12 0.00004 -0.00026 -0.00602
Rh13 -0.00008 -0.00008 -0.00231
Rh14 0.00018 0.00001 -0.00210
Rh15 -0.00502 0.00728 0.16373
Rh16 0.00008 -0.00008 0.00081
Rh17 0.00009 0.00008 -0.00047
Rh18 0.00055 -0.00040 -0.00090
Rh19 -0.00034 -0.00049 -0.00261
Rh20 -0.00032 -0.00011 0.00133
Rh21 -0.00016 -0.00012 -0.00038
Rh22 -0.00005 -0.00001 0.00163
Rh23 -0.00007 0.00015 -0.01238
Rh24 -0.00073 -0.00232 -0.05772
Rh25 0.00009 -0.00008 0.00184
Rh26 0.00024 0.00020 -0.00138
Rh27 0.00026 -0.00162 -0.03432
Rh28 0.00018 0.00011 0.00658
Rh29 0.00004 0.00009 -0.00158
Rh30 0.00001 -0.00023 -0.00038
Rh31 0.00342 -0.00285 0.01190
Rh32 -0.00012 0.00013 -0.00038
Au1 0.00006 0.00012 -0.00159
Au2 0.00010 -0.00009 -0.00161
Au3 0.00002 -0.00002 0.00145
Au4 -0.00005 0.00005 -0.00458
Au5 0.00001 -0.00016 -0.00042
Au6 0.00008 0.00048 -0.00005
Au7 -0.00013 -0.00005 -0.00161
Au8 0.00002 -0.00002 -0.00191
Au9 -0.00047 -0.00007 0.00000
Au10 0.00004 -0.00003 0.00042
Au11 -0.00012 0.00011 0.00385
Au12 0.00017 -0.00002 -0.00048

Rh15 moved by -0.00061 0.00061 0.01498
Ge1 0.00108 -0.00110 0.00804
Ge2 0.00021 -0.00021 -0.00007
Ge3 -0.00069 -0.00044 0.01545
Ge4 -0.00006 0.00005 0.00021
Rh1 -0.00016 -0.00016 -0.00087
Rh2 -0.00071 0.00070 0.00090
Rh3 0.00049 0.00037 -0.00262
Rh4 0.00017 0.00036 0.00122
Rh5 -0.00025 0.00045 0.00217
Rh6 0.00010 0.00011 -0.00119
Rh7 -0.00001 -0.00003 -0.00018
Rh8 -0.00014 0.00015 0.01118
Rh9 -0.00010 0.00008 0.00176
Rh10 -0.00025 -0.00021 -0.00273
Rh11 -0.00154 0.00074 0.04354
Rh12 -0.00015 -0.00002 0.00648
Rh13 -0.00007 -0.00004 -0.00067
Rh14 -0.00020 0.00000 0.00298
Rh15 0.00479 -0.00799 -0.16635
Rh16 0.00007 -0.00007 0.00075
Rh17 0.00005 0.00037 -0.00176
Rh18 0.00038 -0.00052 -0.00040
Rh19 -0.00038 -0.00048 -0.00253
Rh20 -0.00036 -0.00004 0.00187
Rh21 -0.00010 -0.00009 -0.00040
Rh22 0.00007 -0.00001 0.00113
Rh23 -0.00001 0.00020 0.01110
Rh24 0.00051 0.00220 0.05522
Rh25 0.00002 -0.00004 0.00161
Rh26 0.00015 0.00018 -0.00067
Rh27 -0.00022 0.00183 0.03871
Rh28 0.00009 -0.00001 -0.00588
Rh29 0.00008 0.00006 -0.00148
Rh30 0.00017 0.00007 0.00140
Rh31 -0.00266 0.00323 -0.01145
Rh32 -0.00010 0.00010 -0.00028
Au1 0.00005 0.00012 -0.00168
Au2 0.00009 -0.00010 -0.00153
Au3 0.00002 -0.00002 0.00153
Au4 -0.00006 0.00006 -0.00449
Au5 0.00003 -0.00016 -0.00036
Au6 0.00011 0.00047 -0.00004
Au7 -0.00011 -0.00005 -0.00166
Au8 0.00002 -0.00001 -0.00197
Au9 -0.00048 -0.00011 -0.00009
Au10 0.00004 -0.00005 0.00039
Au11 -0.00009 0.00010 0.00405
Au12 0.00015 -0.00002 -0.00030

Rh16 moved by 0.00000 -0.01500 0.00000
Ge1 0.00112 -0.00107 0.00814
Ge2 0.00019 -0.00020 0.00000
Ge3 0.00002 -0.00002 -0.00018
Ge4 -0.00007 0.00013 0.00125
Rh1 -0.00020 -0.00006 -0.00115
Rh2 -0.00074 0.00060 0.00067
Rh3 0.00051 -0.01108 -0.00287
Rh4 0.00010 0.00038 0.00160
Rh5 -0.00031 0.00024 -0.00072
Rh6 0.00016 -0.00671 -0.00027
Rh7 0.00001 -0.00062 0.00129
Rh8 -0.00021 -0.00072 -0.00083
Rh9 -0.00007 0.00284 0.00124
Rh10 -0.00020 0.00022 -0.00101
Rh11 -0.00014 0.00040 0.00097
Rh12 -0.00006 -0.00020 0.00029
Rh13 -0.00006 0.00051 -0.00151
Rh14 0.00002 0.00035 0.00052
Rh15 -0.00017 -0.00007 0.00014
Rh16 0.00002 0.17716 0.00075
Rh17 0.00009 0.00025 -0.00110
Rh18 0.00046 -0.00050 -0.00064
Rh19 -0.00037 -0.05476 -0.00113
Rh20 -0.00035 -0.00007 0.00158
Rh21 -0.00015 -0.04123 -0.00190
Rh22 -0.00001 -0.00049 0.00136
Rh23 -0.00006 0.00012 -0.00084
Rh24 -0.00009 0.00040 -0.00031
Rh25 0.00008 -0.00362 0.00176
Rh26 0.00018 0.00112 -0.00103
Rh27 0.00000 -0.00001 0.00098
Rh28 0.00013 0.00000 0.00024
Rh29 0.00005 -0.00353 -0.00147
Rh30 0.00011 -0.00025 0.00059
Rh31 0.00037 -0.00009 0.00016
Rh32 -0.00013 -0.05953 -0.00027
Au1 0.00005 0.00037 -0.00163
Au2 0.00008 0.00007 -0.00156
Au3 0.00002 -0.00060 0.00151
Au4 -0.00004 -0.00006 -0.00455
Au5 0.00001 0.00023 -0.00039
Au6 0.00012 0.00050 -0.00005
Au7 -0.00012 -0.00038 -0.00163
Au8 0.00003 -0.00008 -0.00192
Au9 -0.00049 0.00007 -0.00003
Au10 0.00004 0.00047 0.00041
Au11 -0.00011 0.00027 0.00395
Au12 0.00016 -0.00074 -0.00040

Rh16 moved by 0.00000 0.01500 0.00000
Ge1 0.00107 -0.00112 0.00811
Ge2 0.00023 -0.00022 0.00002
Ge3 0.00002 -0.00002 -0.00018
Ge4 -0.00009 0.00003 0.00124
Rh1 -0.00024 -0.00008 -0.00110
Rh2 -0.00065 0.00079 0.00069
Rh3 0.00046 0.01181 -0.00291
Rh4 0.00006 0.00031 0.00160
Rh5 -0.00025 0.00033 -0.00074
Rh6 0.00005 0.00697 -0.00022
Rh7 -0.00003 0.00063 0.00131
Rh8 -0.00012 0.00078 -0.00081
Rh9 -0.00007 -0.00269 0.00120
Rh10 -0.00017 -0.00061 -0.00105
Rh11 -0.00020 -0.00006 0.00093
Rh12 -0.00004 -0.00006 0.00026
Rh13 -0.00009 -0.00063 -0.00147
Rh14 -0.00004 -0.00033 0.00053
Rh15 -0.00019 -0.00063 0.00017
Rh16 0.00014 -0.17732 0.00073
Rh17 0.00005 0.00020 -0.00113
Rh18 0.00046 -0.00042 -0.00065
Rh19 -0.00035 0.05380 -0.00109
Rh20 -0.00034 -0.00008 0.00160
Rh21 -0.00011 0.04102 -0.00182
Rh22 0.00002 0.00048 0.00134
Rh23 -0.00001 0.00021 -0.00082
Rh24 -0.00008 -0.00023 -0.00032
Rh25 0.00003 0.00350 0.00173
Rh26 0.00021 -0.00075 -0.00098
Rh27 0.00003 -0.00003 0.00098
Rh28 0.00014 0.00009 0.00028
Rh29 0.00007 0.00368 -0.00147
Rh30 0.00007 0.00007 0.00058
Rh31 0.00033 0.00045 0.00014
Rh32 -0.00010 0.05976 -0.00033
Au1 0.00006 -0.00014 -0.00163
Au2 0.00011 -0.00027 -0.00161
Au3 0.00002 0.00056 0.00150
Au4 -0.00007 0.00017 -0.00454
Au5 0.00003 -0.00055 -0.00040
Au6 0.00007 0.00045 -0.00004
Au7 -0.00012 0.00027 -0.00164
Au8 0.00001 0.00005 -0.00190
Au9 -0.00047 -0.00026 -0.00004
Au10 0.00004 -0.00055 0.00041
Au11 -0.00009 -0.00007 0.00396
Au12 0.00015 0.00070 -0.00038

Rh16 moved by 0.00061 -0.00061 -0.01498
Ge1 0.00110 -0.00110 0.00821
Ge2 0.00021 -0.00021 -0.00003
Ge3 0.00002 -0.00002 -0.00014
Ge4 -0.00008 0.00008 0.00118
Rh1 -0.00023 -0.00010 -0.00103
Rh2 -0.00070 0.00070 0.00010
Rh3 0.00259 -0.00009 -0.05290
Rh4 0.00008 0.00035 0.00163
Rh5 -0.00030 0.00030 -0.00077
Rh6 0.00191 -0.00015 -0.04082
Rh7 0.00003 -0.00003 0.00224
Rh8 -0.00016 0.00001 -0.00076
Rh9 -0.00017 0.00017 -0.01291
Rh10 -0.00023 -0.00018 0.00004
Rh11 -0.00016 0.00016 0.00042
Rh12 -0.00005 -0.00013 0.00031
Rh13 0.00006 -0.00005 -0.00143
Rh14 -0.00001 0.00001 -0.00168
Rh15 -0.00017 -0.00033 0.00018
Rh16 -0.00713 0.00713 0.21424
Rh17 0.00010 0.00023 -0.00103
Rh18 0.00046 -0.00046 -0.00062
Rh19 0.00009 -0.00259 -0.05290
Rh20 -0.00035 -0.00008 0.00163
Rh21 0.00015 -0.00191 -0.04082
Rh22 0.00002 -0.00002 0.00097
Rh23 -0.00001 0.00016 -0.00076
Rh24 -0.00010 0.00010 -0.00056
Rh25 0.00017 -0.00017 -0.01232
Rh26 0.00018 0.00023 0.00004
Rh27 0.00001 -0.00001 0.00154
Rh28 0.00013 0.00005 0.00031
Rh29 0.00005 -0.00006 -0.00143
Rh30 0.00008 -0.00008 0.00117
Rh31 0.00033 0.00017 0.00018
Rh32 0.00230 -0.00230 0.00442
Au1 0.00006 0.00013 -0.00170
Au2 0.00008 -0.00008 -0.00549
Au3 0.00004 -0.00004 0.00045
Au4 -0.00006 0.00006 -0.00431
Au5 0.00005 -0.00014 -0.00090
Au6 0.00009 0.00047 -0.00006
Au7 -0.00013 -0.00006 -0.00170
Au8 0.00003 -0.00003 -0.00627
Au9 -0.00047 -0.00009 -0.00006
Au10 0.00002 -0.00002 0.00120
Au11 -0.00010 0.00010 0.00383
Au12 0.00014 -0.00005 -0.00090

Rh16 moved by -0.00061 0.00061 0.01498
Ge1 0.00109 -0.00109 0.00802
Ge2 0.00021 -0.00021 0.00003
Ge3 0.00002 -0.00002 -0.00022
Ge4 -0.00008 0.00008 0.00130
Rh1 -0.00021 -0.00004 -0.00120
Rh2 -0.00068 0.00068 0.00126
Rh3 -0.00189 0.00080 0.05050
Rh4 0.00007 0.00034 0.00156
Rh5 -0.00027 0.00027 -0.00072
Rh6 -0.00149 0.00042 0.03755
Rh7 -0.00005 0.00005 0.00043
Rh8 -0.00018 0.00006 -0.00087
Rh9 0.00005 -0.00005 0.01502
Rh10 -0.00015 -0.00021 -0.00214
Rh11 -0.00018 0.00018 0.00146
Rh12 -0.00005 -0.00013 0.00022
Rh13 -0.00021 -0.00007 -0.00157
Rh14 -0.00001 0.00001 0.00268
Rh15 -0.00019 -0.00038 0.00012
Rh16 0.00728 -0.00728 -0.21305
Rh17 0.00004 0.00021 -0.00120
Rh18 0.00046 -0.00046 -0.00068
Rh19 -0.00080 0.00189 0.05050
Rh20 -0.00034 -0.00007 0.00156
Rh21 -0.00042 0.00149 0.03755
Rh22 0.00000 0.00000 0.00195
Rh23 -0.00006 0.00018 -0.00087
Rh24 -0.00008 0.00008 -0.00007
Rh25 -0.00005 0.00005 0.01538
Rh26 0.00021 0.00015 -0.00214
Rh27 0.00002 -0.00002 0.00041
Rh28 0.00013 0.00005 0.00022
Rh29 0.00007 0.00021 -0.00157
Rh30 0.00010 -0.00010 0.00012
Rh31 0.00038 0.00019 0.00012
Rh32 -0.00251 0.00251 -0.00516
Au1 0.00004 0.00011 -0.00158
Au2 0.00010 -0.00010 0.00248
Au3 0.00000 0.00000 0.00252
Au4 -0.00005 0.00005 -0.00478
Au5 -0.00002 -0.00018 0.00012
Au6 0.00010 0.00048 -0.00002
Au7 -0.00011 -0.00004 -0.00158
Au8 0.00001 -0.00001 0.00247
Au9 -0.00048 -0.00010 -0.00002
Au10 0.00006 -0.00006 -0.00035
Au11 -0.00011 0.00011 0.00411
Au12 0.00018 0.00002 0.00012

Rh18 moved by 0.00000 -0.01500 0.00000
Ge1 0.00112 -0.00346 0.00821
Ge2 0.00018 -0.03324 0.00000
Ge3 0.00002 0.00001 -0.00020
Ge4 -0.00007 -0.00481 0.00128
Rh1 -0.00018 -0.05935 0.00114
Rh2 -0.00071 0.00206 0.00069
Rh3 0.00047 0.00034 -0.00259
Rh4 0.00008 -0.07355 -0.00095
Rh5 -0.00030 -0.00498 -0.00085
Rh6 0.00009 0.00017 -0.00042
Rh7 -0.00003 0.00002 0.00146
Rh8 -0.00016 0.00009 -0.00078
Rh9 -0.00008 0.00005 0.00107
Rh10 -0.00015 -0.00019 -0.00107
Rh11 -0.00016 0.00026 0.00094
Rh12 -0.00001 0.00180 0.00030
Rh13 -0.00006 -0.00009 -0.00151
Rh14 -0.00002 -0.00002 0.00049
Rh15 -0.00016 -0.00038 0.00021
Rh16 0.00007 -0.00012 0.00078
Rh17 0.00004 0.00343 -0.00128
Rh18 0.00047 0.16177 -0.00057
Rh19 -0.00034 -0.00041 -0.00257
Rh20 -0.00035 0.00990 0.00191
Rh21 -0.00012 -0.00011 -0.00042
Rh22 0.00000 0.00001 0.00140
Rh23 0.00001 0.00007 -0.00078
Rh24 -0.00009 -0.00012 -0.00026
Rh25 0.00005 -0.00007 0.00174
Rh26 0.00020 0.00016 -0.00105
Rh27 -0.00005 0.00003 0.00097
Rh28 0.00011 0.00127 0.00027
Rh29 0.00007 0.00009 -0.00154
Rh30 0.00005 -0.00005 0.00057
Rh31 0.00036 0.00017 0.00005
Rh32 -0.00011 0.00010 -0.00030
Au1 0.00006 0.00009 -0.00163
Au2 0.00009 -0.00012 -0.00156
Au3 0.00002 -0.00003 0.00149
Au4 -0.00005 0.00001 -0.00454
Au5 0.00002 -0.00016 -0.00040
Au6 0.00008 -0.00080 -0.00004
Au7 -0.00012 -0.00002 -0.00163
Au8 0.00003 -0.00001 -0.00194
Au9 -0.00047 0.00033 -0.00005
Au10 0.00004 -0.00003 0.00041
Au11 -0.00010 -0.00009 0.00395
Au12 0.00017 -0.00002 -0.00040

Rh18 moved by 0.00000 0.01500 0.00000
Ge1 0.00107 0.00127 0.00822
Ge2 0.00023 0.03283 0.00000
Ge3 0.00002 -0.00006 -0.00022
Ge4 -0.00009 0.00497 0.00120
Rh1 -0.00027 0.05921 0.00132
Rh2 -0.00068 -0.00067 0.00072
Rh3 0.00049 0.00038 -0.00256
Rh4 0.00008 0.07423 -0.00100
Rh5 -0.00026 0.00554 -0.00086
Rh6 0.00011 0.00009 -0.00042
Rh7 0.00002 -0.00001 0.00147
Rh8 -0.00018 -0.00002 -0.00080
Rh9 -0.00007 0.00009 0.00108
Rh10 -0.00022 -0.00021 -0.00105
Rh11 -0.00018 0.00008 0.00093
Rh12 -0.00009 -0.00207 0.00029
Rh13 -0.00009 -0.00003 -0.00155
Rh14 0.00000 0.00003 0.00047
Rh15 -0.00020 -0.00032 0.00008
Rh16 0.00008 -0.00004 0.00078
Rh17 0.00011 -0.00299 -0.00131
Rh18 0.00047 -0.16271 -0.00072
Rh19 -0.00038 -0.00055 -0.00259
Rh20 -0.00033 -0.01004 0.00199
Rh21 -0.00014 -0.00009 -0.00041
Rh22 0.00002 -0.00003 0.00139
Rh23 -0.00007 0.00026 -0.00080
Rh24 -0.00008 0.00029 -0.00027
Rh25 0.00006 -0.00005 0.00175
Rh26 0.00019 0.00021 -0.00107
Rh27 0.00008 -0.00006 0.00096
Rh28 0.00016 -0.00117 0.00031
Rh29 0.00005 0.00007 -0.00152
Rh30 0.00012 -0.00013 0.00062
Rh31 0.00034 0.00019 0.00022
Rh32 -0.00012 0.00013 -0.00030
Au1 0.00005 0.00015 -0.00165
Au2 0.00010 -0.00007 -0.00158
Au3 0.00002 -0.00001 0.00149
Au4 -0.00005 0.00010 -0.00453
Au5 0.00002 -0.00016 -0.00039
Au6 0.00011 0.00175 -0.00008
Au7 -0.00012 -0.00009 -0.00163
Au8 0.00001 -0.00003 -0.00194
Au9 -0.00048 -0.00052 -0.00004
Au10 0.00004 -0.00004 0.00040
Au11 -0.00011 0.00030 0.00396
Au12 0.00015 -0.00002 -0.00039

Rh18 moved by 0.00061 -0.00061 -0.01498
Ge1 0.00120 -0.00120 -0.00306
Ge2 0.00155 -0.00155 0.01858
Ge3 0.00001 -0.00001 -0.00203
Ge4 0.00012 -0.00012 -0.01362
Rh1 -0.00037 -0.00238 -0.06224
Rh2 -0.00072 0.00072 -0.01692
Rh3 0.00047 0.00036 -0.00257
Rh4 -0.00040 -0.00284 -0.06455
Rh5 -0.00004 0.00004 -0.02376
Rh6 0.00011 0.00014 -0.00039
Rh7 -0.00001 0.00001 0.00132
Rh8 -0.00018 0.00003 -0.00082
Rh9 -0.00007 0.00007 0.00105
Rh10 -0.00016 -0.00019 -0.00106
Rh11 -0.00017 0.00017 0.00080
Rh12 -0.00010 -0.00006 0.00082
Rh13 -0.00007 -0.00006 -0.00151
Rh14 0.00001 -0.00001 0.00066
Rh15 -0.00016 -0.00035 -0.00012
Rh16 0.00007 -0.00007 0.00081
Rh17 0.00238 0.00037 -0.06224
Rh18 -0.00620 0.00620 0.30223
Rh19 -0.00036 -0.00047 -0.00257
Rh20 0.00284 0.00040 -0.06455
Rh21 -0.00014 -0.00011 -0.00039
Rh22 -0.00001 0.00001 0.00150
Rh23 -0.00003 0.00018 -0.00082
Rh24 -0.00010 0.00010 0.00104
Rh25 0.00005 -0.00005 0.00176
Rh26 0.00019 0.00016 -0.00106
Rh27 0.00006 -0.00006 0.00126
Rh28 0.00006 0.00010 0.00082
Rh29 0.00006 0.00007 -0.00151
Rh30 0.00006 -0.00006 0.00036
Rh31 0.00035 0.00016 -0.00012
Rh32 -0.00011 0.00011 -0.00032
Au1 0.00005 0.00012 -0.00164
Au2 0.00009 -0.00009 -0.00162
Au3 0.00001 -0.00001 0.00151
Au4 -0.00005 0.00005 -0.00420
Au5 0.00001 -0.00017 -0.00036
Au6 0.00006 0.00041 -0.00027
Au7 -0.00012 -0.00005 -0.00164
Au8 0.00002 -0.00002 -0.00192
Au9 -0.00041 -0.00006 -0.00027
Au10 0.00005 -0.00005 0.00035
Au11 -0.00010 0.00010 0.00363
Au12 0.00017 -0.00001 -0.00036

Rh18 moved by -0.00061 0.00061 0.01498
Ge1 0.00101 -0.00101 0.01882
Ge2 -0.00113 0.00113 -0.01862
Ge3 0.00003 -0.00003 0.00166
Ge4 -0.00029 0.00029 0.01615
Rh1 -0.00002 0.00254 0.06256
Rh2 -0.00064 0.00064 0.01821
Rh3 0.00049 0.00037 -0.00258
Rh4 0.00051 0.00325 0.06534
Rh5 -0.00055 0.00055 0.02290
Rh6 0.00009 0.00012 -0.00045
Rh7 -0.00001 0.00001 0.00161
Rh8 -0.00016 0.00003 -0.00075
Rh9 -0.00007 0.00007 0.00110
Rh10 -0.00021 -0.00020 -0.00106
Rh11 -0.00016 0.00016 0.00108
Rh12 0.00000 -0.00021 -0.00018
Rh13 -0.00008 -0.00007 -0.00155
Rh14 -0.00002 0.00002 0.00029
Rh15 -0.00020 -0.00036 0.00038
Rh16 0.00008 -0.00008 0.00076
Rh17 -0.00254 0.00002 0.06256
Rh18 0.00713 -0.00713 -0.30408
Rh19 -0.00037 -0.00049 -0.00258
Rh20 -0.00325 -0.00051 0.06534
Rh21 -0.00012 -0.00009 -0.00045
Rh22 0.00003 -0.00003 0.00130
Rh23 -0.00003 0.00016 -0.00075
Rh24 -0.00007 0.00007 -0.00161
Rh25 0.00006 -0.00006 0.00172
Rh26 0.00020 0.00021 -0.00106
Rh27 -0.00002 0.00002 0.00068
Rh28 0.00021 0.00000 -0.00018
Rh29 0.00007 0.00008 -0.00155
Rh30 0.00011 -0.00011 0.00083
Rh31 0.00036 0.00020 0.00038
Rh32 -0.00012 0.00012 -0.00029
Au1 0.00005 0.00012 -0.00162
Au2 0.00011 -0.00011 -0.00153
Au3 0.00003 -0.00003 0.00147
Au4 -0.00006 0.00006 -0.00486
Au5 0.00002 -0.00015 -0.00043
Au6 0.00012 0.00054 0.00017
Au7 -0.00012 -0.00005 -0.00162
Au8 0.00001 -0.00001 -0.00197
Au9 -0.00054 -0.00012 0.00017
Au10 0.00003 -0.00003 0.00046
Au11 -0.00011 0.00011 0.00427
Au12 0.00015 -0.00002 -0.00043

Rh22 moved by 0.00000 -0.01500 0.00000
Ge1 0.00111 -0.00110 0.00813
Ge2 0.00020 -0.00022 -0.00001
Ge3 0.00003 -0.00014 -0.00016
Ge4 -0.00007 0.00005 0.00125
Rh1 -0.00022 -0.00008 -0.00114
Rh2 -0.00071 0.00061 0.00068
Rh3 0.00048 0.00166 -0.00258
Rh4 0.00008 0.00033 0.00159
Rh5 -0.00029 0.00030 -0.00075
Rh6 0.00010 -0.00323 -0.00040
Rh7 0.00005 -0.05671 0.00150
Rh8 -0.00014 -0.00380 -0.00078
Rh9 -0.00001 -0.00234 0.00111
Rh10 -0.00016 -0.03991 -0.00237
Rh11 -0.00017 -0.00024 0.00095
Rh12 -0.00006 -0.00010 0.00026
Rh13 -0.00009 -0.04430 -0.00013
Rh14 -0.00001 -0.00246 0.00044
Rh15 -0.00018 -0.00024 0.00014
Rh16 0.00006 -0.00056 0.00077
Rh17 0.00006 0.00026 -0.00109
Rh18 0.00045 -0.00045 -0.00063
Rh19 -0.00036 -0.00038 -0.00258
Rh20 -0.00034 -0.00004 0.00161
Rh21 -0.00012 0.00075 -0.00037
Rh22 -0.00004 0.16819 0.00128
Rh23 -0.00001 0.00133 -0.00082
Rh24 -0.00006 0.00003 -0.00030
Rh25 0.00001 0.00192 0.00171
Rh26 0.00024 -0.01038 -0.00074
Rh27 0.00001 -0.00067 0.00087
Rh28 0.00015 0.00005 0.00023
Rh29 0.00007 -0.01020 -0.00181
Rh30 0.00003 0.00166 0.00061
Rh31 0.00031 0.00104 0.00018
Rh32 -0.00012 -0.00084 -0.00029
Au1 0.00005 0.00011 -0.00164
Au2 0.00007 -0.00022 -0.00156
Au3 0.00003 -0.00004 0.00149
Au4 -0.00004 0.00013 -0.00455
Au5 0.00001 -0.00007 -0.00040
Au6 0.00009 0.00045 -0.00004
Au7 -0.00011 -0.00006 -0.00165
Au8 0.00005 0.00014 -0.00195
Au9 -0.00050 -0.00009 -0.00005
Au10 0.00003 0.00000 0.00041
Au11 -0.00011 0.00001 0.00395
Au12 0.00016 -0.00016 -0.00040

Rh22 moved by 0.00000 0.01500 0.00000
Ge1 0.00108 -0.00109 0.00811
Ge2 0.00022 -0.00020 0.00001
Ge3 0.00001 0.00010 -0.00023
Ge4 -0.00009 0.00011 0.00123
Rh1 -0.00023 -0.00006 -0.00111
Rh2 -0.00068 0.00078 0.00066
Rh3 0.00048 -0.00093 -0.00259
Rh4 0.00007 0.00035 0.00161
Rh5 -0.00028 0.00026 -0.00072
Rh6 0.00010 0.00349 -0.00037
Rh7 -0.00006 0.05672 0.00146
Rh8 -0.00019 0.00386 -0.00081
Rh9 -0.00013 0.00248 0.00110
Rh10 -0.00021 0.03952 -0.00237
Rh11 -0.00017 0.00058 0.00094
Rh12 -0.00004 -0.00017 0.00025
Rh13 -0.00006 0.04419 -0.00012
Rh14 0.00000 0.00247 0.00044
Rh15 -0.00018 -0.00046 0.00015
Rh16 0.00009 0.00041 0.00075
Rh17 0.00008 0.00019 -0.00115
Rh18 0.00047 -0.00048 -0.00066
Rh19 -0.00036 -0.00058 -0.00260
Rh20 -0.00035 -0.00011 0.00159
Rh21 -0.00014 -0.00095 -0.00040
Rh22 0.00006 -0.16821 0.00129
Rh23 -0.00005 -0.00100 -0.00084
Rh24 -0.00011 0.00015 -0.00026
Rh25 0.00010 -0.00203 0.00171
Rh26 0.00015 0.01075 -0.00074
Rh27 0.00002 0.00063 0.00095
Rh28 0.00012 0.00005 0.00029
Rh29 0.00005 0.01035 -0.00181
Rh30 0.00014 -0.00183 0.00065
Rh31 0.00040 -0.00068 0.00014
Rh32 -0.00010 0.00107 -0.00026
Au1 0.00006 0.00013 -0.00163
Au2 0.00012 0.00003 -0.00157
Au3 0.00001 0.00000 0.00149
Au4 -0.00006 -0.00002 -0.00453
Au5 0.00003 -0.00025 -0.00040
Au6 0.00010 0.00050 -0.00004
Au7 -0.00012 -0.00005 -0.00163
Au8 -0.00001 -0.00018 -0.00194
Au9 -0.00046 -0.00010 -0.00002
Au10 0.00005 -0.00008 0.00041
Au11 -0.00009 0.00020 0.00396
Au12 0.00016 0.00013 -0.00040

Rh22 moved by 0.00061 -0.00061 -0.01498
Ge1 0.00110 -0.00110 0.00826
Ge2 0.00021 -0.00021 -0.00011
Ge3 0.00002 -0.00002 0.00010
Ge4 -0.00007 0.00007 0.00098
Rh1 -0.00020 -0.00006 -0.00113
Rh2 -0.00069 0.00069 0.00037
Rh3 0.00045 0.00041 -0.00181
Rh4 0.00008 0.00034 0.00165
Rh5 -0.00028 0.00028 -0.00038
Rh6 0.00005 -0.00001 -0.00045
Rh7 0.00228 -0.00228 0.00006
Rh8 -0.00022 -0.00014 -0.00137
Rh9 0.00003 -0.00003 -0.01232
Rh10 0.00024 -0.00194 -0.04120
Rh11 -0.00015 0.00015 0.00006
Rh12 -0.00006 -0.00013 0.00013
Rh13 0.00032 -0.00177 -0.04180
Rh14 0.00007 -0.00007 -0.01392
Rh15 -0.00023 -0.00035 0.00040
Rh16 0.00009 -0.00009 0.00027
Rh17 0.00006 0.00020 -0.00113
Rh18 0.00046 -0.00046 -0.00055
Rh19 -0.00041 -0.00045 -0.00181
Rh20 -0.00034 -0.00008 0.00165
Rh21 0.00001 -0.00005 -0.00045
Rh22 -0.00681 0.00681 0.21583
Rh23 0.00014 0.00022 -0.00137
Rh24 -0.00008 0.00008 -0.00036
Rh25 -0.00001 0.00001 -0.01185
Rh26 0.00194 -0.00024 -0.04120
Rh27 0.00006 -0.00006 0.00231
Rh28 0.00013 0.00006 0.00013
Rh29 0.00177 -0.00032 -0.04180
Rh30 0.00002 -0.00002 -0.01130
Rh31 0.00035 0.00023 0.00040
Rh32 -0.00005 0.00005 0.00024
Au1 0.00005 0.00012 -0.00166
Au2 0.00009 -0.00009 -0.00174
Au3 0.00003 -0.00003 0.00152
Au4 -0.00006 0.00006 -0.00430
Au5 0.00002 -0.00016 -0.00033
Au6 0.00010 0.00048 -0.00008
Au7 -0.00012 -0.00005 -0.00166
Au8 0.00003 -0.00003 -0.00199
Au9 -0.00048 -0.00010 -0.00008
Au10 0.00003 -0.00003 0.00026
Au11 -0.00010 0.00010 0.00381
Au12 0.00016 -0.00002 -0.00033

Rh22 moved by -0.00061 0.00061 0.01498
Ge1 0.00110 -0.00110 0.00800
Ge2 0.00022 -0.00022 0.00013
Ge3 0.00002 -0.00002 -0.00048
Ge4 -0.00008 0.00008 0.00153
Rh1 -0.00024 -0.00007 -0.00111
Rh2 -0.00069 0.00069 0.00096
Rh3 0.00051 0.00032 -0.00333
Rh4 0.00007 0.00034 0.00155
Rh5 -0.00028 0.00028 -0.00110
Rh6 0.00016 0.00028 -0.00046
Rh7 -0.00229 0.00229 0.00300
Rh8 -0.00011 0.00020 -0.00013
Rh9 -0.00018 0.00018 0.01475
Rh10 -0.00063 0.00134 0.03670
Rh11 -0.00018 0.00018 0.00183
Rh12 -0.00003 -0.00014 0.00039
Rh13 -0.00046 0.00187 0.04137
Rh14 -0.00007 0.00007 0.01461
Rh15 -0.00013 -0.00036 -0.00009
Rh16 0.00007 -0.00007 0.00124
Rh17 0.00007 0.00024 -0.00111
Rh18 0.00047 -0.00047 -0.00075
Rh19 -0.00032 -0.00051 -0.00333
Rh20 -0.00034 -0.00007 0.00155
Rh21 -0.00028 -0.00016 -0.00046
Rh22 0.00684 -0.00684 -0.21361
Rh23 -0.00020 0.00011 -0.00013
Rh24 -0.00010 0.00010 -0.00027
Rh25 0.00011 -0.00011 0.01557
Rh26 -0.00134 0.00063 0.03670
Rh27 -0.00004 0.00004 -0.00043
Rh28 0.00014 0.00003 0.00039
Rh29 -0.00187 0.00046 0.04137
Rh30 0.00017 -0.00017 0.01216
Rh31 0.00036 0.00013 -0.00009
Rh32 -0.00017 0.00017 -0.00079
Au1 0.00006 0.00012 -0.00162
Au2 0.00010 -0.00010 -0.00140
Au3 0.00001 -0.00001 0.00146
Au4 -0.00005 0.00005 -0.00478
Au5 0.00001 -0.00016 -0.00046
Au6 0.00008 0.00047 -0.00001
Au7 -0.00012 -0.00006 -0.00162
Au8 0.00001 -0.00001 -0.00188
Au9 -0.00047 -0.00008 -0.00001
Au10 0.00005 -0.00005 0.00056
Au11 -0.00011 0.00011 0.00410
Au12 0.00016 -0.00001 -0.00046

Rh24 moved by 0.00000 -0.01500 0.00000
Ge1 0.00107 -0.00107 0.00814
Ge2 0.00022 0.00016 0.00001
Ge3 -0.00001 -0.03112 -0.00020
Ge4 -0.00009 -0.00193 0.00123
Rh1 -0.00022 0.00219 -0.00110
Rh2 -0.00070 0.00078 0.00065
Rh3 0.00051 0.00037 -0.00256
Rh4 0.00008 0.00025 0.00160
Rh5 -0.00029 -0.00176 -0.00060
Rh6 0.00014 0.00005 -0.00044
Rh7 -0.00004 0.00041 0.00146
Rh8 -0.00018 -0.00240 -0.00084
Rh9 -0.00011 0.00013 0.00108
Rh10 -0.00019 0.00030 -0.00104
Rh11 -0.00015 -0.00368 0.00086
Rh12 -0.00004 -0.05269 -0.00193
Rh13 -0.00007 -0.00012 -0.00154
Rh14 0.00000 -0.00015 0.00050
Rh15 -0.00016 -0.05360 0.00207
Rh16 0.00007 0.00024 0.00077
Rh17 0.00012 -0.00673 -0.00115
Rh18 0.00046 -0.00067 -0.00062
Rh19 -0.00036 -0.00059 -0.00259
Rh20 -0.00036 -0.00022 0.00156
Rh21 -0.00015 -0.00022 -0.00041
Rh22 0.00003 -0.00007 0.00137
Rh23 -0.00002 -0.00055 -0.00073
Rh24 -0.00007 0.12921 -0.00033
Rh25 0.00007 0.00031 0.00175
Rh26 0.00020 0.00028 -0.00108
Rh27 0.00000 -0.00118 0.00096
Rh28 0.00013 0.01133 0.00064
Rh29 0.00006 -0.00030 -0.00152
Rh30 0.00009 -0.00099 0.00062
Rh31 0.00033 0.01386 0.00003
Rh32 -0.00013 -0.00005 -0.00028
Au1 0.00006 0.00010 -0.00164
Au2 0.00011 -0.00009 -0.00156
Au3 0.00001 0.00000 0.00150
Au4 -0.00006 0.00006 -0.00455
Au5 0.00002 -0.00012 -0.00040
Au6 0.00009 0.00046 -0.00004
Au7 -0.00012 -0.00004 -0.00164
Au8 -0.00001 -0.00003 -0.00194
Au9 -0.00045 -0.00011 -0.00003
Au10 0.00004 -0.00006 0.00041
Au11 -0.00010 0.00010 0.00395
Au12 0.00016 -0.00005 -0.00038

Rh24 moved by 0.00000 0.01500 0.00000
Ge1 0.00113 -0.00112 0.00811
Ge2 0.00021 -0.00058 0.00001
Ge3 0.00005 0.03108 -0.00020
Ge4 -0.00007 0.00209 0.00122
Rh1 -0.00023 -0.00233 -0.00108
Rh2 -0.00069 0.00061 0.00069
Rh3 0.00045 0.00036 -0.00260
Rh4 0.00006 0.00043 0.00159
Rh5 -0.00027 0.00233 -0.00064
Rh6 0.00007 0.00021 -0.00040
Rh7 0.00003 -0.00040 0.00147
Rh8 -0.00015 0.00246 -0.00078
Rh9 -0.00004 0.00002 0.00107
Rh10 -0.00018 -0.00069 -0.00107
Rh11 -0.00019 0.00401 0.00093
Rh12 -0.00006 0.05242 -0.00178
Rh13 -0.00008 0.00000 -0.00152
Rh14 -0.00001 0.00016 0.00048
Rh15 -0.00020 0.05290 0.00227
Rh16 0.00008 -0.00039 0.00077
Rh17 0.00003 0.00718 -0.00113
Rh18 0.00047 -0.00026 -0.00067
Rh19 -0.00036 -0.00037 -0.00256
Rh20 -0.00032 0.00007 0.00163
Rh21 -0.00011 0.00002 -0.00042
Rh22 -0.00001 0.00005 0.00139
Rh23 -0.00004 0.00088 -0.00072
Rh24 -0.00010 -0.12904 -0.00047
Rh25 0.00004 -0.00042 0.00175
Rh26 0.00019 0.00010 -0.00106
Rh27 0.00003 0.00114 0.00087
Rh28 0.00014 -0.01124 0.00054
Rh29 0.00006 0.00045 -0.00154
Rh30 0.00009 0.00082 0.00062
Rh31 0.00038 -0.01350 -0.00010
Rh32 -0.00010 0.00027 -0.00030
Au1 0.00005 0.00013 -0.00163
Au2 0.00008 -0.00010 -0.00158
Au3 0.00003 -0.00004 0.00148
Au4 -0.00005 0.00005 -0.00453
Au5 0.00002 -0.00021 -0.00039
Au6 0.00010 0.00049 -0.00004
Au7 -0.00012 -0.00006 -0.00163
Au8 0.00005 -0.00001 -0.00193
Au9 -0.00050 -0.00008 -0.00005
Au10 0.00004 -0.00002 0.00040
Au11 -0.00011 0.00010 0.00397
Au12 0.00016 0.00001 -0.00041

Rh24 moved by 0.00061 -0.00061 -0.01498
Ge1 0.00109 -0.00109 0.00914
Ge2 0.00019 -0.00019 0.00400
Ge3 0.00128 -0.00128 0.01841
Ge4 0.00001 -0.00001 -0.00397
Rh1 0.00009 0.00002 -0.00575
Rh2 -0.00071 0.00071 -0.00043
Rh3 0.00048 0.00036 -0.00258
Rh4 0.00010 0.00035 0.00095
Rh5 -0.00023 0.00023 -0.02331
Rh6 0.00010 0.00011 -0.00047
Rh7 -0.00003 0.00003 0.00048
Rh8 -0.00013 -0.00009 0.00001
Rh9 -0.00005 0.00005 0.00181
Rh10 -0.00017 -0.00016 -0.00045
Rh11 -0.00001 0.00001 -0.01211
Rh12 -0.00052 -0.00244 -0.05285
Rh13 -0.00006 -0.00006 -0.00165
Rh14 0.00000 0.00000 0.00098
Rh15 -0.00076 -0.00247 -0.05536
Rh16 0.00006 -0.00006 0.00052
Rh17 -0.00002 -0.00009 -0.00575
Rh18 0.00047 -0.00047 0.00066
Rh19 -0.00036 -0.00048 -0.00258
Rh20 -0.00035 -0.00010 0.00095
Rh21 -0.00011 -0.00010 -0.00047
Rh22 0.00003 -0.00003 0.00132
Rh23 0.00009 0.00013 0.00001
Rh24 -0.00539 0.00539 0.25990
Rh25 0.00002 -0.00002 0.00150
Rh26 0.00016 0.00017 -0.00045
Rh27 0.00002 -0.00002 -0.01726
Rh28 0.00244 0.00052 -0.05285
Rh29 0.00006 0.00006 -0.00165
Rh30 0.00013 -0.00013 0.00112
Rh31 0.00247 0.00076 -0.05536
Rh32 -0.00010 0.00010 -0.00045
Au1 0.00006 0.00012 -0.00162
Au2 0.00009 -0.00009 -0.00168
Au3 0.00002 -0.00002 0.00151
Au4 -0.00006 0.00006 -0.00445
Au5 0.00003 -0.00015 -0.00027
Au6 0.00009 0.00046 -0.00002
Au7 -0.00012 -0.00006 -0.00162
Au8 0.00002 -0.00002 -0.00198
Au9 -0.00046 -0.00009 -0.00002
Au10 0.00004 -0.00004 0.00030
Au11 -0.00010 0.00010 0.00409
Au12 0.00015 -0.00003 -0.00027

Rh24 moved by -0.00061 0.00061 0.01498
Ge1 0.00110 -0.00110 0.00709
Ge2 0.00023 -0.00023 -0.00398
Ge3 -0.00125 0.00125 -0.01846
Ge4 -0.00016 0.00016 0.00583
Rh1 -0.00052 -0.00015 0.00354
Rh2 -0.00068 0.00068 0.00181
Rh3 0.00048 0.00036 -0.00256
Rh4 0.00005 0.00033 0.00223
Rh5 -0.00031 0.00031 0.02183
Rh6 0.00011 0.00014 -0.00036
Rh7 0.00002 -0.00002 0.00251
Rh8 -0.00021 0.00016 -0.00162
Rh9 -0.00009 0.00009 0.00031
Rh10 -0.00020 -0.00024 -0.00167
Rh11 -0.00034 0.00034 0.01480
Rh12 0.00040 0.00193 0.05122
Rh13 -0.00009 -0.00006 -0.00140
Rh14 -0.00001 0.00001 -0.00013
Rh15 0.00045 0.00203 0.05758
Rh16 0.00009 -0.00009 0.00101
Rh17 0.00015 0.00052 0.00354
Rh18 0.00046 -0.00046 -0.00199
Rh19 -0.00036 -0.00048 -0.00256
Rh20 -0.00033 -0.00005 0.00223
Rh21 -0.00014 -0.00011 -0.00036
Rh22 -0.00001 0.00001 0.00140
Rh23 -0.00016 0.00021 -0.00162
Rh24 0.00523 -0.00523 -0.26063
Rh25 0.00010 -0.00010 0.00198
Rh26 0.00024 0.00020 -0.00167
Rh27 -0.00001 0.00001 0.01934
Rh28 -0.00193 -0.00040 0.05122
Rh29 0.00006 0.00009 -0.00140
Rh30 0.00005 -0.00005 0.00016
Rh31 -0.00203 -0.00045 0.05758
Rh32 -0.00013 0.00013 -0.00016
Au1 0.00005 0.00011 -0.00165
Au2 0.00011 -0.00011 -0.00145
Au3 0.00002 -0.00002 0.00147
Au4 -0.00005 0.00005 -0.00463
Au5 0.00001 -0.00017 -0.00053
Au6 0.00010 0.00049 -0.00007
Au7 -0.00011 -0.00005 -0.00165
Au8 0.00001 -0.00001 -0.00189
Au9 -0.00049 -0.00010 -0.00007
Au10 0.00004 -0.00004 0.00052
Au11 -0.00011 0.00011 0.00382
Au12 0.00017 -0.00001 -0.00053

Rh25 moved by 0.00000 -0.01500 0.00000
Ge1 0.00111 -0.00106 0.00812
Ge2 0.00019 -0.00022 0.00001
Ge3 0.00002 0.00012 -0.00019
Ge4 -0.00006 0.00012 0.00123
Rh1 -0.00023 -0.00007 -0.00111
Rh2 -0.00071 0.00097 0.00067
Rh3 0.00048 -0.00372 -0.00256
Rh4 0.00010 0.00039 0.00161
Rh5 -0.00031 0.00034 -0.00075
Rh6 0.00010 -0.03635 0.00086
Rh7 0.00003 -0.00244 0.00144
Rh8 -0.00017 0.00026 -0.00080
Rh9 0.00001 -0.05901 0.00109
Rh10 -0.00017 -0.00447 -0.00107
Rh11 -0.00016 0.00031 0.00096
Rh12 -0.00003 -0.00032 0.00025
Rh13 -0.00006 -0.04096 -0.00285
Rh14 -0.00001 -0.00114 0.00049
Rh15 -0.00020 -0.00058 0.00013
Rh16 0.00010 -0.00364 0.00086
Rh17 0.00007 0.00014 -0.00111
Rh18 0.00046 -0.00047 -0.00064
Rh19 -0.00035 0.00037 -0.00256
Rh20 -0.00035 -0.00009 0.00159
Rh21 -0.00013 -0.01182 -0.00064
Rh22 -0.00004 0.00197 0.00133
Rh23 -0.00007 0.00059 -0.00077
Rh24 -0.00007 0.00045 -0.00027
Rh25 -0.00001 0.16667 0.00176
Rh26 0.00021 0.00242 -0.00108
Rh27 0.00006 0.00072 0.00094
Rh28 0.00013 0.00002 0.00027
Rh29 0.00005 -0.01133 -0.00124
Rh30 0.00011 -0.00028 0.00059
Rh31 0.00032 -0.00068 0.00015
Rh32 -0.00014 0.00310 -0.00033
Au1 0.00005 0.00030 -0.00163
Au2 0.00007 -0.00021 -0.00157
Au3 0.00002 -0.00006 0.00150
Au4 -0.00004 -0.00014 -0.00454
Au5 0.00002 -0.00032 -0.00040
Au6 0.00009 0.00066 -0.00004
Au7 -0.00011 -0.00021 -0.00164
Au8 0.00004 -0.00057 -0.00193
Au9 -0.00048 -0.00016 -0.00004
Au10 0.00004 -0.00004 0.00040
Au11 -0.00012 0.00031 0.00396
Au12 0.00016 0.00014 -0.00041

Rh25 moved by 0.00000 0.01500 0.00000
Ge1 0.00109 -0.00114 0.00814
Ge2 0.00023 -0.00020 0.00000
Ge3 0.00002 -0.00017 -0.00017
Ge4 -0.00010 0.00004 0.00125
Rh1 -0.00022 -0.00007 -0.00114
Rh2 -0.00068 0.00042 0.00066
Rh3 0.00049 0.00445 -0.00252
Rh4 0.00005 0.00029 0.00159
Rh5 -0.00026 0.00022 -0.00073
Rh6 0.00010 0.03662 0.00090
Rh7 -0.00004 0.00245 0.00138
Rh8 -0.00016 -0.00020 -0.00080
Rh9 -0.00015 0.05916 0.00103
Rh10 -0.00020 0.00408 -0.00105
Rh11 -0.00017 0.00003 0.00096
Rh12 -0.00007 0.00005 0.00029
Rh13 -0.00009 0.04084 -0.00283
Rh14 0.00000 0.00115 0.00049
Rh15 -0.00016 -0.00012 0.00014
Rh16 0.00005 0.00349 0.00079
Rh17 0.00007 0.00030 -0.00112
Rh18 0.00047 -0.00045 -0.00065
Rh19 -0.00037 -0.00134 -0.00255
Rh20 -0.00033 -0.00006 0.00160
Rh21 -0.00013 0.01161 -0.00066
Rh22 0.00005 -0.00199 0.00137
Rh23 0.00001 -0.00025 -0.00080
Rh24 -0.00010 -0.00028 -0.00032
Rh25 0.00013 -0.16679 0.00176
Rh26 0.00019 -0.00205 -0.00108
Rh27 -0.00003 -0.00076 0.00095
Rh28 0.00014 0.00008 0.00025
Rh29 0.00007 0.01148 -0.00121
Rh30 0.00006 0.00011 0.00058
Rh31 0.00039 0.00104 0.00015
Rh32 -0.00009 -0.00287 -0.00032
Au1 0.00006 -0.00006 -0.00163
Au2 0.00012 0.00002 -0.00159
Au3 0.00002 0.00002 0.00148
Au4 -0.00006 0.00025 -0.00454
Au5 0.00002 0.00000 -0.00039
Au6 0.00009 0.00030 -0.00004
Au7 -0.00013 0.00011 -0.00164
Au8 0.00000 0.00054 -0.00192
Au9 -0.00048 -0.00003 -0.00004
Au10 0.00004 -0.00004 0.00041
Au11 -0.00009 -0.00010 0.00395
Au12 0.00016 -0.00018 -0.00039

Rh25 moved by 0.00061 -0.00061 -0.01498
Ge1 0.00110 -0.00110 0.00798
Ge2 0.00021 -0.00021 0.00006
Ge3 0.00001 -0.00001 -0.00011
Ge4 -0.00008 0.00008 0.00142
Rh1 -0.00023 -0.00007 -0.00117
Rh2 -0.00071 0.00071 0.00108
Rh3 0.00046 0.00017 -0.00298
Rh4 0.00007 0.00033 0.00161
Rh5 -0.00029 0.00029 -0.00102
Rh6 0.00060 -0.00127 -0.03691
Rh7 0.00009 -0.00009 -0.01232
Rh8 -0.00019 0.00006 0.00040
Rh9 0.00230 -0.00230 0.00243
Rh10 -0.00028 -0.00039 -0.00140
Rh11 -0.00017 0.00017 0.00116
Rh12 -0.00004 -0.00014 0.00037
Rh13 0.00038 -0.00184 -0.04278
Rh14 0.00005 -0.00005 -0.00101
Rh15 -0.00015 -0.00037 0.00027
Rh16 0.00019 -0.00019 -0.01292
Rh17 0.00007 0.00023 -0.00117
Rh18 0.00047 -0.00047 -0.00064
Rh19 -0.00017 -0.00046 -0.00298
Rh20 -0.00033 -0.00007 0.00161
Rh21 0.00127 -0.00060 -0.03691
Rh22 -0.00007 0.00007 -0.01255
Rh23 -0.00006 0.00019 0.00040
Rh24 -0.00010 0.00010 -0.00053
Rh25 -0.00671 0.00671 0.20975
Rh26 0.00039 0.00028 -0.00140
Rh27 -0.00001 0.00001 -0.00073
Rh28 0.00014 0.00004 0.00037
Rh29 0.00184 -0.00038 -0.04278
Rh30 0.00010 -0.00010 0.00248
Rh31 0.00037 0.00015 0.00027
Rh32 -0.00026 0.00026 -0.01344
Au1 0.00006 0.00012 -0.00148
Au2 0.00010 -0.00010 -0.00073
Au3 0.00002 -0.00002 0.00121
Au4 -0.00004 0.00004 -0.00487
Au5 0.00001 -0.00017 -0.00038
Au6 0.00010 0.00049 -0.00001
Au7 -0.00012 -0.00006 -0.00148
Au8 0.00004 -0.00004 -0.00242
Au9 -0.00049 -0.00010 -0.00001
Au10 0.00004 -0.00004 0.00062
Au11 -0.00012 0.00012 0.00402
Au12 0.00017 -0.00001 -0.00038

Rh25 moved by -0.00061 0.00061 0.01498
Ge1 0.00110 -0.00110 0.00828
Ge2 0.00021 -0.00021 -0.00005
Ge3 0.00003 -0.00003 -0.00026
Ge4 -0.00008 0.00008 0.00106
Rh1 -0.00021 -0.00006 -0.00106
Rh2 -0.00068 0.00068 0.00027
Rh3 0.00050 0.00056 -0.00217
Rh4 0.00008 0.00035 0.00158
Rh5 -0.00027 0.00027 -0.00047
Rh6 -0.00039 0.00174 0.03857
Rh7 -0.00009 0.00009 0.01498
Rh8 -0.00015 0.00001 -0.00200
Rh9 -0.00244 0.00244 -0.00034
Rh10 -0.00009 -0.00001 -0.00064
Rh11 -0.00017 0.00017 0.00080
Rh12 -0.00006 -0.00013 0.00015
Rh13 -0.00054 0.00150 0.03727
Rh14 -0.00007 0.00007 0.00194
Rh15 -0.00021 -0.00034 0.00003
Rh16 -0.00006 0.00006 0.01478
Rh17 0.00006 0.00021 -0.00106
Rh18 0.00046 -0.00046 -0.00068
Rh19 -0.00056 -0.00050 -0.00217
Rh20 -0.00035 -0.00008 0.00158
Rh21 -0.00174 0.00039 0.03857
Rh22 0.00010 -0.00010 0.01487
Rh23 -0.00001 0.00015 -0.00200
Rh24 -0.00007 0.00007 -0.00006
Rh25 0.00682 -0.00682 -0.20617
Rh26 0.00001 0.00009 -0.00064
Rh27 0.00005 -0.00005 0.00261
Rh28 0.00013 0.00006 0.00015
Rh29 -0.00150 0.00054 0.03727
Rh30 0.00008 -0.00008 -0.00124
Rh31 0.00034 0.00021 0.00003
Rh32 0.00003 -0.00003 0.01298
Au1 0.00005 0.00012 -0.00181
Au2 0.00010 -0.00010 -0.00243
Au3 0.00002 -0.00002 0.00177
Au4 -0.00006 0.00006 -0.00420
Au5 0.00002 -0.00015 -0.00042
Au6 0.00009 0.00047 -0.00009
Au7 -0.00012 -0.00005 -0.00181
Au8 0.00000 0.00000 -0.00142
Au9 -0.00047 -0.00009 -0.00009
Au10 0.00004 -0.00004 0.00021
Au11 -0.00009 0.00009 0.00390
Au12 0.00015 -0.00002 -0.00042

Rh27 moved by 0.00000 -0.01500 0.00000
Ge1 0.00109 -0.00107 0.00812
Ge2 0.00024 -0.00017 0.00001
Ge3 0.00002 -0.00072 -0.00030
Ge4 -0.00007 0.00044 0.00122
Rh1 -0.00019 -0.00015 -0.00106
Rh2 -0.00070 0.00081 0.00067
Rh3 0.00048 0.00005 -0.00256
Rh4 0.00008 0.00037 0.00161
Rh5 -0.00026 -0.00085 -0.00074
Rh6 0.00003 0.00001 -0.00040
Rh7 0.00003 -0.00002 0.00155
Rh8 -0.00018 -0.04684 0.00072
Rh9 -0.00002 -0.00027 0.00108
Rh10 -0.00021 -0.00409 -0.00103
Rh11 -0.00016 -0.06361 0.00103
Rh12 -0.00006 -0.00283 0.00019
Rh13 -0.00013 0.00026 -0.00158
Rh14 0.00003 -0.00129 0.00045
Rh15 -0.00014 -0.04236 -0.00129
Rh16 0.00006 -0.00007 0.00077
Rh17 0.00006 0.00059 -0.00112
Rh18 0.00040 -0.00042 -0.00069
Rh19 -0.00035 -0.00010 -0.00260
Rh20 -0.00035 -0.00017 0.00159
Rh21 -0.00017 -0.00047 -0.00040
Rh22 0.00001 -0.00066 0.00137
Rh23 0.00001 -0.00787 -0.00110
Rh24 -0.00010 -0.00108 -0.00018
Rh25 0.00010 0.00068 0.00173
Rh26 0.00022 0.00113 -0.00108
Rh27 -0.00010 0.17493 0.00086
Rh28 0.00013 0.00030 0.00027
Rh29 0.00006 0.00034 -0.00150
Rh30 0.00007 0.00125 0.00064
Rh31 0.00037 -0.00657 0.00039
Rh32 -0.00006 0.00019 -0.00029
Au1 0.00006 0.00012 -0.00165
Au2 0.00010 -0.00014 -0.00157
Au3 0.00001 -0.00001 0.00150
Au4 -0.00008 0.00002 -0.00455
Au5 0.00003 -0.00019 -0.00040
Au6 0.00010 0.00056 -0.00003
Au7 -0.00012 -0.00005 -0.00164
Au8 0.00002 0.00003 -0.00195
Au9 -0.00047 -0.00013 -0.00002
Au10 0.00005 -0.00006 0.00040
Au11 -0.00008 0.00015 0.00395
Au12 0.00015 0.00000 -0.00038

Rh27 moved by 0.00000 0.01500 0.00000
Ge1 0.00111 -0.00112 0.00812
Ge2 0.00018 -0.00025 -0.00004
Ge3 0.00002 0.00067 -0.00022
Ge4 -0.00009 -0.00028 0.00126
Rh1 -0.00025 0.00001 -0.00113
Rh2 -0.00069 0.00057 0.00068
Rh3 0.00048 0.00068 -0.00258
Rh4 0.00007 0.00031 0.00158
Rh5 -0.00031 0.00142 -0.00078
Rh6 0.00017 0.00025 -0.00036
Rh7 -0.00004 0.00003 0.00148
Rh8 -0.00016 0.04690 0.00075
Rh9 -0.00013 0.00041 0.00105
Rh10 -0.00016 0.00369 -0.00107
Rh11 -0.00018 0.06394 0.00113
Rh12 -0.00004 0.00256 0.00027
Rh13 -0.00002 -0.00038 -0.00151
Rh14 -0.00005 0.00131 0.00047
Rh15 -0.00022 0.04166 -0.00126
Rh16 0.00009 -0.00008 0.00076
Rh17 0.00008 -0.00015 -0.00109
Rh18 0.00053 -0.00051 -0.00061
Rh19 -0.00037 -0.00086 -0.00255
Rh20 -0.00034 0.00002 0.00161
Rh21 -0.00009 0.00027 -0.00041
Rh22 0.00001 0.00064 0.00141
Rh23 -0.00007 0.00821 -0.00109
Rh24 -0.00007 0.00125 -0.00025
Rh25 0.00001 -0.00080 0.00172
Rh26 0.00018 -0.00075 -0.00102
Rh27 0.00014 -0.17497 0.00079
Rh28 0.00014 -0.00021 0.00020
Rh29 0.00006 -0.00019 -0.00156
Rh30 0.00011 -0.00143 0.00058
Rh31 0.00033 0.00693 0.00033
Rh32 -0.00016 0.00004 -0.00032
Au1 0.00005 0.00012 -0.00163
Au2 0.00009 -0.00005 -0.00157
Au3 0.00003 -0.00003 0.00148
Au4 -0.00003 0.00009 -0.00454
Au5 0.00001 -0.00013 -0.00040
Au6 0.00009 0.00039 -0.00005
Au7 -0.00012 -0.00006 -0.00163
Au8 0.00002 -0.00007 -0.00192
Au9 -0.00048 -0.00005 -0.00006
Au10 0.00003 -0.00002 0.00042
Au11 -0.00013 0.00005 0.00396
Au12 0.00017 -0.00003 -0.00041

Rh27 moved by 0.00061 -0.00061 -0.01498
Ge1 0.00110 -0.00110 0.00792
Ge2 0.00021 -0.00021 -0.00030
Ge3 0.00003 -0.00003 -0.00465
Ge4 -0.00009 0.00009 0.00298
Rh1 -0.00023 -0.00007 -0.00040
Rh2 -0.00072 0.00072 0.00089
Rh3 0.00046 0.00034 -0.00249
Rh4 0.00009 0.00035 0.00138
Rh5 -0.00025 0.00025 0.00054
Rh6 0.00010 0.00012 -0.00044
Rh7 -0.00003 0.00003 0.00070
Rh8 0.00012 -0.00178 -0.04312
Rh9 -0.00006 0.00006 0.00172
Rh10 -0.00021 -0.00033 -0.00141
Rh11 0.00245 -0.00245 0.00407
Rh12 -0.00004 -0.00027 -0.00466
Rh13 -0.00010 -0.00006 -0.00059
Rh14 0.00007 -0.00007 -0.01030
Rh15 0.00012 -0.00218 -0.03747
Rh16 0.00008 -0.00008 0.00136
Rh17 0.00007 0.00023 -0.00040
Rh18 0.00045 -0.00045 -0.00035
Rh19 -0.00034 -0.00046 -0.00249
Rh20 -0.00035 -0.00009 0.00138
Rh21 -0.00012 -0.00010 -0.00044
Rh22 0.00007 -0.00007 0.00274
Rh23 0.00178 -0.00012 -0.04312
Rh24 -0.00007 0.00007 -0.01877
Rh25 0.00003 -0.00003 0.00005
Rh26 0.00033 0.00021 -0.00141
Rh27 -0.00711 0.00711 0.21093
Rh28 0.00027 0.00004 -0.00466
Rh29 0.00006 0.00010 -0.00059
Rh30 0.00001 -0.00001 -0.01390
Rh31 0.00218 -0.00012 -0.03747
Rh32 -0.00011 0.00011 -0.00120
Au1 0.00006 0.00012 -0.00165
Au2 0.00010 -0.00010 -0.00168
Au3 0.00002 -0.00002 0.00155
Au4 -0.00005 0.00005 -0.00446
Au5 0.00002 -0.00016 -0.00039
Au6 0.00009 0.00048 -0.00003
Au7 -0.00012 -0.00006 -0.00165
Au8 0.00001 -0.00001 -0.00177
Au9 -0.00048 -0.00009 -0.00003
Au10 0.00004 -0.00004 0.00045
Au11 -0.00011 0.00011 0.00397
Au12 0.00016 -0.00002 -0.00039

Rh27 moved by -0.00061 0.00061 0.01498
Ge1 0.00110 -0.00110 0.00833
Ge2 0.00021 -0.00021 0.00030
Ge3 0.00002 -0.00002 0.00387
Ge4 -0.00007 0.00007 -0.00043
Rh1 -0.00022 -0.00007 -0.00186
Rh2 -0.00067 0.00067 0.00044
Rh3 0.00050 0.00039 -0.00269
Rh4 0.00005 0.00034 0.00182
Rh5 -0.00031 0.00031 -0.00208
Rh6 0.00011 0.00014 -0.00040
Rh7 0.00002 -0.00002 0.00219
Rh8 -0.00044 0.00209 0.04387
Rh9 -0.00008 0.00008 0.00039
Rh10 -0.00016 -0.00005 -0.00075
Rh11 -0.00278 0.00278 -0.00200
Rh12 -0.00006 0.00001 0.00522
Rh13 -0.00005 -0.00006 -0.00243
Rh14 -0.00010 0.00010 0.01159
Rh15 -0.00049 0.00125 0.03555
Rh16 0.00007 -0.00007 0.00024
Rh17 0.00007 0.00022 -0.00186
Rh18 0.00047 -0.00047 -0.00093
Rh19 -0.00039 -0.00050 -0.00269
Rh20 -0.00034 -0.00005 0.00182
Rh21 -0.00014 -0.00011 -0.00040
Rh22 -0.00005 0.00005 -0.00001
Rh23 -0.00209 0.00044 0.04387
Rh24 -0.00008 0.00008 0.01782
Rh25 0.00008 -0.00008 0.00340
Rh26 0.00005 0.00016 -0.00075
Rh27 0.00717 -0.00717 -0.20925
Rh28 -0.00001 0.00006 0.00522
Rh29 0.00006 0.00005 -0.00243
Rh30 0.00016 -0.00016 0.01544
Rh31 -0.00125 0.00049 0.03555
Rh32 -0.00012 0.00012 0.00065
Au1 0.00005 0.00012 -0.00162
Au2 0.00009 -0.00009 -0.00147
Au3 0.00002 -0.00002 0.00143
Au4 -0.00005 0.00005 -0.00461
Au5 0.00002 -0.00016 -0.00040
Au6 0.00009 0.00047 -0.00005
Au7 -0.00012 -0.00005 -0.00162
Au8 0.00003 -0.00003 -0.00211
Au9 -0.00047 -0.00009 -0.00005
Au10 0.00004 -0.00004 0.00037
Au11 -0.00010 0.00010 0.00395
Au12 0.00016 -0.00002 -0.00040

Rh30 moved by 0.00000 -0.01500 0.00000
Ge1 0.00109 -0.00110 0.00814
Ge2 0.00022 -0.00026 0.00002
Ge3 0.00001 0.00011 -0.00022
Ge4 -0.00008 0.00004 0.00123
Rh1 -0.00019 -0.00012 -0.00114
Rh2 -0.00070 0.00062 0.00063
Rh3 0.00046 0.00022 -0.00256
Rh4 0.00008 0.00041 0.00158
Rh5 -0.00026 0.00053 -0.00070
Rh6 0.00001 0.00060 -0.00043
Rh7 0.00001 -0.00297 0.00154
Rh8 -0.00015 -0.04131 -0.00214
Rh9 -0.00004 -0.00093 0.00105
Rh10 -0.00019 -0.03736 0.00023
Rh11 -0.00017 -0.00301 0.00091
Rh12 -0.00005 0.00058 0.00026
Rh13 -0.00005 -0.00407 -0.00147
Rh14 0.00006 -0.05678 0.00054
Rh15 -0.00018 -0.00343 0.00012
Rh16 0.00009 -0.00024 0.00079
Rh17 0.00003 0.00008 -0.00113
Rh18 0.00043 -0.00042 -0.00063
Rh19 -0.00035 -0.00065 -0.00261
Rh20 -0.00034 -0.00010 0.00159
Rh21 -0.00016 0.00076 -0.00041
Rh22 -0.00004 0.00173 0.00134
Rh23 -0.00005 -0.01057 -0.00054
Rh24 -0.00009 -0.00082 -0.00031
Rh25 0.00008 -0.00025 0.00174
Rh26 0.00020 -0.01088 -0.00136
Rh27 0.00000 0.00132 0.00094
Rh28 0.00013 -0.00023 0.00029
Rh29 0.00007 0.00132 -0.00150
Rh30 0.00007 0.16484 0.00063
Rh31 0.00037 0.00165 0.00015
Rh32 -0.00007 0.00030 -0.00026
Au1 0.00005 0.00008 -0.00163
Au2 0.00010 -0.00005 -0.00158
Au3 0.00002 0.00004 0.00148
Au4 -0.00006 0.00009 -0.00452
Au5 0.00001 -0.00014 -0.00040
Au6 0.00009 0.00045 -0.00004
Au7 -0.00012 -0.00001 -0.00163
Au8 0.00002 0.00003 -0.00194
Au9 -0.00048 -0.00011 -0.00003
Au10 0.00004 -0.00009 0.00041
Au11 -0.00010 0.00007 0.00397
Au12 0.00016 -0.00001 -0.00040

Rh30 moved by 0.00000 0.01500 0.00000
Ge1 0.00110 -0.00110 0.00812
Ge2 0.00020 -0.00016 0.00001
Ge3 0.00003 -0.00016 -0.00016
Ge4 -0.00008 0.00012 0.00124
Rh1 -0.00026 -0.00002 -0.00112
Rh2 -0.00069 0.00077 0.00069
Rh3 0.00050 0.00050 -0.00254
Rh4 0.00007 0.00027 0.00162
Rh5 -0.00030 0.00003 -0.00072
Rh6 0.00019 -0.00034 -0.00040
Rh7 -0.00002 0.00298 0.00153
Rh8 -0.00018 0.04137 -0.00215
Rh9 -0.00011 0.00108 0.00109
Rh10 -0.00018 0.03697 0.00027
Rh11 -0.00017 0.00334 0.00090
Rh12 -0.00005 -0.00085 0.00026
Rh13 -0.00011 0.00395 -0.00151
Rh14 -0.00007 0.05680 0.00044
Rh15 -0.00018 0.00273 0.00017
Rh16 0.00006 0.00009 0.00076
Rh17 0.00011 0.00036 -0.00113
Rh18 0.00050 -0.00050 -0.00067
Rh19 -0.00038 -0.00032 -0.00258
Rh20 -0.00035 -0.00004 0.00160
Rh21 -0.00010 -0.00096 -0.00045
Rh22 0.00006 -0.00175 0.00134
Rh23 -0.00001 0.01090 -0.00049
Rh24 -0.00009 0.00099 -0.00031
Rh25 0.00003 0.00014 0.00174
Rh26 0.00019 0.01126 -0.00132
Rh27 0.00004 -0.00136 0.00090
Rh28 0.00014 0.00032 0.00025
Rh29 0.00006 -0.00117 -0.00149
Rh30 0.00010 -0.16503 0.00068
Rh31 0.00034 -0.00129 0.00010
Rh32 -0.00016 -0.00007 -0.00030
Au1 0.00005 0.00016 -0.00165
Au2 0.00009 -0.00014 -0.00156
Au3 0.00002 -0.00008 0.00150
Au4 -0.00005 0.00002 -0.00455
Au5 0.00002 -0.00018 -0.00040
Au6 0.00010 0.00050 -0.00004
Au7 -0.00012 -0.00010 -0.00164
Au8 0.00002 -0.00007 -0.00194
Au9 -0.00047 -0.00008 -0.00005
Au10 0.00004 0.00001 0.00040
Au11 -0.00011 0.00014 0.00394
Au12 0.00016 -0.00003 -0.00039

Rh30 moved by 0.00061 -0.00061 -0.01498
Ge1 0.00111 -0.00111 0.00829
Ge2 0.00021 -0.00021 0.00028
Ge3 0.00002 -0.00002 -0.00080
Ge4 -0.00007 0.00007 0.00088
Rh1 -0.00024 -0.00008 -0.00131
Rh2 -0.00068 0.00068 0.00065
Rh3 0.00049 0.00035 -0.00233
Rh4 0.00005 0.00034 0.00155
Rh5 -0.00030 0.00030 -0.00110
Rh6 0.00007 0.00014 0.00047
Rh7 0.00011 -0.00011 -0.01281
Rh8 0.00024 -0.00178 -0.04228
Rh9 -0.00003 0.00003 -0.00034
Rh10 0.00027 -0.00159 -0.03835
Rh11 -0.00005 0.00005 -0.01047
Rh12 -0.00003 -0.00010 0.00180
Rh13 -0.00015 -0.00023 -0.00205
Rh14 0.00229 -0.00229 0.00043
Rh15 -0.00024 -0.00049 -0.00073
Rh16 0.00007 -0.00007 0.00131
Rh17 0.00008 0.00024 -0.00131
Rh18 0.00049 -0.00049 -0.00088
Rh19 -0.00035 -0.00049 -0.00233
Rh20 -0.00034 -0.00005 0.00155
Rh21 -0.00014 -0.00007 0.00047
Rh22 -0.00005 0.00005 -0.01021
Rh23 0.00178 -0.00024 -0.04228
Rh24 -0.00005 0.00005 0.00020
Rh25 0.00007 -0.00007 0.00357
Rh26 0.00159 -0.00027 -0.03835
Rh27 -0.00006 0.00006 -0.01385
Rh28 0.00010 0.00003 0.00180
Rh29 0.00023 0.00015 -0.00205
Rh30 -0.00659 0.00659 0.20989
Rh31 0.00049 0.00024 -0.00073
Rh32 -0.00012 0.00012 -0.00217
Au1 0.00005 0.00012 -0.00168
Au2 0.00009 -0.00009 -0.00172
Au3 0.00002 -0.00002 0.00155
Au4 -0.00005 0.00005 -0.00446
Au5 0.00001 -0.00017 -0.00035
Au6 0.00009 0.00048 -0.00012
Au7 -0.00012 -0.00005 -0.00168
Au8 0.00002 -0.00002 -0.00190
Au9 -0.00048 -0.00009 -0.00012
Au10 0.00004 -0.00004 0.00038
Au11 -0.00011 0.00011 0.00401
Au12 0.00017 -0.00001 -0.00035

Rh30 moved by -0.00061 0.00061 0.01498
Ge1 0.00109 -0.00109 0.00796
Ge2 0.00021 -0.00021 -0.00027
Ge3 0.00002 -0.00002 0.00048
Ge4 -0.00009 0.00009 0.00158
Rh1 -0.00020 -0.00005 -0.00093
Rh2 -0.00070 0.00070 0.00068
Rh3 0.00047 0.00038 -0.00282
Rh4 0.00010 0.00034 0.00164
Rh5 -0.00026 0.00026 -0.00036
Rh6 0.00014 0.00012 -0.00128
Rh7 -0.00013 0.00013 0.01606
Rh8 -0.00059 0.00163 0.03816
Rh9 -0.00011 0.00011 0.00245
Rh10 -0.00063 0.00140 0.03867
Rh11 -0.00027 0.00027 0.01206
Rh12 -0.00007 -0.00017 -0.00127
Rh13 -0.00001 0.00011 -0.00104
Rh14 -0.00231 0.00231 0.00067
Rh15 -0.00012 -0.00022 0.00104
Rh16 0.00008 -0.00008 0.00026
Rh17 0.00005 0.00020 -0.00093
Rh18 0.00044 -0.00044 -0.00042
Rh19 -0.00038 -0.00047 -0.00282
Rh20 -0.00034 -0.00010 0.00164
Rh21 -0.00012 -0.00014 -0.00128
Rh22 0.00006 -0.00006 0.01325
Rh23 -0.00163 0.00059 0.03816
Rh24 -0.00013 0.00013 -0.00076
Rh25 0.00005 -0.00005 -0.00014
Rh26 -0.00140 0.00063 0.03867
Rh27 0.00011 -0.00011 0.01549
Rh28 0.00017 0.00007 -0.00127
Rh29 -0.00011 0.00001 -0.00104
Rh30 0.00675 -0.00675 -0.20864
Rh31 0.00022 0.00012 0.00104
Rh32 -0.00010 0.00010 0.00154
Au1 0.00005 0.00012 -0.00160
Au2 0.00010 -0.00010 -0.00143
Au3 0.00002 -0.00002 0.00142
Au4 -0.00006 0.00006 -0.00461
Au5 0.00003 -0.00015 -0.00044
Au6 0.00010 0.00048 0.00003
Au7 -0.00012 -0.00005 -0.00160
Au8 0.00002 -0.00002 -0.00197
Au9 -0.00048 -0.00010 0.00003
Au10 0.00004 -0.00004 0.00044
Au11 -0.00010 0.00010 0.00390
Au12 0.00015 -0.00003 -0.00044

Rh32 moved by 0.00000 -0.01500 0.00000
Ge1 0.00111 -0.00112 0.00812
Ge2 0.00022 -0.00023 0.00000
Ge3 0.00002 -0.00005 -0.00018
Ge4 -0.00008 0.00004 0.00124
Rh1 -0.00019 -0.00007 -0.00111
Rh2 -0.00070 0.00078 0.00067
Rh3 0.00048 -0.05230 -0.00105
Rh4 0.00008 0.00029 0.00159
Rh5 -0.00029 0.00036 -0.00074
Rh6 0.00008 -0.04065 -0.00193
Rh7 -0.00002 -0.00038 0.00142
Rh8 -0.00019 -0.00018 -0.00083
Rh9 -0.00004 -0.00355 0.00109
Rh10 -0.00020 0.00093 -0.00104
Rh11 -0.00018 0.00044 0.00098
Rh12 -0.00004 -0.00012 0.00027
Rh13 -0.00006 -0.00330 -0.00146
Rh14 0.00000 -0.00040 0.00048
Rh15 -0.00017 -0.00061 0.00017
Rh16 0.00007 -0.05972 0.00083
Rh17 0.00003 0.00026 -0.00112
Rh18 0.00047 -0.00048 -0.00065
Rh19 -0.00033 -0.01311 -0.00299
Rh20 -0.00035 -0.00001 0.00162
Rh21 -0.00010 -0.00758 -0.00019
Rh22 0.00000 -0.00096 0.00125
Rh23 -0.00007 -0.00022 -0.00082
Rh24 -0.00010 -0.00007 -0.00030
Rh25 0.00003 0.00293 0.00190
Rh26 0.00020 0.00050 -0.00101
Rh27 0.00007 0.00006 0.00095
Rh28 0.00013 0.00002 0.00024
Rh29 0.00006 0.00086 -0.00152
Rh30 0.00013 0.00010 0.00063
Rh31 0.00034 0.00081 0.00014
Rh32 -0.00013 0.17666 -0.00037
Au1 0.00005 -0.00013 -0.00164
Au2 0.00011 -0.00033 -0.00156
Au3 0.00002 0.00051 0.00149
Au4 -0.00006 0.00017 -0.00454
Au5 0.00002 -0.00092 -0.00040
Au6 0.00008 0.00045 -0.00003
Au7 -0.00012 0.00027 -0.00164
Au8 0.00000 0.00063 -0.00192
Au9 -0.00046 -0.00026 -0.00004
Au10 0.00004 -0.00063 0.00042
Au11 -0.00009 -0.00004 0.00395
Au12 0.00015 0.00032 -0.00039

Rh32 moved by 0.00000 0.01500 0.00000
Ge1 0.00109 -0.00107 0.00815
Ge2 0.00020 -0.00020 0.00001
Ge3 0.00002 0.00000 -0.00021
Ge4 -0.00008 0.00012 0.00124
Rh1 -0.00026 -0.00007 -0.00113
Rh2 -0.00069 0.00061 0.00064
Rh3 0.00048 0.05302 -0.00103
Rh4 0.00007 0.00039 0.00161
Rh5 -0.00027 0.00020 -0.00071
Rh6 0.00013 0.04091 -0.00190
Rh7 0.00001 0.00039 0.00140
Rh8 -0.00015 0.00024 -0.00081
Rh9 -0.00010 0.00369 0.00112
Rh10 -0.00017 -0.00132 -0.00101
Rh11 -0.00016 -0.00010 0.00096
Rh12 -0.00006 -0.00015 0.00025
Rh13 -0.00009 0.00318 -0.00147
Rh14 -0.00002 0.00041 0.00046
Rh15 -0.00020 -0.00009 0.00012
Rh16 0.00009 0.05956 0.00080
Rh17 0.00011 0.00018 -0.00113
Rh18 0.00046 -0.00045 -0.00064
Rh19 -0.00039 0.01215 -0.00292
Rh20 -0.00034 -0.00014 0.00157
Rh21 -0.00016 0.00737 -0.00022
Rh22 0.00002 0.00094 0.00129
Rh23 0.00001 0.00055 -0.00081
Rh24 -0.00007 0.00025 -0.00029
Rh25 0.00008 -0.00304 0.00184
Rh26 0.00019 -0.00012 -0.00104
Rh27 -0.00003 -0.00010 0.00097
Rh28 0.00014 0.00008 0.00028
Rh29 0.00006 -0.00071 -0.00152
Rh30 0.00004 -0.00028 0.00063
Rh31 0.00037 -0.00045 0.00017
Rh32 -0.00010 -0.17643 -0.00038
Au1 0.00005 0.00037 -0.00164
Au2 0.00008 0.00014 -0.00154
Au3 0.00002 -0.00055 0.00149
Au4 -0.00005 -0.00006 -0.00454
Au5 0.00002 0.00060 -0.00038
Au6 0.00011 0.00050 -0.00004
Au7 -0.00012 -0.00038 -0.00162
Au8 0.00004 -0.00067 -0.00196
Au9 -0.00049 0.00007 -0.00002
Au10 0.00004 0.00055 0.00042
Au11 -0.00011 0.00025 0.00394
Au12 0.00017 -0.00036 -0.00039

Rh32 moved by 0.00061 -0.00061 -0.01498
Ge1 0.00109 -0.00109 0.00799
Ge2 0.00022 -0.00022 -0.00011
Ge3 0.00002 -0.00002 -0.00009
Ge4 -0.00008 0.00008 0.00114
Rh1 -0.00021 -0.00004 -0.00109
Rh2 -0.00070 0.00070 0.00136
Rh3 0.00098 -0.00170 -0.05429
Rh4 0.00007 0.00033 0.00163
Rh5 -0.00027 0.00027 -0.00060
Rh6 0.00038 -0.00166 -0.04107
Rh7 0.00000 0.00000 0.00076
Rh8 -0.00016 -0.00001 -0.00071
Rh9 0.00008 -0.00008 -0.01295
Rh10 -0.00018 -0.00016 0.00025
Rh11 -0.00019 0.00019 0.00208
Rh12 -0.00004 -0.00013 0.00021
Rh13 -0.00012 -0.00020 -0.00145
Rh14 -0.00001 0.00001 0.00073
Rh15 -0.00020 -0.00037 0.00009
Rh16 0.00247 -0.00247 0.00552
Rh17 0.00004 0.00021 -0.00109
Rh18 0.00047 -0.00047 -0.00067
Rh19 0.00170 -0.00098 -0.05429
Rh20 -0.00033 -0.00007 0.00163
Rh21 0.00166 -0.00038 -0.04107
Rh22 0.00006 -0.00006 0.00181
Rh23 0.00001 0.00016 -0.00071
Rh24 -0.00009 0.00009 -0.00043
Rh25 -0.00005 0.00005 -0.01146
Rh26 0.00016 0.00018 0.00025
Rh27 0.00000 0.00000 0.00003
Rh28 0.00013 0.00004 0.00021
Rh29 0.00020 0.00012 -0.00145
Rh30 0.00006 -0.00006 -0.00122
Rh31 0.00037 0.00020 0.00009
Rh32 -0.00728 0.00728 0.21561
Au1 0.00005 0.00012 -0.00161
Au2 0.00009 -0.00009 -0.00662
Au3 -0.00001 0.00001 0.00228
Au4 -0.00005 0.00005 -0.00469
Au5 0.00000 -0.00020 -0.00095
Au6 0.00010 0.00048 -0.00029
Au7 -0.00012 -0.00005 -0.00161
Au8 -0.00002 0.00002 -0.00578
Au9 -0.00048 -0.00010 -0.00029
Au10 0.00006 -0.00006 -0.00035
Au11 -0.00010 0.00010 0.00420
Au12 0.00020 0.00000 -0.00095

Rh32 moved by -0.00061 0.00061 0.01498
Ge1 0.00110 -0.00110 0.00828
Ge2 0.00020 -0.00020 0.00011
Ge3 0.00002 -0.00002 -0.00030
Ge4 -0.00008 0.00008 0.00134
Rh1 -0.00023 -0.00010 -0.00115
Rh2 -0.00069 0.00069 -0.00005
Rh3 -0.00001 0.00268 0.05197
Rh4 0.00007 0.00035 0.00157
Rh5 -0.00029 0.00029 -0.00087
Rh6 -0.00020 0.00171 0.03782
Rh7 -0.00001 0.00001 0.00229
Rh8 -0.00018 0.00007 -0.00092
Rh9 -0.00022 0.00022 0.01466
Rh10 -0.00019 -0.00024 -0.00236
Rh11 -0.00015 0.00015 -0.00017
Rh12 -0.00006 -0.00014 0.00032
Rh13 -0.00003 0.00007 -0.00157
Rh14 -0.00001 0.00001 0.00027
Rh15 -0.00016 -0.00033 0.00019
Rh16 -0.00230 0.00230 -0.00405
Rh17 0.00010 0.00023 -0.00115
Rh18 0.00046 -0.00046 -0.00064
Rh19 -0.00268 0.00001 0.05197
Rh20 -0.00035 -0.00007 0.00157
Rh21 -0.00171 0.00020 0.03782
Rh22 -0.00005 0.00005 0.00078
Rh23 -0.00007 0.00018 -0.00092
Rh24 -0.00008 0.00008 -0.00013
Rh25 0.00018 -0.00018 0.01495
Rh26 0.00024 0.00019 -0.00236
Rh27 0.00003 -0.00003 0.00188
Rh28 0.00014 0.00006 0.00032
Rh29 -0.00007 0.00003 -0.00157
Rh30 0.00012 -0.00012 0.00249
Rh31 0.00033 0.00016 0.00019
Rh32 0.00706 -0.00706 -0.21681
Au1 0.00006 0.00012 -0.00168
Au2 0.00010 -0.00010 0.00358
Au3 0.00004 -0.00004 0.00074
Au4 -0.00005 0.00005 -0.00435
Au5 0.00004 -0.00012 0.00017
Au6 0.00009 0.00048 0.00020
Au7 -0.00012 -0.00006 -0.00168
Au8 0.00005 -0.00005 0.00203
Au9 -0.00048 -0.00009 0.00020
Au10 0.00001 -0.00001 0.00116
Au11 -0.00010 0.00010 0.00371
Au12 0.00012 -0.00004 0.00017

Au1 moved by 0.00000 -0.01500 0.00000
Ge1 0.00110 -0.00135 0.00812
Ge2 0.00021 -0.00021 0.00001
Ge3 0.00002 -0.00004 -0.00019
Ge4 -0.00008 0.00009 0.00124
Rh1 -0.00023 -0.00008 -0.00112
Rh2 -0.00070 0.00107 0.00067
Rh3 0.00049 0.00071 -0.00258
Rh4 0.00007 0.00016 0.00160
Rh5 -0.00027 0.00027 -0.00073
Rh6 0.00010 0.00004 -0.00042
Rh7 -0.00001 0.00001 0.00147
Rh8 -0.00017 -0.00001 -0.00079
Rh9 -0.00007 -0.00011 0.00108
Rh10 -0.00018 -0.00014 -0.00106
Rh11 -0.00017 0.00016 0.00094
Rh12 -0.00005 -0.00011 0.00026
Rh13 -0.00008 -0.00011 -0.00153
Rh14 -0.00001 0.00005 0.00047
Rh15 -0.00018 -0.00039 0.00014
Rh16 0.00007 0.00018 0.00078
Rh17 0.00008 0.00024 -0.00113
Rh18 0.00046 -0.00050 -0.00065
Rh19 -0.00037 -0.00079 -0.00257
Rh20 -0.00035 0.00004 0.00160
Rh21 -0.00014 -0.00002 -0.00042
Rh22 0.00001 -0.00002 0.00139
Rh23 -0.00003 0.00020 -0.00079
Rh24 -0.00009 0.00007 -0.00029
Rh25 0.00007 0.00012 0.00174
Rh26 0.00019 0.00013 -0.00106
Rh27 0.00002 -0.00002 0.00096
Rh28 0.00014 0.00005 0.00027
Rh29 0.00006 0.00013 -0.00153
Rh30 0.00009 -0.00013 0.00060
Rh31 0.00036 0.00024 0.00015
Rh32 -0.00011 -0.00014 -0.00030
Au1 0.00004 0.15884 -0.00143
Au2 0.00010 -0.00034 -0.00157
Au3 0.00002 0.00975 0.00155
Au4 -0.00005 0.01093 -0.00463
Au5 0.00003 0.00138 -0.00042
Au6 0.00010 0.00190 -0.00002
Au7 -0.00011 -0.14729 -0.00164
Au8 0.00001 0.00025 -0.00194
Au9 -0.00048 -0.00091 -0.00004
Au10 0.00004 -0.02029 -0.00028
Au11 -0.00010 -0.01376 0.00447
Au12 0.00015 -0.00024 -0.00040

Au1 moved by 0.00000 0.01500 0.00000
Ge1 0.00110 -0.00084 0.00814
Ge2 0.00021 -0.00021 0.00000
Ge3 0.00002 -0.00001 -0.00018
Ge4 -0.00008 0.00007 0.00124
Rh1 -0.00022 -0.00006 -0.00113
Rh2 -0.00069 0.00032 0.00067
Rh3 0.00047 0.00001 -0.00258
Rh4 0.00008 0.00052 0.00159
Rh5 -0.00029 0.00030 -0.00074
Rh6 0.00010 0.00022 -0.00041
Rh7 0.00000 0.00000 0.00147
Rh8 -0.00016 0.00007 -0.00079
Rh9 -0.00007 0.00026 0.00107
Rh10 -0.00019 -0.00025 -0.00106
Rh11 -0.00016 0.00018 0.00094
Rh12 -0.00004 -0.00016 0.00027
Rh13 -0.00007 -0.00001 -0.00153
Rh14 -0.00001 -0.00004 0.00048
Rh15 -0.00018 -0.00032 0.00014
Rh16 0.00008 -0.00033 0.00078
Rh17 0.00006 0.00021 -0.00110
Rh18 0.00047 -0.00043 -0.00065
Rh19 -0.00035 -0.00017 -0.00258
Rh20 -0.00034 -0.00019 0.00160
Rh21 -0.00012 -0.00019 -0.00042
Rh22 0.00000 0.00000 0.00140
Rh23 -0.00004 0.00014 -0.00079
Rh24 -0.00009 0.00010 -0.00030
Rh25 0.00005 -0.00024 0.00174
Rh26 0.00020 0.00024 -0.00106
Rh27 0.00002 -0.00001 0.00096
Rh28 0.00013 0.00004 0.00026
Rh29 0.00006 0.00003 -0.00153
Rh30 0.00009 -0.00005 0.00060
Rh31 0.00035 0.00012 0.00014
Rh32 -0.00011 0.00037 -0.00031
Au1 0.00006 -0.15860 -0.00138
Au2 0.00009 0.00015 -0.00158
Au3 0.00002 -0.00979 0.00157
Au4 -0.00006 -0.01083 -0.00461
Au5 0.00001 -0.00170 -0.00042
Au6 0.00009 -0.00094 -0.00002
Au7 -0.00012 0.14718 -0.00161
Au8 0.00002 -0.00028 -0.00193
Au9 -0.00047 0.00072 -0.00004
Au10 0.00004 0.02021 -0.00035
Au11 -0.00011 0.01397 0.00442
Au12 0.00017 0.00021 -0.00041

Au1 moved by -0.01500 0.00000 0.00000
Ge1 0.00122 -0.00109 0.00813
Ge2 0.00022 -0.00022 0.00001
Ge3 0.00003 -0.00002 -0.00019
Ge4 -0.00008 0.00008 0.00124
Rh1 -0.00024 -0.00007 -0.00113
Rh2 -0.00123 0.00069 0.00066
Rh3 0.00078 0.00036 -0.00259
Rh4 -0.00002 0.00034 0.00160
Rh5 -0.00028 0.00028 -0.00073
Rh6 0.00007 0.00013 -0.00041
Rh7 0.00001 0.00001 0.00147
Rh8 -0.00018 0.00002 -0.00079
Rh9 0.00009 0.00007 0.00108
Rh10 -0.00014 -0.00020 -0.00106
Rh11 -0.00016 0.00017 0.00094
Rh12 -0.00005 -0.00014 0.00027
Rh13 -0.00015 -0.00006 -0.00153
Rh14 -0.00006 0.00001 0.00047
Rh15 -0.00024 -0.00035 0.00015
Rh16 -0.00025 -0.00008 0.00078
Rh17 0.00008 0.00022 -0.00112
Rh18 0.00050 -0.00046 -0.00065
Rh19 -0.00069 -0.00048 -0.00256
Rh20 -0.00018 -0.00008 0.00160
Rh21 -0.00009 -0.00010 -0.00043
Rh22 0.00000 -0.00001 0.00139
Rh23 -0.00001 0.00017 -0.00079
Rh24 -0.00007 0.00009 -0.00029
Rh25 -0.00010 -0.00006 0.00174
Rh26 0.00015 0.00018 -0.00106
Rh27 0.00002 -0.00001 0.00096
Rh28 0.00012 0.00005 0.00026
Rh29 0.00012 0.00008 -0.00152
Rh30 0.00013 -0.00008 0.00060
Rh31 0.00038 0.00017 0.00015
Rh32 0.00021 0.00011 -0.00030
Au1 0.16775 0.00011 -0.00182
Au2 0.00031 -0.00010 -0.00157
Au3 -0.01749 -0.00001 0.00085
Au4 -0.02405 0.00006 -0.00375
Au5 0.00140 -0.00016 -0.00042
Au6 0.00198 0.00048 -0.00002
Au7 -0.14735 -0.00008 -0.00163
Au8 -0.00022 -0.00002 -0.00195
Au9 -0.00024 -0.00009 -0.00004
Au10 0.00998 -0.00003 0.00047
Au11 0.00809 0.00011 0.00393
Au12 -0.00007 -0.00002 -0.00040

Au1 moved by 0.01500 0.00000 0.00000
Ge1 0.00098 -0.00110 0.00814
Ge2 0.00020 -0.00021 0.00000
Ge3 0.00001 -0.00002 -0.00018
Ge4 -0.00008 0.00008 0.00124
Rh1 -0.00020 -0.00007 -0.00111
Rh2 -0.00016 0.00070 0.00066
Rh3 0.00019 0.00036 -0.00259
Rh4 0.00017 0.00034 0.00160
Rh5 -0.00029 0.00029 -0.00074
Rh6 0.00014 0.00013 -0.00041
Rh7 -0.00002 0.00000 0.00147
Rh8 -0.00016 0.00004 -0.00079
Rh9 -0.00023 0.00007 0.00107
Rh10 -0.00024 -0.00020 -0.00106
Rh11 -0.00017 0.00017 0.00094
Rh12 -0.00005 -0.00013 0.00026
Rh13 0.00000 -0.00006 -0.00153
Rh14 0.00004 0.00001 0.00048
Rh15 -0.00012 -0.00035 0.00014
Rh16 0.00040 -0.00007 0.00078
Rh17 0.00005 0.00022 -0.00113
Rh18 0.00043 -0.00047 -0.00065
Rh19 -0.00004 -0.00049 -0.00256
Rh20 -0.00050 -0.00007 0.00159
Rh21 -0.00017 -0.00010 -0.00042
Rh22 0.00002 0.00000 0.00140
Rh23 -0.00005 0.00016 -0.00079
Rh24 -0.00010 0.00008 -0.00030
Rh25 0.00022 -0.00005 0.00175
Rh26 0.00024 0.00019 -0.00106
Rh27 0.00001 -0.00002 0.00096
Rh28 0.00015 0.00005 0.00027
Rh29 0.00000 0.00007 -0.00153
Rh30 0.00004 -0.00009 0.00060
Rh31 0.00033 0.00019 0.00014
Rh32 -0.00044 0.00011 -0.00031
Au1 -0.16765 0.00013 -0.00191
Au2 -0.00012 -0.00010 -0.00158
Au3 0.01753 -0.00003 0.00093
Au4 0.02394 0.00005 -0.00367
Au5 -0.00136 -0.00016 -0.00042
Au6 -0.00180 0.00048 -0.00002
Au7 0.14711 -0.00003 -0.00166
Au8 0.00025 -0.00002 -0.00194
Au9 -0.00072 -0.00010 -0.00004
Au10 -0.00990 -0.00005 0.00045
Au11 -0.00830 0.00010 0.00391
Au12 0.00039 -0.00002 -0.00040

Au1 moved by 0.00061 -0.00061 -0.01498
Ge1 0.00109 -0.00111 0.00778
Ge2 0.00021 -0.00022 0.00011
Ge3 0.00002 -0.00002 -0.00023
Ge4 -0.00008 0.00007 0.00123
Rh1 -0.00022 -0.00009 -0.00113
Rh2 -0.00068 0.00071 0.00047
Rh3 0.00047 0.00038 -0.00147
Rh4 0.00009 0.00035 0.00156
Rh5 -0.00027 0.00030 -0.00069
Rh6 0.00011 0.00013 -0.00073
Rh7 -0.00001 0.00001 0.00158
Rh8 -0.00016 0.00003 -0.00082
Rh9 -0.00008 0.00007 0.00097
Rh10 -0.00018 -0.00019 -0.00098
Rh11 -0.00017 0.00017 0.00088
Rh12 -0.00006 -0.00013 0.00027
Rh13 -0.00008 -0.00006 -0.00155
Rh14 -0.00001 0.00000 0.00048
Rh15 -0.00018 -0.00035 0.00019
Rh16 0.00008 -0.00006 0.00072
Rh17 0.00006 0.00022 -0.00111
Rh18 0.00046 -0.00045 -0.00066
Rh19 -0.00035 -0.00049 -0.00384
Rh20 -0.00035 -0.00008 0.00146
Rh21 -0.00014 -0.00010 -0.00012
Rh22 0.00002 -0.00002 0.00137
Rh23 -0.00003 0.00017 -0.00073
Rh24 -0.00008 0.00008 -0.00027
Rh25 0.00006 -0.00005 0.00191
Rh26 0.00020 0.00019 -0.00114
Rh27 0.00002 -0.00003 0.00095
Rh28 0.00014 0.00004 0.00023
Rh29 0.00006 0.00007 -0.00151
Rh30 0.00008 -0.00008 0.00056
Rh31 0.00036 0.00019 0.00017
Rh32 -0.00012 0.00010 -0.00027
Au1 -0.00669 0.00655 0.07819
Au2 0.00009 -0.00011 -0.00173
Au3 0.00074 0.00038 -0.02492
Au4 0.00081 0.00047 -0.03568
Au5 -0.00004 -0.00009 -0.00002
Au6 0.00003 0.00053 0.00054
Au7 0.00587 -0.00604 0.03228
Au8 0.00003 -0.00001 -0.00197
Au9 -0.00048 -0.00011 -0.00291
Au10 -0.00037 -0.00088 -0.02904
Au11 -0.00042 -0.00041 -0.01728
Au12 0.00017 -0.00003 -0.00310

Au1 moved by -0.00061 0.00061 0.01498
Ge1 0.00110 -0.00108 0.00847
Ge2 0.00021 -0.00020 -0.00010
Ge3 0.00003 -0.00002 -0.00015
Ge4 -0.00008 0.00009 0.00125
Rh1 -0.00022 -0.00005 -0.00111
Rh2 -0.00071 0.00067 0.00085
Rh3 0.00049 0.00035 -0.00370
Rh4 0.00006 0.00033 0.00164
Rh5 -0.00029 0.00026 -0.00077
Rh6 0.00010 0.00013 -0.00010
Rh7 0.00000 0.00000 0.00136
Rh8 -0.00017 0.00003 -0.00075
Rh9 -0.00007 0.00008 0.00117
Rh10 -0.00019 -0.00020 -0.00113
Rh11 -0.00016 0.00016 0.00101
Rh12 -0.00003 -0.00014 0.00026
Rh13 -0.00008 -0.00006 -0.00151
Rh14 -0.00001 0.00001 0.00048
Rh15 -0.00018 -0.00035 0.00010
Rh16 0.00007 -0.00009 0.00085
Rh17 0.00008 0.00022 -0.00113
Rh18 0.00046 -0.00047 -0.00064
Rh19 -0.00037 -0.00047 -0.00131
Rh20 -0.00034 -0.00007 0.00173
Rh21 -0.00012 -0.00011 -0.00072
Rh22 0.00000 0.00000 0.00141
Rh23 -0.00003 0.00017 -0.00086
Rh24 -0.00009 0.00010 -0.00031
Rh25 0.00005 -0.00006 0.00158
Rh26 0.00020 0.00018 -0.00097
Rh27 0.00002 -0.00001 0.00097
Rh28 0.00013 0.00006 0.00030
Rh29 0.00006 0.00008 -0.00154
Rh30 0.00010 -0.00009 0.00064
Rh31 0.00035 0.00017 0.00012
Rh32 -0.00011 0.00012 -0.00035
Au1 0.00683 -0.00628 -0.08141
Au2 0.00010 -0.00009 -0.00142
Au3 -0.00061 -0.00039 0.02654
Au4 -0.00104 -0.00039 0.02828
Au5 0.00007 -0.00022 -0.00081
Au6 0.00016 0.00042 -0.00059
Au7 -0.00611 0.00593 -0.03556
Au8 0.00001 -0.00003 -0.00190
Au9 -0.00047 -0.00007 0.00284
Au10 0.00042 0.00070 0.02831
Au11 0.00023 0.00069 0.02638
Au12 0.00015 -0.00001 0.00231

Au2 moved by 0.00000 -0.01500 0.00000
Ge1 0.00112 -0.00107 0.00813
Ge2 0.00019 -0.00022 0.00000
Ge3 0.00002 -0.00001 -0.00019
Ge4 -0.00007 0.00008 0.00124
Rh1 -0.00021 -0.00007 -0.00112
Rh2 -0.00071 0.00049 0.00065
Rh3 0.00048 0.00507 -0.00251
Rh4 0.00009 0.00029 0.00160
Rh5 -0.00029 0.00026 -0.00074
Rh6 0.00012 0.00015 -0.00042
Rh7 0.00001 0.00011 0.00146
Rh8 -0.00018 0.00009 -0.00078
Rh9 -0.00008 -0.00032 0.00107
Rh10 -0.00019 -0.00031 -0.00106
Rh11 -0.00016 0.00023 0.00094
Rh12 -0.00004 -0.00016 0.00026
Rh13 -0.00007 0.00017 -0.00152
Rh14 -0.00001 -0.00002 0.00047
Rh15 -0.00020 -0.00037 0.00014
Rh16 0.00006 0.00009 0.00077
Rh17 0.00004 0.00023 -0.00112
Rh18 0.00046 -0.00049 -0.00064
Rh19 -0.00035 -0.03187 -0.00355
Rh20 -0.00033 -0.00003 0.00159
Rh21 -0.00012 -0.00109 -0.00042
Rh22 -0.00002 -0.00014 0.00140
Rh23 -0.00003 0.00016 -0.00079
Rh24 -0.00007 0.00009 -0.00028
Rh25 0.00003 -0.00017 0.00175
Rh26 0.00021 0.00017 -0.00106
Rh27 0.00002 -0.00007 0.00096
Rh28 0.00013 0.00010 0.00027
Rh29 0.00007 0.00026 -0.00153
Rh30 0.00009 -0.00004 0.00061
Rh31 0.00035 0.00012 0.00014
Rh32 -0.00010 -0.00012 -0.00034
Au1 0.00005 -0.00012 -0.00163
Au2 0.00009 0.18672 -0.00121
Au3 0.00003 0.00144 0.00150
Au4 -0.00005 0.00037 -0.00453
Au5 0.00003 0.00931 -0.00045
Au6 0.00009 0.00026 -0.00005
Au7 -0.00011 0.00016 -0.00164
Au8 0.00001 -0.14963 -0.00202
Au9 -0.00049 -0.00005 -0.00004
Au10 0.00003 -0.00019 0.00041
Au11 -0.00011 -0.00017 0.00396
Au12 0.00016 -0.01970 0.00032

Au2 moved by 0.00000 0.01500 0.00000
Ge1 0.00107 -0.00112 0.00813
Ge2 0.00023 -0.00020 0.00001
Ge3 0.00002 -0.00004 -0.00018
Ge4 -0.00009 0.00008 0.00124
Rh1 -0.00024 -0.00007 -0.00113
Rh2 -0.00068 0.00090 0.00068
Rh3 0.00048 -0.00434 -0.00250
Rh4 0.00006 0.00039 0.00160
Rh5 -0.00028 0.00031 -0.00073
Rh6 0.00008 0.00011 -0.00043
Rh7 -0.00002 -0.00010 0.00148
Rh8 -0.00016 -0.00002 -0.00080
Rh9 -0.00006 0.00046 0.00107
Rh10 -0.00018 -0.00009 -0.00106
Rh11 -0.00017 0.00010 0.00094
Rh12 -0.00005 -0.00011 0.00027
Rh13 -0.00008 -0.00029 -0.00153
Rh14 -0.00001 0.00003 0.00048
Rh15 -0.00016 -0.00034 0.00014
Rh16 0.00009 -0.00024 0.00077
Rh17 0.00010 0.00021 -0.00112
Rh18 0.00047 -0.00044 -0.00066
Rh19 -0.00037 0.03091 -0.00354
Rh20 -0.00035 -0.00011 0.00160
Rh21 -0.00014 0.00089 -0.00040
Rh22 0.00003 0.00012 0.00137
Rh23 -0.00004 0.00017 -0.00079
Rh24 -0.00011 0.00008 -0.00030
Rh25 0.00008 0.00006 0.00175
Rh26 0.00018 0.00020 -0.00105
Rh27 0.00001 0.00003 0.00097
Rh28 0.00014 -0.00001 0.00026
Rh29 0.00005 -0.00011 -0.00153
Rh30 0.00008 -0.00013 0.00059
Rh31 0.00035 0.00024 0.00015
Rh32 -0.00013 0.00035 -0.00036
Au1 0.00005 0.00036 -0.00163
Au2 0.00010 -0.18691 -0.00122
Au3 0.00001 -0.00148 0.00150
Au4 -0.00006 -0.00027 -0.00454
Au5 0.00001 -0.00963 -0.00043
Au6 0.00010 0.00070 -0.00004
Au7 -0.00012 -0.00027 -0.00164
Au8 0.00003 0.14960 -0.00199
Au9 -0.00047 -0.00013 -0.00005
Au10 0.00005 0.00011 0.00041
Au11 -0.00010 0.00038 0.00395
Au12 0.00016 0.01966 0.00026

Au2 moved by 0.00061 -0.00061 -0.01498
Ge1 0.00110 -0.00110 0.00826
Ge2 0.00021 -0.00021 0.00003
Ge3 0.00002 -0.00002 -0.00003
Ge4 -0.00008 0.00008 0.00116
Rh1 -0.00021 -0.00005 -0.00113
Rh2 -0.00067 0.00067 0.00000
Rh3 0.00184 0.00057 -0.04093
Rh4 0.00007 0.00034 0.00157
Rh5 -0.00028 0.00028 -0.00070
Rh6 0.00014 0.00012 -0.00021
Rh7 -0.00001 0.00001 0.00152
Rh8 -0.00017 0.00002 -0.00079
Rh9 -0.00005 0.00005 0.00043
Rh10 -0.00019 -0.00021 -0.00102
Rh11 -0.00018 0.00018 0.00110
Rh12 -0.00004 -0.00013 0.00027
Rh13 -0.00008 -0.00005 -0.00153
Rh14 -0.00002 0.00002 0.00058
Rh15 -0.00017 -0.00036 0.00011
Rh16 0.00004 -0.00004 -0.00323
Rh17 0.00005 0.00021 -0.00113
Rh18 0.00046 -0.00046 -0.00069
Rh19 -0.00057 -0.00184 -0.04093
Rh20 -0.00034 -0.00007 0.00157
Rh21 -0.00012 -0.00014 -0.00021
Rh22 0.00001 -0.00001 0.00122
Rh23 -0.00002 0.00017 -0.00079
Rh24 -0.00010 0.00010 -0.00040
Rh25 0.00005 -0.00005 0.00259
Rh26 0.00021 0.00019 -0.00102
Rh27 0.00002 -0.00002 0.00085
Rh28 0.00013 0.00004 0.00027
Rh29 0.00005 0.00008 -0.00153
Rh30 0.00009 -0.00009 0.00045
Rh31 0.00036 0.00017 0.00011
Rh32 -0.00009 0.00009 -0.00552
Au1 0.00005 0.00011 -0.00179
Au2 -0.00752 0.00752 0.10944
Au3 -0.00004 0.00004 0.00202
Au4 -0.00007 0.00007 -0.00375
Au5 0.00074 0.00020 -0.02758
Au6 0.00008 0.00046 0.00005
Au7 -0.00011 -0.00005 -0.00179
Au8 0.00611 -0.00611 0.02971
Au9 -0.00046 -0.00008 0.00005
Au10 0.00005 -0.00005 -0.00247
Au11 -0.00009 0.00009 0.00336
Au12 -0.00020 -0.00074 -0.02758

Au2 moved by -0.00061 0.00061 0.01498
Ge1 0.00110 -0.00110 0.00801
Ge2 0.00021 -0.00021 -0.00002
Ge3 0.00002 -0.00002 -0.00035
Ge4 -0.00008 0.00008 0.00133
Rh1 -0.00024 -0.00009 -0.00112
Rh2 -0.00072 0.00072 0.00133
Rh3 -0.00073 0.00018 0.03400
Rh4 0.00008 0.00034 0.00163
Rh5 -0.00029 0.00029 -0.00077
Rh6 0.00007 0.00014 -0.00061
Rh7 0.00000 0.00000 0.00141
Rh8 -0.00016 0.00004 -0.00079
Rh9 -0.00009 0.00009 0.00169
Rh10 -0.00018 -0.00019 -0.00110
Rh11 -0.00016 0.00016 0.00079
Rh12 -0.00006 -0.00014 0.00026
Rh13 -0.00007 -0.00007 -0.00151
Rh14 0.00001 -0.00001 0.00038
Rh15 -0.00018 -0.00034 0.00018
Rh16 0.00011 -0.00011 0.00475
Rh17 0.00009 0.00024 -0.00112
Rh18 0.00047 -0.00047 -0.00061
Rh19 -0.00018 0.00073 0.03400
Rh20 -0.00034 -0.00008 0.00163
Rh21 -0.00014 -0.00007 -0.00061
Rh22 0.00001 -0.00001 0.00156
Rh23 -0.00004 0.00016 -0.00079
Rh24 -0.00008 0.00008 -0.00018
Rh25 0.00006 -0.00006 0.00089
Rh26 0.00019 0.00018 -0.00110
Rh27 0.00002 -0.00002 0.00107
Rh28 0.00014 0.00006 0.00026
Rh29 0.00007 0.00007 -0.00151
Rh30 0.00008 -0.00008 0.00074
Rh31 0.00034 0.00018 0.00018
Rh32 -0.00013 0.00013 0.00468
Au1 0.00006 0.00013 -0.00148
Au2 0.00765 -0.00765 -0.11173
Au3 0.00008 -0.00008 0.00100
Au4 -0.00004 0.00004 -0.00534
Au5 -0.00080 -0.00055 0.02827
Au6 0.00011 0.00049 -0.00014
Au7 -0.00013 -0.00006 -0.00148
Au8 -0.00608 0.00608 -0.03365
Au9 -0.00049 -0.00011 -0.00014
Au10 0.00003 -0.00003 0.00327
Au11 -0.00011 0.00011 0.00456
Au12 0.00055 0.00080 0.02827

Au3 moved by 0.00000 -0.01500 0.00000
Ge1 0.00110 -0.00106 0.00812
Ge2 0.00021 -0.00019 0.00001
Ge3 0.00002 -0.00002 -0.00018
Ge4 -0.00008 0.00008 0.00124
Rh1 -0.00022 -0.00005 -0.00113
Rh2 -0.00070 0.00007 0.00066
Rh3 0.00048 -0.00023 -0.00257
Rh4 0.00008 0.00043 0.00159
Rh5 -0.00029 0.00030 -0.00073
Rh6 0.00010 0.00007 -0.00042
Rh7 -0.00001 0.00004 0.00148
Rh8 -0.00017 -0.00001 -0.00079
Rh9 -0.00007 0.00010 0.00107
Rh10 -0.00018 -0.00019 -0.00106
Rh11 -0.00017 0.00015 0.00095
Rh12 -0.00005 -0.00013 0.00026
Rh13 -0.00008 0.00000 -0.00153
Rh14 -0.00001 -0.00004 0.00048
Rh15 -0.00017 -0.00037 0.00014
Rh16 0.00007 -0.00066 0.00078
Rh17 0.00008 0.00021 -0.00112
Rh18 0.00046 -0.00047 -0.00064
Rh19 -0.00036 0.00020 -0.00259
Rh20 -0.00035 -0.00014 0.00160
Rh21 -0.00013 -0.00008 -0.00041
Rh22 0.00002 -0.00003 0.00138
Rh23 -0.00002 0.00021 -0.00079
Rh24 -0.00009 0.00011 -0.00030
Rh25 0.00006 -0.00010 0.00175
Rh26 0.00019 0.00016 -0.00106
Rh27 0.00001 -0.00001 0.00096
Rh28 0.00014 0.00004 0.00027
Rh29 0.00006 0.00001 -0.00153
Rh30 0.00009 -0.00003 0.00060
Rh31 0.00035 0.00018 0.00014
Rh32 -0.00011 0.00065 -0.00030
Au1 0.00006 0.00989 -0.00171
Au2 0.00010 0.00137 -0.00159
Au3 0.00000 0.16290 0.00145
Au4 -0.00005 0.00141 -0.00452
Au5 0.00002 0.00985 -0.00035
Au6 0.00009 0.00027 -0.00003
Au7 -0.00012 -0.01756 -0.00097
Au8 0.00001 -0.00021 -0.00194
Au9 -0.00047 0.00062 -0.00004
Au10 0.00002 -0.14716 0.00048
Au11 -0.00010 -0.00007 0.00396
Au12 0.00017 -0.02049 -0.00108

Au3 moved by 0.00000 0.01500 0.00000
Ge1 0.00110 -0.00113 0.00814
Ge2 0.00021 -0.00023 0.00000
Ge3 0.00002 -0.00002 -0.00019
Ge4 -0.00008 0.00008 0.00124
Rh1 -0.00022 -0.00009 -0.00112
Rh2 -0.00069 0.00131 0.00064
Rh3 0.00048 0.00096 -0.00257
Rh4 0.00007 0.00025 0.00161
Rh5 -0.00027 0.00026 -0.00073
Rh6 0.00010 0.00019 -0.00042
Rh7 0.00000 -0.00003 0.00146
Rh8 -0.00017 0.00007 -0.00079
Rh9 -0.00008 0.00004 0.00107
Rh10 -0.00019 -0.00020 -0.00105
Rh11 -0.00017 0.00019 0.00094
Rh12 -0.00005 -0.00014 0.00027
Rh13 -0.00007 -0.00012 -0.00153
Rh14 -0.00001 0.00005 0.00047
Rh15 -0.00019 -0.00033 0.00015
Rh16 0.00008 0.00051 0.00078
Rh17 0.00006 0.00024 -0.00112
Rh18 0.00047 -0.00045 -0.00065
Rh19 -0.00036 -0.00116 -0.00259
Rh20 -0.00034 0.00000 0.00160
Rh21 -0.00013 -0.00012 -0.00041
Rh22 0.00000 0.00001 0.00140
Rh23 -0.00004 0.00012 -0.00079
Rh24 -0.00008 0.00007 -0.00029
Rh25 0.00006 -0.00001 0.00174
Rh26 0.00020 0.00021 -0.00106
Rh27 0.00003 -0.00003 0.00096
Rh28 0.00013 0.00005 0.00026
Rh29 0.00007 0.00014 -0.00153
Rh30 0.00009 -0.00014 0.00060
Rh31 0.00036 0.00018 0.00015
Rh32 -0.00011 -0.00042 -0.00030
Au1 0.00004 -0.00965 -0.00168
Au2 0.00009 -0.00156 -0.00159
Au3 0.00003 -0.16294 0.00153
Au4 -0.00006 -0.00131 -0.00451
Au5 0.00002 -0.01017 -0.00031
Au6 0.00009 0.00069 -0.00004
Au7 -0.00012 0.01745 -0.00105
Au8 0.00002 0.00017 -0.00194
Au9 -0.00048 -0.00081 -0.00004
Au10 0.00006 0.14708 0.00051
Au11 -0.00010 0.00028 0.00396
Au12 0.00015 0.02046 -0.00115

Au3 moved by 0.00061 -0.00061 -0.01498
Ge1 0.00110 -0.00110 0.00832
Ge2 0.00020 -0.00020 -0.00009
Ge3 0.00003 -0.00003 -0.00019
Ge4 -0.00008 0.00008 0.00120
Rh1 -0.00022 -0.00007 -0.00111
Rh2 -0.00068 0.00068 -0.00049
Rh3 0.00046 0.00035 -0.00250
Rh4 0.00008 0.00034 0.00165
Rh5 -0.00028 0.00028 -0.00072
Rh6 0.00010 0.00012 -0.00034
Rh7 -0.00001 0.00001 0.00139
Rh8 -0.00016 0.00004 -0.00079
Rh9 -0.00007 0.00007 0.00144
Rh10 -0.00019 -0.00020 -0.00104
Rh11 -0.00016 0.00016 0.00098
Rh12 -0.00006 -0.00013 0.00028
Rh13 -0.00007 -0.00006 -0.00159
Rh14 -0.00001 0.00001 0.00040
Rh15 -0.00017 -0.00035 0.00010
Rh16 0.00009 -0.00009 -0.00026
Rh17 0.00007 0.00022 -0.00111
Rh18 0.00047 -0.00047 -0.00062
Rh19 -0.00035 -0.00046 -0.00250
Rh20 -0.00034 -0.00008 0.00165
Rh21 -0.00012 -0.00010 -0.00034
Rh22 0.00000 0.00000 0.00142
Rh23 -0.00004 0.00016 -0.00079
Rh24 -0.00010 0.00010 -0.00027
Rh25 0.00005 -0.00005 0.00146
Rh26 0.00020 0.00019 -0.00104
Rh27 0.00001 -0.00001 0.00102
Rh28 0.00013 0.00006 0.00028
Rh29 0.00006 0.00007 -0.00159
Rh30 0.00010 -0.00010 0.00067
Rh31 0.00035 0.00017 0.00010
Rh32 -0.00013 0.00013 0.00048
Au1 0.00068 0.00049 -0.02669
Au2 0.00003 -0.00003 -0.00108
Au3 -0.00655 0.00655 0.08346
Au4 -0.00011 0.00011 -0.00369
Au5 0.00087 0.00026 -0.03037
Au6 0.00007 0.00047 -0.00011
Au7 -0.00049 -0.00068 -0.02669
Au8 0.00002 -0.00002 -0.00499
Au9 -0.00047 -0.00007 -0.00011
Au10 0.00601 -0.00601 0.03390
Au11 -0.00010 0.00010 0.00124
Au12 -0.00026 -0.00087 -0.03037

Au3 moved by -0.00061 0.00061 0.01498
Ge1 0.00110 -0.00110 0.00795
Ge2 0.00022 -0.00022 0.00010
Ge3 0.00002 -0.00002 -0.00018
Ge4 -0.00008 0.00008 0.00128
Rh1 -0.00023 -0.00007 -0.00113
Rh2 -0.00071 0.00071 0.00180
Rh3 0.00050 0.00038 -0.00266
Rh4 0.00007 0.00035 0.00155
Rh5 -0.00029 0.00029 -0.00075
Rh6 0.00010 0.00014 -0.00050
Rh7 0.00000 0.00000 0.00155
Rh8 -0.00017 0.00003 -0.00079
Rh9 -0.00007 0.00007 0.00071
Rh10 -0.00018 -0.00020 -0.00108
Rh11 -0.00018 0.00018 0.00090
Rh12 -0.00004 -0.00014 0.00025
Rh13 -0.00008 -0.00006 -0.00147
Rh14 0.00000 0.00000 0.00055
Rh15 -0.00018 -0.00035 0.00019
Rh16 0.00006 -0.00006 0.00181
Rh17 0.00007 0.00023 -0.00113
Rh18 0.00046 -0.00046 -0.00067
Rh19 -0.00038 -0.00050 -0.00266
Rh20 -0.00035 -0.00007 0.00155
Rh21 -0.00014 -0.00010 -0.00050
Rh22 0.00001 -0.00001 0.00137
Rh23 -0.00003 0.00017 -0.00079
Rh24 -0.00008 0.00008 -0.00031
Rh25 0.00007 -0.00007 0.00202
Rh26 0.00020 0.00018 -0.00108
Rh27 0.00003 -0.00003 0.00090
Rh28 0.00014 0.00004 0.00025
Rh29 0.00006 0.00008 -0.00147
Rh30 0.00008 -0.00008 0.00053
Rh31 0.00035 0.00018 0.00019
Rh32 -0.00009 0.00009 -0.00107
Au1 -0.00066 -0.00028 0.02477
Au2 0.00015 -0.00015 -0.00210
Au3 0.00659 -0.00659 -0.08011
Au4 0.00000 0.00000 -0.00534
Au5 -0.00073 -0.00055 0.02802
Au6 0.00011 0.00049 0.00003
Au7 0.00028 0.00066 0.02477
Au8 0.00001 -0.00001 0.00111
Au9 -0.00049 -0.00011 0.00003
Au10 -0.00595 0.00595 -0.03307
Au11 -0.00011 0.00011 0.00667
Au12 0.00055 0.00073 0.02802

Au4 moved by 0.00000 -0.01500 0.00000
Ge1 0.00109 0.00002 0.00816
Ge2 0.00021 -0.00008 0.00000
Ge3 0.00002 0.00001 -0.00018
Ge4 -0.00008 0.00007 0.00124
Rh1 -0.00023 -0.00005 -0.00112
Rh2 -0.00069 0.00071 0.00066
Rh3 0.00048 0.00010 -0.00257
Rh4 0.00008 0.00055 0.00160
Rh5 -0.00028 0.00032 -0.00073
Rh6 0.00011 0.00032 -0.00042
Rh7 -0.00001 -0.00005 0.00147
Rh8 -0.00016 0.00011 -0.00079
Rh9 -0.00007 0.00024 0.00108
Rh10 -0.00019 -0.00031 -0.00105
Rh11 -0.00016 0.00021 0.00095
Rh12 -0.00005 -0.00016 0.00028
Rh13 -0.00008 -0.00007 -0.00153
Rh14 -0.00001 -0.00004 0.00048
Rh15 -0.00017 -0.00029 0.00014
Rh16 0.00009 -0.00019 0.00079
Rh17 0.00008 0.00020 -0.00113
Rh18 0.00046 -0.00051 -0.00065
Rh19 -0.00037 -0.00027 -0.00258
Rh20 -0.00034 -0.00029 0.00159
Rh21 -0.00014 -0.00028 -0.00042
Rh22 0.00002 0.00007 0.00139
Rh23 -0.00003 0.00011 -0.00079
Rh24 -0.00009 0.00009 -0.00029
Rh25 0.00007 -0.00025 0.00174
Rh26 0.00020 0.00029 -0.00106
Rh27 0.00000 -0.00005 0.00096
Rh28 0.00013 0.00004 0.00025
Rh29 0.00005 0.00006 -0.00153
Rh30 0.00008 -0.00005 0.00059
Rh31 0.00036 0.00010 0.00014
Rh32 -0.00012 0.00023 -0.00030
Au1 0.00006 0.01100 -0.00155
Au2 0.00010 0.00023 -0.00157
Au3 0.00002 0.00134 0.00148
Au4 -0.00006 0.15988 -0.00462
Au5 0.00002 -0.00064 -0.00040
Au6 0.00011 0.01083 -0.00008
Au7 -0.00012 -0.02405 -0.00240
Au8 0.00002 -0.00033 -0.00194
Au9 -0.00048 -0.01451 0.00048
Au10 0.00004 -0.00031 0.00041
Au11 -0.00013 -0.14484 0.00424
Au12 0.00016 0.00050 -0.00041

Au4 moved by 0.00000 0.01500 0.00000
Ge1 0.00110 -0.00222 0.00812
Ge2 0.00021 -0.00034 0.00001
Ge3 0.00002 -0.00005 -0.00019
Ge4 -0.00008 0.00009 0.00124
Rh1 -0.00022 -0.00009 -0.00112
Rh2 -0.00070 0.00068 0.00067
Rh3 0.00048 0.00063 -0.00257
Rh4 0.00007 0.00013 0.00159
Rh5 -0.00028 0.00025 -0.00074
Rh6 0.00010 -0.00006 -0.00042
Rh7 0.00000 0.00006 0.00147
Rh8 -0.00017 -0.00005 -0.00079
Rh9 -0.00007 -0.00009 0.00107
Rh10 -0.00018 -0.00009 -0.00106
Rh11 -0.00017 0.00012 0.00093
Rh12 -0.00005 -0.00011 0.00025
Rh13 -0.00007 -0.00006 -0.00153
Rh14 -0.00001 0.00006 0.00047
Rh15 -0.00019 -0.00042 0.00015
Rh16 0.00006 0.00004 0.00077
Rh17 0.00006 0.00024 -0.00111
Rh18 0.00046 -0.00042 -0.00064
Rh19 -0.00036 -0.00069 -0.00259
Rh20 -0.00034 0.00014 0.00160
Rh21 -0.00012 0.00007 -0.00041
Rh22 0.00000 -0.00009 0.00139
Rh23 -0.00004 0.00023 -0.00079
Rh24 -0.00008 0.00008 -0.00029
Rh25 0.00005 0.00013 0.00175
Rh26 0.00020 0.00008 -0.00106
Rh27 0.00004 0.00002 0.00096
Rh28 0.00013 0.00006 0.00028
Rh29 0.00007 0.00009 -0.00153
Rh30 0.00009 -0.00012 0.00061
Rh31 0.00035 0.00026 0.00015
Rh32 -0.00011 0.00000 -0.00029
Au1 0.00005 -0.01076 -0.00153
Au2 0.00009 -0.00042 -0.00157
Au3 0.00002 -0.00138 0.00148
Au4 -0.00005 -0.15977 -0.00454
Au5 0.00002 0.00032 -0.00040
Au6 0.00008 -0.00988 -0.00006
Au7 -0.00012 0.02395 -0.00250
Au8 0.00002 0.00029 -0.00193
Au9 -0.00048 0.01432 0.00044
Au10 0.00004 0.00023 0.00040
Au11 -0.00008 0.14505 0.00427
Au12 0.00016 -0.00053 -0.00040

Au4 moved by 0.00061 -0.00061 -0.01498
Ge1 0.00106 -0.00106 0.00695
Ge2 0.00020 -0.00020 0.00000
Ge3 0.00002 -0.00002 -0.00021
Ge4 -0.00008 0.00008 0.00122
Rh1 -0.00023 -0.00007 -0.00091
Rh2 -0.00068 0.00068 -0.00027
Rh3 0.00047 0.00035 -0.00264
Rh4 0.00008 0.00036 0.00069
Rh5 -0.00029 0.00029 -0.00079
Rh6 0.00011 0.00014 -0.00044
Rh7 -0.00001 0.00001 0.00128
Rh8 -0.00017 0.00003 -0.00087
Rh9 -0.00008 0.00008 0.00138
Rh10 -0.00019 -0.00020 -0.00111
Rh11 -0.00017 0.00017 0.00102
Rh12 -0.00004 -0.00014 0.00021
Rh13 -0.00008 -0.00006 -0.00157
Rh14 0.00001 -0.00001 0.00059
Rh15 -0.00018 -0.00035 0.00010
Rh16 0.00008 -0.00008 0.00101
Rh17 0.00007 0.00023 -0.00091
Rh18 0.00047 -0.00047 -0.00032
Rh19 -0.00035 -0.00047 -0.00264
Rh20 -0.00036 -0.00008 0.00069
Rh21 -0.00014 -0.00011 -0.00044
Rh22 0.00001 -0.00001 0.00163
Rh23 -0.00003 0.00017 -0.00087
Rh24 -0.00008 0.00008 -0.00020
Rh25 0.00006 -0.00006 0.00141
Rh26 0.00020 0.00019 -0.00111
Rh27 0.00002 -0.00002 0.00104
Rh28 0.00014 0.00004 0.00021
Rh29 0.00006 0.00008 -0.00157
Rh30 0.00007 -0.00007 0.00067
Rh31 0.00035 0.00018 0.00010
Rh32 -0.00012 0.00012 -0.00048
Au1 0.00105 0.00056 -0.03446
Au2 0.00008 -0.00008 -0.00078
Au3 -0.00004 0.00004 0.00231
Au4 -0.00650 0.00650 0.07668
Au5 0.00000 -0.00018 -0.00073
Au6 0.00060 0.00088 -0.02138
Au7 -0.00056 -0.00105 -0.03446
Au8 0.00004 -0.00004 -0.00236
Au9 -0.00088 -0.00060 -0.02138
Au10 0.00005 -0.00005 -0.00228
Au11 0.00577 -0.00577 0.03671
Au12 0.00018 0.00000 -0.00073

Au4 moved by -0.00061 0.00061 0.01498
Ge1 0.00114 -0.00114 0.00933
Ge2 0.00022 -0.00022 0.00002
Ge3 0.00003 -0.00003 -0.00016
Ge4 -0.00008 0.00008 0.00127
Rh1 -0.00022 -0.00007 -0.00134
Rh2 -0.00070 0.00070 0.00150
Rh3 0.00049 0.00037 -0.00251
Rh4 0.00007 0.00032 0.00250
Rh5 -0.00027 0.00027 -0.00067
Rh6 0.00009 0.00012 -0.00039
Rh7 0.00000 0.00000 0.00166
Rh8 -0.00017 0.00003 -0.00071
Rh9 -0.00007 0.00007 0.00076
Rh10 -0.00018 -0.00019 -0.00100
Rh11 -0.00016 0.00016 0.00086
Rh12 -0.00006 -0.00013 0.00032
Rh13 -0.00007 -0.00006 -0.00149
Rh14 -0.00002 0.00002 0.00036
Rh15 -0.00018 -0.00035 0.00019
Rh16 0.00007 -0.00007 0.00054
Rh17 0.00007 0.00022 -0.00134
Rh18 0.00045 -0.00045 -0.00098
Rh19 -0.00037 -0.00049 -0.00251
Rh20 -0.00032 -0.00007 0.00250
Rh21 -0.00012 -0.00009 -0.00039
Rh22 0.00000 0.00000 0.00115
Rh23 -0.00003 0.00017 -0.00071
Rh24 -0.00009 0.00009 -0.00038
Rh25 0.00005 -0.00005 0.00208
Rh26 0.00019 0.00018 -0.00100
Rh27 0.00001 -0.00001 0.00088
Rh28 0.00013 0.00006 0.00032
Rh29 0.00006 0.00007 -0.00149
Rh30 0.00010 -0.00010 0.00053
Rh31 0.00035 0.00018 0.00019
Rh32 -0.00011 0.00011 -0.00013
Au1 -0.00082 -0.00029 0.02950
Au2 0.00011 -0.00011 -0.00237
Au3 0.00007 -0.00007 0.00065
Au4 0.00640 -0.00640 -0.08455
Au5 0.00004 -0.00014 -0.00006
Au6 -0.00049 0.00005 0.02245
Au7 0.00029 0.00082 0.02950
Au8 0.00000 0.00000 -0.00151
Au9 -0.00005 0.00049 0.02245
Au10 0.00003 -0.00003 0.00307
Au11 -0.00603 0.00603 -0.02881
Au12 0.00014 -0.00004 -0.00006

Au5 moved by 0.00000 -0.01500 0.00000
Ge1 0.00110 -0.00111 0.00812
Ge2 0.00021 -0.00020 0.00000
Ge3 0.00002 -0.00001 -0.00019
Ge4 -0.00008 0.00009 0.00124
Rh1 -0.00023 -0.00009 -0.00113
Rh2 -0.00070 0.00107 0.00067
Rh3 0.00049 0.00251 -0.00260
Rh4 0.00008 0.00038 0.00159
Rh5 -0.00029 0.00029 -0.00073
Rh6 0.00010 0.00016 -0.00041
Rh7 -0.00001 -0.00006 0.00147
Rh8 -0.00017 0.00014 -0.00078
Rh9 -0.00007 0.00024 0.00107
Rh10 -0.00018 -0.00037 -0.00105
Rh11 -0.00017 0.00026 0.00094
Rh12 -0.00004 -0.00016 0.00027
Rh13 -0.00008 -0.00004 -0.00153
Rh14 -0.00001 0.00003 0.00048
Rh15 -0.00018 -0.00029 0.00014
Rh16 0.00008 0.00032 0.00078
Rh17 0.00007 0.00022 -0.00110
Rh18 0.00047 -0.00046 -0.00065
Rh19 -0.00036 -0.00098 -0.00256
Rh20 -0.00034 -0.00007 0.00160
Rh21 -0.00013 -0.00025 -0.00042
Rh22 0.00001 0.00009 0.00139
Rh23 -0.00002 0.00003 -0.00079
Rh24 -0.00009 0.00013 -0.00029
Rh25 0.00006 -0.00022 0.00174
Rh26 0.00019 0.00028 -0.00106
Rh27 0.00001 -0.00005 0.00096
Rh28 0.00013 0.00004 0.00027
Rh29 0.00006 0.00009 -0.00152
Rh30 0.00009 -0.00007 0.00059
Rh31 0.00036 0.00007 0.00014
Rh32 -0.00012 -0.00065 -0.00032
Au1 0.00006 0.00166 -0.00162
Au2 0.00010 0.00937 -0.00153
Au3 0.00003 0.00999 0.00143
Au4 -0.00005 -0.00042 -0.00453
Au5 0.00001 0.16303 -0.00038
Au6 0.00010 0.00098 -0.00004
Au7 -0.00013 -0.00028 -0.00163
Au8 0.00002 -0.02011 -0.00256
Au9 -0.00049 -0.00057 -0.00005
Au10 0.00005 -0.01778 0.00105
Au11 -0.00010 0.00057 0.00396
Au12 0.00016 -0.14781 -0.00041

Au5 moved by 0.00000 0.01500 0.00000
Ge1 0.00110 -0.00109 0.00813
Ge2 0.00021 -0.00022 0.00001
Ge3 0.00002 -0.00004 -0.00019
Ge4 -0.00008 0.00007 0.00124
Rh1 -0.00022 -0.00005 -0.00112
Rh2 -0.00069 0.00032 0.00066
Rh3 0.00048 -0.00178 -0.00261
Rh4 0.00007 0.00031 0.00161
Rh5 -0.00027 0.00027 -0.00073
Rh6 0.00010 0.00009 -0.00042
Rh7 0.00000 0.00007 0.00147
Rh8 -0.00017 -0.00007 -0.00080
Rh9 -0.00007 -0.00009 0.00108
Rh10 -0.00019 -0.00002 -0.00106
Rh11 -0.00016 0.00008 0.00094
Rh12 -0.00005 -0.00010 0.00027
Rh13 -0.00007 -0.00008 -0.00153
Rh14 -0.00001 -0.00002 0.00048
Rh15 -0.00018 -0.00041 0.00015
Rh16 0.00007 -0.00047 0.00078
Rh17 0.00007 0.00023 -0.00114
Rh18 0.00046 -0.00047 -0.00064
Rh19 -0.00036 0.00002 -0.00257
Rh20 -0.00034 -0.00007 0.00159
Rh21 -0.00013 0.00005 -0.00042
Rh22 0.00001 -0.00010 0.00139
Rh23 -0.00004 0.00031 -0.00079
Rh24 -0.00008 0.00004 -0.00030
Rh25 0.00005 0.00010 0.00174
Rh26 0.00021 0.00009 -0.00106
Rh27 0.00003 0.00001 0.00096
Rh28 0.00013 0.00005 0.00026
Rh29 0.00006 0.00006 -0.00153
Rh30 0.00008 -0.00011 0.00061
Rh31 0.00035 0.00029 0.00015
Rh32 -0.00010 0.00087 -0.00030
Au1 0.00005 -0.00142 -0.00162
Au2 0.00009 -0.00956 -0.00152
Au3 0.00001 -0.01003 0.00144
Au4 -0.00005 0.00053 -0.00453
Au5 0.00003 -0.16335 -0.00030
Au6 0.00009 -0.00003 -0.00004
Au7 -0.00011 0.00018 -0.00164
Au8 0.00002 0.02007 -0.00263
Au9 -0.00047 0.00038 -0.00004
Au10 0.00003 0.01770 0.00098
Au11 -0.00010 -0.00036 0.00396
Au12 0.00016 0.14777 -0.00037

Au5 moved by -0.01500 0.00000 0.00000
Ge1 0.00107 -0.00109 0.00812
Ge2 0.00019 -0.00021 0.00000
Ge3 0.00001 -0.00002 -0.00019
Ge4 -0.00008 0.00008 0.00124
Rh1 -0.00022 -0.00007 -0.00111
Rh2 -0.00116 0.00070 0.00067
Rh3 0.00280 0.00037 -0.00262
Rh4 0.00010 0.00034 0.00161
Rh5 -0.00029 0.00029 -0.00073
Rh6 0.00011 0.00013 -0.00041
Rh7 0.00006 0.00001 0.00147
Rh8 -0.00004 0.00002 -0.00079
Rh9 -0.00026 0.00007 0.00107
Rh10 -0.00026 -0.00019 -0.00106
Rh11 -0.00024 0.00016 0.00094
Rh12 -0.00005 -0.00013 0.00027
Rh13 -0.00005 -0.00006 -0.00152
Rh14 -0.00003 0.00001 0.00048
Rh15 -0.00009 -0.00035 0.00014
Rh16 -0.00065 -0.00009 0.00078
Rh17 0.00009 0.00022 -0.00113
Rh18 0.00046 -0.00047 -0.00065
Rh19 -0.00098 -0.00047 -0.00256
Rh20 -0.00037 -0.00008 0.00159
Rh21 -0.00024 -0.00010 -0.00042
Rh22 -0.00014 -0.00002 0.00139
Rh23 -0.00011 0.00017 -0.00079
Rh24 -0.00012 0.00009 -0.00029
Rh25 0.00022 -0.00006 0.00174
Rh26 0.00030 0.00018 -0.00105
Rh27 0.00003 0.00000 0.00096
Rh28 0.00016 0.00004 0.00027
Rh29 0.00013 0.00008 -0.00153
Rh30 0.00010 -0.00009 0.00059
Rh31 0.00030 0.00017 0.00014
Rh32 0.00023 0.00011 -0.00031
Au1 0.00143 0.00013 -0.00162
Au2 -0.01958 -0.00009 -0.00226
Au3 -0.02046 -0.00002 0.00218
Au4 0.00046 0.00005 -0.00454
Au5 0.16699 -0.00017 -0.00042
Au6 0.00061 0.00048 -0.00005
Au7 -0.00034 -0.00005 -0.00164
Au8 0.00943 -0.00002 -0.00188
Au9 -0.00087 -0.00010 -0.00004
Au10 0.00952 -0.00003 0.00037
Au11 -0.00054 0.00010 0.00396
Au12 -0.14763 -0.00004 -0.00039

Au5 moved by 0.01500 0.00000 0.00000
Ge1 0.00112 -0.00111 0.00813
Ge2 0.00023 -0.00021 0.00001
Ge3 0.00003 -0.00002 -0.00019
Ge4 -0.00007 0.00008 0.00124
Rh1 -0.00023 -0.00007 -0.00113
Rh2 -0.00023 0.00069 0.00066
Rh3 -0.00184 0.00036 -0.00262
Rh4 0.00005 0.00034 0.00159
Rh5 -0.00027 0.00028 -0.00073
Rh6 0.00009 0.00013 -0.00040
Rh7 -0.00007 0.00000 0.00147
Rh8 -0.00029 0.00004 -0.00079
Rh9 0.00011 0.00008 0.00107
Rh10 -0.00011 -0.00020 -0.00106
Rh11 -0.00009 0.00017 0.00094
Rh12 -0.00005 -0.00013 0.00026
Rh13 -0.00010 -0.00006 -0.00153
Rh14 0.00002 0.00000 0.00047
Rh15 -0.00027 -0.00035 0.00015
Rh16 0.00080 -0.00006 0.00077
Rh17 0.00005 0.00022 -0.00112
Rh18 0.00046 -0.00046 -0.00064
Rh19 0.00025 -0.00049 -0.00256
Rh20 -0.00031 -0.00007 0.00160
Rh21 -0.00002 -0.00010 -0.00042
Rh22 0.00015 0.00000 0.00139
Rh23 0.00004 0.00017 -0.00079
Rh24 -0.00006 0.00008 -0.00030
Rh25 -0.00010 -0.00005 0.00174
Rh26 0.00009 0.00019 -0.00106
Rh27 0.00000 -0.00003 0.00096
Rh28 0.00011 0.00005 0.00027
Rh29 -0.00001 0.00007 -0.00152
Rh30 0.00007 -0.00008 0.00061
Rh31 0.00040 0.00019 0.00015
Rh32 -0.00046 0.00011 -0.00030
Au1 -0.00132 0.00011 -0.00162
Au2 0.01978 -0.00010 -0.00219
Au3 0.02049 -0.00002 0.00225
Au4 -0.00057 0.00005 -0.00453
Au5 -0.16695 -0.00015 -0.00048
Au6 -0.00042 0.00047 -0.00004
Au7 0.00011 -0.00005 -0.00164
Au8 -0.00939 -0.00002 -0.00191
Au9 -0.00009 -0.00009 -0.00005
Au10 -0.00944 -0.00004 0.00034
Au11 0.00033 0.00011 0.00397
Au12 0.14795 0.00000 -0.00041

Au5 moved by 0.00061 -0.00061 -0.01498
Ge1 0.00110 -0.00110 0.00807
Ge2 0.00021 -0.00021 -0.00005
Ge3 0.00002 -0.00002 -0.00024
Ge4 -0.00008 0.00008 0.00126
Rh1 -0.00022 -0.00008 -0.00115
Rh2 -0.00067 0.00071 0.00054
Rh3 0.00038 0.00045 -0.00111
Rh4 0.00006 0.00034 0.00179
Rh5 -0.00029 0.00028 -0.00074
Rh6 0.00010 0.00014 -0.00048
Rh7 0.00000 0.00000 0.00149
Rh8 -0.00017 0.00003 -0.00074
Rh9 -0.00007 0.00008 0.00120
Rh10 -0.00019 -0.00020 -0.00119
Rh11 -0.00016 0.00017 0.00101
Rh12 -0.00004 -0.00014 0.00021
Rh13 -0.00008 -0.00007 -0.00162
Rh14 -0.00001 0.00001 0.00054
Rh15 -0.00017 -0.00034 0.00011
Rh16 0.00012 -0.00005 0.00027
Rh17 0.00006 0.00024 -0.00103
Rh18 0.00047 -0.00047 -0.00062
Rh19 -0.00034 -0.00050 -0.00536
Rh20 -0.00033 -0.00006 0.00143
Rh21 -0.00013 -0.00011 -0.00011
Rh22 0.00001 0.00000 0.00146
Rh23 -0.00003 0.00017 -0.00099
Rh24 -0.00010 0.00008 -0.00016
Rh25 0.00006 -0.00007 0.00177
Rh26 0.00019 0.00018 -0.00096
Rh27 0.00000 -0.00002 0.00097
Rh28 0.00013 0.00004 0.00029
Rh29 0.00005 0.00008 -0.00161
Rh30 0.00009 -0.00009 0.00064
Rh31 0.00036 0.00017 0.00005
Rh32 -0.00013 0.00007 -0.00087
Au1 0.00000 0.00018 -0.00123
Au2 0.00091 0.00029 -0.03023
Au3 0.00077 0.00036 -0.02692
Au4 -0.00007 0.00004 -0.00487
Au5 -0.00672 0.00642 0.08058
Au6 0.00008 0.00050 0.00071
Au7 -0.00011 -0.00006 -0.00434
Au8 -0.00037 -0.00085 -0.03060
Au9 -0.00046 -0.00011 -0.00053
Au10 -0.00033 -0.00068 -0.02481
Au11 -0.00009 0.00012 0.00383
Au12 0.00618 -0.00602 0.03435

Au5 moved by -0.00061 0.00061 0.01498
Ge1 0.00110 -0.00109 0.00818
Ge2 0.00021 -0.00021 0.00007
Ge3 0.00002 -0.00002 -0.00013
Ge4 -0.00008 0.00008 0.00122
Rh1 -0.00023 -0.00005 -0.00110
Rh2 -0.00072 0.00068 0.00080
Rh3 0.00058 0.00028 -0.00409
Rh4 0.00009 0.00035 0.00141
Rh5 -0.00028 0.00028 -0.00072
Rh6 0.00010 0.00012 -0.00035
Rh7 -0.00001 0.00001 0.00145
Rh8 -0.00017 0.00003 -0.00084
Rh9 -0.00008 0.00006 0.00094
Rh10 -0.00018 -0.00020 -0.00092
Rh11 -0.00018 0.00016 0.00087
Rh12 -0.00006 -0.00013 0.00032
Rh13 -0.00007 -0.00005 -0.00144
Rh14 -0.00001 0.00001 0.00041
Rh15 -0.00019 -0.00036 0.00017
Rh16 0.00003 -0.00010 0.00130
Rh17 0.00008 0.00021 -0.00122
Rh18 0.00046 -0.00046 -0.00068
Rh19 -0.00039 -0.00046 0.00026
Rh20 -0.00035 -0.00009 0.00177
Rh21 -0.00013 -0.00009 -0.00072
Rh22 0.00001 -0.00001 0.00133
Rh23 -0.00003 0.00017 -0.00059
Rh24 -0.00007 0.00009 -0.00042
Rh25 0.00006 -0.00004 0.00172
Rh26 0.00020 0.00019 -0.00116
Rh27 0.00003 -0.00001 0.00095
Rh28 0.00014 0.00005 0.00024
Rh29 0.00007 0.00007 -0.00145
Rh30 0.00008 -0.00009 0.00056
Rh31 0.00035 0.00018 0.00023
Rh32 -0.00010 0.00015 0.00025
Au1 0.00011 0.00005 -0.00202
Au2 -0.00063 -0.00046 0.02562
Au3 -0.00083 -0.00042 0.03146
Au4 -0.00004 0.00007 -0.00420
Au5 0.00677 -0.00673 -0.08143
Au6 0.00011 0.00045 -0.00080
Au7 -0.00013 -0.00004 0.00107
Au8 0.00038 0.00072 0.02525
Au9 -0.00049 -0.00007 0.00046
Au10 0.00043 0.00069 0.02700
Au11 -0.00012 0.00008 0.00409
Au12 -0.00586 0.00599 -0.03513

Au6 moved by 0.00000 -0.01500 0.00000
Ge1 0.00110 0.00351 0.00816
Ge2 0.00022 0.00014 0.00000
Ge3 0.00002 -0.00004 -0.00018
Ge4 -0.00009 0.00024 0.00124
Rh1 -0.00021 -0.00075 -0.00113
Rh2 -0.00068 -0.03224 0.00178
Rh3 0.00050 0.00054 -0.00258
Rh4 0.00005 -0.00056 0.00158
Rh5 -0.00027 0.00016 -0.00073
Rh6 0.00009 -0.00008 -0.00041
Rh7 0.00000 0.00001 0.00146
Rh8 -0.00018 -0.00007 -0.00080
Rh9 -0.00008 -0.00009 0.00107
Rh10 -0.00017 -0.00007 -0.00106
Rh11 -0.00018 0.00009 0.00095
Rh12 -0.00005 -0.00021 0.00027
Rh13 -0.00006 -0.00007 -0.00152
Rh14 -0.00001 0.00005 0.00048
Rh15 -0.00019 -0.00043 0.00015
Rh16 0.00006 -0.00005 0.00077
Rh17 0.00005 0.00066 -0.00110
Rh18 0.00047 -0.00174 -0.00066
Rh19 -0.00037 -0.00062 -0.00258
Rh20 -0.00035 -0.00070 0.00163
Rh21 -0.00013 0.00013 -0.00042
Rh22 -0.00001 -0.00003 0.00140
Rh23 -0.00002 0.00024 -0.00078
Rh24 -0.00006 0.00007 -0.00030
Rh25 0.00006 0.00012 0.00174
Rh26 0.00020 0.00007 -0.00106
Rh27 0.00002 0.00007 0.00096
Rh28 0.00014 0.00003 0.00026
Rh29 0.00006 0.00011 -0.00154
Rh30 0.00008 -0.00011 0.00060
Rh31 0.00034 0.00027 0.00013
Rh32 -0.00010 0.00009 -0.00030
Au1 0.00005 0.00154 -0.00164
Au2 0.00009 -0.00032 -0.00158
Au3 0.00002 -0.00023 0.00150
Au4 -0.00005 0.01041 -0.00446
Au5 0.00003 0.00035 -0.00039
Au6 0.00006 0.19428 -0.00049
Au7 -0.00012 0.00019 -0.00164
Au8 0.00003 0.00008 -0.00193
Au9 -0.00045 -0.14968 0.00006
Au10 0.00003 0.00036 0.00040
Au11 -0.00009 -0.02527 0.00309
Au12 0.00015 -0.00041 -0.00040

Au6 moved by 0.00000 0.01500 0.00000
Ge1 0.00110 -0.00570 0.00816
Ge2 0.00020 -0.00056 0.00002
Ge3 0.00002 0.00000 -0.00020
Ge4 -0.00007 -0.00008 0.00125
Rh1 -0.00024 0.00061 -0.00112
Rh2 -0.00071 0.03363 0.00184
Rh3 0.00047 0.00018 -0.00258
Rh4 0.00010 0.00125 0.00158
Rh5 -0.00029 0.00041 -0.00073
Rh6 0.00011 0.00034 -0.00042
Rh7 -0.00001 0.00000 0.00147
Rh8 -0.00016 0.00013 -0.00079
Rh9 -0.00006 0.00023 0.00107
Rh10 -0.00020 -0.00032 -0.00105
Rh11 -0.00016 0.00025 0.00094
Rh12 -0.00004 -0.00006 0.00026
Rh13 -0.00009 -0.00005 -0.00153
Rh14 -0.00001 -0.00004 0.00048
Rh15 -0.00017 -0.00028 0.00014
Rh16 0.00009 -0.00010 0.00079
Rh17 0.00009 -0.00022 -0.00114
Rh18 0.00046 0.00081 -0.00064
Rh19 -0.00036 -0.00034 -0.00258
Rh20 -0.00033 0.00055 0.00160
Rh21 -0.00013 -0.00033 -0.00041
Rh22 0.00003 0.00002 0.00139
Rh23 -0.00004 0.00009 -0.00080
Rh24 -0.00011 0.00010 -0.00028
Rh25 0.00005 -0.00024 0.00174
Rh26 0.00019 0.00030 -0.00106
Rh27 0.00001 -0.00010 0.00096
Rh28 0.00013 0.00007 0.00027
Rh29 0.00006 0.00004 -0.00152
Rh30 0.00009 -0.00006 0.00060
Rh31 0.00036 0.00009 0.00015
Rh32 -0.00013 0.00014 -0.00031
Au1 0.00005 -0.00130 -0.00164
Au2 0.00010 0.00012 -0.00157
Au3 0.00002 0.00019 0.00150
Au4 -0.00005 -0.01030 -0.00446
Au5 0.00001 -0.00067 -0.00040
Au6 0.00013 -0.19332 -0.00058
Au7 -0.00012 -0.00029 -0.00164
Au8 0.00001 -0.00012 -0.00194
Au9 -0.00051 0.14949 0.00009
Au10 0.00005 -0.00044 0.00041
Au11 -0.00011 0.02548 0.00307
Au12 0.00017 0.00037 -0.00040

Au6 moved by -0.01500 0.00000 0.00000
Ge1 -0.00350 -0.00109 0.00828
Ge2 0.00057 -0.00021 0.00002
Ge3 0.00001 -0.00003 -0.00016
Ge4 -0.00009 0.00008 0.00123
Rh1 -0.00053 -0.00011 -0.00110
Rh2 0.01397 0.00072 0.00061
Rh3 0.00053 0.00036 -0.00258
Rh4 -0.00283 0.00035 0.00152
Rh5 -0.00012 0.00030 -0.00074
Rh6 0.00002 0.00013 -0.00042
Rh7 0.00000 0.00002 0.00147
Rh8 -0.00023 0.00001 -0.00078
Rh9 0.00003 0.00006 0.00108
Rh10 -0.00015 -0.00019 -0.00106
Rh11 -0.00013 0.00018 0.00095
Rh12 0.00002 -0.00015 0.00027
Rh13 -0.00008 -0.00004 -0.00153
Rh14 0.00000 0.00000 0.00048
Rh15 -0.00021 -0.00034 0.00012
Rh16 0.00024 -0.00005 0.00078
Rh17 0.00015 0.00024 -0.00112
Rh18 0.00089 -0.00047 -0.00065
Rh19 -0.00042 -0.00048 -0.00257
Rh20 -0.00011 -0.00007 0.00161
Rh21 -0.00006 -0.00009 -0.00041
Rh22 0.00002 -0.00002 0.00140
Rh23 0.00004 0.00018 -0.00080
Rh24 -0.00011 0.00008 -0.00030
Rh25 -0.00001 -0.00006 0.00174
Rh26 0.00015 0.00019 -0.00106
Rh27 -0.00002 -0.00001 0.00096
Rh28 0.00015 0.00006 0.00026
Rh29 0.00006 0.00007 -0.00153
Rh30 0.00007 -0.00009 0.00059
Rh31 0.00040 0.00017 0.00013
Rh32 -0.00028 0.00010 -0.00031
Au1 0.00194 0.00013 -0.00163
Au2 0.00014 -0.00010 -0.00158
Au3 0.00073 -0.00002 0.00151
Au4 -0.01447 0.00007 -0.00507
Au5 0.00053 -0.00015 -0.00039
Au6 0.14598 0.00045 0.00052
Au7 -0.00093 -0.00005 -0.00165
Au8 -0.00008 -0.00001 -0.00193
Au9 -0.15007 -0.00012 -0.00014
Au10 -0.00065 -0.00004 0.00038
Au11 0.00875 0.00011 0.00400
Au12 -0.00032 -0.00002 -0.00040

Au6 moved by 0.01500 0.00000 0.00000
Ge1 0.00569 -0.00111 0.00828
Ge2 -0.00015 -0.00021 -0.00001
Ge3 0.00003 -0.00001 -0.00021
Ge4 -0.00006 0.00008 0.00125
Rh1 0.00008 -0.00003 -0.00113
Rh2 -0.01536 0.00067 0.00062
Rh3 0.00043 0.00037 -0.00257
Rh4 0.00298 0.00033 0.00157
Rh5 -0.00044 0.00026 -0.00073
Rh6 0.00018 0.00013 -0.00041
Rh7 -0.00001 0.00000 0.00147
Rh8 -0.00010 0.00006 -0.00080
Rh9 -0.00018 0.00008 0.00107
Rh10 -0.00023 -0.00020 -0.00106
Rh11 -0.00020 0.00016 0.00093
Rh12 -0.00012 -0.00012 0.00026
Rh13 -0.00007 -0.00008 -0.00152
Rh14 -0.00001 0.00001 0.00047
Rh15 -0.00015 -0.00036 0.00016
Rh16 -0.00009 -0.00010 0.00079
Rh17 -0.00001 0.00020 -0.00115
Rh18 0.00004 -0.00045 -0.00062
Rh19 -0.00031 -0.00048 -0.00259
Rh20 -0.00057 -0.00008 0.00156
Rh21 -0.00020 -0.00011 -0.00042
Rh22 0.00000 0.00000 0.00138
Rh23 -0.00010 0.00016 -0.00079
Rh24 -0.00007 0.00009 -0.00029
Rh25 0.00013 -0.00006 0.00174
Rh26 0.00024 0.00018 -0.00105
Rh27 0.00006 -0.00002 0.00096
Rh28 0.00012 0.00004 0.00027
Rh29 0.00006 0.00008 -0.00152
Rh30 0.00010 -0.00008 0.00061
Rh31 0.00031 0.00019 0.00016
Rh32 0.00005 0.00013 -0.00031
Au1 -0.00184 0.00011 -0.00164
Au2 0.00005 -0.00009 -0.00155
Au3 -0.00069 -0.00002 0.00149
Au4 0.01436 0.00004 -0.00499
Au5 -0.00050 -0.00017 -0.00040
Au6 -0.14579 0.00051 0.00044
Au7 0.00069 -0.00006 -0.00162
Au8 0.00011 -0.00002 -0.00195
Au9 0.14911 -0.00007 -0.00017
Au10 0.00073 -0.00004 0.00039
Au11 -0.00896 0.00010 0.00401
Au12 0.00064 -0.00001 -0.00040

Au6 moved by 0.00061 -0.00061 -0.01498
Ge1 0.00130 -0.00090 -0.00205
Ge2 0.00020 -0.00021 -0.00046
Ge3 0.00002 -0.00002 -0.00022
Ge4 -0.00008 0.00008 0.00107
Rh1 -0.00023 -0.00007 -0.00163
Rh2 -0.00131 -0.00062 -0.03705
Rh3 0.00048 0.00036 -0.00190
Rh4 0.00017 0.00031 0.00190
Rh5 -0.00029 0.00025 -0.00070
Rh6 0.00009 0.00013 -0.00054
Rh7 -0.00002 0.00000 0.00141
Rh8 -0.00018 0.00003 -0.00087
Rh9 -0.00007 0.00007 0.00098
Rh10 -0.00018 -0.00018 -0.00090
Rh11 -0.00016 0.00015 0.00085
Rh12 -0.00004 -0.00013 0.00040
Rh13 -0.00008 -0.00007 -0.00141
Rh14 0.00001 0.00001 0.00047
Rh15 -0.00016 -0.00035 0.00014
Rh16 0.00006 -0.00008 0.00076
Rh17 0.00008 0.00023 -0.00083
Rh18 0.00045 -0.00049 -0.00086
Rh19 -0.00036 -0.00048 -0.00314
Rh20 -0.00035 -0.00011 0.00119
Rh21 -0.00013 -0.00010 -0.00011
Rh22 0.00002 -0.00001 0.00136
Rh23 -0.00002 0.00016 -0.00063
Rh24 -0.00009 0.00009 -0.00027
Rh25 0.00006 -0.00005 0.00179
Rh26 0.00020 0.00018 -0.00115
Rh27 0.00000 0.00000 0.00097
Rh28 0.00014 0.00006 0.00028
Rh29 0.00006 0.00008 -0.00152
Rh30 0.00007 -0.00009 0.00053
Rh31 0.00034 0.00018 0.00019
Rh32 -0.00009 0.00012 -0.00056
Au1 -0.00003 0.00018 -0.00109
Au2 0.00009 -0.00011 -0.00148
Au3 -0.00001 -0.00002 0.00143
Au4 0.00055 0.00048 -0.02704
Au5 -0.00001 -0.00014 0.00036
Au6 -0.00583 0.00835 0.07425
Au7 -0.00009 -0.00004 -0.00450
Au8 0.00003 -0.00001 -0.00218
Au9 0.00561 -0.00617 0.03375
Au10 0.00006 -0.00003 -0.00004
Au11 -0.00046 -0.00096 -0.03007
Au12 0.00018 -0.00004 -0.00089

Au6 moved by -0.00061 0.00061 0.01498
Ge1 0.00088 -0.00131 0.01850
Ge2 0.00022 -0.00022 0.00049
Ge3 0.00002 -0.00002 -0.00015
Ge4 -0.00008 0.00008 0.00140
Rh1 -0.00021 -0.00006 -0.00059
Rh2 -0.00002 0.00219 0.04062
Rh3 0.00049 0.00036 -0.00325
Rh4 -0.00002 0.00038 0.00129
Rh5 -0.00027 0.00031 -0.00077
Rh6 0.00011 0.00013 -0.00029
Rh7 0.00001 0.00001 0.00153
Rh8 -0.00016 0.00003 -0.00071
Rh9 -0.00008 0.00008 0.00116
Rh10 -0.00019 -0.00021 -0.00122
Rh11 -0.00017 0.00018 0.00103
Rh12 -0.00005 -0.00014 0.00012
Rh13 -0.00007 -0.00006 -0.00165
Rh14 -0.00002 0.00000 0.00048
Rh15 -0.00020 -0.00036 0.00014
Rh16 0.00009 -0.00007 0.00080
Rh17 0.00006 0.00022 -0.00141
Rh18 0.00047 -0.00043 -0.00042
Rh19 -0.00037 -0.00048 -0.00202
Rh20 -0.00033 -0.00004 0.00192
Rh21 -0.00013 -0.00010 -0.00072
Rh22 0.00000 -0.00001 0.00143
Rh23 -0.00004 0.00017 -0.00096
Rh24 -0.00008 0.00008 -0.00031
Rh25 0.00005 -0.00006 0.00171
Rh26 0.00020 0.00019 -0.00097
Rh27 0.00003 -0.00003 0.00095
Rh28 0.00013 0.00004 0.00025
Rh29 0.00006 0.00007 -0.00154
Rh30 0.00010 -0.00008 0.00067
Rh31 0.00037 0.00018 0.00010
Rh32 -0.00013 0.00011 -0.00006
Au1 0.00013 0.00006 -0.00222
Au2 0.00011 -0.00008 -0.00167
Au3 0.00005 -0.00002 0.00156
Au4 -0.00058 -0.00034 0.01678
Au5 0.00004 -0.00018 -0.00115
Au6 0.00593 -0.00748 -0.07371
Au7 -0.00015 -0.00006 0.00125
Au8 0.00001 -0.00003 -0.00169
Au9 -0.00656 0.00599 -0.03381
Au10 0.00001 -0.00005 0.00083
Au11 0.00023 0.00104 0.03616
Au12 0.00014 0.00000 0.00010

Au8 moved by 0.00000 -0.01500 0.00000
Ge1 0.00108 -0.00106 0.00812
Ge2 0.00022 -0.00020 0.00001
Ge3 0.00002 0.00002 -0.00018
Ge4 -0.00008 0.00008 0.00123
Rh1 -0.00025 -0.00007 -0.00111
Rh2 -0.00069 0.00100 0.00069
Rh3 0.00048 -0.03132 -0.00355
Rh4 0.00008 0.00040 0.00160
Rh5 -0.00029 0.00030 -0.00074
Rh6 0.00010 -0.00098 -0.00042
Rh7 -0.00002 -0.00018 0.00147
Rh8 -0.00016 0.00006 -0.00079
Rh9 -0.00007 0.00011 0.00109
Rh10 -0.00019 -0.00027 -0.00106
Rh11 -0.00018 0.00021 0.00094
Rh12 -0.00005 -0.00016 0.00027
Rh13 -0.00010 0.00018 -0.00154
Rh14 0.00000 -0.00005 0.00048
Rh15 -0.00015 -0.00031 0.00014
Rh16 0.00009 -0.00014 0.00073
Rh17 0.00009 0.00021 -0.00112
Rh18 0.00048 -0.00046 -0.00065
Rh19 -0.00035 0.00431 -0.00246
Rh20 -0.00034 -0.00011 0.00159
Rh21 -0.00015 -0.00013 -0.00042
Rh22 0.00004 0.00015 0.00139
Rh23 -0.00004 0.00015 -0.00080
Rh24 -0.00012 0.00008 -0.00030
Rh25 0.00008 -0.00061 0.00173
Rh26 0.00017 0.00020 -0.00105
Rh27 0.00002 0.00003 0.00096
Rh28 0.00014 0.00003 0.00027
Rh29 0.00006 0.00018 -0.00152
Rh30 0.00009 -0.00003 0.00060
Rh31 0.00035 0.00008 0.00015
Rh32 -0.00013 0.00076 -0.00031
Au1 0.00005 0.00038 -0.00164
Au2 0.00009 -0.14971 -0.00167
Au3 0.00002 -0.00021 0.00150
Au4 -0.00006 -0.00025 -0.00455
Au5 0.00002 -0.02025 0.00033
Au6 0.00010 0.00058 -0.00004
Au7 -0.00012 -0.00029 -0.00163
Au8 0.00003 0.18632 -0.00162
Au9 -0.00047 -0.00019 -0.00005
Au10 0.00005 0.00130 0.00042
Au11 -0.00010 0.00046 0.00396
Au12 0.00016 0.00939 -0.00044

Au8 moved by 0.00000 0.01500 0.00000
Ge1 0.00112 -0.00113 0.00813
Ge2 0.00020 -0.00022 0.00000
Ge3 0.00002 -0.00006 -0.00019
Ge4 -0.00008 0.00008 0.00125
Rh1 -0.00020 -0.00007 -0.00113
Rh2 -0.00070 0.00039 0.00066
Rh3 0.00049 0.03205 -0.00355
Rh4 0.00007 0.00028 0.00160
Rh5 -0.00028 0.00026 -0.00073
Rh6 0.00010 0.00124 -0.00039
Rh7 0.00001 0.00019 0.00144
Rh8 -0.00018 0.00000 -0.00079
Rh9 -0.00008 0.00003 0.00108
Rh10 -0.00018 -0.00013 -0.00106
Rh11 -0.00015 0.00013 0.00095
Rh12 -0.00005 -0.00011 0.00027
Rh13 -0.00005 -0.00030 -0.00152
Rh14 -0.00001 0.00006 0.00048
Rh15 -0.00021 -0.00040 0.00015
Rh16 0.00006 -0.00001 0.00075
Rh17 0.00005 0.00023 -0.00112
Rh18 0.00045 -0.00047 -0.00064
Rh19 -0.00037 -0.00527 -0.00254
Rh20 -0.00034 -0.00003 0.00160
Rh21 -0.00011 -0.00007 -0.00043
Rh22 -0.00002 -0.00017 0.00142
Rh23 -0.00003 0.00018 -0.00079
Rh24 -0.00006 0.00010 -0.00029
Rh25 0.00004 0.00050 0.00173
Rh26 0.00022 0.00017 -0.00107
Rh27 0.00002 -0.00007 0.00095
Rh28 0.00013 0.00006 0.00025
Rh29 0.00006 -0.00003 -0.00152
Rh30 0.00008 -0.00014 0.00060
Rh31 0.00035 0.00028 0.00014
Rh32 -0.00009 -0.00053 -0.00033
Au1 0.00006 -0.00014 -0.00164
Au2 0.00011 0.14952 -0.00162
Au3 0.00002 0.00017 0.00149
Au4 -0.00005 0.00036 -0.00454
Au5 0.00002 0.01993 0.00026
Au6 0.00009 0.00038 -0.00005
Au7 -0.00011 0.00018 -0.00163
Au8 0.00001 -0.18635 -0.00154
Au9 -0.00049 0.00000 -0.00004
Au10 0.00003 -0.00138 0.00042
Au11 -0.00011 -0.00026 0.00396
Au12 0.00016 -0.00943 -0.00044

Au8 moved by 0.00061 -0.00061 -0.01498
Ge1 0.00110 -0.00110 0.00805
Ge2 0.00021 -0.00021 0.00003
Ge3 0.00002 -0.00002 -0.00028
Ge4 -0.00008 0.00008 0.00132
Rh1 -0.00023 -0.00008 -0.00114
Rh2 -0.00072 0.00072 0.00121
Rh3 0.00026 -0.00098 -0.04056
Rh4 0.00008 0.00034 0.00163
Rh5 -0.00029 0.00029 -0.00085
Rh6 0.00011 0.00009 -0.00059
Rh7 0.00000 0.00000 0.00131
Rh8 -0.00017 0.00004 -0.00074
Rh9 -0.00008 0.00008 0.00205
Rh10 -0.00018 -0.00019 -0.00105
Rh11 -0.00017 0.00017 0.00072
Rh12 -0.00006 -0.00014 0.00032
Rh13 -0.00008 -0.00005 -0.00144
Rh14 0.00000 0.00000 0.00041
Rh15 -0.00017 -0.00034 0.00018
Rh16 0.00009 -0.00009 -0.00368
Rh17 0.00008 0.00023 -0.00114
Rh18 0.00047 -0.00047 -0.00063
Rh19 0.00098 -0.00026 -0.04056
Rh20 -0.00034 -0.00008 0.00163
Rh21 -0.00009 -0.00011 -0.00059
Rh22 0.00001 -0.00001 0.00133
Rh23 -0.00004 0.00017 -0.00074
Rh24 -0.00008 0.00008 -0.00033
Rh25 0.00009 -0.00009 0.00123
Rh26 0.00019 0.00018 -0.00105
Rh27 0.00003 -0.00003 0.00113
Rh28 0.00014 0.00006 0.00032
Rh29 0.00005 0.00008 -0.00144
Rh30 0.00008 -0.00008 0.00064
Rh31 0.00034 0.00017 0.00018
Rh32 -0.00016 0.00016 -0.00424
Au1 0.00006 0.00013 -0.00167
Au2 0.00618 -0.00618 0.03008
Au3 0.00002 -0.00002 -0.00157
Au4 -0.00004 0.00004 -0.00496
Au5 -0.00034 -0.00090 -0.02758
Au6 0.00011 0.00048 -0.00029
Au7 -0.00013 -0.00006 -0.00167
Au8 -0.00753 0.00753 0.10727
Au9 -0.00048 -0.00011 -0.00029
Au10 -0.00001 0.00001 0.00075
Au11 -0.00012 0.00012 0.00486
Au12 0.00090 0.00034 -0.02758

Au8 moved by -0.00061 0.00061 0.01498
Ge1 0.00110 -0.00110 0.00822
Ge2 0.00021 -0.00021 -0.00002
Ge3 0.00002 -0.00002 -0.00011
Ge4 -0.00008 0.00008 0.00116
Rh1 -0.00021 -0.00005 -0.00110
Rh2 -0.00067 0.00067 0.00009
Rh3 0.00068 0.00155 0.03365
Rh4 0.00007 0.00034 0.00158
Rh5 -0.00028 0.00028 -0.00062
Rh6 0.00009 0.00017 -0.00024
Rh7 -0.00001 0.00001 0.00162
Rh8 -0.00017 0.00002 -0.00084
Rh9 -0.00006 0.00006 0.00010
Rh10 -0.00019 -0.00020 -0.00107
Rh11 -0.00017 0.00017 0.00116
Rh12 -0.00004 -0.00013 0.00021
Rh13 -0.00007 -0.00007 -0.00160
Rh14 -0.00001 0.00001 0.00054
Rh15 -0.00018 -0.00037 0.00011
Rh16 0.00006 -0.00006 0.00506
Rh17 0.00005 0.00021 -0.00110
Rh18 0.00046 -0.00046 -0.00068
Rh19 -0.00155 -0.00068 0.03365
Rh20 -0.00034 -0.00007 0.00158
Rh21 -0.00017 -0.00009 -0.00024
Rh22 0.00001 -0.00001 0.00145
Rh23 -0.00002 0.00017 -0.00084
Rh24 -0.00009 0.00009 -0.00024
Rh25 0.00003 -0.00003 0.00223
Rh26 0.00020 0.00019 -0.00107
Rh27 0.00000 0.00000 0.00079
Rh28 0.00013 0.00004 0.00021
Rh29 0.00007 0.00007 -0.00160
Rh30 0.00009 -0.00009 0.00057
Rh31 0.00037 0.00018 0.00011
Rh32 -0.00007 0.00007 0.00358
Au1 0.00005 0.00011 -0.00160
Au2 -0.00600 0.00600 -0.03328
Au3 0.00001 -0.00001 0.00453
Au4 -0.00007 0.00007 -0.00411
Au5 0.00040 0.00067 0.02827
Au6 0.00008 0.00047 0.00020
Au7 -0.00011 -0.00005 -0.00160
Au8 0.00751 -0.00751 -0.11033
Au9 -0.00047 -0.00008 0.00020
Au10 0.00009 -0.00009 0.00010
Au11 -0.00009 0.00009 0.00304
Au12 -0.00067 -0.00040 0.02827

Au10 moved by 0.00000 -0.01500 0.00000
Ge1 0.00109 -0.00118 0.00812
Ge2 0.00021 -0.00023 0.00000
Ge3 0.00002 -0.00002 -0.00019
Ge4 -0.00008 0.00008 0.00124
Rh1 -0.00022 -0.00009 -0.00112
Rh2 -0.00068 0.00127 0.00067
Rh3 0.00046 0.00106 -0.00258
Rh4 0.00007 0.00023 0.00161
Rh5 -0.00028 0.00026 -0.00073
Rh6 0.00010 0.00017 -0.00041
Rh7 0.00000 -0.00003 0.00146
Rh8 -0.00017 0.00009 -0.00079
Rh9 -0.00008 0.00004 0.00108
Rh10 -0.00019 -0.00022 -0.00106
Rh11 -0.00017 0.00018 0.00094
Rh12 -0.00005 -0.00014 0.00027
Rh13 -0.00007 -0.00012 -0.00153
Rh14 -0.00001 0.00005 0.00047
Rh15 -0.00018 -0.00033 0.00015
Rh16 0.00008 0.00044 0.00079
Rh17 0.00006 0.00023 -0.00112
Rh18 0.00046 -0.00046 -0.00065
Rh19 -0.00035 -0.00102 -0.00259
Rh20 -0.00033 0.00002 0.00160
Rh21 -0.00012 -0.00019 -0.00042
Rh22 0.00000 0.00003 0.00140
Rh23 -0.00004 0.00012 -0.00079
Rh24 -0.00008 0.00007 -0.00029
Rh25 0.00006 -0.00006 0.00174
Rh26 0.00021 0.00020 -0.00106
Rh27 0.00002 -0.00004 0.00096
Rh28 0.00013 0.00005 0.00026
Rh29 0.00006 0.00015 -0.00153
Rh30 0.00008 -0.00014 0.00060
Rh31 0.00035 0.00017 0.00014
Rh32 -0.00011 -0.00048 -0.00031
Au1 0.00006 -0.02013 -0.00089
Au2 0.00008 -0.00024 -0.00158
Au3 0.00000 -0.14714 0.00138
Au4 -0.00005 -0.00022 -0.00453
Au5 0.00002 -0.01790 -0.00098
Au6 0.00009 0.00088 -0.00004
Au7 -0.00012 0.00988 -0.00171
Au8 0.00003 0.00132 -0.00196
Au9 -0.00048 -0.00078 -0.00004
Au10 0.00004 0.16325 0.00038
Au11 -0.00010 0.00142 0.00398
Au12 0.00017 0.00946 -0.00035

Au10 moved by 0.00000 0.01500 0.00000
Ge1 0.00111 -0.00102 0.00811
Ge2 0.00021 -0.00019 0.00001
Ge3 0.00002 -0.00003 -0.00018
Ge4 -0.00008 0.00008 0.00124
Rh1 -0.00023 -0.00005 -0.00113
Rh2 -0.00070 0.00011 0.00069
Rh3 0.00050 -0.00034 -0.00259
Rh4 0.00008 0.00045 0.00159
Rh5 -0.00029 0.00030 -0.00074
Rh6 0.00010 0.00009 -0.00042
Rh7 -0.00001 0.00004 0.00147
Rh8 -0.00017 -0.00003 -0.00079
Rh9 -0.00007 0.00010 0.00108
Rh10 -0.00018 -0.00018 -0.00106
Rh11 -0.00017 0.00016 0.00095
Rh12 -0.00005 -0.00013 0.00026
Rh13 -0.00008 0.00000 -0.00153
Rh14 -0.00001 -0.00004 0.00048
Rh15 -0.00018 -0.00038 0.00014
Rh16 0.00007 -0.00059 0.00079
Rh17 0.00008 0.00021 -0.00111
Rh18 0.00046 -0.00047 -0.00064
Rh19 -0.00037 0.00006 -0.00259
Rh20 -0.00035 -0.00017 0.00160
Rh21 -0.00014 -0.00002 -0.00041
Rh22 0.00002 -0.00004 0.00139
Rh23 -0.00003 0.00021 -0.00079
Rh24 -0.00009 0.00010 -0.00030
Rh25 0.00006 -0.00006 0.00174
Rh26 0.00019 0.00017 -0.00106
Rh27 0.00001 0.00000 0.00096
Rh28 0.00014 0.00004 0.00026
Rh29 0.00006 0.00000 -0.00153
Rh30 0.00009 -0.00003 0.00060
Rh31 0.00035 0.00019 0.00015
Rh32 -0.00011 0.00071 -0.00030
Au1 0.00005 0.02037 -0.00097
Au2 0.00011 0.00005 -0.00157
Au3 0.00004 0.14710 0.00142
Au4 -0.00005 0.00032 -0.00454
Au5 0.00001 0.01758 -0.00106
Au6 0.00010 0.00008 -0.00003
Au7 -0.00012 -0.00999 -0.00169
Au8 0.00001 -0.00136 -0.00196
Au9 -0.00047 0.00059 -0.00004
Au10 0.00004 -0.16333 0.00046
Au11 -0.00011 -0.00121 0.00397
Au12 0.00015 -0.00950 -0.00034

Au10 moved by 0.00061 -0.00061 -0.01498
Ge1 0.00110 -0.00110 0.00790
Ge2 0.00022 -0.00022 0.00013
Ge3 0.00002 -0.00002 -0.00014
Ge4 -0.00008 0.00008 0.00126
Rh1 -0.00022 -0.00006 -0.00119
Rh2 -0.00072 0.00072 0.00176
Rh3 0.00050 0.00039 -0.00267
Rh4 0.00008 0.00034 0.00160
Rh5 -0.00027 0.00027 -0.00076
Rh6 0.00010 0.00012 -0.00034
Rh7 0.00000 0.00000 0.00151
Rh8 -0.00017 0.00003 -0.00078
Rh9 -0.00008 0.00008 0.00081
Rh10 -0.00019 -0.00020 -0.00103
Rh11 -0.00017 0.00017 0.00096
Rh12 -0.00005 -0.00014 0.00028
Rh13 -0.00008 -0.00007 -0.00154
Rh14 0.00000 0.00000 0.00047
Rh15 -0.00019 -0.00035 0.00016
Rh16 0.00006 -0.00006 0.00158
Rh17 0.00006 0.00022 -0.00119
Rh18 0.00046 -0.00046 -0.00070
Rh19 -0.00039 -0.00050 -0.00267
Rh20 -0.00034 -0.00008 0.00160
Rh21 -0.00012 -0.00010 -0.00034
Rh22 0.00001 -0.00001 0.00124
Rh23 -0.00003 0.00017 -0.00078
Rh24 -0.00009 0.00009 -0.00040
Rh25 0.00006 -0.00006 0.00195
Rh26 0.00020 0.00019 -0.00103
Rh27 0.00003 -0.00003 0.00100
Rh28 0.00014 0.00005 0.00028
Rh29 0.00007 0.00008 -0.00154
Rh30 0.00008 -0.00008 0.00057
Rh31 0.00035 0.00019 0.00016
Rh32 -0.00009 0.00009 -0.00107
Au1 -0.00033 -0.00062 -0.02954
Au2 0.00010 -0.00010 -0.00445
Au3 0.00601 -0.00601 0.03496
Au4 -0.00004 0.00004 -0.00720
Au5 -0.00037 -0.00089 -0.02699
Au6 0.00011 0.00049 -0.00048
Au7 0.00062 0.00033 -0.02954
Au8 -0.00004 0.00004 -0.00163
Au9 -0.00049 -0.00011 -0.00048
Au10 -0.00655 0.00655 0.08040
Au11 -0.00016 0.00016 0.00488
Au12 0.00089 0.00037 -0.02699

Au10 moved by -0.00061 0.00061 0.01498
Ge1 0.00109 -0.00109 0.00834
Ge2 0.00020 -0.00020 -0.00012
Ge3 0.00002 -0.00002 -0.00023
Ge4 -0.00008 0.00008 0.00122
Rh1 -0.00023 -0.00008 -0.00105
Rh2 -0.00067 0.00067 -0.00039
Rh3 0.00046 0.00033 -0.00249
Rh4 0.00007 0.00034 0.00160
Rh5 -0.00029 0.00029 -0.00071
Rh6 0.00010 0.00014 -0.00049
Rh7 -0.00001 0.00001 0.00143
Rh8 -0.00016 0.00003 -0.00080
Rh9 -0.00007 0.00007 0.00132
Rh10 -0.00019 -0.00019 -0.00109
Rh11 -0.00016 0.00016 0.00092
Rh12 -0.00004 -0.00013 0.00025
Rh13 -0.00007 -0.00005 -0.00152
Rh14 -0.00001 0.00001 0.00048
Rh15 -0.00017 -0.00035 0.00013
Rh16 0.00009 -0.00009 0.00002
Rh17 0.00008 0.00023 -0.00105
Rh18 0.00047 -0.00047 -0.00060
Rh19 -0.00033 -0.00046 -0.00249
Rh20 -0.00034 -0.00007 0.00160
Rh21 -0.00014 -0.00010 -0.00049
Rh22 0.00001 -0.00001 0.00154
Rh23 -0.00003 0.00016 -0.00080
Rh24 -0.00009 0.00009 -0.00018
Rh25 0.00005 -0.00005 0.00154
Rh26 0.00019 0.00019 -0.00109
Rh27 0.00000 0.00000 0.00092
Rh28 0.00013 0.00004 0.00025
Rh29 0.00005 0.00007 -0.00152
Rh30 0.00009 -0.00009 0.00063
Rh31 0.00035 0.00017 0.00013
Rh32 -0.00014 0.00014 0.00043
Au1 0.00046 0.00096 0.02781
Au2 0.00009 -0.00009 0.00129
Au3 -0.00595 0.00595 -0.03201
Au4 -0.00006 0.00006 -0.00186
Au5 0.00038 0.00048 0.02482
Au6 0.00007 0.00046 0.00039
Au7 -0.00096 -0.00046 0.02781
Au8 0.00007 -0.00007 -0.00227
Au9 -0.00046 -0.00007 0.00039
Au10 0.00663 -0.00663 -0.07990
Au11 -0.00005 0.00005 0.00305
Au12 -0.00048 -0.00038 0.02482

Au11 moved by 0.00000 -0.01500 0.00000
Ge1 0.00110 -0.00221 0.00811
Ge2 0.00020 -0.00031 0.00001
Ge3 0.00002 -0.00005 -0.00020
Ge4 -0.00008 0.00010 0.00124
Rh1 -0.00021 -0.00010 -0.00112
Rh2 -0.00070 0.00375 0.00073
Rh3 0.00047 0.00064 -0.00256
Rh4 0.00007 -0.00032 0.00159
Rh5 -0.00028 0.00024 -0.00074
Rh6 0.00010 -0.00007 -0.00042
Rh7 0.00000 0.00008 0.00147
Rh8 -0.00017 -0.00006 -0.00079
Rh9 -0.00007 -0.00015 0.00107
Rh10 -0.00019 -0.00006 -0.00106
Rh11 -0.00017 0.00011 0.00093
Rh12 -0.00005 -0.00011 0.00025
Rh13 -0.00007 -0.00007 -0.00153
Rh14 -0.00001 0.00005 0.00048
Rh15 -0.00018 -0.00044 0.00015
Rh16 0.00007 0.00009 0.00078
Rh17 0.00005 0.00026 -0.00111
Rh18 0.00047 -0.00066 -0.00065
Rh19 -0.00035 -0.00069 -0.00259
Rh20 -0.00034 0.00014 0.00160
Rh21 -0.00012 0.00006 -0.00041
Rh22 0.00000 -0.00010 0.00139
Rh23 -0.00004 0.00025 -0.00079
Rh24 -0.00008 0.00009 -0.00029
Rh25 0.00004 0.00014 0.00175
Rh26 0.00020 0.00006 -0.00106
Rh27 0.00004 0.00003 0.00096
Rh28 0.00014 0.00005 0.00028
Rh29 0.00007 0.00010 -0.00153
Rh30 0.00009 -0.00012 0.00061
Rh31 0.00035 0.00027 0.00015
Rh32 -0.00010 -0.00003 -0.00030
Au1 0.00006 -0.01375 -0.00212
Au2 0.00009 -0.00037 -0.00157
Au3 0.00002 -0.00019 0.00149
Au4 -0.00008 -0.14489 -0.00485
Au5 0.00002 0.00031 -0.00039
Au6 0.00010 -0.02490 0.00082
Au7 -0.00012 0.00815 -0.00162
Au8 0.00002 0.00034 -0.00194
Au9 -0.00047 0.00876 -0.00015
Au10 0.00004 0.00127 0.00038
Au11 -0.00011 0.16476 0.00396
Au12 0.00016 -0.00045 -0.00039

Au11 moved by 0.00000 0.01500 0.00000
Ge1 0.00109 0.00001 0.00813
Ge2 0.00022 -0.00011 0.00001
Ge3 0.00002 0.00001 -0.00018
Ge4 -0.00008 0.00006 0.00124
Rh1 -0.00023 -0.00004 -0.00113
Rh2 -0.00069 -0.00236 0.00071
Rh3 0.00049 0.00008 -0.00258
Rh4 0.00008 0.00100 0.00160
Rh5 -0.00028 0.00032 -0.00073
Rh6 0.00010 0.00033 -0.00042
Rh7 -0.00001 -0.00007 0.00147
Rh8 -0.00016 0.00012 -0.00079
Rh9 -0.00007 0.00030 0.00108
Rh10 -0.00019 -0.00033 -0.00105
Rh11 -0.00017 0.00022 0.00095
Rh12 -0.00005 -0.00016 0.00028
Rh13 -0.00008 -0.00005 -0.00153
Rh14 -0.00001 -0.00004 0.00048
Rh15 -0.00017 -0.00026 0.00014
Rh16 0.00008 -0.00024 0.00079
Rh17 0.00009 0.00018 -0.00113
Rh18 0.00046 -0.00027 -0.00065
Rh19 -0.00038 -0.00027 -0.00258
Rh20 -0.00035 -0.00029 0.00159
Rh21 -0.00014 -0.00026 -0.00042
Rh22 0.00002 0.00008 0.00139
Rh23 -0.00002 0.00008 -0.00079
Rh24 -0.00009 0.00009 -0.00029
Rh25 0.00007 -0.00026 0.00174
Rh26 0.00020 0.00032 -0.00106
Rh27 -0.00001 -0.00007 0.00096
Rh28 0.00013 0.00004 0.00025
Rh29 0.00006 0.00005 -0.00153
Rh30 0.00008 -0.00005 0.00059
Rh31 0.00036 0.00009 0.00014
Rh32 -0.00012 0.00026 -0.00031
Au1 0.00005 0.01399 -0.00216
Au2 0.00010 0.00018 -0.00157
Au3 0.00002 0.00016 0.00149
Au4 -0.00003 0.14500 -0.00482
Au5 0.00002 -0.00063 -0.00039
Au6 0.00009 0.02585 0.00075
Au7 -0.00012 -0.00825 -0.00161
Au8 0.00001 -0.00038 -0.00195
Au9 -0.00049 -0.00895 -0.00012
Au10 0.00004 -0.00135 0.00038
Au11 -0.00010 -0.16455 0.00400
Au12 0.00016 0.00041 -0.00040

Au11 moved by 0.00061 -0.00061 -0.01498
Ge1 0.00114 -0.00114 0.00672
Ge2 0.00022 -0.00022 0.00039
Ge3 0.00002 -0.00002 -0.00019
Ge4 -0.00008 0.00008 0.00125
Rh1 -0.00023 -0.00007 -0.00118
Rh2 -0.00082 0.00082 0.00056
Rh3 0.00049 0.00037 -0.00263
Rh4 0.00006 0.00031 0.00107
Rh5 -0.00028 0.00028 -0.00066
Rh6 0.00009 0.00012 -0.00041
Rh7 -0.00001 0.00001 0.00157
Rh8 -0.00017 0.00002 -0.00080
Rh9 -0.00006 0.00006 0.00082
Rh10 -0.00018 -0.00019 -0.00103
Rh11 -0.00018 0.00018 0.00104
Rh12 -0.00005 -0.00013 0.00025
Rh13 -0.00007 -0.00006 -0.00152
Rh14 0.00000 0.00000 0.00039
Rh15 -0.00019 -0.00036 0.00004
Rh16 0.00008 -0.00008 0.00065
Rh17 0.00007 0.00023 -0.00118
Rh18 0.00047 -0.00047 -0.00096
Rh19 -0.00037 -0.00049 -0.00263
Rh20 -0.00031 -0.00006 0.00107
Rh21 -0.00012 -0.00009 -0.00041
Rh22 0.00001 -0.00001 0.00125
Rh23 -0.00002 0.00017 -0.00080
Rh24 -0.00008 0.00008 -0.00015
Rh25 0.00005 -0.00005 0.00181
Rh26 0.00019 0.00018 -0.00103
Rh27 0.00002 -0.00002 0.00097
Rh28 0.00013 0.00005 0.00025
Rh29 0.00006 0.00007 -0.00152
Rh30 0.00008 -0.00008 0.00065
Rh31 0.00036 0.00019 0.00004
Rh32 -0.00011 0.00011 -0.00007
Au1 -0.00029 -0.00045 -0.02406
Au2 0.00010 -0.00010 -0.00218
Au3 0.00003 -0.00003 -0.00122
Au4 0.00587 -0.00587 0.02823
Au5 0.00003 -0.00014 -0.00053
Au6 -0.00026 -0.00048 -0.03226
Au7 0.00045 0.00029 -0.02406
Au8 0.00001 -0.00001 -0.00103
Au9 0.00048 0.00026 -0.03226
Au10 -0.00002 0.00002 0.00129
Au11 -0.00677 0.00677 0.08496
Au12 0.00014 -0.00003 -0.00053

Au11 moved by -0.00061 0.00061 0.01498
Ge1 0.00105 -0.00105 0.00949
Ge2 0.00020 -0.00020 -0.00039
Ge3 0.00002 -0.00002 -0.00019
Ge4 -0.00008 0.00008 0.00122
Rh1 -0.00021 -0.00006 -0.00105
Rh2 -0.00057 0.00057 0.00087
Rh3 0.00047 0.00035 -0.00253
Rh4 0.00009 0.00037 0.00213
Rh5 -0.00028 0.00028 -0.00081
Rh6 0.00011 0.00014 -0.00042
Rh7 0.00000 0.00000 0.00137
Rh8 -0.00016 0.00004 -0.00078
Rh9 -0.00008 0.00008 0.00133
Rh10 -0.00019 -0.00020 -0.00109
Rh11 -0.00016 0.00016 0.00084
Rh12 -0.00005 -0.00013 0.00028
Rh13 -0.00008 -0.00006 -0.00154
Rh14 -0.00002 0.00002 0.00056
Rh15 -0.00017 -0.00035 0.00024
Rh16 0.00007 -0.00007 0.00093
Rh17 0.00006 0.00021 -0.00105
Rh18 0.00045 -0.00045 -0.00032
Rh19 -0.00035 -0.00047 -0.00253
Rh20 -0.00037 -0.00009 0.00213
Rh21 -0.00014 -0.00011 -0.00042
Rh22 0.00000 0.00000 0.00154
Rh23 -0.00004 0.00016 -0.00078
Rh24 -0.00010 0.00010 -0.00043
Rh25 0.00007 -0.00007 0.00169
Rh26 0.00020 0.00019 -0.00109
Rh27 0.00001 -0.00001 0.00095
Rh28 0.00013 0.00005 0.00028
Rh29 0.00006 0.00008 -0.00154
Rh30 0.00010 -0.00010 0.00055
Rh31 0.00035 0.00017 0.00024
Rh32 -0.00011 0.00011 -0.00056
Au1 0.00037 0.00062 0.01961
Au2 0.00009 -0.00009 -0.00098
Au3 0.00001 -0.00001 0.00420
Au4 -0.00592 0.00592 -0.03728
Au5 0.00000 -0.00018 -0.00027
Au6 0.00047 0.00156 0.03397
Au7 -0.00062 -0.00037 0.01961
Au8 0.00003 -0.00003 -0.00285
Au9 -0.00156 -0.00047 0.03397
Au10 0.00009 -0.00009 -0.00053
Au11 0.00656 -0.00656 -0.07831
Au12 0.00018 0.00000 -0.00027
```

### The stretched cell

Its vectors, as rows in Å, are:

```
  0.0000   -3.8544   -0.0002
 -3.8544    0.0000    0.0002
  1.9298   -1.9298  -47.6126
```

It returned this stress in GPa, positive in tension:

```
 2.6234  -0.0005   0.0013
-0.0005   2.6234  -0.0013
 0.0013  -0.0013   2.6112
```

So its pressure is -2.6190 GPa from the relaxed cell's -0.0003, at a volume +1.20% from it. The largest force left on an atom is 5.1 meV/Å. Its displaced cells returned these forces in eV/Å, with the shifts in Å:

```
at rest
Ge1 0.00113 -0.00113 0.00166
Ge2 0.00017 -0.00017 0.00004
Ge3 0.00014 -0.00014 0.00007
Ge4 -0.00008 0.00008 0.00004
Rh1 -0.00021 0.00000 0.00012
Rh2 -0.00055 0.00055 0.00454
Rh3 0.00035 0.00044 -0.00100
Rh4 -0.00025 0.00025 -0.00114
Rh5 -0.00021 0.00021 0.00011
Rh6 0.00016 0.00020 0.00009
Rh7 -0.00003 0.00003 -0.00135
Rh8 -0.00034 -0.00014 0.00038
Rh9 0.00000 0.00000 -0.00124
Rh10 -0.00026 -0.00016 0.00092
Rh11 -0.00042 0.00042 -0.00073
Rh12 0.00021 -0.00008 -0.00057
Rh13 -0.00015 -0.00004 0.00144
Rh14 -0.00002 0.00002 -0.00028
Rh15 -0.00032 -0.00043 0.00019
Rh16 0.00006 -0.00006 0.00082
Rh17 0.00000 0.00021 0.00012
Rh18 0.00041 -0.00041 0.00081
Rh19 -0.00044 -0.00035 -0.00100
Rh20 -0.00025 0.00025 -0.00114
Rh21 -0.00020 -0.00016 0.00009
Rh22 0.00015 -0.00015 -0.00119
Rh23 0.00014 0.00034 0.00038
Rh24 -0.00023 0.00023 0.00136
Rh25 0.00003 -0.00003 -0.00131
Rh26 0.00016 0.00026 0.00092
Rh27 0.00037 -0.00037 -0.00035
Rh28 0.00008 -0.00021 -0.00057
Rh29 0.00004 0.00015 0.00144
Rh30 0.00017 -0.00017 -0.00062
Rh31 0.00043 0.00032 0.00019
Rh32 -0.00003 0.00003 0.00025
Au1 0.00001 0.00005 -0.00013
Au2 0.00011 -0.00011 -0.00301
Au3 0.00002 -0.00002 -0.00130
Au4 -0.00001 0.00001 -0.00251
Au5 -0.00001 -0.00020 -0.00001
Au6 0.00025 0.00053 0.00082
Au7 -0.00005 -0.00001 -0.00013
Au8 -0.00005 0.00005 -0.00259
Au9 -0.00053 -0.00025 0.00082
Au10 0.00003 -0.00003 -0.00054
Au11 -0.00014 0.00014 0.00511
Au12 0.00020 0.00001 -0.00001

Ge1 moved by 0.00000 -0.01500 0.00000
Ge1 0.00102 0.04212 0.00037
Ge2 0.00017 -0.00929 -0.00002
Ge3 0.00014 -0.00017 0.00008
Ge4 -0.00009 0.00000 0.00005
Rh1 -0.00019 0.00215 0.00011
Rh2 -0.00048 0.00324 0.00446
Rh3 0.00034 0.00048 -0.00100
Rh4 -0.00026 0.00673 -0.00118
Rh5 -0.00019 0.00001 0.00011
Rh6 0.00016 0.00014 0.00008
Rh7 -0.00004 0.00003 -0.00136
Rh8 -0.00033 -0.00017 0.00037
Rh9 0.00001 -0.00003 -0.00124
Rh10 -0.00027 -0.00011 0.00092
Rh11 -0.00044 0.00038 -0.00073
Rh12 0.00020 -0.00001 -0.00058
Rh13 -0.00015 -0.00005 0.00144
Rh14 -0.00002 0.00004 -0.00027
Rh15 -0.00028 -0.00039 0.00018
Rh16 0.00009 -0.00005 0.00082
Rh17 -0.00002 0.00024 0.00013
Rh18 0.00043 -0.00274 0.00084
Rh19 -0.00045 -0.00036 -0.00100
Rh20 -0.00024 -0.04319 0.00042
Rh21 -0.00022 -0.00012 0.00009
Rh22 0.00016 -0.00017 -0.00119
Rh23 0.00014 0.00037 0.00040
Rh24 -0.00026 0.00025 0.00137
Rh25 0.00003 0.00000 -0.00131
Rh26 0.00016 0.00021 0.00092
Rh27 0.00036 -0.00034 -0.00035
Rh28 0.00008 -0.00016 -0.00057
Rh29 0.00004 0.00017 0.00144
Rh30 0.00017 -0.00017 -0.00063
Rh31 0.00043 0.00030 0.00017
Rh32 -0.00003 0.00000 0.00026
Au1 0.00001 -0.00013 -0.00013
Au2 0.00013 -0.00011 -0.00300
Au3 0.00002 -0.00002 -0.00130
Au4 -0.00001 0.00088 -0.00252
Au5 0.00000 -0.00021 -0.00002
Au6 0.00025 0.00434 0.00082
Au7 -0.00005 0.00006 -0.00013
Au8 -0.00007 0.00010 -0.00259
Au9 -0.00053 -0.00335 0.00072
Au10 0.00002 -0.00006 -0.00055
Au11 -0.00013 -0.00085 0.00510
Au12 0.00019 -0.00003 -0.00001

Ge1 moved by 0.00000 0.01500 0.00000
Ge1 0.00122 -0.04436 0.00034
Ge2 0.00017 0.00895 -0.00002
Ge3 0.00013 -0.00011 0.00006
Ge4 -0.00006 0.00015 0.00004
Rh1 -0.00022 -0.00216 0.00015
Rh2 -0.00061 -0.00215 0.00442
Rh3 0.00035 0.00040 -0.00100
Rh4 -0.00025 -0.00623 -0.00122
Rh5 -0.00024 0.00042 0.00008
Rh6 0.00016 0.00025 0.00009
Rh7 -0.00002 0.00003 -0.00135
Rh8 -0.00035 -0.00010 0.00039
Rh9 -0.00001 0.00003 -0.00124
Rh10 -0.00026 -0.00020 0.00092
Rh11 -0.00040 0.00047 -0.00073
Rh12 0.00021 -0.00015 -0.00056
Rh13 -0.00016 -0.00004 0.00144
Rh14 -0.00002 0.00000 -0.00028
Rh15 -0.00036 -0.00047 0.00018
Rh16 0.00004 -0.00008 0.00083
Rh17 0.00003 0.00017 0.00011
Rh18 0.00039 0.00192 0.00084
Rh19 -0.00043 -0.00033 -0.00100
Rh20 -0.00026 0.04369 0.00048
Rh21 -0.00018 -0.00020 0.00009
Rh22 0.00014 -0.00014 -0.00119
Rh23 0.00013 0.00031 0.00037
Rh24 -0.00020 0.00021 0.00137
Rh25 0.00002 -0.00006 -0.00131
Rh26 0.00015 0.00031 0.00091
Rh27 0.00038 -0.00040 -0.00034
Rh28 0.00008 -0.00025 -0.00058
Rh29 0.00005 0.00014 0.00144
Rh30 0.00017 -0.00017 -0.00061
Rh31 0.00042 0.00033 0.00020
Rh32 -0.00003 0.00005 0.00025
Au1 0.00000 0.00023 -0.00013
Au2 0.00009 -0.00011 -0.00301
Au3 0.00002 -0.00001 -0.00130
Au4 -0.00001 -0.00087 -0.00252
Au5 -0.00002 -0.00019 -0.00001
Au6 0.00024 -0.00329 0.00080
Au7 -0.00005 -0.00007 -0.00012
Au8 -0.00003 0.00000 -0.00259
Au9 -0.00053 0.00286 0.00076
Au10 0.00003 0.00001 -0.00054
Au11 -0.00014 0.00113 0.00509
Au12 0.00020 0.00006 -0.00001

Ge1 moved by 0.00061 -0.00061 -0.01498
Ge1 -0.00053 0.00053 0.10550
Ge2 0.00050 -0.00050 -0.02019
Ge3 0.00014 -0.00014 -0.00078
Ge4 -0.00008 0.00008 -0.00125
Rh1 -0.00019 0.00008 0.00241
Rh2 -0.00064 0.00064 0.01140
Rh3 0.00035 0.00044 -0.00111
Rh4 0.00143 0.00052 -0.03249
Rh5 -0.00022 0.00022 -0.00206
Rh6 0.00015 0.00020 0.00009
Rh7 -0.00001 0.00001 -0.00123
Rh8 -0.00034 -0.00013 0.00042
Rh9 0.00001 -0.00001 -0.00102
Rh10 -0.00027 -0.00017 0.00077
Rh11 -0.00042 0.00042 -0.00089
Rh12 0.00023 -0.00007 -0.00020
Rh13 -0.00013 -0.00002 0.00133
Rh14 -0.00003 0.00003 -0.00021
Rh15 -0.00032 -0.00044 0.00027
Rh16 0.00005 -0.00005 0.00108
Rh17 -0.00008 0.00019 0.00241
Rh18 0.00051 -0.00051 -0.00992
Rh19 -0.00044 -0.00035 -0.00111
Rh20 -0.00052 -0.00143 -0.03249
Rh21 -0.00020 -0.00015 0.00009
Rh22 0.00014 -0.00014 -0.00105
Rh23 0.00013 0.00034 0.00042
Rh24 -0.00025 0.00025 0.00236
Rh25 0.00003 -0.00003 -0.00140
Rh26 0.00017 0.00027 0.00077
Rh27 0.00037 -0.00037 -0.00051
Rh28 0.00007 -0.00023 -0.00020
Rh29 0.00002 0.00013 0.00133
Rh30 0.00017 -0.00017 -0.00050
Rh31 0.00044 0.00032 0.00027
Rh32 -0.00002 0.00002 0.00006
Au1 0.00000 0.00004 -0.00040
Au2 0.00011 -0.00011 -0.00286
Au3 0.00002 -0.00002 -0.00103
Au4 -0.00006 0.00006 -0.00338
Au5 -0.00001 -0.00020 -0.00001
Au6 0.00038 0.00069 -0.00748
Au7 -0.00004 0.00000 -0.00040
Au8 -0.00005 0.00005 -0.00278
Au9 -0.00069 -0.00038 -0.00748
Au10 0.00002 -0.00002 -0.00085
Au11 -0.00009 0.00009 0.00435
Au12 0.00020 0.00001 -0.00001

Ge1 moved by -0.00061 0.00061 0.01498
Ge1 0.00299 -0.00299 -0.10570
Ge2 -0.00017 0.00017 0.02044
Ge3 0.00013 -0.00013 0.00091
Ge4 -0.00008 0.00008 0.00131
Rh1 -0.00021 -0.00008 -0.00210
Rh2 -0.00043 0.00043 -0.00225
Rh3 0.00035 0.00044 -0.00090
Rh4 -0.00218 -0.00003 0.03189
Rh5 -0.00020 0.00020 0.00227
Rh6 0.00016 0.00020 0.00010
Rh7 -0.00005 0.00005 -0.00148
Rh8 -0.00034 -0.00014 0.00034
Rh9 -0.00001 0.00001 -0.00147
Rh10 -0.00025 -0.00014 0.00106
Rh11 -0.00042 0.00042 -0.00055
Rh12 0.00018 -0.00009 -0.00093
Rh13 -0.00017 -0.00007 0.00155
Rh14 -0.00001 0.00001 -0.00034
Rh15 -0.00032 -0.00042 0.00010
Rh16 0.00008 -0.00008 0.00055
Rh17 0.00008 0.00021 -0.00210
Rh18 0.00031 -0.00031 0.01178
Rh19 -0.00044 -0.00035 -0.00090
Rh20 0.00003 0.00218 0.03189
Rh21 -0.00020 -0.00016 0.00010
Rh22 0.00016 -0.00016 -0.00132
Rh23 0.00014 0.00034 0.00034
Rh24 -0.00021 0.00021 0.00038
Rh25 0.00003 -0.00003 -0.00121
Rh26 0.00014 0.00025 0.00106
Rh27 0.00037 -0.00037 -0.00019
Rh28 0.00009 -0.00018 -0.00093
Rh29 0.00007 0.00017 0.00155
Rh30 0.00017 -0.00017 -0.00074
Rh31 0.00042 0.00032 0.00010
Rh32 -0.00004 0.00004 0.00043
Au1 0.00001 0.00006 0.00012
Au2 0.00011 -0.00011 -0.00316
Au3 0.00001 -0.00001 -0.00155
Au4 0.00004 -0.00004 -0.00162
Au5 -0.00001 -0.00019 -0.00002
Au6 0.00013 0.00038 0.00899
Au7 -0.00006 -0.00001 0.00012
Au8 -0.00005 0.00005 -0.00239
Au9 -0.00038 -0.00013 0.00899
Au10 0.00003 -0.00003 -0.00026
Au11 -0.00018 0.00018 0.00575
Au12 0.00019 0.00001 -0.00002

Ge2 moved by 0.00000 -0.01500 0.00000
Ge1 0.00112 -0.01024 0.00173
Ge2 0.00021 0.06557 0.00021
Ge3 0.00013 -0.00019 0.00009
Ge4 -0.00006 -0.00243 0.00007
Rh1 -0.00022 0.01123 0.00016
Rh2 -0.00057 0.00046 0.00451
Rh3 0.00036 0.00045 -0.00099
Rh4 -0.00023 0.01052 -0.00113
Rh5 -0.00022 -0.00533 0.00004
Rh6 0.00016 0.00019 0.00009
Rh7 -0.00002 0.00000 -0.00136
Rh8 -0.00035 -0.00023 0.00038
Rh9 0.00001 0.00000 -0.00124
Rh10 -0.00028 -0.00015 0.00092
Rh11 -0.00041 0.00044 -0.00072
Rh12 0.00019 -0.00028 -0.00058
Rh13 -0.00016 -0.00003 0.00144
Rh14 0.00000 0.00005 -0.00028
Rh15 -0.00033 -0.00002 0.00016
Rh16 0.00004 -0.00005 0.00082
Rh17 0.00002 -0.02176 0.00100
Rh18 0.00039 -0.02842 0.00078
Rh19 -0.00046 -0.00036 -0.00101
Rh20 -0.00028 -0.02142 -0.00222
Rh21 -0.00018 -0.00014 0.00009
Rh22 0.00014 -0.00016 -0.00118
Rh23 0.00012 0.00036 0.00039
Rh24 -0.00022 0.00058 0.00136
Rh25 0.00002 -0.00003 -0.00131
Rh26 0.00015 0.00030 0.00091
Rh27 0.00039 -0.00033 -0.00034
Rh28 0.00011 0.00044 -0.00056
Rh29 0.00005 0.00015 0.00144
Rh30 0.00018 -0.00022 -0.00062
Rh31 0.00042 0.00022 0.00019
Rh32 -0.00002 0.00001 0.00025
Au1 0.00000 0.00005 -0.00013
Au2 0.00010 -0.00012 -0.00301
Au3 0.00002 0.00000 -0.00130
Au4 0.00000 0.00011 -0.00251
Au5 -0.00001 -0.00018 -0.00001
Au6 0.00024 0.00083 0.00081
Au7 -0.00005 0.00001 -0.00013
Au8 -0.00004 0.00006 -0.00259
Au9 -0.00052 0.00008 0.00081
Au10 0.00003 -0.00005 -0.00055
Au11 -0.00014 0.00004 0.00511
Au12 0.00020 -0.00001 -0.00001

Ge2 moved by 0.00000 0.01500 0.00000
Ge1 0.00113 0.00799 0.00167
Ge2 0.00013 -0.06591 0.00016
Ge3 0.00014 -0.00008 0.00006
Ge4 -0.00009 0.00258 0.00007
Rh1 -0.00019 -0.01124 0.00015
Rh2 -0.00053 0.00064 0.00453
Rh3 0.00033 0.00043 -0.00101
Rh4 -0.00027 -0.01002 -0.00114
Rh5 -0.00020 0.00576 0.00009
Rh6 0.00016 0.00020 0.00008
Rh7 -0.00004 0.00006 -0.00135
Rh8 -0.00033 -0.00004 0.00039
Rh9 -0.00001 0.00000 -0.00124
Rh10 -0.00025 -0.00016 0.00091
Rh11 -0.00044 0.00041 -0.00073
Rh12 0.00023 0.00013 -0.00056
Rh13 -0.00015 -0.00006 0.00144
Rh14 -0.00004 -0.00001 -0.00027
Rh15 -0.00030 -0.00084 0.00020
Rh16 0.00008 -0.00007 0.00082
Rh17 -0.00001 0.02218 0.00100
Rh18 0.00044 0.02760 0.00079
Rh19 -0.00043 -0.00033 -0.00100
Rh20 -0.00023 0.02193 -0.00219
Rh21 -0.00022 -0.00018 0.00008
Rh22 0.00016 -0.00014 -0.00119
Rh23 0.00015 0.00032 0.00038
Rh24 -0.00023 -0.00013 0.00137
Rh25 0.00004 -0.00002 -0.00131
Rh26 0.00016 0.00023 0.00092
Rh27 0.00034 -0.00041 -0.00034
Rh28 0.00004 -0.00086 -0.00058
Rh29 0.00004 0.00016 0.00144
Rh30 0.00016 -0.00012 -0.00063
Rh31 0.00044 0.00042 0.00019
Rh32 -0.00004 0.00004 0.00026
Au1 0.00001 0.00005 -0.00012
Au2 0.00013 -0.00010 -0.00300
Au3 0.00002 -0.00004 -0.00131
Au4 -0.00001 -0.00009 -0.00252
Au5 -0.00001 -0.00021 -0.00001
Au6 0.00025 0.00023 0.00083
Au7 -0.00005 -0.00002 -0.00013
Au8 -0.00006 0.00005 -0.00259
Au9 -0.00054 -0.00057 0.00082
Au10 0.00003 -0.00001 -0.00054
Au11 -0.00013 0.00023 0.00511
Au12 0.00020 0.00003 -0.00002

Ge2 moved by 0.00061 -0.00061 -0.01498
Ge1 0.00150 -0.00150 -0.01883
Ge2 -0.00252 0.00252 0.10751
Ge3 0.00014 -0.00014 -0.00265
Ge4 0.00002 -0.00002 -0.00079
Rh1 0.00067 0.00042 -0.01883
Rh2 -0.00057 0.00057 0.00458
Rh3 0.00033 0.00044 -0.00091
Rh4 0.00072 0.00069 -0.02559
Rh5 -0.00004 0.00004 -0.01552
Rh6 0.00015 0.00021 0.00003
Rh7 -0.00003 0.00003 -0.00128
Rh8 -0.00035 -0.00015 0.00068
Rh9 0.00002 -0.00002 -0.00116
Rh10 -0.00027 -0.00016 0.00083
Rh11 -0.00042 0.00042 -0.00139
Rh12 0.00018 -0.00009 -0.00114
Rh13 -0.00016 -0.00005 0.00145
Rh14 -0.00001 0.00001 -0.00038
Rh15 -0.00031 -0.00042 0.00023
Rh16 0.00007 -0.00007 0.00079
Rh17 -0.00042 -0.00067 -0.01883
Rh18 0.00154 -0.00154 0.01766
Rh19 -0.00044 -0.00033 -0.00091
Rh20 -0.00069 -0.00072 -0.02559
Rh21 -0.00021 -0.00015 0.00003
Rh22 0.00016 -0.00016 -0.00126
Rh23 0.00015 0.00035 0.00068
Rh24 -0.00024 0.00024 0.00514
Rh25 0.00002 -0.00002 -0.00129
Rh26 0.00016 0.00027 0.00083
Rh27 0.00035 -0.00035 -0.00061
Rh28 0.00009 -0.00018 -0.00114
Rh29 0.00005 0.00016 0.00145
Rh30 0.00017 -0.00017 -0.00041
Rh31 0.00042 0.00031 0.00023
Rh32 -0.00003 0.00003 0.00016
Au1 0.00001 0.00005 -0.00005
Au2 0.00011 -0.00011 -0.00299
Au3 0.00002 -0.00002 -0.00139
Au4 -0.00001 0.00001 -0.00251
Au5 -0.00002 -0.00020 -0.00008
Au6 0.00025 0.00054 0.00047
Au7 -0.00005 -0.00001 -0.00005
Au8 -0.00006 0.00006 -0.00256
Au9 -0.00054 -0.00025 0.00047
Au10 0.00003 -0.00003 -0.00044
Au11 -0.00014 0.00014 0.00543
Au12 0.00020 0.00002 -0.00008

Ge2 moved by -0.00061 0.00061 0.01498
Ge1 0.00077 -0.00077 0.02180
Ge2 0.00284 -0.00284 -0.10677
Ge3 0.00013 -0.00013 0.00279
Ge4 -0.00018 0.00018 0.00093
Rh1 -0.00121 -0.00044 0.02013
Rh2 -0.00053 0.00053 0.00433
Rh3 0.00036 0.00045 -0.00109
Rh4 -0.00106 -0.00017 0.02199
Rh5 -0.00040 0.00040 0.01612
Rh6 0.00017 0.00019 0.00014
Rh7 -0.00003 0.00003 -0.00143
Rh8 -0.00033 -0.00012 0.00009
Rh9 -0.00002 0.00002 -0.00133
Rh10 -0.00025 -0.00015 0.00101
Rh11 -0.00042 0.00042 -0.00007
Rh12 0.00023 -0.00006 0.00005
Rh13 -0.00015 -0.00004 0.00143
Rh14 -0.00003 0.00003 -0.00017
Rh15 -0.00032 -0.00044 0.00012
Rh16 0.00005 -0.00005 0.00085
Rh17 0.00044 0.00121 0.02013
Rh18 -0.00073 0.00073 -0.01610
Rh19 -0.00045 -0.00036 -0.00109
Rh20 0.00017 0.00106 0.02199
Rh21 -0.00019 -0.00017 0.00014
Rh22 0.00014 -0.00014 -0.00111
Rh23 0.00012 0.00033 0.00009
Rh24 -0.00022 0.00022 -0.00245
Rh25 0.00003 -0.00003 -0.00133
Rh26 0.00015 0.00025 0.00101
Rh27 0.00039 -0.00039 -0.00006
Rh28 0.00006 -0.00023 0.00005
Rh29 0.00004 0.00015 0.00143
Rh30 0.00017 -0.00017 -0.00085
Rh31 0.00044 0.00032 0.00012
Rh32 -0.00003 0.00003 0.00035
Au1 0.00000 0.00005 -0.00021
Au2 0.00011 -0.00011 -0.00302
Au3 0.00002 -0.00002 -0.00121
Au4 -0.00001 0.00001 -0.00249
Au5 -0.00001 -0.00019 0.00005
Au6 0.00024 0.00052 0.00114
Au7 -0.00005 0.00000 -0.00021
Au8 -0.00004 0.00004 -0.00262
Au9 -0.00052 -0.00024 0.00114
Au10 0.00002 -0.00002 -0.00065
Au11 -0.00014 0.00014 0.00479
Au12 0.00019 0.00001 0.00005

Ge3 moved by 0.00000 -0.01500 0.00000
Ge1 0.00113 -0.00115 0.00165
Ge2 0.00016 -0.00023 0.00004
Ge3 0.00016 0.05347 0.00039
Ge4 -0.00008 -0.00670 0.00008
Rh1 -0.00019 0.00016 0.00010
Rh2 -0.00054 0.00048 0.00454
Rh3 0.00034 0.00049 -0.00101
Rh4 -0.00025 0.00032 -0.00114
Rh5 -0.00020 -0.00193 0.00013
Rh6 0.00015 0.00010 0.00009
Rh7 -0.00002 0.00001 -0.00135
Rh8 -0.00034 -0.00066 0.00040
Rh9 0.00001 0.00012 -0.00124
Rh10 -0.00025 0.00007 0.00090
Rh11 -0.00041 -0.00447 -0.00073
Rh12 0.00020 0.00849 -0.00057
Rh13 -0.00017 -0.00019 0.00145
Rh14 0.00000 0.00069 -0.00028
Rh15 -0.00032 0.00930 0.00024
Rh16 0.00006 -0.00005 0.00082
Rh17 -0.00002 0.00186 0.00011
Rh18 0.00041 -0.00037 0.00083
Rh19 -0.00045 -0.00032 -0.00100
Rh20 -0.00027 0.00018 -0.00113
Rh21 -0.00020 -0.00017 0.00009
Rh22 0.00016 -0.00025 -0.00119
Rh23 0.00012 -0.00133 0.00038
Rh24 -0.00024 -0.02556 0.00129
Rh25 0.00003 0.00013 -0.00131
Rh26 0.00013 0.00021 0.00093
Rh27 0.00037 -0.00105 -0.00036
Rh28 0.00007 -0.01802 -0.00157
Rh29 0.00005 0.00010 0.00143
Rh30 0.00016 -0.00005 -0.00062
Rh31 0.00042 -0.01391 0.00084
Rh32 -0.00002 0.00000 0.00025
Au1 0.00001 0.00004 -0.00013
Au2 0.00010 -0.00010 -0.00301
Au3 0.00002 -0.00002 -0.00131
Au4 0.00000 0.00003 -0.00251
Au5 -0.00001 -0.00018 -0.00001
Au6 0.00023 0.00051 0.00082
Au7 -0.00005 0.00000 -0.00012
Au8 -0.00005 0.00008 -0.00259
Au9 -0.00052 -0.00026 0.00082
Au10 0.00003 -0.00002 -0.00054
Au11 -0.00014 0.00012 0.00511
Au12 0.00020 0.00001 -0.00002

Ge3 moved by 0.00000 0.01500 0.00000
Ge1 0.00112 -0.00110 0.00167
Ge2 0.00018 -0.00011 0.00004
Ge3 0.00011 -0.05375 0.00018
Ge4 -0.00008 0.00685 0.00006
Rh1 -0.00022 -0.00017 0.00012
Rh2 -0.00056 0.00062 0.00452
Rh3 0.00035 0.00039 -0.00099
Rh4 -0.00026 0.00019 -0.00114
Rh5 -0.00022 0.00236 0.00013
Rh6 0.00017 0.00029 0.00008
Rh7 -0.00004 0.00005 -0.00135
Rh8 -0.00034 0.00039 0.00040
Rh9 -0.00001 -0.00012 -0.00124
Rh10 -0.00027 -0.00038 0.00091
Rh11 -0.00044 0.00532 -0.00074
Rh12 0.00022 -0.00865 -0.00057
Rh13 -0.00014 0.00010 0.00144
Rh14 -0.00004 -0.00065 -0.00029
Rh15 -0.00032 -0.01015 0.00024
Rh16 0.00006 -0.00007 0.00082
Rh17 0.00003 -0.00145 0.00012
Rh18 0.00041 -0.00045 0.00081
Rh19 -0.00044 -0.00038 -0.00100
Rh20 -0.00024 0.00032 -0.00116
Rh21 -0.00020 -0.00015 0.00009
Rh22 0.00014 -0.00005 -0.00119
Rh23 0.00015 0.00201 0.00040
Rh24 -0.00021 0.02602 0.00130
Rh25 0.00002 -0.00018 -0.00131
Rh26 0.00018 0.00032 0.00093
Rh27 0.00037 0.00031 -0.00040
Rh28 0.00009 0.01761 -0.00147
Rh29 0.00004 0.00020 0.00144
Rh30 0.00018 -0.00029 -0.00061
Rh31 0.00043 0.01455 0.00098
Rh32 -0.00003 0.00005 0.00026
Au1 0.00001 0.00006 -0.00013
Au2 0.00012 -0.00013 -0.00300
Au3 0.00002 -0.00002 -0.00130
Au4 -0.00001 -0.00001 -0.00251
Au5 -0.00001 -0.00021 -0.00001
Au6 0.00026 0.00054 0.00082
Au7 -0.00005 -0.00002 -0.00013
Au8 -0.00005 0.00003 -0.00259
Au9 -0.00053 -0.00024 0.00082
Au10 0.00003 -0.00003 -0.00054
Au11 -0.00013 0.00015 0.00511
Au12 0.00019 0.00002 -0.00001

Ge3 moved by 0.00061 -0.00061 -0.01498
Ge1 0.00112 -0.00112 0.00081
Ge2 0.00016 -0.00016 -0.00265
Ge3 -0.00215 0.00215 0.09425
Ge4 0.00019 -0.00019 -0.02018
Rh1 -0.00033 -0.00003 0.00234
Rh2 -0.00053 0.00053 0.00602
Rh3 0.00037 0.00047 -0.00092
Rh4 -0.00024 0.00026 -0.00054
Rh5 -0.00010 0.00010 -0.00539
Rh6 0.00017 0.00019 -0.00008
Rh7 -0.00001 0.00001 -0.00220
Rh8 -0.00029 -0.00016 0.00135
Rh9 -0.00002 0.00002 -0.00104
Rh10 -0.00027 -0.00016 0.00066
Rh11 -0.00025 0.00025 -0.02033
Rh12 0.00103 0.00025 -0.02113
Rh13 -0.00012 -0.00003 0.00156
Rh14 -0.00006 0.00006 0.00262
Rh15 0.00027 -0.00003 -0.01258
Rh16 0.00006 -0.00006 0.00086
Rh17 0.00003 0.00033 0.00234
Rh18 0.00040 -0.00040 -0.00098
Rh19 -0.00047 -0.00037 -0.00092
Rh20 -0.00026 0.00024 -0.00054
Rh21 -0.00019 -0.00017 -0.00008
Rh22 0.00012 -0.00012 -0.00093
Rh23 0.00016 0.00029 0.00135
Rh24 0.00081 -0.00081 0.01784
Rh25 0.00003 -0.00003 -0.00125
Rh26 0.00016 0.00027 0.00066
Rh27 0.00043 -0.00043 -0.00422
Rh28 -0.00025 -0.00103 -0.02113
Rh29 0.00003 0.00012 0.00156
Rh30 0.00019 -0.00019 -0.00127
Rh31 0.00003 -0.00027 -0.01258
Rh32 -0.00004 0.00004 0.00033
Au1 0.00000 0.00004 -0.00017
Au2 0.00011 -0.00011 -0.00287
Au3 0.00001 -0.00001 -0.00131
Au4 -0.00001 0.00001 -0.00255
Au5 -0.00001 -0.00019 -0.00006
Au6 0.00026 0.00053 0.00079
Au7 -0.00004 0.00000 -0.00017
Au8 -0.00005 0.00005 -0.00266
Au9 -0.00053 -0.00026 0.00079
Au10 0.00003 -0.00003 -0.00051
Au11 -0.00013 0.00013 0.00512
Au12 0.00019 0.00001 -0.00006

Ge3 moved by -0.00061 0.00061 0.01498
Ge1 0.00113 -0.00113 0.00251
Ge2 0.00018 -0.00018 0.00279
Ge3 0.00239 -0.00239 -0.09324
Ge4 -0.00033 0.00033 0.01990
Rh1 -0.00008 0.00003 -0.00216
Rh2 -0.00057 0.00057 0.00305
Rh3 0.00033 0.00041 -0.00108
Rh4 -0.00026 0.00025 -0.00175
Rh5 -0.00033 0.00033 0.00549
Rh6 0.00015 0.00021 0.00026
Rh7 -0.00005 0.00005 -0.00049
Rh8 -0.00039 -0.00011 -0.00058
Rh9 0.00002 -0.00002 -0.00146
Rh10 -0.00026 -0.00015 0.00119
Rh11 -0.00061 0.00061 0.01922
Rh12 -0.00047 -0.00041 0.01871
Rh13 -0.00018 -0.00006 0.00133
Rh14 0.00002 -0.00002 -0.00323
Rh15 -0.00102 -0.00083 0.01388
Rh16 0.00006 -0.00006 0.00078
Rh17 -0.00003 0.00008 -0.00216
Rh18 0.00042 -0.00042 0.00256
Rh19 -0.00041 -0.00033 -0.00108
Rh20 -0.00025 0.00026 -0.00175
Rh21 -0.00021 -0.00015 0.00026
Rh22 0.00018 -0.00018 -0.00146
Rh23 0.00011 0.00039 -0.00058
Rh24 -0.00128 0.00128 -0.01524
Rh25 0.00003 -0.00003 -0.00137
Rh26 0.00015 0.00026 0.00119
Rh27 0.00031 -0.00031 0.00370
Rh28 0.00041 0.00047 0.01871
Rh29 0.00006 0.00018 0.00133
Rh30 0.00015 -0.00015 0.00002
Rh31 0.00083 0.00102 0.01388
Rh32 -0.00002 0.00002 0.00018
Au1 0.00001 0.00006 -0.00009
Au2 0.00011 -0.00011 -0.00315
Au3 0.00002 -0.00002 -0.00129
Au4 0.00000 0.00000 -0.00247
Au5 -0.00001 -0.00020 0.00003
Au6 0.00023 0.00052 0.00084
Au7 -0.00006 -0.00001 -0.00009
Au8 -0.00005 0.00005 -0.00252
Au9 -0.00052 -0.00023 0.00084
Au10 0.00002 -0.00002 -0.00057
Au11 -0.00015 0.00015 0.00510
Au12 0.00020 0.00001 0.00003

Ge4 moved by 0.00000 -0.01500 0.00000
Ge1 0.00111 -0.00120 0.00166
Ge2 0.00019 -0.00268 0.00002
Ge3 0.00014 -0.00691 0.00006
Ge4 -0.00006 0.06735 -0.00035
Rh1 -0.00022 -0.01723 -0.00068
Rh2 -0.00054 0.00070 0.00453
Rh3 0.00034 0.00042 -0.00100
Rh4 -0.00026 0.00023 -0.00114
Rh5 -0.00025 -0.02702 0.00018
Rh6 0.00015 0.00019 0.00008
Rh7 -0.00004 0.00008 -0.00135
Rh8 -0.00033 -0.00013 0.00038
Rh9 0.00000 -0.00002 -0.00124
Rh10 -0.00026 -0.00020 0.00092
Rh11 -0.00044 0.00032 -0.00074
Rh12 0.00023 0.00776 -0.00060
Rh13 -0.00016 -0.00002 0.00144
Rh14 -0.00003 0.00014 -0.00027
Rh15 -0.00031 0.00045 0.00019
Rh16 0.00007 -0.00002 0.00082
Rh17 0.00001 0.01053 0.00008
Rh18 0.00042 -0.00507 0.00085
Rh19 -0.00044 -0.00033 -0.00100
Rh20 -0.00025 0.00064 -0.00114
Rh21 -0.00020 -0.00016 0.00009
Rh22 0.00016 -0.00018 -0.00119
Rh23 0.00013 0.00018 0.00038
Rh24 -0.00024 -0.00168 0.00134
Rh25 0.00004 0.00001 -0.00131
Rh26 0.00016 0.00022 0.00091
Rh27 0.00038 -0.00002 -0.00034
Rh28 0.00008 -0.02738 0.00063
Rh29 0.00004 0.00015 0.00144
Rh30 0.00017 -0.00021 -0.00063
Rh31 0.00042 0.00078 0.00019
Rh32 -0.00003 -0.00001 0.00026
Au1 0.00001 0.00005 -0.00013
Au2 0.00012 -0.00011 -0.00301
Au3 0.00002 -0.00002 -0.00130
Au4 -0.00001 0.00000 -0.00251
Au5 -0.00001 -0.00019 -0.00001
Au6 0.00024 0.00066 0.00082
Au7 -0.00005 -0.00001 -0.00013
Au8 -0.00005 0.00005 -0.00259
Au9 -0.00053 -0.00026 0.00081
Au10 0.00003 -0.00002 -0.00054
Au11 -0.00013 0.00015 0.00512
Au12 0.00020 0.00001 -0.00001

Ge4 moved by 0.00000 0.01500 0.00000
Ge1 0.00114 -0.00105 0.00166
Ge2 0.00015 0.00234 0.00002
Ge3 0.00014 0.00664 0.00003
Ge4 -0.00009 -0.06720 -0.00039
Rh1 -0.00019 0.01722 -0.00061
Rh2 -0.00057 0.00040 0.00453
Rh3 0.00035 0.00046 -0.00100
Rh4 -0.00024 0.00028 -0.00114
Rh5 -0.00018 0.02745 0.00015
Rh6 0.00017 0.00020 0.00010
Rh7 -0.00002 -0.00001 -0.00135
Rh8 -0.00036 -0.00014 0.00038
Rh9 0.00000 0.00002 -0.00125
Rh10 -0.00026 -0.00011 0.00092
Rh11 -0.00040 0.00053 -0.00075
Rh12 0.00019 -0.00792 -0.00061
Rh13 -0.00015 -0.00007 0.00143
Rh14 -0.00001 -0.00010 -0.00028
Rh15 -0.00033 -0.00130 0.00020
Rh16 0.00005 -0.00011 0.00082
Rh17 0.00000 -0.01012 0.00010
Rh18 0.00040 0.00424 0.00085
Rh19 -0.00044 -0.00037 -0.00100
Rh20 -0.00026 -0.00014 -0.00115
Rh21 -0.00019 -0.00016 0.00008
Rh22 0.00015 -0.00012 -0.00119
Rh23 0.00014 0.00050 0.00038
Rh24 -0.00022 0.00214 0.00135
Rh25 0.00002 -0.00007 -0.00131
Rh26 0.00015 0.00030 0.00092
Rh27 0.00036 -0.00072 -0.00033
Rh28 0.00008 0.02696 0.00065
Rh29 0.00005 0.00016 0.00144
Rh30 0.00017 -0.00013 -0.00062
Rh31 0.00044 -0.00015 0.00019
Rh32 -0.00003 0.00007 0.00025
Au1 0.00000 0.00005 -0.00012
Au2 0.00010 -0.00011 -0.00301
Au3 0.00002 -0.00002 -0.00130
Au4 0.00000 0.00001 -0.00251
Au5 -0.00001 -0.00020 -0.00001
Au6 0.00025 0.00039 0.00082
Au7 -0.00005 -0.00001 -0.00013
Au8 -0.00005 0.00005 -0.00259
Au9 -0.00052 -0.00023 0.00082
Au10 0.00003 -0.00003 -0.00054
Au11 -0.00014 0.00012 0.00511
Au12 0.00020 0.00002 -0.00001

Ge4 moved by 0.00061 -0.00061 -0.01498
Ge1 0.00112 -0.00112 0.00038
Ge2 0.00027 -0.00027 -0.00086
Ge3 0.00039 -0.00039 -0.01982
Ge4 -0.00279 0.00279 0.10623
Rh1 -0.00058 -0.00077 -0.01720
Rh2 -0.00057 0.00057 0.00705
Rh3 0.00036 0.00044 -0.00097
Rh4 -0.00025 0.00025 -0.00151
Rh5 0.00091 -0.00091 0.01830
Rh6 0.00017 0.00019 0.00019
Rh7 -0.00002 0.00002 -0.00121
Rh8 -0.00034 -0.00013 0.00037
Rh9 -0.00002 0.00002 -0.00145
Rh10 -0.00025 -0.00014 0.00105
Rh11 -0.00042 0.00042 -0.00417
Rh12 0.00121 0.00024 -0.02615
Rh13 -0.00015 -0.00004 0.00145
Rh14 -0.00002 0.00002 0.00036
Rh15 -0.00032 -0.00038 0.00123
Rh16 0.00005 -0.00005 0.00080
Rh17 0.00077 0.00058 -0.01720
Rh18 0.00057 -0.00057 -0.01342
Rh19 -0.00044 -0.00036 -0.00097
Rh20 -0.00025 0.00025 -0.00151
Rh21 -0.00019 -0.00017 0.00019
Rh22 0.00014 -0.00014 -0.00146
Rh23 0.00013 0.00034 0.00037
Rh24 -0.00016 0.00016 -0.00323
Rh25 0.00003 -0.00003 -0.00113
Rh26 0.00014 0.00025 0.00105
Rh27 0.00037 -0.00037 0.00131
Rh28 -0.00024 -0.00121 -0.02615
Rh29 0.00004 0.00015 0.00145
Rh30 0.00018 -0.00018 -0.00099
Rh31 0.00038 0.00032 0.00123
Rh32 -0.00003 0.00003 0.00013
Au1 0.00000 0.00005 -0.00015
Au2 0.00011 -0.00011 -0.00309
Au3 0.00002 -0.00002 -0.00133
Au4 -0.00001 0.00001 -0.00251
Au5 -0.00001 -0.00020 0.00001
Au6 0.00024 0.00053 0.00068
Au7 -0.00005 0.00000 -0.00015
Au8 -0.00005 0.00005 -0.00251
Au9 -0.00053 -0.00024 0.00068
Au10 0.00003 -0.00003 -0.00055
Au11 -0.00013 0.00013 0.00514
Au12 0.00020 0.00001 0.00001

Ge4 moved by -0.00061 0.00061 0.01498
Ge1 0.00113 -0.00113 0.00295
Ge2 0.00007 -0.00007 0.00086
Ge3 -0.00013 0.00013 0.02026
Ge4 0.00270 -0.00270 -0.10751
Rh1 0.00016 0.00065 0.01655
Rh2 -0.00053 0.00053 0.00207
Rh3 0.00034 0.00044 -0.00103
Rh4 -0.00026 0.00025 -0.00080
Rh5 -0.00132 0.00132 -0.01800
Rh6 0.00015 0.00020 -0.00002
Rh7 -0.00004 0.00004 -0.00149
Rh8 -0.00035 -0.00015 0.00041
Rh9 0.00002 -0.00002 -0.00104
Rh10 -0.00027 -0.00017 0.00078
Rh11 -0.00043 0.00043 0.00275
Rh12 -0.00098 -0.00041 0.02654
Rh13 -0.00016 -0.00005 0.00143
Rh14 -0.00002 0.00002 -0.00093
Rh15 -0.00031 -0.00047 -0.00086
Rh16 0.00007 -0.00007 0.00084
Rh17 -0.00065 -0.00016 0.01655
Rh18 0.00027 -0.00027 0.01463
Rh19 -0.00044 -0.00034 -0.00103
Rh20 -0.00025 0.00026 -0.00080
Rh21 -0.00020 -0.00015 -0.00002
Rh22 0.00016 -0.00016 -0.00092
Rh23 0.00015 0.00035 0.00041
Rh24 -0.00030 0.00030 0.00617
Rh25 0.00002 -0.00002 -0.00148
Rh26 0.00017 0.00027 0.00078
Rh27 0.00037 -0.00037 -0.00208
Rh28 0.00041 0.00098 0.02654
Rh29 0.00005 0.00016 0.00143
Rh30 0.00016 -0.00016 -0.00024
Rh31 0.00047 0.00031 -0.00086
Rh32 -0.00003 0.00003 0.00038
Au1 0.00001 0.00005 -0.00011
Au2 0.00011 -0.00011 -0.00292
Au3 0.00002 -0.00002 -0.00127
Au4 0.00000 0.00000 -0.00252
Au5 -0.00001 -0.00020 -0.00004
Au6 0.00026 0.00053 0.00095
Au7 -0.00005 -0.00001 -0.00011
Au8 -0.00006 0.00006 -0.00267
Au9 -0.00053 -0.00026 0.00095
Au10 0.00003 -0.00003 -0.00053
Au11 -0.00014 0.00014 0.00508
Au12 0.00020 0.00001 -0.00004

Rh1 moved by 0.00000 -0.01500 0.00000
Ge1 0.00110 0.00103 0.00165
Ge2 0.00019 0.01107 -0.00034
Ge3 0.00011 0.00003 0.00005
Ge4 -0.00007 -0.01715 0.00096
Rh1 -0.00019 0.16371 0.00154
Rh2 -0.00044 -0.00539 0.00456
Rh3 0.00034 0.00042 -0.00101
Rh4 -0.00033 -0.00726 -0.00135
Rh5 -0.00023 0.00359 -0.00039
Rh6 0.00015 0.00018 0.00009
Rh7 -0.00002 0.00007 -0.00136
Rh8 -0.00034 -0.00028 0.00039
Rh9 0.00001 -0.00002 -0.00122
Rh10 -0.00026 -0.00012 0.00094
Rh11 -0.00039 0.00024 -0.00073
Rh12 0.00021 0.00133 -0.00053
Rh13 -0.00014 -0.00001 0.00143
Rh14 -0.00001 0.00012 -0.00028
Rh15 -0.00033 0.00037 0.00023
Rh16 0.00007 -0.00004 0.00079
Rh17 0.00004 -0.09977 0.00001
Rh18 0.00037 -0.05397 -0.00057
Rh19 -0.00038 -0.00035 -0.00099
Rh20 -0.00024 0.00398 -0.00102
Rh21 -0.00021 -0.00019 0.00008
Rh22 0.00014 -0.00017 -0.00118
Rh23 0.00013 0.00045 0.00038
Rh24 -0.00019 0.00240 0.00135
Rh25 0.00002 -0.00002 -0.00131
Rh26 0.00016 0.00017 0.00091
Rh27 0.00036 -0.00046 -0.00033
Rh28 0.00006 -0.00388 -0.00046
Rh29 0.00003 0.00019 0.00143
Rh30 0.00013 -0.00021 -0.00065
Rh31 0.00041 0.00027 0.00011
Rh32 -0.00006 0.00003 0.00028
Au1 0.00001 0.00003 -0.00014
Au2 0.00009 -0.00011 -0.00299
Au3 0.00003 0.00000 -0.00130
Au4 0.00000 0.00002 -0.00251
Au5 -0.00001 -0.00022 -0.00003
Au6 0.00020 -0.00006 0.00083
Au7 -0.00004 0.00001 -0.00012
Au8 -0.00003 0.00005 -0.00260
Au9 -0.00054 -0.00017 0.00080
Au10 0.00002 -0.00005 -0.00053
Au11 -0.00015 0.00010 0.00511
Au12 0.00020 0.00003 -0.00001

Rh1 moved by 0.00000 0.01500 0.00000
Ge1 0.00115 -0.00328 0.00166
Ge2 0.00015 -0.01141 -0.00028
Ge3 0.00016 -0.00030 0.00012
Ge4 -0.00008 0.01731 0.00099
Rh1 -0.00023 -0.16373 0.00141
Rh2 -0.00066 0.00649 0.00451
Rh3 0.00035 0.00047 -0.00098
Rh4 -0.00018 0.00776 -0.00135
Rh5 -0.00020 -0.00316 -0.00047
Rh6 0.00017 0.00022 0.00009
Rh7 -0.00005 0.00000 -0.00135
Rh8 -0.00035 0.00001 0.00038
Rh9 -0.00001 0.00002 -0.00126
Rh10 -0.00027 -0.00019 0.00090
Rh11 -0.00046 0.00061 -0.00070
Rh12 0.00020 -0.00149 -0.00041
Rh13 -0.00017 -0.00008 0.00145
Rh14 -0.00003 -0.00008 -0.00028
Rh15 -0.00031 -0.00122 0.00011
Rh16 0.00005 -0.00008 0.00084
Rh17 -0.00003 0.10019 0.00003
Rh18 0.00045 0.05314 -0.00047
Rh19 -0.00050 -0.00034 -0.00102
Rh20 -0.00026 -0.00347 -0.00107
Rh21 -0.00019 -0.00013 0.00009
Rh22 0.00016 -0.00014 -0.00119
Rh23 0.00014 0.00023 0.00040
Rh24 -0.00027 -0.00194 0.00135
Rh25 0.00003 -0.00004 -0.00130
Rh26 0.00016 0.00036 0.00093
Rh27 0.00038 -0.00028 -0.00034
Rh28 0.00009 0.00347 -0.00050
Rh29 0.00006 0.00012 0.00144
Rh30 0.00021 -0.00014 -0.00061
Rh31 0.00044 0.00037 0.00016
Rh32 0.00000 0.00002 0.00023
Au1 0.00001 0.00007 -0.00011
Au2 0.00013 -0.00011 -0.00302
Au3 0.00001 -0.00004 -0.00130
Au4 -0.00001 -0.00001 -0.00251
Au5 -0.00001 -0.00018 0.00000
Au6 0.00029 0.00112 0.00079
Au7 -0.00005 -0.00003 -0.00013
Au8 -0.00007 0.00005 -0.00258
Au9 -0.00051 -0.00032 0.00083
Au10 0.00004 -0.00001 -0.00055
Au11 -0.00013 0.00018 0.00511
Au12 0.00019 0.00000 -0.00002

Rh1 moved by -0.01500 0.00000 0.00000
Ge1 0.00116 -0.00111 0.00171
Ge2 -0.02180 -0.00018 -0.00101
Ge3 0.00179 -0.00012 0.00006
Ge4 0.01025 0.00006 0.00044
Rh1 0.16776 0.00001 -0.00100
Rh2 0.00150 0.00046 0.00452
Rh3 0.00035 0.00040 -0.00102
Rh4 -0.00477 0.00023 -0.00120
Rh5 -0.05139 0.00024 0.00137
Rh6 0.00015 0.00019 0.00010
Rh7 0.00002 0.00003 -0.00137
Rh8 -0.00037 -0.00015 0.00038
Rh9 0.00002 -0.00001 -0.00122
Rh10 -0.00010 -0.00016 0.00092
Rh11 -0.00034 0.00040 -0.00073
Rh12 0.00357 -0.00006 -0.00060
Rh13 -0.00015 -0.00004 0.00142
Rh14 -0.00016 0.00002 -0.00027
Rh15 0.00011 -0.00044 0.00012
Rh16 0.00008 -0.00004 0.00082
Rh17 -0.09998 0.00021 0.00027
Rh18 0.00296 -0.00036 0.00121
Rh19 -0.00048 -0.00035 -0.00099
Rh20 0.00228 0.00029 -0.00119
Rh21 -0.00016 -0.00016 0.00009
Rh22 0.00019 -0.00015 -0.00116
Rh23 0.00060 0.00034 0.00039
Rh24 -0.00689 0.00022 0.00135
Rh25 -0.00005 -0.00003 -0.00132
Rh26 0.00000 0.00026 0.00093
Rh27 0.00072 -0.00034 -0.00033
Rh28 -0.00545 -0.00023 -0.00042
Rh29 0.00000 0.00014 0.00144
Rh30 0.00004 -0.00014 -0.00066
Rh31 -0.00143 0.00032 0.00021
Rh32 0.00001 0.00006 0.00026
Au1 -0.00002 0.00004 -0.00013
Au2 0.00012 -0.00010 -0.00300
Au3 0.00000 -0.00002 -0.00130
Au4 -0.00003 0.00000 -0.00251
Au5 -0.00001 -0.00020 -0.00001
Au6 -0.00001 0.00054 0.00080
Au7 -0.00003 0.00000 -0.00013
Au8 -0.00006 0.00003 -0.00260
Au9 -0.00014 -0.00023 0.00083
Au10 0.00004 -0.00002 -0.00054
Au11 -0.00010 0.00014 0.00510
Au12 0.00019 0.00001 -0.00003

Rh1 moved by 0.01500 0.00000 0.00000
Ge1 0.00109 -0.00114 0.00169
Ge2 0.02214 -0.00016 -0.00111
Ge3 -0.00152 -0.00016 0.00018
Ge4 -0.01041 0.00009 0.00034
Rh1 -0.16818 -0.00002 -0.00089
Rh2 -0.00261 0.00064 0.00451
Rh3 0.00034 0.00049 -0.00099
Rh4 0.00427 0.00027 -0.00117
Rh5 0.05096 0.00019 0.00125
Rh6 0.00017 0.00021 0.00008
Rh7 -0.00008 0.00003 -0.00134
Rh8 -0.00031 -0.00012 0.00038
Rh9 -0.00002 0.00001 -0.00126
Rh10 -0.00043 -0.00015 0.00092
Rh11 -0.00051 0.00045 -0.00070
Rh12 -0.00315 -0.00009 -0.00068
Rh13 -0.00016 -0.00005 0.00145
Rh14 0.00012 0.00002 -0.00029
Rh15 -0.00075 -0.00041 0.00020
Rh16 0.00004 -0.00008 0.00083
Rh17 0.09999 0.00021 0.00028
Rh18 -0.00213 -0.00046 0.00129
Rh19 -0.00040 -0.00034 -0.00101
Rh20 -0.00279 0.00022 -0.00127
Rh21 -0.00023 -0.00017 0.00008
Rh22 0.00011 -0.00015 -0.00120
Rh23 -0.00033 0.00034 0.00040
Rh24 0.00643 0.00023 0.00132
Rh25 0.00010 -0.00002 -0.00130
Rh26 0.00031 0.00026 0.00090
Rh27 0.00002 -0.00040 -0.00035
Rh28 0.00560 -0.00018 -0.00025
Rh29 0.00009 0.00017 0.00145
Rh30 0.00030 -0.00020 -0.00060
Rh31 0.00229 0.00031 0.00009
Rh32 -0.00007 0.00000 0.00025
Au1 0.00003 0.00006 -0.00013
Au2 0.00010 -0.00013 -0.00302
Au3 0.00003 -0.00002 -0.00130
Au4 0.00001 0.00001 -0.00251
Au5 -0.00002 -0.00019 -0.00002
Au6 0.00051 0.00052 0.00084
Au7 -0.00007 -0.00001 -0.00013
Au8 -0.00004 0.00008 -0.00258
Au9 -0.00092 -0.00027 0.00080
Au10 0.00001 -0.00003 -0.00054
Au11 -0.00018 0.00013 0.00511
Au12 0.00020 0.00001 0.00000

Rh1 moved by 0.00061 -0.00061 -0.01498
Ge1 0.00112 -0.00106 0.00398
Ge2 0.00114 0.00030 -0.01987
Ge3 0.00007 -0.00014 0.00225
Ge4 -0.00048 -0.00059 -0.01652
Rh1 -0.00696 0.00679 0.12947
Rh2 -0.00062 0.00032 -0.00039
Rh3 0.00036 0.00042 -0.00094
Rh4 -0.00002 -0.00008 -0.00610
Rh5 0.00171 0.00037 -0.05370
Rh6 0.00014 0.00021 0.00003
Rh7 -0.00001 0.00005 -0.00132
Rh8 -0.00031 -0.00015 0.00037
Rh9 0.00000 0.00001 -0.00132
Rh10 -0.00028 -0.00016 0.00096
Rh11 -0.00045 0.00040 -0.00041
Rh12 0.00009 0.00003 0.00547
Rh13 -0.00015 -0.00005 0.00150
Rh14 -0.00002 0.00003 -0.00032
Rh15 -0.00037 -0.00039 -0.00004
Rh16 0.00005 -0.00008 0.00087
Rh17 0.00407 -0.00383 0.02019
Rh18 0.00028 -0.00283 -0.05749
Rh19 -0.00045 -0.00031 -0.00112
Rh20 -0.00039 0.00045 0.00542
Rh21 -0.00016 -0.00019 0.00021
Rh22 0.00012 -0.00017 -0.00120
Rh23 0.00012 0.00037 -0.00020
Rh24 0.00004 0.00031 -0.00306
Rh25 0.00003 -0.00002 -0.00136
Rh26 0.00016 0.00025 0.00115
Rh27 0.00036 -0.00035 0.00038
Rh28 0.00031 -0.00038 -0.00486
Rh29 0.00004 0.00016 0.00135
Rh30 0.00017 -0.00018 -0.00080
Rh31 0.00051 0.00031 0.00069
Rh32 -0.00004 0.00004 0.00031
Au1 0.00000 0.00006 -0.00015
Au2 0.00011 -0.00011 -0.00300
Au3 0.00002 -0.00003 -0.00130
Au4 0.00000 0.00000 -0.00234
Au5 0.00000 -0.00020 -0.00005
Au6 0.00026 0.00050 0.00030
Au7 -0.00004 -0.00001 -0.00009
Au8 -0.00005 0.00006 -0.00262
Au9 -0.00056 -0.00026 0.00110
Au10 0.00003 -0.00002 -0.00059
Au11 -0.00014 0.00014 0.00508
Au12 0.00018 0.00002 0.00008

Rh1 moved by -0.00061 0.00061 0.01498
Ge1 0.00114 -0.00119 -0.00053
Ge2 -0.00064 -0.00062 0.01911
Ge3 0.00020 -0.00013 -0.00225
Ge4 0.00034 0.00087 0.01724
Rh1 0.00673 -0.00658 -0.12890
Rh2 -0.00048 0.00077 0.00940
Rh3 0.00033 0.00046 -0.00105
Rh4 -0.00049 0.00058 0.00352
Rh5 -0.00246 0.00003 0.05640
Rh6 0.00018 0.00018 0.00015
Rh7 -0.00006 0.00001 -0.00139
Rh8 -0.00038 -0.00012 0.00042
Rh9 0.00000 -0.00001 -0.00116
Rh10 -0.00024 -0.00015 0.00087
Rh11 -0.00039 0.00045 -0.00108
Rh12 0.00033 -0.00020 -0.00660
Rh13 -0.00016 -0.00004 0.00137
Rh14 -0.00002 0.00001 -0.00024
Rh15 -0.00027 -0.00046 0.00033
Rh16 0.00007 -0.00004 0.00077
Rh17 -0.00405 0.00425 -0.01990
Rh18 0.00052 0.00168 0.05631
Rh19 -0.00043 -0.00038 -0.00090
Rh20 -0.00012 0.00007 -0.00755
Rh21 -0.00024 -0.00013 -0.00003
Rh22 0.00018 -0.00014 -0.00116
Rh23 0.00015 0.00031 0.00099
Rh24 -0.00051 0.00015 0.00583
Rh25 0.00003 -0.00004 -0.00127
Rh26 0.00015 0.00027 0.00069
Rh27 0.00038 -0.00039 -0.00099
Rh28 -0.00017 -0.00004 0.00412
Rh29 0.00005 0.00015 0.00153
Rh30 0.00016 -0.00016 -0.00049
Rh31 0.00035 0.00033 -0.00039
Rh32 -0.00002 0.00002 0.00021
Au1 0.00002 0.00004 -0.00010
Au2 0.00011 -0.00011 -0.00301
Au3 0.00002 -0.00001 -0.00130
Au4 -0.00001 0.00001 -0.00268
Au5 -0.00002 -0.00019 0.00002
Au6 0.00023 0.00055 0.00135
Au7 -0.00006 0.00000 -0.00016
Au8 -0.00006 0.00005 -0.00258
Au9 -0.00050 -0.00024 0.00053
Au10 0.00002 -0.00003 -0.00050
Au11 -0.00013 0.00013 0.00515
Au12 0.00021 0.00001 -0.00011

Rh2 moved by 0.00000 -0.01500 0.00000
Ge1 0.00119 0.00157 0.00177
Ge2 0.00015 -0.00026 0.00005
Ge3 0.00015 -0.00021 0.00007
Ge4 -0.00006 0.00023 0.00006
Rh1 -0.00030 -0.00595 0.00014
Rh2 -0.00070 0.03841 0.00407
Rh3 0.00036 0.00052 -0.00101
Rh4 -0.00017 -0.03818 0.00024
Rh5 -0.00024 -0.00011 0.00010
Rh6 0.00017 -0.00007 0.00009
Rh7 -0.00003 0.00008 -0.00135
Rh8 -0.00037 -0.00026 0.00038
Rh9 0.00000 -0.00021 -0.00124
Rh10 -0.00025 0.00000 0.00091
Rh11 -0.00042 0.00031 -0.00071
Rh12 0.00019 -0.00027 -0.00055
Rh13 -0.00014 0.00001 0.00144
Rh14 -0.00003 0.00007 -0.00027
Rh15 -0.00035 -0.00045 0.00018
Rh16 0.00002 -0.00027 0.00083
Rh17 0.00012 0.00226 0.00006
Rh18 0.00040 0.00117 0.00085
Rh19 -0.00043 -0.00032 -0.00101
Rh20 -0.00025 0.01175 -0.00148
Rh21 -0.00019 0.00007 0.00007
Rh22 0.00014 -0.00026 -0.00119
Rh23 0.00018 0.00048 0.00036
Rh24 -0.00022 0.00028 0.00137
Rh25 0.00003 0.00020 -0.00130
Rh26 0.00014 0.00012 0.00093
Rh27 0.00036 -0.00025 -0.00032
Rh28 0.00007 -0.00038 -0.00060
Rh29 0.00003 0.00013 0.00143
Rh30 0.00016 -0.00021 -0.00063
Rh31 0.00046 0.00036 0.00017
Rh32 -0.00003 0.00023 0.00026
Au1 0.00001 0.00050 -0.00012
Au2 0.00010 -0.00030 -0.00302
Au3 0.00002 -0.00064 -0.00129
Au4 0.00000 -0.00017 -0.00250
Au5 -0.00001 0.00017 -0.00001
Au6 0.00027 -0.02534 -0.00011
Au7 -0.00005 -0.00062 -0.00013
Au8 -0.00005 0.00031 -0.00258
Au9 -0.00051 0.01218 0.00107
Au10 0.00003 0.00056 -0.00055
Au11 -0.00014 0.00320 0.00505
Au12 0.00019 -0.00042 -0.00002

Rh2 moved by 0.00000 0.01500 0.00000
Ge1 0.00106 -0.00381 0.00177
Ge2 0.00019 -0.00008 0.00000
Ge3 0.00013 -0.00007 0.00009
Ge4 -0.00009 -0.00007 0.00003
Rh1 -0.00011 0.00594 0.00011
Rh2 -0.00040 -0.03732 0.00389
Rh3 0.00033 0.00037 -0.00098
Rh4 -0.00034 0.03868 0.00044
Rh5 -0.00019 0.00053 0.00012
Rh6 0.00015 0.00046 0.00008
Rh7 -0.00003 -0.00002 -0.00137
Rh8 -0.00032 -0.00001 0.00038
Rh9 0.00000 0.00021 -0.00126
Rh10 -0.00028 -0.00031 0.00093
Rh11 -0.00043 0.00054 -0.00074
Rh12 0.00022 0.00011 -0.00058
Rh13 -0.00017 -0.00010 0.00144
Rh14 -0.00001 -0.00003 -0.00028
Rh15 -0.00028 -0.00040 0.00018
Rh16 0.00010 0.00014 0.00082
Rh17 -0.00011 -0.00185 0.00009
Rh18 0.00043 -0.00199 0.00088
Rh19 -0.00045 -0.00037 -0.00101
Rh20 -0.00026 -0.01124 -0.00148
Rh21 -0.00020 -0.00039 0.00010
Rh22 0.00016 -0.00005 -0.00119
Rh23 0.00009 0.00020 0.00040
Rh24 -0.00024 0.00018 0.00135
Rh25 0.00003 -0.00025 -0.00131
Rh26 0.00017 0.00040 0.00091
Rh27 0.00038 -0.00049 -0.00036
Rh28 0.00008 -0.00003 -0.00054
Rh29 0.00006 0.00018 0.00145
Rh30 0.00018 -0.00013 -0.00062
Rh31 0.00039 0.00028 0.00019
Rh32 -0.00003 -0.00017 0.00025
Au1 0.00001 -0.00040 -0.00013
Au2 0.00012 0.00008 -0.00300
Au3 0.00002 0.00060 -0.00130
Au4 -0.00001 0.00019 -0.00247
Au5 -0.00001 -0.00056 -0.00001
Au6 0.00022 0.02639 -0.00005
Au7 -0.00004 0.00061 -0.00014
Au8 -0.00005 -0.00020 -0.00260
Au9 -0.00054 -0.01267 0.00101
Au10 0.00002 -0.00061 -0.00056
Au11 -0.00013 -0.00293 0.00504
Au12 0.00020 0.00045 -0.00001

Rh2 moved by 0.00061 -0.00061 -0.01498
Ge1 0.00098 -0.00098 0.00852
Ge2 0.00018 -0.00018 0.00026
Ge3 0.00013 -0.00013 0.00155
Ge4 -0.00008 0.00008 0.00253
Rh1 -0.00029 -0.00022 -0.00477
Rh2 -0.00213 0.00213 0.15024
Rh3 0.00036 0.00046 -0.00085
Rh4 -0.00075 -0.00136 -0.03447
Rh5 -0.00018 0.00018 0.00195
Rh6 0.00017 0.00019 0.00003
Rh7 -0.00003 0.00003 -0.00115
Rh8 -0.00035 -0.00014 0.00029
Rh9 0.00000 0.00000 -0.00151
Rh10 -0.00025 -0.00014 0.00103
Rh11 -0.00042 0.00042 -0.00038
Rh12 0.00017 -0.00010 -0.00090
Rh13 -0.00016 -0.00005 0.00146
Rh14 -0.00004 0.00004 -0.00048
Rh15 -0.00034 -0.00045 -0.00005
Rh16 0.00008 -0.00008 -0.00001
Rh17 0.00022 0.00029 -0.00477
Rh18 0.00035 -0.00035 -0.01514
Rh19 -0.00046 -0.00036 -0.00085
Rh20 0.00136 0.00075 -0.03447
Rh21 -0.00019 -0.00017 0.00003
Rh22 0.00015 -0.00015 -0.00148
Rh23 0.00014 0.00035 0.00029
Rh24 -0.00021 0.00021 0.00032
Rh25 0.00002 -0.00002 -0.00106
Rh26 0.00014 0.00025 0.00103
Rh27 0.00036 -0.00036 -0.00017
Rh28 0.00010 -0.00017 -0.00090
Rh29 0.00005 0.00016 0.00146
Rh30 0.00019 -0.00019 -0.00060
Rh31 0.00045 0.00034 -0.00005
Rh32 -0.00006 0.00006 0.00110
Au1 0.00004 0.00008 -0.00039
Au2 0.00013 -0.00013 -0.00359
Au3 0.00004 -0.00004 -0.00242
Au4 0.00000 0.00000 -0.00368
Au5 0.00001 -0.00018 -0.00019
Au6 -0.00026 -0.00060 -0.03047
Au7 -0.00008 -0.00004 -0.00039
Au8 -0.00008 0.00008 -0.00205
Au9 0.00060 0.00026 -0.03047
Au10 0.00001 -0.00001 0.00072
Au11 -0.00027 0.00027 0.00509
Au12 0.00018 -0.00001 -0.00019

Rh2 moved by -0.00061 0.00061 0.01498
Ge1 0.00123 -0.00123 -0.00514
Ge2 0.00015 -0.00015 0.00000
Ge3 0.00014 -0.00014 -0.00141
Ge4 -0.00007 0.00007 -0.00246
Rh1 -0.00012 0.00022 0.00503
Rh2 0.00112 -0.00112 -0.14148
Rh3 0.00033 0.00043 -0.00115
Rh4 0.00026 0.00202 0.03399
Rh5 -0.00025 0.00025 -0.00174
Rh6 0.00015 0.00020 0.00014
Rh7 -0.00003 0.00003 -0.00155
Rh8 -0.00034 -0.00013 0.00047
Rh9 0.00000 0.00000 -0.00099
Rh10 -0.00027 -0.00017 0.00080
Rh11 -0.00043 0.00043 -0.00107
Rh12 0.00025 -0.00006 -0.00022
Rh13 -0.00015 -0.00004 0.00140
Rh14 -0.00001 0.00001 -0.00007
Rh15 -0.00030 -0.00041 0.00042
Rh16 0.00004 -0.00004 0.00166
Rh17 -0.00022 0.00012 0.00503
Rh18 0.00046 -0.00046 0.01713
Rh19 -0.00043 -0.00033 -0.00115
Rh20 -0.00202 -0.00026 0.03399
Rh21 -0.00020 -0.00015 0.00014
Rh22 0.00015 -0.00015 -0.00089
Rh23 0.00013 0.00034 0.00047
Rh24 -0.00025 0.00025 0.00241
Rh25 0.00003 -0.00003 -0.00152
Rh26 0.00017 0.00027 0.00080
Rh27 0.00038 -0.00038 -0.00052
Rh28 0.00006 -0.00025 -0.00022
Rh29 0.00004 0.00015 0.00140
Rh30 0.00015 -0.00015 -0.00065
Rh31 0.00041 0.00030 0.00042
Rh32 0.00000 0.00000 -0.00060
Au1 -0.00002 0.00002 0.00016
Au2 0.00009 -0.00009 -0.00245
Au3 0.00000 0.00000 -0.00017
Au4 -0.00002 0.00002 -0.00130
Au5 -0.00004 -0.00022 0.00017
Au6 0.00073 0.00150 0.03020
Au7 -0.00002 0.00002 0.00016
Au8 -0.00003 0.00003 -0.00310
Au9 -0.00150 -0.00073 0.03020
Au10 0.00004 -0.00004 -0.00183
Au11 -0.00001 0.00001 0.00494
Au12 0.00022 0.00004 0.00017

Rh3 moved by 0.00000 -0.01500 0.00000
Ge1 0.00112 -0.00109 0.00166
Ge2 0.00016 -0.00016 0.00003
Ge3 0.00013 -0.00009 0.00010
Ge4 -0.00008 0.00006 0.00004
Rh1 -0.00025 -0.00003 0.00010
Rh2 -0.00054 0.00062 0.00455
Rh3 0.00035 0.15426 0.00036
Rh4 -0.00027 0.00028 -0.00115
Rh5 -0.00021 0.00026 0.00012
Rh6 0.00017 0.00104 -0.00002
Rh7 -0.00004 0.00031 -0.00142
Rh8 -0.00031 -0.00051 0.00037
Rh9 -0.00002 0.00130 -0.00118
Rh10 -0.00025 0.00013 0.00092
Rh11 -0.00042 0.00094 -0.00070
Rh12 0.00020 0.00003 -0.00056
Rh13 -0.00016 -0.00043 0.00149
Rh14 -0.00004 0.00003 -0.00025
Rh15 -0.00033 -0.00094 0.00019
Rh16 0.00006 -0.01122 0.00052
Rh17 0.00006 0.00017 0.00014
Rh18 0.00043 -0.00043 0.00081
Rh19 -0.00047 -0.06707 -0.00093
Rh20 -0.00026 0.00031 -0.00113
Rh21 -0.00019 -0.00477 0.00022
Rh22 0.00016 0.00112 -0.00122
Rh23 0.00010 0.00094 0.00037
Rh24 -0.00022 0.00023 0.00136
Rh25 0.00003 -0.00400 -0.00132
Rh26 0.00014 -0.00081 0.00093
Rh27 0.00038 -0.00065 -0.00036
Rh28 0.00009 -0.00026 -0.00061
Rh29 0.00005 -0.00014 0.00147
Rh30 0.00019 -0.00035 -0.00063
Rh31 0.00041 0.00037 0.00017
Rh32 0.00000 -0.04806 -0.00185
Au1 0.00001 0.00035 -0.00014
Au2 0.00012 0.00387 -0.00310
Au3 0.00002 -0.00059 -0.00130
Au4 -0.00001 -0.00018 -0.00251
Au5 -0.00001 0.00183 -0.00002
Au6 0.00024 0.00061 0.00080
Au7 -0.00006 -0.00029 -0.00011
Au8 -0.00004 -0.02710 -0.00160
Au9 -0.00053 -0.00026 0.00082
Au10 0.00003 0.00064 -0.00053
Au11 -0.00013 0.00033 0.00511
Au12 0.00019 -0.00061 -0.00002

Rh3 moved by 0.00000 0.01500 0.00000
Ge1 0.00114 -0.00117 0.00166
Ge2 0.00018 -0.00018 0.00004
Ge3 0.00014 -0.00019 0.00005
Ge4 -0.00008 0.00010 0.00004
Rh1 -0.00016 0.00002 0.00014
Rh2 -0.00056 0.00048 0.00453
Rh3 0.00034 -0.15337 0.00030
Rh4 -0.00024 0.00022 -0.00114
Rh5 -0.00021 0.00016 0.00011
Rh6 0.00015 -0.00065 -0.00004
Rh7 -0.00002 -0.00025 -0.00141
Rh8 -0.00037 0.00024 0.00038
Rh9 0.00002 -0.00130 -0.00118
Rh10 -0.00028 -0.00044 0.00091
Rh11 -0.00043 -0.00009 -0.00073
Rh12 0.00021 -0.00019 -0.00059
Rh13 -0.00015 0.00034 0.00150
Rh14 0.00000 0.00001 -0.00025
Rh15 -0.00031 0.00009 0.00018
Rh16 0.00006 0.01109 0.00047
Rh17 -0.00005 0.00025 0.00011
Rh18 0.00040 -0.00039 0.00081
Rh19 -0.00041 0.06638 -0.00085
Rh20 -0.00025 0.00020 -0.00114
Rh21 -0.00020 0.00445 0.00018
Rh22 0.00015 -0.00142 -0.00121
Rh23 0.00017 -0.00026 0.00036
Rh24 -0.00024 0.00022 0.00137
Rh25 0.00002 0.00395 -0.00128
Rh26 0.00018 0.00133 0.00092
Rh27 0.00036 -0.00009 -0.00034
Rh28 0.00007 -0.00015 -0.00055
Rh29 0.00004 0.00045 0.00144
Rh30 0.00015 0.00001 -0.00061
Rh31 0.00044 0.00027 0.00021
Rh32 -0.00006 0.04812 -0.00172
Au1 0.00001 -0.00025 -0.00013
Au2 0.00010 -0.00409 -0.00310
Au3 0.00002 0.00055 -0.00131
Au4 0.00000 0.00019 -0.00251
Au5 -0.00002 -0.00223 -0.00001
Au6 0.00025 0.00044 0.00082
Au7 -0.00004 0.00028 -0.00012
Au8 -0.00006 0.02720 -0.00165
Au9 -0.00053 -0.00023 0.00082
Au10 0.00002 -0.00070 -0.00054
Au11 -0.00015 -0.00005 0.00511
Au12 0.00020 0.00064 -0.00002

Rh3 moved by -0.01500 0.00000 0.00000
Ge1 0.00111 -0.00113 0.00166
Ge2 0.00015 -0.00016 0.00003
Ge3 0.00017 -0.00014 0.00010
Ge4 -0.00006 0.00007 0.00005
Rh1 -0.00020 -0.00001 0.00013
Rh2 -0.00053 0.00057 0.00454
Rh3 0.15590 0.00045 0.00032
Rh4 -0.00035 0.00026 -0.00112
Rh5 -0.00024 0.00022 0.00014
Rh6 0.00091 0.00020 -0.00002
Rh7 0.00099 0.00003 -0.00136
Rh8 -0.00066 -0.00010 0.00036
Rh9 -0.00378 -0.00001 -0.00124
Rh10 0.00046 -0.00014 0.00090
Rh11 -0.00096 0.00041 -0.00070
Rh12 0.00023 -0.00009 -0.00063
Rh13 -0.00017 -0.00004 0.00150
Rh14 -0.00023 0.00000 -0.00026
Rh15 -0.00078 -0.00043 0.00017
Rh16 -0.04980 -0.00005 -0.00114
Rh17 0.00000 0.00020 0.00008
Rh18 0.00048 -0.00042 0.00081
Rh19 -0.06717 -0.00035 -0.00091
Rh20 -0.00025 0.00025 -0.00115
Rh21 -0.00373 -0.00016 0.00016
Rh22 0.00022 -0.00015 -0.00128
Rh23 0.00100 0.00033 0.00034
Rh24 -0.00032 0.00025 0.00134
Rh25 0.00085 -0.00003 -0.00124
Rh26 -0.00113 0.00026 0.00094
Rh27 0.00071 -0.00037 -0.00035
Rh28 -0.00007 -0.00019 -0.00054
Rh29 -0.00012 0.00017 0.00146
Rh30 0.00004 -0.00018 -0.00059
Rh31 0.00094 0.00029 0.00021
Rh32 -0.01272 0.00003 -0.00009
Au1 0.00027 0.00006 -0.00013
Au2 -0.02643 -0.00011 -0.00206
Au3 0.00068 -0.00002 -0.00129
Au4 0.00015 0.00001 -0.00251
Au5 0.00215 -0.00019 -0.00002
Au6 0.00025 0.00053 0.00081
Au7 -0.00032 0.00000 -0.00012
Au8 0.00407 0.00005 -0.00268
Au9 -0.00059 -0.00025 0.00082
Au10 -0.00051 -0.00004 -0.00055
Au11 -0.00028 0.00013 0.00511
Au12 -0.00036 0.00002 -0.00002

Rh3 moved by 0.01500 0.00000 0.00000
Ge1 0.00114 -0.00112 0.00166
Ge2 0.00019 -0.00018 0.00005
Ge3 0.00011 -0.00014 0.00006
Ge4 -0.00010 0.00008 0.00003
Rh1 -0.00021 0.00000 0.00010
Rh2 -0.00057 0.00053 0.00451
Rh3 -0.15522 0.00044 0.00037
Rh4 -0.00015 0.00025 -0.00116
Rh5 -0.00018 0.00021 0.00010
Rh6 -0.00059 0.00020 -0.00002
Rh7 -0.00106 0.00003 -0.00137
Rh8 -0.00002 -0.00017 0.00038
Rh9 0.00379 0.00001 -0.00125
Rh10 -0.00098 -0.00017 0.00090
Rh11 0.00011 0.00044 -0.00075
Rh12 0.00018 -0.00007 -0.00054
Rh13 -0.00014 -0.00005 0.00147
Rh14 0.00019 0.00004 -0.00028
Rh15 0.00014 -0.00043 0.00021
Rh16 0.04993 -0.00007 -0.00119
Rh17 0.00000 0.00021 0.00016
Rh18 0.00035 -0.00040 0.00082
Rh19 0.06628 -0.00034 -0.00096
Rh20 -0.00025 0.00026 -0.00113
Rh21 0.00333 -0.00015 0.00020
Rh22 0.00008 -0.00015 -0.00124
Rh23 -0.00073 0.00035 0.00038
Rh24 -0.00014 0.00021 0.00137
Rh25 -0.00080 -0.00002 -0.00125
Rh26 0.00144 0.00027 0.00093
Rh27 0.00004 -0.00037 -0.00033
Rh28 0.00023 -0.00022 -0.00060
Rh29 0.00021 0.00014 0.00146
Rh30 0.00030 -0.00016 -0.00060
Rh31 -0.00008 0.00034 0.00017
Rh32 0.01266 0.00003 -0.00006
Au1 -0.00026 0.00004 -0.00014
Au2 0.02665 -0.00011 -0.00205
Au3 -0.00064 -0.00002 -0.00131
Au4 -0.00017 0.00001 -0.00250
Au5 -0.00217 -0.00020 -0.00002
Au6 0.00024 0.00052 0.00082
Au7 0.00022 -0.00001 -0.00012
Au8 -0.00418 0.00006 -0.00266
Au9 -0.00046 -0.00025 0.00082
Au10 0.00056 -0.00002 -0.00055
Au11 0.00000 0.00014 0.00511
Au12 0.00076 0.00001 -0.00001

Rh3 moved by 0.00061 -0.00061 -0.01498
Ge1 0.00112 -0.00113 0.00156
Ge2 0.00018 -0.00016 0.00013
Ge3 0.00013 -0.00014 0.00015
Ge4 -0.00008 0.00008 0.00007
Rh1 -0.00022 -0.00002 0.00017
Rh2 -0.00055 0.00054 0.00468
Rh3 -0.00607 0.00680 0.19696
Rh4 -0.00023 0.00025 -0.00124
Rh5 -0.00019 0.00023 0.00005
Rh6 0.00011 0.00022 -0.01712
Rh7 -0.00006 0.00003 -0.00083
Rh8 -0.00035 -0.00012 0.00058
Rh9 0.00016 0.00006 -0.00119
Rh10 -0.00029 -0.00015 -0.00113
Rh11 -0.00041 0.00043 -0.00085
Rh12 0.00021 -0.00007 -0.00099
Rh13 -0.00015 -0.00005 0.00508
Rh14 -0.00001 0.00002 0.00013
Rh15 -0.00032 -0.00045 0.00018
Rh16 0.00223 -0.00049 -0.04837
Rh17 -0.00001 0.00020 0.00001
Rh18 0.00040 -0.00042 0.00080
Rh19 0.00231 -0.00309 -0.01113
Rh20 -0.00025 0.00028 -0.00114
Rh21 -0.00006 -0.00034 -0.00800
Rh22 0.00014 -0.00010 -0.00052
Rh23 0.00011 0.00035 0.00002
Rh24 -0.00021 0.00025 0.00135
Rh25 0.00000 -0.00020 -0.00155
Rh26 0.00020 0.00024 0.00148
Rh27 0.00038 -0.00037 -0.00019
Rh28 0.00008 -0.00021 -0.00012
Rh29 0.00006 0.00014 -0.00076
Rh30 0.00019 -0.00019 -0.00040
Rh31 0.00041 0.00031 0.00017
Rh32 0.00052 -0.00207 -0.05048
Au1 0.00000 0.00006 0.00087
Au2 0.00111 0.00003 -0.03443
Au3 -0.00001 -0.00005 -0.00120
Au4 -0.00002 0.00000 -0.00256
Au5 -0.00010 -0.00011 0.00175
Au6 0.00025 0.00053 0.00125
Au7 -0.00004 -0.00002 -0.00127
Au8 -0.00024 -0.00097 -0.03405
Au9 -0.00053 -0.00025 0.00046
Au10 0.00006 0.00001 -0.00058
Au11 -0.00013 0.00015 0.00507
Au12 0.00022 -0.00002 -0.00289

Rh3 moved by -0.00061 0.00061 0.01498
Ge1 0.00113 -0.00112 0.00177
Ge2 0.00016 -0.00018 -0.00005
Ge3 0.00014 -0.00013 -0.00001
Ge4 -0.00008 0.00008 0.00002
Rh1 -0.00019 0.00001 0.00007
Rh2 -0.00055 0.00056 0.00438
Rh3 0.00655 -0.00570 -0.19566
Rh4 -0.00027 0.00026 -0.00104
Rh5 -0.00024 0.00020 0.00016
Rh6 0.00022 0.00016 0.01693
Rh7 0.00000 0.00003 -0.00196
Rh8 -0.00033 -0.00015 0.00008
Rh9 -0.00015 -0.00006 -0.00114
Rh10 -0.00023 -0.00016 0.00306
Rh11 -0.00044 0.00042 -0.00058
Rh12 0.00020 -0.00008 -0.00015
Rh13 -0.00017 -0.00003 -0.00217
Rh14 -0.00003 0.00002 -0.00069
Rh15 -0.00032 -0.00040 0.00019
Rh16 -0.00185 0.00036 0.04705
Rh17 0.00002 0.00022 0.00023
Rh18 0.00042 -0.00040 0.00081
Rh19 -0.00316 0.00236 0.00885
Rh20 -0.00025 0.00022 -0.00113
Rh21 -0.00032 0.00002 0.00800
Rh22 0.00017 -0.00021 -0.00192
Rh23 0.00016 0.00033 0.00075
Rh24 -0.00025 0.00021 0.00136
Rh25 0.00006 0.00014 -0.00092
Rh26 0.00011 0.00029 0.00040
Rh27 0.00036 -0.00037 -0.00045
Rh28 0.00008 -0.00020 -0.00102
Rh29 0.00003 0.00017 0.00359
Rh30 0.00015 -0.00015 -0.00084
Rh31 0.00044 0.00033 0.00020
Rh32 -0.00057 0.00186 0.04796
Au1 0.00002 0.00004 -0.00114
Au2 -0.00103 -0.00028 0.03007
Au3 0.00005 0.00001 -0.00139
Au4 0.00000 0.00002 -0.00245
Au5 0.00008 -0.00029 -0.00172
Au6 0.00025 0.00053 0.00037
Au7 -0.00006 0.00001 0.00100
Au8 0.00016 0.00122 0.03050
Au9 -0.00053 -0.00024 0.00118
Au10 0.00000 -0.00006 -0.00049
Au11 -0.00015 0.00013 0.00515
Au12 0.00018 0.00004 0.00283

Rh4 moved by 0.00000 -0.01500 0.00000
Ge1 0.00114 0.00535 0.00134
Ge2 0.00014 0.01010 0.00039
Ge3 0.00012 -0.00007 0.00011
Ge4 -0.00007 0.00005 0.00009
Rh1 -0.00023 -0.00751 0.00014
Rh2 -0.00055 -0.03788 0.00374
Rh3 0.00035 0.00047 -0.00100
Rh4 -0.00029 0.20294 -0.00168
Rh5 -0.00020 0.00155 0.00011
Rh6 0.00016 0.00013 0.00008
Rh7 -0.00004 0.00005 -0.00135
Rh8 -0.00032 -0.00009 0.00039
Rh9 0.00001 -0.00003 -0.00123
Rh10 -0.00027 -0.00010 0.00091
Rh11 -0.00042 0.00046 -0.00070
Rh12 0.00021 -0.00117 -0.00055
Rh13 -0.00016 -0.00006 0.00145
Rh14 -0.00003 -0.00002 -0.00027
Rh15 -0.00032 -0.00066 0.00017
Rh16 0.00006 -0.00003 0.00082
Rh17 0.00001 0.00274 0.00004
Rh18 0.00040 -0.06795 0.00210
Rh19 -0.00045 -0.00035 -0.00100
Rh20 -0.00019 -0.10732 -0.00105
Rh21 -0.00019 -0.00010 0.00010
Rh22 0.00016 -0.00016 -0.00118
Rh23 0.00012 0.00030 0.00037
Rh24 -0.00025 0.00012 0.00134
Rh25 0.00002 0.00002 -0.00132
Rh26 0.00017 0.00018 0.00091
Rh27 0.00037 -0.00035 -0.00034
Rh28 0.00009 -0.00009 -0.00057
Rh29 0.00005 0.00015 0.00144
Rh30 0.00018 -0.00010 -0.00063
Rh31 0.00043 0.00030 0.00015
Rh32 -0.00004 -0.00001 0.00024
Au1 0.00001 -0.00008 -0.00011
Au2 0.00012 -0.00016 -0.00300
Au3 0.00001 0.00004 -0.00131
Au4 -0.00001 0.00014 -0.00250
Au5 -0.00001 -0.00015 -0.00002
Au6 0.00025 -0.00022 0.00076
Au7 -0.00005 0.00010 -0.00013
Au8 -0.00005 0.00011 -0.00259
Au9 -0.00054 -0.00006 0.00079
Au10 0.00003 -0.00010 -0.00054
Au11 -0.00013 -0.00045 0.00511
Au12 0.00020 -0.00003 -0.00002

Rh4 moved by 0.00000 0.01500 0.00000
Ge1 0.00112 -0.00761 0.00132
Ge2 0.00020 -0.01044 0.00037
Ge3 0.00015 -0.00020 0.00011
Ge4 -0.00008 0.00011 0.00009
Rh1 -0.00018 0.00750 0.00020
Rh2 -0.00056 0.03898 0.00402
Rh3 0.00034 0.00041 -0.00099
Rh4 -0.00022 -0.20243 -0.00188
Rh5 -0.00022 -0.00113 0.00013
Rh6 0.00016 0.00027 0.00009
Rh7 -0.00002 0.00001 -0.00136
Rh8 -0.00037 -0.00018 0.00039
Rh9 -0.00001 0.00003 -0.00125
Rh10 -0.00025 -0.00021 0.00092
Rh11 -0.00043 0.00039 -0.00073
Rh12 0.00020 0.00101 -0.00059
Rh13 -0.00015 -0.00003 0.00144
Rh14 -0.00001 0.00006 -0.00029
Rh15 -0.00031 -0.00019 0.00020
Rh16 0.00006 -0.00009 0.00082
Rh17 -0.00001 -0.00233 -0.00003
Rh18 0.00042 0.06713 0.00217
Rh19 -0.00044 -0.00035 -0.00100
Rh20 -0.00031 0.10782 -0.00114
Rh21 -0.00020 -0.00022 0.00008
Rh22 0.00015 -0.00014 -0.00119
Rh23 0.00016 0.00038 0.00039
Rh24 -0.00020 0.00033 0.00132
Rh25 0.00003 -0.00007 -0.00130
Rh26 0.00014 0.00034 0.00092
Rh27 0.00037 -0.00040 -0.00035
Rh28 0.00007 -0.00032 -0.00056
Rh29 0.00004 0.00016 0.00143
Rh30 0.00017 -0.00025 -0.00062
Rh31 0.00042 0.00034 0.00018
Rh32 -0.00002 0.00007 0.00025
Au1 0.00000 0.00018 -0.00014
Au2 0.00010 -0.00006 -0.00301
Au3 0.00002 -0.00008 -0.00129
Au4 -0.00001 -0.00012 -0.00251
Au5 -0.00001 -0.00024 -0.00001
Au6 0.00024 0.00128 0.00076
Au7 -0.00004 -0.00011 -0.00012
Au8 -0.00005 -0.00001 -0.00259
Au9 -0.00052 -0.00043 0.00080
Au10 0.00002 0.00005 -0.00056
Au11 -0.00014 0.00072 0.00511
Au12 0.00020 0.00005 -0.00001

Rh4 moved by -0.01500 0.00000 0.00000
Ge1 -0.04232 -0.00113 -0.00015
Ge2 -0.02151 -0.00015 0.00136
Ge3 0.00007 -0.00013 0.00010
Ge4 0.00031 0.00006 0.00006
Rh1 -0.00473 -0.00008 0.00011
Rh2 0.01095 0.00063 0.00475
Rh3 0.00025 0.00043 -0.00099
Rh4 0.15375 0.00022 -0.00068
Rh5 0.00157 0.00024 0.00009
Rh6 0.00016 0.00019 0.00008
Rh7 -0.00004 0.00005 -0.00135
Rh8 -0.00041 -0.00015 0.00037
Rh9 0.00003 -0.00001 -0.00124
Rh10 -0.00020 -0.00015 0.00092
Rh11 -0.00041 0.00042 -0.00069
Rh12 0.00033 -0.00008 -0.00062
Rh13 -0.00013 -0.00005 0.00142
Rh14 0.00002 0.00002 -0.00027
Rh15 -0.00016 -0.00044 0.00010
Rh16 0.00006 -0.00004 0.00081
Rh17 0.00373 0.00024 0.00018
Rh18 0.00939 -0.00041 0.00046
Rh19 -0.00038 -0.00035 -0.00102
Rh20 -0.10781 0.00025 -0.00099
Rh21 -0.00023 -0.00017 0.00009
Rh22 0.00020 -0.00015 -0.00119
Rh23 0.00016 0.00034 0.00039
Rh24 -0.00033 0.00023 0.00137
Rh25 -0.00001 -0.00001 -0.00131
Rh26 0.00010 0.00026 0.00091
Rh27 0.00027 -0.00037 -0.00034
Rh28 0.00026 -0.00020 -0.00053
Rh29 0.00002 0.00014 0.00146
Rh30 0.00014 -0.00017 -0.00064
Rh31 0.00028 0.00032 0.00022
Rh32 0.00003 0.00003 0.00026
Au1 -0.00009 0.00005 -0.00011
Au2 0.00015 -0.00010 -0.00301
Au3 -0.00005 -0.00002 -0.00130
Au4 -0.00020 0.00001 -0.00249
Au5 0.00001 -0.00019 -0.00003
Au6 -0.00248 0.00051 0.00081
Au7 0.00004 -0.00001 -0.00013
Au8 -0.00008 0.00005 -0.00258
Au9 -0.00107 -0.00025 0.00080
Au10 0.00011 -0.00003 -0.00054
Au11 0.00009 0.00013 0.00510
Au12 0.00018 0.00001 -0.00003

Rh4 moved by 0.01500 0.00000 0.00000
Ge1 0.04457 -0.00112 -0.00025
Ge2 0.02185 -0.00019 0.00133
Ge3 0.00020 -0.00014 0.00009
Ge4 -0.00047 0.00009 0.00002
Rh1 0.00431 0.00007 0.00000
Rh2 -0.01204 0.00047 0.00483
Rh3 0.00045 0.00045 -0.00103
Rh4 -0.15426 0.00028 -0.00064
Rh5 -0.00199 0.00019 0.00013
Rh6 0.00016 0.00021 0.00010
Rh7 -0.00002 0.00002 -0.00136
Rh8 -0.00027 -0.00012 0.00040
Rh9 -0.00003 0.00001 -0.00125
Rh10 -0.00033 -0.00016 0.00092
Rh11 -0.00044 0.00043 -0.00074
Rh12 0.00009 -0.00008 -0.00055
Rh13 -0.00018 -0.00004 0.00145
Rh14 -0.00006 0.00002 -0.00030
Rh15 -0.00047 -0.00041 0.00026
Rh16 0.00006 -0.00008 0.00082
Rh17 -0.00373 0.00017 0.00025
Rh18 -0.00856 -0.00041 0.00053
Rh19 -0.00050 -0.00034 -0.00097
Rh20 0.10731 0.00027 -0.00106
Rh21 -0.00016 -0.00016 0.00008
Rh22 0.00011 -0.00015 -0.00120
Rh23 0.00011 0.00034 0.00038
Rh24 -0.00013 0.00022 0.00134
Rh25 0.00006 -0.00005 -0.00130
Rh26 0.00021 0.00027 0.00093
Rh27 0.00048 -0.00037 -0.00037
Rh28 -0.00011 -0.00021 -0.00060
Rh29 0.00008 0.00017 0.00143
Rh30 0.00020 -0.00018 -0.00060
Rh31 0.00057 0.00031 0.00016
Rh32 -0.00009 0.00003 0.00025
Au1 0.00010 0.00005 -0.00014
Au2 0.00008 -0.00012 -0.00300
Au3 0.00008 -0.00002 -0.00130
Au4 0.00018 0.00001 -0.00249
Au5 -0.00004 -0.00020 0.00000
Au6 0.00297 0.00055 0.00084
Au7 -0.00013 -0.00001 -0.00015
Au8 -0.00002 0.00005 -0.00259
Au9 0.00001 -0.00024 0.00078
Au10 -0.00006 -0.00002 -0.00055
Au11 -0.00037 0.00014 0.00511
Au12 0.00022 0.00002 0.00000

Rh4 moved by 0.00061 -0.00061 -0.01498
Ge1 0.00306 -0.00083 -0.03145
Ge2 0.00098 0.00024 -0.02304
Ge3 0.00012 -0.00014 0.00067
Ge4 -0.00010 0.00007 -0.00039
Rh1 -0.00004 -0.00030 -0.00457
Rh2 -0.00104 -0.00120 -0.03075
Rh3 0.00037 0.00044 -0.00109
Rh4 -0.00654 0.00851 0.14113
Rh5 -0.00025 0.00030 0.00023
Rh6 0.00018 0.00018 0.00008
Rh7 -0.00003 0.00003 -0.00138
Rh8 -0.00032 -0.00012 0.00030
Rh9 -0.00002 0.00000 -0.00125
Rh10 -0.00025 -0.00016 0.00088
Rh11 -0.00042 0.00042 -0.00061
Rh12 0.00020 -0.00012 -0.00193
Rh13 -0.00016 -0.00004 0.00142
Rh14 -0.00004 0.00002 -0.00025
Rh15 -0.00036 -0.00041 0.00055
Rh16 0.00007 -0.00006 0.00087
Rh17 -0.00016 0.00027 0.00653
Rh18 0.00009 -0.00296 -0.05746
Rh19 -0.00045 -0.00034 -0.00100
Rh20 0.00405 -0.00414 0.00715
Rh21 -0.00021 -0.00015 0.00005
Rh22 0.00014 -0.00016 -0.00115
Rh23 0.00013 0.00034 0.00052
Rh24 -0.00020 0.00023 0.00074
Rh25 0.00003 -0.00002 -0.00128
Rh26 0.00015 0.00027 0.00094
Rh27 0.00038 -0.00036 -0.00056
Rh28 0.00008 -0.00020 0.00002
Rh29 0.00006 0.00015 0.00143
Rh30 0.00018 -0.00019 -0.00066
Rh31 0.00043 0.00029 -0.00006
Rh32 -0.00006 0.00002 0.00028
Au1 0.00001 0.00005 -0.00014
Au2 0.00011 -0.00011 -0.00302
Au3 0.00002 -0.00002 -0.00124
Au4 0.00000 0.00002 -0.00330
Au5 0.00000 -0.00020 0.00017
Au6 0.00033 0.00049 0.00120
Au7 -0.00005 0.00000 -0.00026
Au8 -0.00004 0.00005 -0.00257
Au9 -0.00052 -0.00026 0.00032
Au10 0.00003 -0.00002 -0.00057
Au11 -0.00014 0.00011 0.00467
Au12 0.00019 0.00002 -0.00016

Rh4 moved by -0.00061 0.00061 0.01498
Ge1 -0.00052 -0.00140 0.03294
Ge2 -0.00081 -0.00061 0.02455
Ge3 0.00015 -0.00014 -0.00054
Ge4 -0.00006 0.00008 0.00032
Rh1 -0.00037 0.00031 0.00506
Rh2 -0.00011 0.00211 0.03772
Rh3 0.00032 0.00044 -0.00090
Rh4 0.00596 -0.00810 -0.14370
Rh5 -0.00018 0.00012 0.00010
Rh6 0.00014 0.00021 0.00008
Rh7 -0.00003 0.00003 -0.00133
Rh8 -0.00036 -0.00015 0.00047
Rh9 0.00002 0.00000 -0.00123
Rh10 -0.00027 -0.00015 0.00096
Rh11 -0.00043 0.00043 -0.00085
Rh12 0.00021 -0.00004 0.00081
Rh13 -0.00015 -0.00005 0.00146
Rh14 0.00000 0.00002 -0.00031
Rh15 -0.00028 -0.00044 -0.00019
Rh16 0.00005 -0.00006 0.00077
Rh17 0.00019 0.00014 -0.00644
Rh18 0.00074 0.00246 0.06183
Rh19 -0.00043 -0.00035 -0.00100
Rh20 -0.00457 0.00463 -0.00957
Rh21 -0.00019 -0.00017 0.00012
Rh22 0.00016 -0.00014 -0.00123
Rh23 0.00014 0.00034 0.00024
Rh24 -0.00026 0.00023 0.00201
Rh25 0.00002 -0.00003 -0.00133
Rh26 0.00016 0.00025 0.00089
Rh27 0.00036 -0.00038 -0.00013
Rh28 0.00008 -0.00021 -0.00114
Rh29 0.00003 0.00016 0.00144
Rh30 0.00017 -0.00015 -0.00059
Rh31 0.00042 0.00035 0.00044
Rh32 0.00000 0.00004 0.00024
Au1 0.00000 0.00005 -0.00011
Au2 0.00011 -0.00011 -0.00299
Au3 0.00002 -0.00001 -0.00136
Au4 -0.00001 0.00000 -0.00171
Au5 -0.00002 -0.00019 -0.00019
Au6 0.00016 0.00055 0.00044
Au7 -0.00005 -0.00001 0.00002
Au8 -0.00006 0.00005 -0.00261
Au9 -0.00054 -0.00023 0.00144
Au10 0.00003 -0.00003 -0.00051
Au11 -0.00013 0.00016 0.00551
Au12 0.00020 0.00001 0.00013

Rh5 moved by 0.00000 -0.01500 0.00000
Ge1 0.00115 -0.00133 0.00169
Ge2 0.00016 -0.00572 0.00006
Ge3 0.00015 -0.00228 0.00007
Ge4 -0.00011 -0.02716 0.00006
Rh1 -0.00018 0.00337 0.00024
Rh2 -0.00057 0.00023 0.00450
Rh3 0.00035 0.00049 -0.00099
Rh4 -0.00023 0.00159 -0.00114
Rh5 -0.00019 0.13950 0.00014
Rh6 0.00017 0.00023 0.00009
Rh7 -0.00004 -0.00007 -0.00136
Rh8 -0.00038 0.00043 0.00038
Rh9 0.00000 -0.00007 -0.00125
Rh10 -0.00026 -0.00017 0.00093
Rh11 -0.00042 0.00028 -0.00073
Rh12 0.00017 -0.05836 0.00173
Rh13 -0.00015 -0.00007 0.00144
Rh14 -0.00003 -0.00001 -0.00028
Rh15 -0.00033 -0.00486 0.00021
Rh16 0.00004 -0.00011 0.00084
Rh17 -0.00001 -0.05096 -0.00198
Rh18 0.00039 -0.00537 0.00088
Rh19 -0.00044 -0.00038 -0.00103
Rh20 -0.00024 0.00204 -0.00119
Rh21 -0.00018 -0.00022 0.00010
Rh22 0.00015 -0.00013 -0.00118
Rh23 0.00015 0.00021 0.00038
Rh24 -0.00023 -0.00160 0.00123
Rh25 0.00001 0.00002 -0.00131
Rh26 0.00015 0.00021 0.00092
Rh27 0.00040 -0.00148 -0.00033
Rh28 0.00008 0.00944 -0.00081
Rh29 0.00006 0.00024 0.00143
Rh30 0.00019 0.00006 -0.00062
Rh31 0.00044 0.00169 0.00011
Rh32 -0.00004 0.00009 0.00025
Au1 0.00000 0.00004 -0.00011
Au2 0.00011 -0.00013 -0.00301
Au3 0.00001 0.00000 -0.00131
Au4 -0.00001 0.00003 -0.00250
Au5 0.00000 -0.00018 -0.00001
Au6 0.00027 0.00043 0.00080
Au7 -0.00004 0.00000 -0.00013
Au8 -0.00006 0.00006 -0.00258
Au9 -0.00053 -0.00011 0.00082
Au10 0.00003 -0.00004 -0.00055
Au11 -0.00014 0.00011 0.00511
Au12 0.00019 0.00000 -0.00001

Rh5 moved by 0.00000 0.01500 0.00000
Ge1 0.00110 -0.00092 0.00166
Ge2 0.00018 0.00538 -0.00002
Ge3 0.00013 0.00201 0.00012
Ge4 -0.00004 0.02731 0.00009
Rh1 -0.00023 -0.00338 0.00018
Rh2 -0.00053 0.00087 0.00454
Rh3 0.00034 0.00039 -0.00101
Rh4 -0.00028 -0.00109 -0.00121
Rh5 -0.00024 -0.13906 0.00015
Rh6 0.00015 0.00017 0.00009
Rh7 -0.00002 0.00013 -0.00134
Rh8 -0.00031 -0.00070 0.00039
Rh9 0.00000 0.00007 -0.00123
Rh10 -0.00027 -0.00014 0.00091
Rh11 -0.00043 0.00057 -0.00072
Rh12 0.00024 0.05820 0.00178
Rh13 -0.00016 -0.00002 0.00143
Rh14 -0.00001 0.00005 -0.00027
Rh15 -0.00030 0.00401 0.00019
Rh16 0.00008 -0.00002 0.00080
Rh17 0.00002 0.05137 -0.00195
Rh18 0.00043 0.00454 0.00096
Rh19 -0.00044 -0.00032 -0.00098
Rh20 -0.00027 -0.00153 -0.00112
Rh21 -0.00021 -0.00010 0.00008
Rh22 0.00015 -0.00017 -0.00118
Rh23 0.00012 0.00047 0.00040
Rh24 -0.00023 0.00205 0.00116
Rh25 0.00005 -0.00008 -0.00132
Rh26 0.00016 0.00031 0.00091
Rh27 0.00034 0.00074 -0.00035
Rh28 0.00008 -0.00985 -0.00089
Rh29 0.00003 0.00007 0.00144
Rh30 0.00015 -0.00040 -0.00065
Rh31 0.00041 -0.00106 0.00017
Rh32 -0.00002 -0.00003 0.00027
Au1 0.00001 0.00006 -0.00015
Au2 0.00012 -0.00009 -0.00300
Au3 0.00003 -0.00003 -0.00130
Au4 -0.00001 -0.00002 -0.00252
Au5 -0.00002 -0.00021 -0.00001
Au6 0.00022 0.00063 0.00084
Au7 -0.00006 -0.00001 -0.00012
Au8 -0.00005 0.00004 -0.00259
Au9 -0.00053 -0.00039 0.00081
Au10 0.00002 -0.00001 -0.00054
Au11 -0.00014 0.00017 0.00511
Au12 0.00020 0.00002 -0.00002

Rh5 moved by 0.00061 -0.00061 -0.01498
Ge1 0.00112 -0.00112 -0.00050
Ge2 0.00042 -0.00042 -0.01584
Ge3 0.00022 -0.00022 -0.00506
Ge4 0.00101 -0.00101 0.01809
Rh1 0.00206 0.00020 -0.05601
Rh2 -0.00053 0.00053 0.00639
Rh3 0.00037 0.00045 -0.00105
Rh4 -0.00035 0.00030 -0.00113
Rh5 -0.00584 0.00584 0.26544
Rh6 0.00014 0.00021 0.00006
Rh7 -0.00004 0.00004 -0.00164
Rh8 -0.00032 -0.00011 0.00069
Rh9 0.00002 -0.00002 -0.00104
Rh10 -0.00027 -0.00017 0.00076
Rh11 -0.00043 0.00043 0.00102
Rh12 -0.00021 -0.00234 -0.05198
Rh13 -0.00016 -0.00004 0.00145
Rh14 -0.00002 0.00002 -0.00027
Rh15 -0.00037 -0.00063 -0.00270
Rh16 0.00006 -0.00006 0.00081
Rh17 -0.00020 -0.00206 -0.05601
Rh18 0.00062 -0.00062 -0.02189
Rh19 -0.00045 -0.00037 -0.00105
Rh20 -0.00030 0.00035 -0.00113
Rh21 -0.00021 -0.00014 0.00006
Rh22 0.00016 -0.00016 -0.00085
Rh23 0.00011 0.00032 0.00069
Rh24 -0.00018 0.00018 -0.01999
Rh25 0.00004 -0.00004 -0.00157
Rh26 0.00017 0.00027 0.00076
Rh27 0.00040 -0.00040 0.00078
Rh28 0.00234 0.00021 -0.05198
Rh29 0.00004 0.00016 0.00145
Rh30 0.00015 -0.00015 -0.00094
Rh31 0.00063 0.00037 -0.00270
Rh32 -0.00002 0.00002 0.00037
Au1 0.00001 0.00005 -0.00008
Au2 0.00012 -0.00012 -0.00297
Au3 0.00002 -0.00002 -0.00129
Au4 -0.00002 0.00002 -0.00257
Au5 -0.00001 -0.00020 -0.00003
Au6 0.00023 0.00053 0.00083
Au7 -0.00005 -0.00001 -0.00008
Au8 -0.00005 0.00005 -0.00270
Au9 -0.00053 -0.00023 0.00083
Au10 0.00003 -0.00003 -0.00056
Au11 -0.00013 0.00013 0.00516
Au12 0.00020 0.00001 -0.00003

Rh5 moved by -0.00061 0.00061 0.01498
Ge1 0.00113 -0.00113 0.00383
Ge2 -0.00007 0.00007 0.01579
Ge3 0.00005 -0.00005 0.00582
Ge4 -0.00117 0.00117 -0.01821
Rh1 -0.00220 -0.00016 0.05408
Rh2 -0.00057 0.00057 0.00270
Rh3 0.00033 0.00044 -0.00095
Rh4 -0.00016 0.00021 -0.00126
Rh5 0.00540 -0.00540 -0.26443
Rh6 0.00018 0.00019 0.00012
Rh7 -0.00002 0.00002 -0.00106
Rh8 -0.00036 -0.00016 0.00010
Rh9 -0.00002 0.00002 -0.00144
Rh10 -0.00026 -0.00014 0.00106
Rh11 -0.00042 0.00042 -0.00239
Rh12 0.00065 0.00242 0.05298
Rh13 -0.00015 -0.00005 0.00143
Rh14 -0.00002 0.00002 -0.00032
Rh15 -0.00026 -0.00022 0.00296
Rh16 0.00007 -0.00007 0.00082
Rh17 0.00016 0.00220 0.05408
Rh18 0.00023 -0.00023 0.02288
Rh19 -0.00044 -0.00033 -0.00095
Rh20 -0.00021 0.00016 -0.00126
Rh21 -0.00019 -0.00018 0.00012
Rh22 0.00014 -0.00014 -0.00153
Rh23 0.00016 0.00036 0.00010
Rh24 -0.00030 0.00030 0.02272
Rh25 0.00002 -0.00002 -0.00105
Rh26 0.00014 0.00026 0.00106
Rh27 0.00034 -0.00034 -0.00155
Rh28 -0.00242 -0.00065 0.05298
Rh29 0.00005 0.00015 0.00143
Rh30 0.00019 -0.00019 -0.00026
Rh31 0.00022 0.00026 0.00296
Rh32 -0.00004 0.00004 0.00013
Au1 0.00000 0.00005 -0.00018
Au2 0.00011 -0.00011 -0.00304
Au3 0.00002 -0.00002 -0.00131
Au4 0.00000 0.00000 -0.00246
Au5 -0.00001 -0.00019 0.00000
Au6 0.00026 0.00053 0.00080
Au7 -0.00005 0.00000 -0.00018
Au8 -0.00005 0.00005 -0.00248
Au9 -0.00053 -0.00026 0.00080
Au10 0.00003 -0.00003 -0.00052
Au11 -0.00015 0.00015 0.00506
Au12 0.00019 0.00001 0.00000

Rh6 moved by 0.00000 -0.01500 0.00000
Ge1 0.00110 -0.00118 0.00167
Ge2 0.00019 -0.00018 0.00004
Ge3 0.00014 -0.00023 0.00006
Ge4 -0.00008 0.00007 0.00004
Rh1 -0.00021 -0.00003 0.00013
Rh2 -0.00055 0.00029 0.00452
Rh3 0.00034 0.00129 -0.00100
Rh4 -0.00026 0.00018 -0.00116
Rh5 -0.00020 0.00024 0.00012
Rh6 0.00015 0.14275 -0.00007
Rh7 -0.00004 0.00024 -0.00138
Rh8 -0.00033 -0.00003 0.00036
Rh9 0.00001 -0.01149 -0.00092
Rh10 -0.00026 -0.00106 0.00088
Rh11 -0.00042 -0.00016 -0.00074
Rh12 0.00020 -0.00007 -0.00059
Rh13 -0.00019 0.00220 0.00146
Rh14 -0.00004 0.00098 -0.00021
Rh15 -0.00029 -0.00022 0.00022
Rh16 0.00005 -0.00681 0.00054
Rh17 -0.00001 0.00024 0.00008
Rh18 0.00041 -0.00037 0.00082
Rh19 -0.00044 -0.00389 -0.00094
Rh20 -0.00025 0.00022 -0.00113
Rh21 -0.00017 -0.04819 0.00013
Rh22 0.00016 -0.00351 -0.00124
Rh23 0.00018 0.00037 0.00037
Rh24 -0.00025 0.00017 0.00134
Rh25 0.00003 -0.03238 -0.00235
Rh26 0.00017 -0.00024 0.00091
Rh27 0.00033 -0.00051 -0.00037
Rh28 0.00009 -0.00017 -0.00055
Rh29 0.00005 -0.00189 0.00138
Rh30 0.00014 0.00033 -0.00060
Rh31 0.00042 0.00055 0.00021
Rh32 -0.00002 -0.03636 0.00141
Au1 0.00001 -0.00005 -0.00012
Au2 0.00012 -0.00005 -0.00301
Au3 0.00002 -0.00008 -0.00131
Au4 -0.00002 0.00017 -0.00251
Au5 -0.00001 -0.00016 -0.00001
Au6 0.00025 0.00033 0.00083
Au7 -0.00005 0.00004 -0.00012
Au8 -0.00007 -0.00103 -0.00258
Au9 -0.00052 -0.00020 0.00082
Au10 0.00003 0.00001 -0.00055
Au11 -0.00013 -0.00003 0.00510
Au12 0.00020 -0.00009 -0.00001

Rh6 moved by 0.00000 0.01500 0.00000
Ge1 0.00115 -0.00107 0.00167
Ge2 0.00015 -0.00016 0.00003
Ge3 0.00014 -0.00004 0.00008
Ge4 -0.00007 0.00008 0.00005
Rh1 -0.00020 0.00002 0.00010
Rh2 -0.00055 0.00082 0.00451
Rh3 0.00035 -0.00041 -0.00098
Rh4 -0.00024 0.00032 -0.00113
Rh5 -0.00023 0.00018 0.00010
Rh6 0.00018 -0.14235 -0.00009
Rh7 -0.00002 -0.00018 -0.00139
Rh8 -0.00035 -0.00024 0.00035
Rh9 -0.00001 0.01149 -0.00097
Rh10 -0.00027 0.00075 0.00087
Rh11 -0.00043 0.00102 -0.00072
Rh12 0.00021 -0.00008 -0.00056
Rh13 -0.00012 -0.00229 0.00147
Rh14 0.00000 -0.00094 -0.00024
Rh15 -0.00034 -0.00063 0.00019
Rh16 0.00007 0.00668 0.00055
Rh17 0.00001 0.00017 0.00016
Rh18 0.00041 -0.00045 0.00081
Rh19 -0.00044 0.00319 -0.00097
Rh20 -0.00026 0.00029 -0.00115
Rh21 -0.00023 0.04787 0.00012
Rh22 0.00014 0.00320 -0.00123
Rh23 0.00010 0.00032 0.00038
Rh24 -0.00021 0.00029 0.00137
Rh25 0.00002 0.03233 -0.00231
Rh26 0.00014 0.00076 0.00091
Rh27 0.00041 -0.00024 -0.00036
Rh28 0.00006 -0.00024 -0.00060
Rh29 0.00004 0.00220 0.00136
Rh30 0.00020 -0.00067 -0.00058
Rh31 0.00043 0.00009 0.00018
Rh32 -0.00005 0.03642 0.00147
Au1 0.00001 0.00015 -0.00013
Au2 0.00011 -0.00017 -0.00299
Au3 0.00002 0.00004 -0.00130
Au4 0.00000 -0.00016 -0.00251
Au5 -0.00001 -0.00023 -0.00002
Au6 0.00024 0.00073 0.00081
Au7 -0.00005 -0.00005 -0.00013
Au8 -0.00004 0.00113 -0.00259
Au9 -0.00054 -0.00030 0.00083
Au10 0.00002 -0.00007 -0.00054
Au11 -0.00014 0.00031 0.00511
Au12 0.00020 0.00011 -0.00002

Rh6 moved by -0.01500 0.00000 0.00000
Ge1 0.00117 -0.00113 0.00165
Ge2 0.00019 -0.00017 0.00002
Ge3 0.00013 -0.00014 0.00007
Ge4 -0.00008 0.00007 0.00006
Rh1 -0.00021 -0.00001 0.00009
Rh2 -0.00032 0.00056 0.00456
Rh3 0.00110 0.00046 -0.00104
Rh4 -0.00025 0.00025 -0.00112
Rh5 -0.00027 0.00022 0.00009
Rh6 0.14487 0.00019 -0.00004
Rh7 -0.00313 0.00005 -0.00138
Rh8 -0.00056 -0.00003 0.00036
Rh9 -0.03315 -0.00001 -0.00226
Rh10 -0.00078 -0.00013 0.00090
Rh11 -0.00076 0.00041 -0.00072
Rh12 0.00023 -0.00009 -0.00058
Rh13 0.00108 -0.00003 0.00147
Rh14 0.00030 -0.00001 -0.00025
Rh15 -0.00008 -0.00039 0.00020
Rh16 -0.03644 -0.00001 0.00203
Rh17 -0.00002 0.00021 0.00015
Rh18 0.00041 -0.00041 0.00082
Rh19 -0.00506 -0.00035 -0.00093
Rh20 -0.00019 0.00025 -0.00116
Rh21 -0.04823 -0.00018 0.00007
Rh22 0.00098 -0.00015 -0.00125
Rh23 0.00044 0.00036 0.00035
Rh24 -0.00036 0.00026 0.00135
Rh25 -0.01153 -0.00003 -0.00101
Rh26 -0.00041 0.00027 0.00091
Rh27 0.00002 -0.00043 -0.00036
Rh28 0.00016 -0.00021 -0.00058
Rh29 -0.00214 0.00013 0.00134
Rh30 0.00096 -0.00026 -0.00057
Rh31 0.00053 0.00029 0.00021
Rh32 -0.00736 0.00001 -0.00001
Au1 -0.00004 0.00005 -0.00012
Au2 -0.00090 -0.00010 -0.00301
Au3 0.00004 -0.00001 -0.00130
Au4 -0.00016 0.00001 -0.00251
Au5 -0.00002 -0.00019 -0.00001
Au6 0.00019 0.00052 0.00081
Au7 0.00004 -0.00001 -0.00013
Au8 -0.00008 0.00006 -0.00257
Au9 -0.00032 -0.00024 0.00082
Au10 -0.00005 -0.00003 -0.00055
Au11 0.00000 0.00014 0.00511
Au12 0.00006 0.00001 -0.00001

Rh6 moved by 0.01500 0.00000 0.00000
Ge1 0.00108 -0.00112 0.00166
Ge2 0.00015 -0.00017 0.00004
Ge3 0.00014 -0.00013 0.00006
Ge4 -0.00008 0.00008 0.00003
Rh1 -0.00020 0.00000 0.00014
Rh2 -0.00078 0.00054 0.00452
Rh3 -0.00041 0.00043 -0.00099
Rh4 -0.00025 0.00025 -0.00115
Rh5 -0.00015 0.00021 0.00013
Rh6 -0.14454 0.00021 -0.00006
Rh7 0.00307 0.00001 -0.00141
Rh8 -0.00012 -0.00024 0.00037
Rh9 0.03315 0.00001 -0.00233
Rh10 0.00025 -0.00019 0.00086
Rh11 -0.00009 0.00044 -0.00075
Rh12 0.00018 -0.00007 -0.00058
Rh13 -0.00139 -0.00006 0.00148
Rh14 -0.00034 0.00005 -0.00024
Rh15 -0.00055 -0.00047 0.00019
Rh16 0.03656 -0.00011 0.00198
Rh17 0.00003 0.00020 0.00009
Rh18 0.00042 -0.00041 0.00080
Rh19 0.00418 -0.00034 -0.00092
Rh20 -0.00032 0.00026 -0.00113
Rh21 0.04783 -0.00014 0.00011
Rh22 -0.00068 -0.00015 -0.00122
Rh23 -0.00017 0.00032 0.00038
Rh24 -0.00010 0.00020 0.00137
Rh25 0.01158 -0.00002 -0.00102
Rh26 0.00072 0.00025 0.00092
Rh27 0.00072 -0.00031 -0.00033
Rh28 0.00000 -0.00020 -0.00056
Rh29 0.00223 0.00017 0.00140
Rh30 -0.00061 -0.00008 -0.00059
Rh31 0.00032 0.00035 0.00018
Rh32 0.00729 0.00004 0.00001
Au1 0.00005 0.00005 -0.00013
Au2 0.00112 -0.00013 -0.00300
Au3 0.00000 -0.00002 -0.00130
Au4 0.00015 0.00000 -0.00251
Au5 -0.00001 -0.00020 -0.00002
Au6 0.00031 0.00054 0.00083
Au7 -0.00014 -0.00001 -0.00012
Au8 -0.00002 0.00005 -0.00259
Au9 -0.00073 -0.00025 0.00081
Au10 0.00010 -0.00003 -0.00054
Au11 -0.00027 0.00014 0.00512
Au12 0.00033 0.00001 -0.00001

Rh6 moved by 0.00061 -0.00061 -0.01498
Ge1 0.00112 -0.00113 0.00166
Ge2 0.00016 -0.00017 -0.00002
Ge3 0.00014 -0.00014 -0.00009
Ge4 -0.00008 0.00007 0.00015
Rh1 -0.00020 0.00000 0.00006
Rh2 -0.00055 0.00055 0.00448
Rh3 0.00031 0.00050 -0.01793
Rh4 -0.00026 0.00025 -0.00114
Rh5 -0.00022 0.00022 0.00008
Rh6 -0.00567 0.00596 0.19104
Rh7 0.00009 0.00004 -0.00185
Rh8 -0.00032 -0.00011 -0.00083
Rh9 0.00145 -0.00044 -0.03702
Rh10 -0.00023 -0.00019 0.00186
Rh11 -0.00042 0.00040 -0.00088
Rh12 0.00022 -0.00008 -0.00061
Rh13 -0.00018 0.00005 -0.00975
Rh14 -0.00004 0.00005 0.00081
Rh15 -0.00032 -0.00041 0.00090
Rh16 0.00148 -0.00037 -0.03284
Rh17 0.00001 0.00020 0.00024
Rh18 0.00042 -0.00041 0.00085
Rh19 -0.00029 -0.00046 -0.00884
Rh20 -0.00026 0.00024 -0.00117
Rh21 0.00174 -0.00208 -0.00280
Rh22 0.00011 -0.00030 -0.00125
Rh23 0.00013 0.00035 0.00060
Rh24 -0.00023 0.00021 0.00129
Rh25 0.00048 -0.00145 -0.03608
Rh26 0.00018 0.00024 0.00036
Rh27 0.00038 -0.00039 -0.00036
Rh28 0.00008 -0.00018 -0.00074
Rh29 0.00012 0.00006 -0.01380
Rh30 0.00012 -0.00016 0.00022
Rh31 0.00043 0.00033 0.00022
Rh32 0.00025 -0.00136 -0.03385
Au1 0.00001 0.00004 -0.00042
Au2 0.00016 -0.00011 -0.00286
Au3 0.00002 -0.00002 -0.00121
Au4 0.00000 0.00001 -0.00251
Au5 -0.00002 -0.00019 -0.00012
Au6 0.00024 0.00053 0.00072
Au7 -0.00005 0.00000 0.00013
Au8 -0.00006 0.00000 -0.00277
Au9 -0.00053 -0.00025 0.00109
Au10 0.00003 -0.00002 -0.00046
Au11 -0.00015 0.00013 0.00514
Au12 0.00020 0.00001 0.00027

Rh6 moved by -0.00061 0.00061 0.01498
Ge1 0.00113 -0.00112 0.00167
Ge2 0.00018 -0.00017 0.00009
Ge3 0.00014 -0.00014 0.00024
Ge4 -0.00008 0.00009 -0.00006
Rh1 -0.00021 -0.00001 0.00018
Rh2 -0.00055 0.00055 0.00459
Rh3 0.00037 0.00040 0.01613
Rh4 -0.00024 0.00026 -0.00114
Rh5 -0.00021 0.00021 0.00014
Rh6 0.00601 -0.00559 -0.19087
Rh7 -0.00015 0.00002 -0.00087
Rh8 -0.00036 -0.00015 0.00156
Rh9 -0.00126 0.00046 0.03225
Rh10 -0.00030 -0.00012 0.00000
Rh11 -0.00043 0.00045 -0.00055
Rh12 0.00020 -0.00008 -0.00053
Rh13 -0.00012 -0.00014 0.01241
Rh14 0.00000 -0.00001 -0.00132
Rh15 -0.00031 -0.00045 -0.00056
Rh16 -0.00155 0.00023 0.03672
Rh17 0.00000 0.00021 0.00000
Rh18 0.00041 -0.00041 0.00078
Rh19 -0.00062 -0.00021 0.00716
Rh20 -0.00024 0.00026 -0.00110
Rh21 -0.00214 0.00177 0.00288
Rh22 0.00020 -0.00001 -0.00113
Rh23 0.00014 0.00033 0.00013
Rh24 -0.00023 0.00025 0.00144
Rh25 -0.00044 0.00121 0.03118
Rh26 0.00013 0.00028 0.00143
Rh27 0.00036 -0.00035 -0.00033
Rh28 0.00008 -0.00023 -0.00040
Rh29 -0.00002 0.00023 0.01643
Rh30 0.00022 -0.00018 -0.00142
Rh31 0.00042 0.00031 0.00017
Rh32 -0.00030 0.00162 0.03663
Au1 0.00001 0.00006 0.00015
Au2 0.00006 -0.00012 -0.00314
Au3 0.00002 -0.00002 -0.00138
Au4 -0.00001 0.00000 -0.00250
Au5 -0.00001 -0.00020 0.00011
Au6 0.00025 0.00053 0.00090
Au7 -0.00005 -0.00001 -0.00040
Au8 -0.00005 0.00011 -0.00239
Au9 -0.00053 -0.00024 0.00054
Au10 0.00002 -0.00003 -0.00062
Au11 -0.00013 0.00014 0.00509
Au12 0.00019 0.00002 -0.00030

Rh7 moved by 0.00000 -0.01500 0.00000
Ge1 0.00112 -0.00112 0.00164
Ge2 0.00018 -0.00020 0.00004
Ge3 0.00015 -0.00015 0.00005
Ge4 -0.00009 0.00012 0.00003
Rh1 -0.00020 0.00003 0.00014
Rh2 -0.00055 0.00060 0.00454
Rh3 0.00034 0.00072 -0.00102
Rh4 -0.00024 0.00027 -0.00114
Rh5 -0.00022 0.00011 0.00012
Rh6 0.00018 0.00041 0.00011
Rh7 -0.00007 0.15166 -0.00141
Rh8 -0.00033 0.00035 0.00029
Rh9 -0.00005 0.00202 -0.00128
Rh10 -0.00025 -0.01048 0.00122
Rh11 -0.00046 -0.00010 -0.00076
Rh12 0.00022 -0.00022 -0.00057
Rh13 -0.00014 -0.01041 0.00117
Rh14 -0.00008 0.00231 -0.00021
Rh15 -0.00030 0.00017 0.00022
Rh16 0.00007 -0.00071 0.00085
Rh17 0.00002 0.00026 0.00009
Rh18 0.00039 -0.00040 0.00081
Rh19 -0.00045 0.00068 -0.00104
Rh20 -0.00026 0.00024 -0.00114
Rh21 -0.00021 -0.00326 0.00010
Rh22 0.00020 -0.04959 -0.00117
Rh23 0.00016 -0.00336 0.00037
Rh24 -0.00026 0.00059 0.00136
Rh25 0.00005 -0.00239 -0.00127
Rh26 0.00015 -0.03682 -0.00032
Rh27 0.00041 -0.00040 -0.00032
Rh28 0.00009 -0.00012 -0.00056
Rh29 0.00004 -0.03810 0.00272
Rh30 0.00019 -0.00305 -0.00067
Rh31 0.00041 0.00053 0.00017
Rh32 -0.00003 -0.00032 0.00027
Au1 0.00001 0.00008 -0.00012
Au2 0.00013 -0.00003 -0.00301
Au3 0.00001 0.00001 -0.00130
Au4 -0.00001 -0.00007 -0.00250
Au5 -0.00001 -0.00026 -0.00002
Au6 0.00026 0.00056 0.00082
Au7 -0.00005 0.00000 -0.00013
Au8 -0.00007 -0.00012 -0.00258
Au9 -0.00053 -0.00024 0.00083
Au10 0.00003 -0.00007 -0.00054
Au11 -0.00013 0.00022 0.00512
Au12 0.00019 0.00007 -0.00002

Rh7 moved by 0.00000 0.01500 0.00000
Ge1 0.00113 -0.00113 0.00168
Ge2 0.00016 -0.00014 0.00003
Ge3 0.00013 -0.00012 0.00008
Ge4 -0.00007 0.00003 0.00005
Rh1 -0.00021 -0.00004 0.00010
Rh2 -0.00055 0.00050 0.00453
Rh3 0.00035 0.00017 -0.00100
Rh4 -0.00027 0.00023 -0.00114
Rh5 -0.00020 0.00031 0.00009
Rh6 0.00014 -0.00001 0.00010
Rh7 0.00001 -0.15160 -0.00152
Rh8 -0.00036 -0.00062 0.00034
Rh9 0.00005 -0.00202 -0.00129
Rh10 -0.00028 0.01017 0.00124
Rh11 -0.00039 0.00095 -0.00074
Rh12 0.00019 0.00006 -0.00056
Rh13 -0.00017 0.01032 0.00119
Rh14 0.00004 -0.00227 -0.00028
Rh15 -0.00033 -0.00102 0.00021
Rh16 0.00005 0.00059 0.00088
Rh17 -0.00001 0.00015 0.00015
Rh18 0.00043 -0.00043 0.00081
Rh19 -0.00043 -0.00137 -0.00102
Rh20 -0.00024 0.00026 -0.00114
Rh21 -0.00019 0.00294 0.00010
Rh22 0.00011 0.04928 -0.00118
Rh23 0.00012 0.00404 0.00037
Rh24 -0.00020 -0.00013 0.00134
Rh25 0.00000 0.00234 -0.00128
Rh26 0.00016 0.03734 -0.00027
Rh27 0.00033 -0.00034 -0.00037
Rh28 0.00007 -0.00029 -0.00058
Rh29 0.00005 0.03841 0.00280
Rh30 0.00016 0.00271 -0.00067
Rh31 0.00045 0.00011 0.00020
Rh32 -0.00003 0.00038 0.00024
Au1 0.00000 0.00002 -0.00013
Au2 0.00009 -0.00019 -0.00301
Au3 0.00002 -0.00004 -0.00130
Au4 0.00000 0.00008 -0.00252
Au5 -0.00001 -0.00013 -0.00002
Au6 0.00024 0.00050 0.00082
Au7 -0.00005 -0.00001 -0.00013
Au8 -0.00004 0.00023 -0.00259
Au9 -0.00053 -0.00026 0.00080
Au10 0.00002 0.00001 -0.00054
Au11 -0.00015 0.00006 0.00510
Au12 0.00020 -0.00004 0.00000

Rh7 moved by 0.00061 -0.00061 -0.01498
Ge1 0.00113 -0.00113 0.00178
Ge2 0.00018 -0.00018 0.00011
Ge3 0.00014 -0.00014 -0.00079
Ge4 -0.00008 0.00008 0.00019
Rh1 -0.00022 -0.00001 0.00015
Rh2 -0.00056 0.00056 0.00473
Rh3 0.00031 0.00045 -0.00044
Rh4 -0.00025 0.00026 -0.00116
Rh5 -0.00020 0.00020 -0.00018
Rh6 0.00030 0.00021 -0.00044
Rh7 -0.00621 0.00621 0.19366
Rh8 -0.00019 -0.00011 -0.00012
Rh9 -0.00010 0.00010 -0.01275
Rh10 0.00137 -0.00055 -0.03580
Rh11 -0.00040 0.00040 0.00076
Rh12 0.00020 -0.00008 -0.00048
Rh13 0.00133 -0.00050 -0.03363
Rh14 -0.00009 0.00009 -0.01301
Rh15 -0.00032 -0.00042 0.00173
Rh16 0.00010 -0.00010 0.00182
Rh17 0.00001 0.00022 0.00015
Rh18 0.00041 -0.00041 0.00068
Rh19 -0.00045 -0.00031 -0.00044
Rh20 -0.00026 0.00025 -0.00116
Rh21 -0.00021 -0.00030 -0.00044
Rh22 0.00214 -0.00214 -0.00324
Rh23 0.00011 0.00019 -0.00012
Rh24 -0.00024 0.00024 0.00043
Rh25 0.00009 -0.00009 -0.01415
Rh26 0.00055 -0.00137 -0.03580
Rh27 0.00034 -0.00034 -0.00100
Rh28 0.00008 -0.00020 -0.00048
Rh29 0.00050 -0.00133 -0.03363
Rh30 0.00029 -0.00029 -0.01460
Rh31 0.00042 0.00032 0.00173
Rh32 -0.00002 0.00002 -0.00051
Au1 0.00001 0.00005 -0.00002
Au2 0.00012 -0.00012 -0.00300
Au3 0.00001 -0.00001 -0.00139
Au4 0.00000 0.00000 -0.00268
Au5 -0.00001 -0.00020 -0.00001
Au6 0.00024 0.00053 0.00076
Au7 -0.00005 -0.00001 -0.00002
Au8 -0.00005 0.00005 -0.00268
Au9 -0.00053 -0.00024 0.00076
Au10 0.00004 -0.00004 -0.00048
Au11 -0.00014 0.00014 0.00520
Au12 0.00020 0.00001 -0.00001

Rh7 moved by -0.00061 0.00061 0.01498
Ge1 0.00112 -0.00112 0.00154
Ge2 0.00016 -0.00016 -0.00004
Ge3 0.00013 -0.00013 0.00092
Ge4 -0.00007 0.00007 -0.00010
Rh1 -0.00019 0.00000 0.00009
Rh2 -0.00054 0.00054 0.00434
Rh3 0.00038 0.00043 -0.00157
Rh4 -0.00026 0.00025 -0.00112
Rh5 -0.00023 0.00023 0.00040
Rh6 0.00002 0.00018 0.00054
Rh7 0.00616 -0.00616 -0.19651
Rh8 -0.00049 -0.00017 0.00097
Rh9 0.00009 -0.00009 0.01049
Rh10 -0.00170 0.00025 0.03538
Rh11 -0.00045 0.00045 -0.00225
Rh12 0.00021 -0.00008 -0.00066
Rh13 -0.00184 0.00040 0.03892
Rh14 0.00006 -0.00006 0.01210
Rh15 -0.00032 -0.00044 -0.00137
Rh16 0.00003 -0.00003 -0.00014
Rh17 0.00000 0.00019 0.00009
Rh18 0.00041 -0.00041 0.00094
Rh19 -0.00043 -0.00038 -0.00157
Rh20 -0.00025 0.00026 -0.00112
Rh21 -0.00018 -0.00002 0.00054
Rh22 -0.00184 0.00184 0.00083
Rh23 0.00017 0.00049 0.00097
Rh24 -0.00022 0.00022 0.00231
Rh25 -0.00005 0.00005 0.01179
Rh26 -0.00025 0.00170 0.03538
Rh27 0.00040 -0.00040 0.00036
Rh28 0.00008 -0.00021 -0.00066
Rh29 -0.00040 0.00184 0.03892
Rh30 0.00007 -0.00007 0.01306
Rh31 0.00044 0.00032 -0.00137
Rh32 -0.00004 0.00004 0.00101
Au1 0.00000 0.00005 -0.00024
Au2 0.00010 -0.00010 -0.00301
Au3 0.00003 -0.00003 -0.00121
Au4 -0.00001 0.00001 -0.00234
Au5 -0.00001 -0.00019 -0.00001
Au6 0.00025 0.00053 0.00087
Au7 -0.00005 0.00000 -0.00024
Au8 -0.00005 0.00005 -0.00248
Au9 -0.00053 -0.00025 0.00087
Au10 0.00002 -0.00002 -0.00060
Au11 -0.00013 0.00013 0.00502
Au12 0.00019 0.00001 -0.00001

Rh8 moved by 0.00000 -0.01500 0.00000
Ge1 0.00113 -0.00116 0.00166
Ge2 0.00015 -0.00027 0.00002
Ge3 0.00012 -0.00067 0.00007
Ge4 -0.00008 0.00008 0.00004
Rh1 -0.00022 -0.00015 0.00012
Rh2 -0.00050 0.00042 0.00454
Rh3 0.00038 0.00007 -0.00097
Rh4 -0.00027 0.00030 -0.00112
Rh5 -0.00020 0.00078 0.00013
Rh6 0.00026 0.00030 0.00010
Rh7 -0.00001 0.00052 -0.00132
Rh8 -0.00036 0.15160 0.00051
Rh9 -0.00010 0.00049 -0.00128
Rh10 -0.00030 0.00186 0.00088
Rh11 -0.00038 -0.00844 -0.00046
Rh12 0.00018 0.00003 -0.00058
Rh13 -0.00014 -0.00029 0.00148
Rh14 0.00001 -0.00752 -0.00053
Rh15 -0.00037 -0.00344 0.00024
Rh16 0.00004 -0.00073 0.00082
Rh17 0.00000 0.00067 0.00012
Rh18 0.00045 -0.00036 0.00080
Rh19 -0.00048 0.00052 -0.00103
Rh20 -0.00027 0.00028 -0.00114
Rh21 -0.00016 0.00015 0.00009
Rh22 0.00017 -0.00387 -0.00120
Rh23 0.00011 -0.04760 0.00042
Rh24 -0.00022 -0.00219 0.00130
Rh25 -0.00001 0.00025 -0.00135
Rh26 0.00017 -0.00220 0.00091
Rh27 0.00042 -0.04257 -0.00165
Rh28 0.00010 0.00004 -0.00060
Rh29 0.00005 -0.00032 0.00149
Rh30 0.00015 -0.03712 0.00054
Rh31 0.00043 0.00050 0.00018
Rh32 -0.00007 -0.00019 0.00025
Au1 0.00000 0.00000 -0.00013
Au2 0.00012 -0.00006 -0.00302
Au3 0.00002 -0.00006 -0.00129
Au4 0.00000 0.00009 -0.00251
Au5 -0.00002 -0.00009 -0.00002
Au6 0.00023 0.00043 0.00082
Au7 -0.00004 0.00002 -0.00013
Au8 -0.00006 0.00009 -0.00258
Au9 -0.00052 -0.00018 0.00081
Au10 0.00002 0.00003 -0.00054
Au11 -0.00015 0.00005 0.00511
Au12 0.00020 -0.00006 -0.00001

Rh8 moved by 0.00000 0.01500 0.00000
Ge1 0.00112 -0.00109 0.00165
Ge2 0.00019 -0.00007 0.00003
Ge3 0.00015 0.00039 0.00007
Ge4 -0.00007 0.00007 0.00002
Rh1 -0.00019 0.00014 0.00013
Rh2 -0.00060 0.00068 0.00453
Rh3 0.00032 0.00082 -0.00102
Rh4 -0.00024 0.00021 -0.00115
Rh5 -0.00023 -0.00035 0.00012
Rh6 0.00006 0.00009 0.00006
Rh7 -0.00005 -0.00046 -0.00134
Rh8 -0.00032 -0.15187 0.00053
Rh9 0.00010 -0.00049 -0.00129
Rh10 -0.00023 -0.00218 0.00090
Rh11 -0.00047 0.00929 -0.00043
Rh12 0.00023 -0.00019 -0.00059
Rh13 -0.00017 0.00020 0.00156
Rh14 -0.00005 0.00757 -0.00059
Rh15 -0.00027 0.00259 0.00020
Rh16 0.00008 0.00061 0.00082
Rh17 0.00001 -0.00026 0.00013
Rh18 0.00037 -0.00046 0.00081
Rh19 -0.00041 -0.00121 -0.00101
Rh20 -0.00023 0.00023 -0.00114
Rh21 -0.00024 -0.00047 0.00011
Rh22 0.00014 0.00357 -0.00118
Rh23 0.00017 0.04828 0.00035
Rh24 -0.00024 0.00265 0.00135
Rh25 0.00006 -0.00030 -0.00138
Rh26 0.00015 0.00272 0.00087
Rh27 0.00032 0.04183 -0.00159
Rh28 0.00005 -0.00045 -0.00059
Rh29 0.00004 0.00063 0.00145
Rh30 0.00019 0.03678 0.00059
Rh31 0.00042 0.00014 0.00014
Rh32 0.00001 0.00025 0.00031
Au1 0.00001 0.00010 -0.00013
Au2 0.00011 -0.00017 -0.00299
Au3 0.00001 0.00002 -0.00131
Au4 -0.00001 -0.00007 -0.00251
Au5 -0.00001 -0.00030 -0.00001
Au6 0.00027 0.00063 0.00081
Au7 -0.00006 -0.00003 -0.00013
Au8 -0.00005 0.00002 -0.00259
Au9 -0.00054 -0.00031 0.00083
Au10 0.00003 -0.00008 -0.00054
Au11 -0.00013 0.00022 0.00511
Au12 0.00019 0.00009 -0.00002

Rh8 moved by -0.01500 0.00000 0.00000
Ge1 0.00116 -0.00112 0.00166
Ge2 0.00019 -0.00018 0.00002
Ge3 -0.00153 -0.00014 0.00000
Ge4 -0.00024 0.00009 0.00003
Rh1 -0.00024 0.00000 0.00015
Rh2 -0.00041 0.00053 0.00454
Rh3 0.00002 0.00047 -0.00104
Rh4 -0.00032 0.00028 -0.00112
Rh5 -0.00034 0.00018 0.00013
Rh6 -0.00006 0.00021 0.00010
Rh7 -0.00373 0.00004 -0.00135
Rh8 0.14656 -0.00016 0.00041
Rh9 0.00064 0.00002 -0.00128
Rh10 0.00086 -0.00020 0.00091
Rh11 -0.04079 0.00045 -0.00201
Rh12 0.00120 -0.00009 -0.00059
Rh13 -0.00045 -0.00007 0.00154
Rh14 -0.03423 -0.00001 0.00097
Rh15 0.00120 -0.00045 0.00019
Rh16 -0.00002 -0.00010 0.00084
Rh17 0.00012 0.00021 0.00010
Rh18 0.00032 -0.00040 0.00080
Rh19 0.00016 -0.00035 -0.00098
Rh20 -0.00030 0.00025 -0.00114
Rh21 -0.00018 -0.00014 0.00008
Rh22 0.00127 -0.00013 -0.00121
Rh23 -0.04781 0.00036 0.00038
Rh24 -0.00094 0.00021 0.00137
Rh25 0.00037 -0.00003 -0.00134
Rh26 -0.00240 0.00027 0.00093
Rh27 -0.00771 -0.00038 -0.00003
Rh28 -0.00051 -0.00019 -0.00055
Rh29 -0.00026 0.00014 0.00145
Rh30 -0.01053 -0.00015 -0.00093
Rh31 -0.00055 0.00036 0.00019
Rh32 -0.00038 0.00003 0.00027
Au1 -0.00001 0.00005 -0.00013
Au2 0.00010 -0.00012 -0.00301
Au3 0.00006 -0.00002 -0.00129
Au4 -0.00007 0.00001 -0.00251
Au5 0.00011 -0.00019 -0.00001
Au6 0.00019 0.00052 0.00081
Au7 -0.00001 0.00000 -0.00013
Au8 -0.00007 0.00006 -0.00259
Au9 -0.00045 -0.00024 0.00083
Au10 -0.00002 -0.00003 -0.00055
Au11 -0.00006 0.00013 0.00511
Au12 0.00006 0.00001 -0.00002

Rh8 moved by 0.01500 0.00000 0.00000
Ge1 0.00109 -0.00113 0.00165
Ge2 0.00015 -0.00016 0.00004
Ge3 0.00180 -0.00014 0.00004
Ge4 0.00008 0.00006 0.00004
Rh1 -0.00017 -0.00001 0.00009
Rh2 -0.00069 0.00058 0.00453
Rh3 0.00067 0.00041 -0.00099
Rh4 -0.00019 0.00023 -0.00115
Rh5 -0.00009 0.00025 0.00010
Rh6 0.00038 0.00019 0.00007
Rh7 0.00367 0.00002 -0.00135
Rh8 -0.14724 -0.00012 0.00028
Rh9 -0.00064 -0.00002 -0.00127
Rh10 -0.00139 -0.00012 0.00094
Rh11 0.03994 0.00040 -0.00197
Rh12 -0.00079 -0.00006 -0.00059
Rh13 0.00014 -0.00001 0.00149
Rh14 0.03419 0.00006 0.00094
Rh15 -0.00184 -0.00041 0.00017
Rh16 0.00014 -0.00002 0.00082
Rh17 -0.00011 0.00020 0.00015
Rh18 0.00050 -0.00042 0.00083
Rh19 -0.00104 -0.00034 -0.00102
Rh20 -0.00021 0.00025 -0.00114
Rh21 -0.00022 -0.00018 0.00009
Rh22 -0.00097 -0.00018 -0.00120
Rh23 0.04808 0.00032 0.00039
Rh24 0.00048 0.00024 0.00136
Rh25 -0.00031 -0.00002 -0.00134
Rh26 0.00271 0.00025 0.00091
Rh27 0.00845 -0.00037 0.00004
Rh28 0.00066 -0.00023 -0.00057
Rh29 0.00035 0.00016 0.00148
Rh30 0.01088 -0.00020 -0.00089
Rh31 0.00140 0.00028 0.00021
Rh32 0.00032 0.00003 0.00028
Au1 0.00002 0.00005 -0.00013
Au2 0.00012 -0.00010 -0.00300
Au3 -0.00002 -0.00002 -0.00130
Au4 0.00006 0.00000 -0.00251
Au5 -0.00013 -0.00020 -0.00002
Au6 0.00030 0.00053 0.00083
Au7 -0.00009 -0.00001 -0.00013
Au8 -0.00003 0.00004 -0.00259
Au9 -0.00061 -0.00025 0.00081
Au10 0.00007 -0.00003 -0.00054
Au11 -0.00022 0.00014 0.00511
Au12 0.00033 0.00001 -0.00001

Rh8 moved by 0.00061 -0.00061 -0.01498
Ge1 0.00111 -0.00114 0.00170
Ge2 0.00016 -0.00018 0.00033
Ge3 0.00021 -0.00016 0.00106
Ge4 -0.00007 0.00007 0.00003
Rh1 -0.00021 -0.00001 0.00010
Rh2 -0.00053 0.00055 0.00445
Rh3 0.00035 0.00042 -0.00074
Rh4 -0.00027 0.00025 -0.00123
Rh5 -0.00020 0.00023 0.00041
Rh6 0.00017 0.00020 -0.00111
Rh7 0.00012 0.00002 -0.00193
Rh8 -0.00621 0.00600 0.19782
Rh9 -0.00003 0.00002 -0.00053
Rh10 -0.00033 -0.00006 -0.01114
Rh11 0.00129 0.00008 -0.04395
Rh12 0.00017 -0.00007 0.00075
Rh13 -0.00012 -0.00006 0.00198
Rh14 0.00125 -0.00030 -0.03204
Rh15 -0.00037 -0.00058 -0.01112
Rh16 0.00007 -0.00010 0.00088
Rh17 0.00001 0.00023 -0.00047
Rh18 0.00041 -0.00040 0.00077
Rh19 -0.00047 -0.00029 -0.00138
Rh20 -0.00024 0.00025 -0.00100
Rh21 -0.00019 -0.00013 0.00031
Rh22 0.00010 -0.00029 -0.00188
Rh23 0.00203 -0.00159 -0.00104
Rh24 -0.00019 0.00009 0.00210
Rh25 0.00000 -0.00002 -0.00017
Rh26 0.00025 0.00018 -0.01269
Rh27 0.00069 -0.00219 -0.04051
Rh28 0.00009 -0.00018 -0.00159
Rh29 0.00004 0.00014 0.00166
Rh30 0.00063 -0.00157 -0.03561
Rh31 0.00045 0.00037 -0.01107
Rh32 -0.00001 0.00001 0.00038
Au1 0.00001 0.00005 -0.00016
Au2 0.00012 -0.00010 -0.00300
Au3 0.00002 -0.00002 -0.00130
Au4 0.00000 0.00001 -0.00259
Au5 -0.00001 -0.00019 0.00003
Au6 0.00026 0.00052 0.00075
Au7 -0.00005 -0.00001 -0.00007
Au8 -0.00005 0.00005 -0.00254
Au9 -0.00054 -0.00024 0.00096
Au10 0.00003 -0.00002 -0.00053
Au11 -0.00014 0.00013 0.00511
Au12 0.00020 0.00001 -0.00020

Rh8 moved by -0.00061 0.00061 0.01498
Ge1 0.00114 -0.00111 0.00162
Ge2 0.00018 -0.00016 -0.00027
Ge3 0.00006 -0.00011 -0.00088
Ge4 -0.00008 0.00008 0.00006
Rh1 -0.00020 0.00000 0.00015
Rh2 -0.00057 0.00055 0.00463
Rh3 0.00034 0.00046 -0.00124
Rh4 -0.00024 0.00025 -0.00105
Rh5 -0.00023 0.00019 -0.00018
Rh6 0.00015 0.00019 0.00128
Rh7 -0.00018 0.00004 -0.00085
Rh8 0.00553 -0.00625 -0.19665
Rh9 0.00003 -0.00002 -0.00200
Rh10 -0.00021 -0.00024 0.01331
Rh11 -0.00194 0.00078 0.03989
Rh12 0.00024 -0.00009 -0.00194
Rh13 -0.00019 -0.00003 0.00098
Rh14 -0.00148 0.00032 0.03375
Rh15 -0.00025 -0.00029 0.01110
Rh16 0.00005 -0.00003 0.00077
Rh17 0.00000 0.00018 0.00072
Rh18 0.00041 -0.00042 0.00086
Rh19 -0.00041 -0.00040 -0.00064
Rh20 -0.00027 0.00026 -0.00128
Rh21 -0.00021 -0.00019 -0.00017
Rh22 0.00020 -0.00001 -0.00061
Rh23 -0.00177 0.00227 0.00174
Rh24 -0.00026 0.00036 0.00065
Rh25 0.00005 -0.00004 -0.00247
Rh26 0.00005 0.00036 0.01474
Rh27 0.00003 0.00124 0.03776
Rh28 0.00007 -0.00023 0.00045
Rh29 0.00004 0.00018 0.00124
Rh30 -0.00028 0.00142 0.03655
Rh31 0.00041 0.00025 0.01125
Rh32 -0.00005 0.00005 0.00015
Au1 0.00000 0.00005 -0.00009
Au2 0.00011 -0.00012 -0.00301
Au3 0.00002 -0.00002 -0.00131
Au4 -0.00001 0.00001 -0.00243
Au5 -0.00001 -0.00021 -0.00004
Au6 0.00024 0.00054 0.00088
Au7 -0.00005 0.00000 -0.00019
Au8 -0.00006 0.00005 -0.00264
Au9 -0.00052 -0.00025 0.00067
Au10 0.00002 -0.00003 -0.00056
Au11 -0.00013 0.00014 0.00511
Au12 0.00019 0.00002 0.00018

Rh9 moved by 0.00000 -0.01500 0.00000
Ge1 0.00113 -0.00115 0.00165
Ge2 0.00018 -0.00017 0.00001
Ge3 0.00014 -0.00002 0.00009
Ge4 -0.00007 0.00005 0.00006
Rh1 -0.00021 -0.00002 0.00013
Rh2 -0.00055 0.00034 0.00453
Rh3 0.00034 0.00175 -0.00098
Rh4 -0.00026 0.00023 -0.00113
Rh5 -0.00021 0.00015 0.00009
Rh6 0.00015 -0.01129 -0.00014
Rh7 -0.00008 0.00205 -0.00141
Rh8 -0.00032 0.00035 0.00040
Rh9 -0.00012 0.15007 -0.00128
Rh10 -0.00026 0.00227 0.00090
Rh11 -0.00042 0.00084 -0.00071
Rh12 0.00019 0.00003 -0.00055
Rh13 -0.00010 -0.01195 0.00174
Rh14 -0.00001 -0.00028 -0.00029
Rh15 -0.00029 -0.00078 0.00018
Rh16 0.00006 0.00268 0.00079
Rh17 0.00002 0.00023 0.00013
Rh18 0.00041 -0.00043 0.00081
Rh19 -0.00046 -0.00413 -0.00097
Rh20 -0.00025 0.00029 -0.00113
Rh21 -0.00019 -0.03332 0.00130
Rh22 0.00020 -0.00254 -0.00126
Rh23 0.00004 0.00098 0.00036
Rh24 -0.00025 0.00026 0.00135
Rh25 0.00011 -0.05181 -0.00130
Rh26 0.00013 -0.00460 0.00094
Rh27 0.00043 -0.00063 -0.00034
Rh28 0.00009 -0.00014 -0.00060
Rh29 0.00004 -0.03440 0.00023
Rh30 0.00021 -0.00111 -0.00063
Rh31 0.00040 0.00007 0.00017
Rh32 0.00000 -0.00357 0.00032
Au1 0.00001 -0.00013 -0.00013
Au2 0.00011 -0.00045 -0.00299
Au3 0.00003 0.00005 -0.00131
Au4 -0.00001 0.00013 -0.00251
Au5 -0.00001 -0.00008 -0.00002
Au6 0.00024 0.00041 0.00082
Au7 -0.00005 0.00015 -0.00013
Au8 -0.00006 0.00007 -0.00259
Au9 -0.00053 -0.00018 0.00081
Au10 0.00002 -0.00009 -0.00054
Au11 -0.00013 -0.00002 0.00511
Au12 0.00019 -0.00013 -0.00001

Rh9 moved by 0.00000 0.01500 0.00000
Ge1 0.00112 -0.00110 0.00166
Ge2 0.00016 -0.00017 0.00005
Ge3 0.00013 -0.00026 0.00006
Ge4 -0.00008 0.00010 0.00003
Rh1 -0.00020 0.00001 0.00011
Rh2 -0.00055 0.00076 0.00452
Rh3 0.00036 -0.00086 -0.00098
Rh4 -0.00025 0.00028 -0.00114
Rh5 -0.00021 0.00028 0.00012
Rh6 0.00017 0.01169 -0.00016
Rh7 0.00002 -0.00198 -0.00144
Rh8 -0.00036 -0.00063 0.00040
Rh9 0.00012 -0.15007 -0.00126
Rh10 -0.00027 -0.00258 0.00092
Rh11 -0.00043 0.00001 -0.00072
Rh12 0.00022 -0.00019 -0.00058
Rh13 -0.00021 0.01187 0.00177
Rh14 -0.00004 0.00033 -0.00027
Rh15 -0.00035 -0.00007 0.00016
Rh16 0.00006 -0.00280 0.00078
Rh17 -0.00001 0.00019 0.00012
Rh18 0.00041 -0.00039 0.00082
Rh19 -0.00042 0.00344 -0.00097
Rh20 -0.00026 0.00022 -0.00116
Rh21 -0.00020 0.03300 0.00132
Rh22 0.00010 0.00224 -0.00125
Rh23 0.00023 -0.00030 0.00036
Rh24 -0.00020 0.00020 0.00138
Rh25 -0.00006 0.05175 -0.00134
Rh26 0.00018 0.00512 0.00090
Rh27 0.00031 -0.00011 -0.00035
Rh28 0.00007 -0.00027 -0.00055
Rh29 0.00005 0.03470 0.00026
Rh30 0.00013 0.00077 -0.00063
Rh31 0.00045 0.00057 0.00020
Rh32 -0.00006 0.00363 0.00031
Au1 0.00001 0.00023 -0.00013
Au2 0.00011 0.00023 -0.00299
Au3 0.00001 -0.00009 -0.00130
Au4 0.00000 -0.00012 -0.00250
Au5 -0.00001 -0.00031 -0.00002
Au6 0.00026 0.00065 0.00082
Au7 -0.00005 -0.00016 -0.00012
Au8 -0.00005 0.00003 -0.00260
Au9 -0.00053 -0.00031 0.00083
Au10 0.00003 0.00003 -0.00055
Au11 -0.00014 0.00029 0.00511
Au12 0.00020 0.00015 -0.00002

Rh9 moved by 0.00061 -0.00061 -0.01498
Ge1 0.00113 -0.00113 0.00189
Ge2 0.00017 -0.00017 0.00012
Ge3 0.00013 -0.00013 0.00029
Ge4 -0.00008 0.00008 -0.00016
Rh1 -0.00018 0.00002 0.00004
Rh2 -0.00055 0.00055 0.00427
Rh3 0.00050 0.00050 -0.00103
Rh4 -0.00025 0.00026 -0.00115
Rh5 -0.00020 0.00020 0.00031
Rh6 0.00144 -0.00024 -0.03336
Rh7 -0.00011 0.00011 -0.01320
Rh8 -0.00037 -0.00011 0.00110
Rh9 -0.00606 0.00606 0.19050
Rh10 -0.00006 -0.00003 0.00046
Rh11 -0.00044 0.00044 -0.00176
Rh12 0.00020 -0.00007 -0.00053
Rh13 0.00138 -0.00051 -0.03589
Rh14 0.00000 0.00000 0.00142
Rh15 -0.00030 -0.00046 -0.00049
Rh16 -0.00008 0.00008 -0.01258
Rh17 -0.00002 0.00018 0.00004
Rh18 0.00041 -0.00041 0.00077
Rh19 -0.00050 -0.00050 -0.00103
Rh20 -0.00026 0.00025 -0.00115
Rh21 0.00024 -0.00144 -0.03336
Rh22 0.00026 -0.00026 -0.01423
Rh23 0.00011 0.00037 0.00110
Rh24 -0.00023 0.00023 0.00206
Rh25 0.00210 -0.00210 -0.00058
Rh26 0.00003 0.00006 0.00046
Rh27 0.00037 -0.00037 0.00026
Rh28 0.00007 -0.00020 -0.00053
Rh29 0.00051 -0.00138 -0.03589
Rh30 0.00023 -0.00023 -0.00195
Rh31 0.00046 0.00030 -0.00049
Rh32 0.00012 -0.00012 -0.01266
Au1 0.00000 0.00005 -0.00022
Au2 0.00013 -0.00013 -0.00353
Au3 0.00001 -0.00001 -0.00094
Au4 -0.00001 0.00001 -0.00230
Au5 -0.00001 -0.00019 0.00014
Au6 0.00025 0.00053 0.00073
Au7 -0.00005 0.00000 -0.00022
Au8 -0.00006 0.00006 -0.00174
Au9 -0.00053 -0.00025 0.00073
Au10 0.00003 -0.00003 -0.00078
Au11 -0.00013 0.00013 0.00493
Au12 0.00019 0.00001 0.00014

Rh9 moved by -0.00061 0.00061 0.01498
Ge1 0.00112 -0.00112 0.00144
Ge2 0.00017 -0.00017 -0.00004
Ge3 0.00014 -0.00014 -0.00014
Ge4 -0.00008 0.00008 0.00025
Rh1 -0.00023 -0.00002 0.00020
Rh2 -0.00055 0.00055 0.00479
Rh3 0.00019 0.00039 -0.00099
Rh4 -0.00026 0.00025 -0.00113
Rh5 -0.00023 0.00023 -0.00009
Rh6 -0.00131 0.00063 0.03589
Rh7 0.00006 -0.00006 0.01004
Rh8 -0.00031 -0.00017 -0.00038
Rh9 0.00606 -0.00606 -0.19316
Rh10 -0.00046 -0.00028 0.00147
Rh11 -0.00041 0.00041 0.00031
Rh12 0.00022 -0.00009 -0.00062
Rh13 -0.00150 0.00043 0.03653
Rh14 -0.00004 0.00004 -0.00194
Rh15 -0.00034 -0.00040 0.00089
Rh16 0.00020 -0.00020 0.01435
Rh17 0.00002 0.00023 0.00020
Rh18 0.00041 -0.00041 0.00084
Rh19 -0.00039 -0.00019 -0.00099
Rh20 -0.00025 0.00026 -0.00113
Rh21 -0.00063 0.00131 0.03589
Rh22 0.00006 -0.00006 0.01154
Rh23 0.00017 0.00031 -0.00038
Rh24 -0.00022 0.00022 0.00062
Rh25 -0.00205 0.00205 -0.00199
Rh26 0.00028 0.00046 0.00147
Rh27 0.00037 -0.00037 -0.00092
Rh28 0.00009 -0.00022 -0.00062
Rh29 -0.00043 0.00150 0.03653
Rh30 0.00011 -0.00011 0.00073
Rh31 0.00040 0.00034 0.00089
Rh32 -0.00020 0.00020 0.01353
Au1 0.00001 0.00005 -0.00005
Au2 0.00010 -0.00010 -0.00245
Au3 0.00002 -0.00002 -0.00165
Au4 0.00000 0.00000 -0.00270
Au5 -0.00002 -0.00020 -0.00016
Au6 0.00024 0.00053 0.00090
Au7 -0.00005 -0.00001 -0.00005
Au8 -0.00004 0.00004 -0.00345
Au9 -0.00053 -0.00024 0.00090
Au10 0.00002 -0.00002 -0.00031
Au11 -0.00015 0.00015 0.00530
Au12 0.00020 0.00002 -0.00016

Rh10 moved by 0.00000 -0.01500 0.00000
Ge1 0.00113 -0.00108 0.00164
Ge2 0.00016 -0.00016 0.00003
Ge3 0.00011 0.00009 0.00006
Ge4 -0.00007 0.00003 0.00005
Rh1 -0.00021 0.00003 0.00012
Rh2 -0.00056 0.00070 0.00454
Rh3 0.00036 0.00073 -0.00100
Rh4 -0.00025 0.00031 -0.00114
Rh5 -0.00022 0.00020 0.00009
Rh6 0.00019 -0.00071 0.00013
Rh7 -0.00004 -0.01029 -0.00155
Rh8 -0.00038 0.00188 0.00039
Rh9 -0.00003 0.00242 -0.00123
Rh10 -0.00033 0.14827 0.00083
Rh11 -0.00041 0.00152 -0.00076
Rh12 0.00022 -0.00054 -0.00058
Rh13 -0.00019 0.00173 0.00143
Rh14 -0.00002 -0.01054 -0.00001
Rh15 -0.00033 0.00029 0.00013
Rh16 0.00005 0.00030 0.00078
Rh17 0.00000 0.00005 0.00012
Rh18 0.00041 -0.00040 0.00081
Rh19 -0.00046 -0.00163 -0.00098
Rh20 -0.00024 0.00020 -0.00113
Rh21 -0.00018 -0.00073 0.00010
Rh22 0.00019 -0.03548 0.00001
Rh23 0.00015 -0.00221 0.00033
Rh24 -0.00023 0.00072 0.00140
Rh25 0.00003 -0.00421 -0.00131
Rh26 0.00021 -0.05178 0.00096
Rh27 0.00039 -0.00420 -0.00034
Rh28 0.00008 -0.00023 -0.00055
Rh29 0.00006 -0.00244 0.00149
Rh30 0.00018 -0.03310 -0.00182
Rh31 0.00044 -0.00092 0.00017
Rh32 -0.00002 0.00114 0.00024
Au1 0.00001 0.00010 -0.00013
Au2 0.00012 -0.00021 -0.00301
Au3 0.00001 -0.00001 -0.00130
Au4 -0.00001 -0.00008 -0.00251
Au5 0.00000 -0.00035 -0.00002
Au6 0.00025 0.00062 0.00083
Au7 -0.00005 -0.00005 -0.00013
Au8 -0.00007 -0.00002 -0.00259
Au9 -0.00052 -0.00027 0.00082
Au10 0.00004 -0.00004 -0.00054
Au11 -0.00014 0.00024 0.00511
Au12 0.00019 0.00011 -0.00002

Rh10 moved by 0.00000 0.01500 0.00000
Ge1 0.00112 -0.00117 0.00168
Ge2 0.00018 -0.00018 0.00004
Ge3 0.00016 -0.00036 0.00009
Ge4 -0.00009 0.00012 0.00003
Rh1 -0.00020 -0.00004 0.00012
Rh2 -0.00054 0.00040 0.00453
Rh3 0.00033 0.00015 -0.00099
Rh4 -0.00025 0.00019 -0.00114
Rh5 -0.00021 0.00023 0.00012
Rh6 0.00013 0.00111 0.00011
Rh7 -0.00003 0.01035 -0.00158
Rh8 -0.00030 -0.00215 0.00038
Rh9 0.00003 -0.00242 -0.00128
Rh10 -0.00020 -0.14858 0.00085
Rh11 -0.00043 -0.00068 -0.00072
Rh12 0.00019 0.00038 -0.00056
Rh13 -0.00012 -0.00182 0.00150
Rh14 -0.00002 0.01059 0.00003
Rh15 -0.00031 -0.00115 0.00015
Rh16 0.00008 -0.00042 0.00078
Rh17 0.00000 0.00036 0.00011
Rh18 0.00041 -0.00042 0.00081
Rh19 -0.00042 0.00094 -0.00100
Rh20 -0.00027 0.00031 -0.00115
Rh21 -0.00021 0.00041 0.00010
Rh22 0.00012 0.03518 0.00004
Rh23 0.00012 0.00289 0.00033
Rh24 -0.00023 -0.00026 0.00135
Rh25 0.00002 0.00416 -0.00129
Rh26 0.00010 0.05231 0.00089
Rh27 0.00035 0.00346 -0.00037
Rh28 0.00008 -0.00019 -0.00057
Rh29 0.00003 0.00275 0.00146
Rh30 0.00017 0.03275 -0.00183
Rh31 0.00042 0.00155 0.00017
Rh32 -0.00004 -0.00108 0.00026
Au1 0.00000 0.00000 -0.00013
Au2 0.00010 -0.00001 -0.00300
Au3 0.00003 -0.00002 -0.00130
Au4 -0.00001 0.00009 -0.00251
Au5 -0.00002 -0.00005 -0.00003
Au6 0.00025 0.00044 0.00081
Au7 -0.00005 0.00004 -0.00013
Au8 -0.00003 0.00013 -0.00260
Au9 -0.00053 -0.00022 0.00081
Au10 0.00002 -0.00001 -0.00054
Au11 -0.00013 0.00003 0.00511
Au12 0.00020 -0.00008 -0.00001

Rh10 moved by -0.01500 0.00000 0.00000
Ge1 0.00108 -0.00113 0.00165
Ge2 0.00020 -0.00018 0.00003
Ge3 0.00008 -0.00013 0.00008
Ge4 -0.00012 0.00008 0.00005
Rh1 -0.00004 0.00000 0.00011
Rh2 -0.00069 0.00057 0.00453
Rh3 0.00107 0.00046 -0.00099
Rh4 -0.00019 0.00025 -0.00113
Rh5 -0.00026 0.00022 0.00011
Rh6 -0.00035 0.00020 0.00015
Rh7 -0.03711 0.00004 -0.00004
Rh8 0.00078 -0.00017 0.00035
Rh9 -0.00486 0.00000 -0.00125
Rh10 0.15280 -0.00022 0.00084
Rh11 -0.00355 0.00043 -0.00071
Rh12 0.00021 -0.00010 -0.00057
Rh13 0.00238 -0.00009 0.00145
Rh14 -0.03507 0.00007 -0.00143
Rh15 -0.00127 -0.00038 0.00018
Rh16 0.00098 -0.00007 0.00080
Rh17 -0.00009 0.00021 0.00012
Rh18 0.00039 -0.00038 0.00083
Rh19 -0.00151 -0.00035 -0.00100
Rh20 -0.00033 0.00025 -0.00115
Rh21 -0.00070 -0.00015 0.00010
Rh22 -0.01031 -0.00012 -0.00147
Rh23 -0.00232 0.00035 0.00032
Rh24 -0.00016 0.00023 0.00137
Rh25 0.00215 -0.00002 -0.00130
Rh26 -0.05189 0.00027 0.00092
Rh27 0.00125 -0.00039 -0.00037
Rh28 0.00051 -0.00023 -0.00058
Rh29 -0.00251 0.00016 0.00146
Rh30 -0.01092 -0.00018 -0.00038
Rh31 0.00039 0.00031 0.00017
Rh32 0.00027 0.00002 0.00024
Au1 0.00005 0.00005 -0.00012
Au2 0.00010 -0.00012 -0.00301
Au3 0.00000 -0.00002 -0.00130
Au4 0.00007 0.00001 -0.00250
Au5 -0.00008 -0.00019 -0.00002
Au6 0.00027 0.00054 0.00082
Au7 -0.00010 -0.00001 -0.00013
Au8 -0.00005 0.00005 -0.00258
Au9 -0.00061 -0.00024 0.00082
Au10 0.00004 -0.00003 -0.00054
Au11 -0.00023 0.00014 0.00511
Au12 0.00029 0.00001 -0.00001

Rh10 moved by 0.01500 0.00000 0.00000
Ge1 0.00117 -0.00112 0.00168
Ge2 0.00013 -0.00016 0.00004
Ge3 0.00019 -0.00015 0.00009
Ge4 -0.00004 0.00008 0.00003
Rh1 -0.00037 -0.00001 0.00013
Rh2 -0.00041 0.00053 0.00453
Rh3 -0.00037 0.00042 -0.00100
Rh4 -0.00032 0.00026 -0.00115
Rh5 -0.00016 0.00021 0.00012
Rh6 0.00067 0.00019 0.00013
Rh7 0.03705 0.00002 -0.00010
Rh8 -0.00146 -0.00010 0.00037
Rh9 0.00486 0.00000 -0.00125
Rh10 -0.15333 -0.00009 0.00093
Rh11 0.00270 0.00042 -0.00068
Rh12 0.00021 -0.00006 -0.00057
Rh13 -0.00268 0.00000 0.00148
Rh14 0.03503 -0.00003 -0.00155
Rh15 0.00063 -0.00047 0.00016
Rh16 -0.00085 -0.00005 0.00079
Rh17 0.00010 0.00021 0.00011
Rh18 0.00043 -0.00044 0.00079
Rh19 0.00063 -0.00034 -0.00096
Rh20 -0.00017 0.00026 -0.00113
Rh21 0.00030 -0.00017 0.00010
Rh22 0.01062 -0.00018 -0.00148
Rh23 0.00259 0.00033 0.00035
Rh24 -0.00029 0.00023 0.00134
Rh25 -0.00210 -0.00004 -0.00129
Rh26 0.05220 0.00026 0.00096
Rh27 -0.00051 -0.00035 -0.00040
Rh28 -0.00035 -0.00019 -0.00056
Rh29 0.00260 0.00014 0.00148
Rh30 0.01126 -0.00016 -0.00039
Rh31 0.00047 0.00033 0.00017
Rh32 -0.00033 0.00004 0.00021
Au1 -0.00004 0.00005 -0.00013
Au2 0.00012 -0.00010 -0.00300
Au3 0.00004 -0.00002 -0.00130
Au4 -0.00009 0.00001 -0.00251
Au5 0.00006 -0.00020 -0.00001
Au6 0.00023 0.00052 0.00081
Au7 0.00000 0.00000 -0.00013
Au8 -0.00006 0.00006 -0.00259
Au9 -0.00045 -0.00025 0.00081
Au10 0.00001 -0.00002 -0.00054
Au11 -0.00004 0.00014 0.00511
Au12 0.00010 0.00002 -0.00002

Rh10 moved by 0.00061 -0.00061 -0.01498
Ge1 0.00112 -0.00112 0.00152
Ge2 0.00017 -0.00016 -0.00006
Ge3 0.00014 -0.00013 -0.00019
Ge4 -0.00007 0.00008 0.00018
Rh1 -0.00021 0.00002 0.00017
Rh2 -0.00055 0.00055 0.00464
Rh3 0.00032 0.00045 -0.00311
Rh4 -0.00026 0.00025 -0.00118
Rh5 -0.00022 0.00022 -0.00003
Rh6 0.00020 0.00016 0.00101
Rh7 0.00140 -0.00040 -0.03575
Rh8 -0.00040 -0.00007 -0.01200
Rh9 0.00017 0.00009 -0.00177
Rh10 -0.00649 0.00583 0.19032
Rh11 -0.00030 0.00048 -0.00088
Rh12 0.00022 -0.00010 -0.00088
Rh13 -0.00024 0.00005 -0.01086
Rh14 0.00155 -0.00038 -0.03599
Rh15 -0.00029 -0.00041 0.00181
Rh16 0.00004 -0.00003 0.00184
Rh17 0.00001 0.00018 0.00035
Rh18 0.00041 -0.00042 0.00081
Rh19 -0.00041 -0.00040 -0.00045
Rh20 -0.00024 0.00026 -0.00112
Rh21 -0.00018 -0.00018 -0.00045
Rh22 0.00059 -0.00149 -0.03484
Rh23 0.00022 0.00022 -0.01348
Rh24 -0.00023 0.00026 0.00192
Rh25 -0.00006 -0.00020 -0.00178
Rh26 0.00223 -0.00182 0.00144
Rh27 0.00036 -0.00051 -0.00070
Rh28 0.00006 -0.00021 -0.00078
Rh29 0.00012 0.00006 -0.01133
Rh30 0.00063 -0.00162 -0.03636
Rh31 0.00043 0.00025 -0.00014
Rh32 -0.00005 0.00006 0.00147
Au1 0.00001 0.00005 -0.00006
Au2 0.00012 -0.00012 -0.00297
Au3 0.00002 -0.00002 -0.00128
Au4 -0.00001 0.00001 -0.00257
Au5 -0.00001 -0.00020 -0.00013
Au6 0.00024 0.00053 0.00094
Au7 -0.00005 -0.00001 -0.00020
Au8 -0.00006 0.00005 -0.00258
Au9 -0.00052 -0.00024 0.00076
Au10 0.00003 -0.00002 -0.00051
Au11 -0.00013 0.00014 0.00514
Au12 0.00019 0.00001 0.00007

Rh10 moved by -0.00061 0.00061 0.01498
Ge1 0.00113 -0.00113 0.00181
Ge2 0.00017 -0.00018 0.00013
Ge3 0.00014 -0.00014 0.00034
Ge4 -0.00008 0.00008 -0.00009
Rh1 -0.00020 -0.00003 0.00008
Rh2 -0.00055 0.00055 0.00442
Rh3 0.00037 0.00043 0.00107
Rh4 -0.00025 0.00026 -0.00110
Rh5 -0.00021 0.00020 0.00027
Rh6 0.00012 0.00023 -0.00085
Rh7 -0.00166 0.00045 0.03542
Rh8 -0.00028 -0.00022 0.01244
Rh9 -0.00018 -0.00009 -0.00077
Rh10 0.00597 -0.00615 -0.18859
Rh11 -0.00055 0.00037 -0.00055
Rh12 0.00020 -0.00006 -0.00027
Rh13 -0.00008 -0.00013 0.01409
Rh14 -0.00139 0.00044 0.03332
Rh15 -0.00034 -0.00044 -0.00140
Rh16 0.00008 -0.00010 -0.00019
Rh17 -0.00001 0.00023 -0.00011
Rh18 0.00042 -0.00040 0.00080
Rh19 -0.00048 -0.00029 -0.00153
Rh20 -0.00026 0.00025 -0.00117
Rh21 -0.00022 -0.00014 0.00063
Rh22 -0.00027 0.00138 0.03471
Rh23 0.00007 0.00045 0.01395
Rh24 -0.00023 0.00020 0.00077
Rh25 0.00011 0.00016 -0.00091
Rh26 -0.00192 0.00235 0.00036
Rh27 0.00038 -0.00024 0.00005
Rh28 0.00010 -0.00020 -0.00038
Rh29 -0.00005 0.00026 0.01448
Rh30 -0.00030 0.00109 0.03278
Rh31 0.00043 0.00038 0.00053
Rh32 0.00000 0.00000 -0.00098
Au1 0.00001 0.00005 -0.00019
Au2 0.00010 -0.00011 -0.00304
Au3 0.00002 -0.00002 -0.00132
Au4 0.00000 0.00001 -0.00245
Au5 -0.00001 -0.00020 0.00010
Au6 0.00025 0.00053 0.00070
Au7 -0.00005 0.00000 -0.00006
Au8 -0.00004 0.00005 -0.00260
Au9 -0.00053 -0.00025 0.00088
Au10 0.00003 -0.00003 -0.00057
Au11 -0.00014 0.00013 0.00507
Au12 0.00020 0.00001 -0.00009

Rh11 moved by 0.00000 -0.01500 0.00000
Ge1 0.00111 -0.00117 0.00166
Ge2 0.00018 -0.00015 0.00002
Ge3 0.00015 -0.00503 0.00004
Ge4 -0.00010 -0.00003 0.00002
Rh1 -0.00023 -0.00019 0.00011
Rh2 -0.00055 0.00043 0.00454
Rh3 0.00034 0.00095 -0.00100
Rh4 -0.00025 0.00028 -0.00114
Rh5 -0.00021 0.00007 0.00011
Rh6 0.00014 -0.00039 0.00010
Rh7 -0.00006 -0.00050 -0.00130
Rh8 -0.00032 -0.00900 0.00042
Rh9 0.00000 0.00042 -0.00126
Rh10 -0.00026 0.00095 0.00095
Rh11 -0.00045 0.15767 -0.00111
Rh12 0.00020 0.00261 -0.00055
Rh13 -0.00016 0.00022 0.00144
Rh14 -0.00005 0.00035 -0.00034
Rh15 -0.00036 -0.01549 0.00040
Rh16 0.00010 0.00014 0.00078
Rh17 0.00003 0.00029 0.00015
Rh18 0.00042 -0.00032 0.00081
Rh19 -0.00044 -0.00088 -0.00100
Rh20 -0.00025 0.00026 -0.00114
Rh21 -0.00019 -0.00049 0.00011
Rh22 0.00016 -0.00054 -0.00122
Rh23 0.00018 -0.04002 0.00186
Rh24 -0.00021 -0.00336 0.00131
Rh25 0.00004 0.00016 -0.00132
Rh26 0.00017 -0.00286 0.00090
Rh27 0.00037 -0.05661 -0.00037
Rh28 0.00008 0.00014 -0.00056
Rh29 0.00005 0.00069 0.00145
Rh30 0.00018 -0.00331 -0.00067
Rh31 0.00042 -0.02582 -0.00102
Rh32 -0.00004 0.00031 0.00028
Au1 0.00001 0.00004 -0.00012
Au2 0.00012 -0.00004 -0.00300
Au3 0.00002 -0.00004 -0.00131
Au4 0.00000 0.00004 -0.00250
Au5 -0.00001 -0.00011 -0.00001
Au6 0.00026 0.00046 0.00081
Au7 -0.00005 0.00000 -0.00013
Au8 -0.00007 0.00008 -0.00259
Au9 -0.00054 -0.00022 0.00082
Au10 0.00003 -0.00002 -0.00054
Au11 -0.00014 0.00010 0.00512
Au12 0.00019 -0.00006 -0.00002

Rh11 moved by 0.00000 0.01500 0.00000
Ge1 0.00114 -0.00108 0.00166
Ge2 0.00016 -0.00019 0.00002
Ge3 0.00012 0.00476 0.00000
Ge4 -0.00006 0.00018 0.00003
Rh1 -0.00018 0.00018 0.00014
Rh2 -0.00056 0.00067 0.00453
Rh3 0.00036 -0.00007 -0.00097
Rh4 -0.00025 0.00022 -0.00114
Rh5 -0.00022 0.00036 0.00009
Rh6 0.00018 0.00079 0.00010
Rh7 0.00000 0.00056 -0.00129
Rh8 -0.00036 0.00873 0.00041
Rh9 0.00000 -0.00042 -0.00126
Rh10 -0.00027 -0.00126 0.00093
Rh11 -0.00040 -0.15681 -0.00111
Rh12 0.00021 -0.00277 -0.00054
Rh13 -0.00015 -0.00031 0.00142
Rh14 0.00000 -0.00031 -0.00030
Rh15 -0.00027 0.01464 0.00032
Rh16 0.00003 -0.00026 0.00082
Rh17 -0.00003 0.00012 0.00010
Rh18 0.00040 -0.00050 0.00081
Rh19 -0.00045 0.00018 -0.00102
Rh20 -0.00026 0.00024 -0.00113
Rh21 -0.00020 0.00017 0.00009
Rh22 0.00014 0.00023 -0.00122
Rh23 0.00009 0.04070 0.00182
Rh24 -0.00025 0.00382 0.00132
Rh25 0.00001 -0.00021 -0.00131
Rh26 0.00015 0.00339 0.00091
Rh27 0.00038 0.05587 -0.00031
Rh28 0.00008 -0.00055 -0.00054
Rh29 0.00004 -0.00038 0.00146
Rh30 0.00017 0.00297 -0.00069
Rh31 0.00043 0.02645 -0.00092
Rh32 -0.00002 -0.00025 0.00026
Au1 0.00000 0.00006 -0.00013
Au2 0.00011 -0.00018 -0.00302
Au3 0.00002 0.00000 -0.00130
Au4 -0.00001 -0.00003 -0.00252
Au5 -0.00001 -0.00028 -0.00002
Au6 0.00024 0.00060 0.00083
Au7 -0.00004 -0.00001 -0.00013
Au8 -0.00003 0.00002 -0.00259
Au9 -0.00052 -0.00027 0.00082
Au10 0.00003 -0.00004 -0.00054
Au11 -0.00014 0.00018 0.00510
Au12 0.00020 0.00008 -0.00001

Rh11 moved by 0.00061 -0.00061 -0.01498
Ge1 0.00113 -0.00113 0.00149
Ge2 0.00016 -0.00016 -0.00062
Ge3 0.00034 -0.00034 -0.01987
Ge4 -0.00008 0.00008 -0.00341
Rh1 -0.00022 -0.00002 0.00045
Rh2 -0.00056 0.00056 0.00488
Rh3 0.00039 0.00048 -0.00115
Rh4 -0.00023 0.00027 -0.00102
Rh5 -0.00020 0.00020 0.00184
Rh6 0.00019 0.00016 -0.00008
Rh7 0.00000 0.00000 0.00013
Rh8 0.00118 -0.00051 -0.04009
Rh9 -0.00002 0.00002 -0.00233
Rh10 -0.00016 -0.00013 0.00069
Rh11 -0.00675 0.00675 0.20799
Rh12 0.00019 0.00002 0.00144
Rh13 -0.00016 -0.00002 0.00219
Rh14 -0.00007 0.00007 -0.01329
Rh15 0.00079 -0.00102 -0.03817
Rh16 0.00004 -0.00004 0.00042
Rh17 0.00002 0.00022 0.00045
Rh18 0.00041 -0.00041 0.00068
Rh19 -0.00048 -0.00039 -0.00115
Rh20 -0.00027 0.00023 -0.00102
Rh21 -0.00016 -0.00019 -0.00008
Rh22 0.00016 -0.00016 -0.00206
Rh23 0.00051 -0.00118 -0.04009
Rh24 -0.00005 0.00005 -0.01158
Rh25 0.00002 -0.00002 -0.00118
Rh26 0.00013 0.00016 0.00069
Rh27 0.00268 -0.00268 0.00210
Rh28 -0.00002 -0.00019 0.00144
Rh29 0.00002 0.00016 0.00219
Rh30 0.00029 -0.00029 -0.01150
Rh31 0.00102 -0.00079 -0.03817
Rh32 -0.00005 0.00005 0.00124
Au1 0.00000 0.00005 -0.00019
Au2 0.00011 -0.00011 -0.00287
Au3 0.00002 -0.00002 -0.00126
Au4 -0.00002 0.00002 -0.00241
Au5 -0.00001 -0.00020 0.00006
Au6 0.00025 0.00053 0.00072
Au7 -0.00005 0.00000 -0.00019
Au8 -0.00005 0.00005 -0.00278
Au9 -0.00053 -0.00025 0.00072
Au10 0.00003 -0.00003 -0.00054
Au11 -0.00013 0.00013 0.00520
Au12 0.00020 0.00001 0.00006

Rh11 moved by -0.00061 0.00061 0.01498
Ge1 0.00113 -0.00113 0.00182
Ge2 0.00018 -0.00018 0.00069
Ge3 -0.00005 0.00005 0.01968
Ge4 -0.00007 0.00007 0.00350
Rh1 -0.00019 0.00002 -0.00022
Rh2 -0.00054 0.00054 0.00419
Rh3 0.00030 0.00040 -0.00088
Rh4 -0.00028 0.00024 -0.00126
Rh5 -0.00022 0.00022 -0.00157
Rh6 0.00013 0.00023 0.00024
Rh7 -0.00006 0.00006 -0.00289
Rh8 -0.00206 0.00024 0.04375
Rh9 0.00002 -0.00002 -0.00025
Rh10 -0.00038 -0.00018 0.00102
Rh11 0.00596 -0.00596 -0.21108
Rh12 0.00022 -0.00018 -0.00267
Rh13 -0.00015 -0.00007 0.00076
Rh14 0.00002 -0.00002 0.01322
Rh15 -0.00128 0.00017 0.03646
Rh16 0.00009 -0.00009 0.00131
Rh17 -0.00002 0.00019 -0.00022
Rh18 0.00041 -0.00041 0.00096
Rh19 -0.00040 -0.00030 -0.00088
Rh20 -0.00024 0.00028 -0.00126
Rh21 -0.00023 -0.00013 0.00024
Rh22 0.00014 -0.00014 -0.00033
Rh23 -0.00024 0.00206 0.04375
Rh24 -0.00039 0.00039 0.01411
Rh25 0.00004 -0.00004 -0.00145
Rh26 0.00018 0.00038 0.00102
Rh27 -0.00195 0.00195 -0.00243
Rh28 0.00018 -0.00022 -0.00267
Rh29 0.00007 0.00015 0.00076
Rh30 0.00004 -0.00004 0.01033
Rh31 -0.00017 0.00128 0.03646
Rh32 -0.00001 0.00001 -0.00071
Au1 0.00001 0.00005 -0.00008
Au2 0.00012 -0.00012 -0.00313
Au3 0.00002 -0.00002 -0.00134
Au4 0.00000 0.00000 -0.00261
Au5 -0.00001 -0.00020 -0.00008
Au6 0.00024 0.00053 0.00091
Au7 -0.00005 -0.00001 -0.00008
Au8 -0.00006 0.00006 -0.00239
Au9 -0.00053 -0.00024 0.00091
Au10 0.00002 -0.00002 -0.00054
Au11 -0.00015 0.00015 0.00502
Au12 0.00020 0.00001 -0.00008

Rh12 moved by 0.00000 -0.01500 0.00000
Ge1 0.00113 -0.00106 0.00164
Ge2 0.00020 -0.00038 -0.00003
Ge3 0.00013 0.00843 0.00058
Ge4 -0.00008 0.00792 -0.00038
Rh1 -0.00019 0.00140 0.00025
Rh2 -0.00056 0.00036 0.00455
Rh3 0.00034 0.00055 -0.00100
Rh4 -0.00025 -0.00084 -0.00113
Rh5 -0.00021 -0.05806 -0.00098
Rh6 0.00015 0.00020 0.00008
Rh7 -0.00002 -0.00011 -0.00135
Rh8 -0.00036 -0.00003 0.00040
Rh9 0.00001 0.00011 -0.00123
Rh10 -0.00028 -0.00061 0.00092
Rh11 -0.00042 0.00312 -0.00066
Rh12 0.00019 0.20045 -0.00016
Rh13 -0.00017 0.00008 0.00144
Rh14 -0.00002 -0.00043 -0.00028
Rh15 -0.00033 -0.00316 0.00010
Rh16 0.00006 -0.00013 0.00082
Rh17 -0.00001 -0.00532 0.00010
Rh18 0.00038 0.00147 0.00080
Rh19 -0.00043 -0.00049 -0.00101
Rh20 -0.00025 0.00044 -0.00114
Rh21 -0.00018 -0.00008 0.00009
Rh22 0.00017 -0.00011 -0.00116
Rh23 0.00016 -0.00024 0.00041
Rh24 -0.00024 -0.04682 0.00203
Rh25 0.00003 -0.00021 -0.00132
Rh26 0.00016 0.00069 0.00091
Rh27 0.00036 -0.00303 -0.00032
Rh28 0.00009 -0.10306 -0.00065
Rh29 0.00005 0.00016 0.00142
Rh30 0.00017 0.00052 -0.00065
Rh31 0.00044 -0.00186 0.00012
Rh32 -0.00003 0.00006 0.00026
Au1 0.00000 0.00007 -0.00013
Au2 0.00011 -0.00013 -0.00301
Au3 0.00002 -0.00002 -0.00130
Au4 -0.00001 -0.00001 -0.00251
Au5 -0.00001 -0.00022 -0.00001
Au6 0.00023 0.00046 0.00082
Au7 -0.00005 -0.00002 -0.00013
Au8 -0.00005 0.00003 -0.00259
Au9 -0.00052 -0.00023 0.00082
Au10 0.00002 -0.00003 -0.00054
Au11 -0.00013 0.00015 0.00511
Au12 0.00020 0.00003 -0.00001

Rh12 moved by 0.00000 0.01500 0.00000
Ge1 0.00112 -0.00119 0.00163
Ge2 0.00014 0.00004 -0.00002
Ge3 0.00014 -0.00870 0.00061
Ge4 -0.00008 -0.00776 -0.00039
Rh1 -0.00022 -0.00141 0.00014
Rh2 -0.00054 0.00074 0.00457
Rh3 0.00036 0.00033 -0.00100
Rh4 -0.00025 0.00134 -0.00113
Rh5 -0.00021 0.05849 -0.00094
Rh6 0.00017 0.00019 0.00008
Rh7 -0.00004 0.00017 -0.00137
Rh8 -0.00033 -0.00024 0.00039
Rh9 -0.00001 -0.00011 -0.00124
Rh10 -0.00024 0.00030 0.00091
Rh11 -0.00042 -0.00227 -0.00065
Rh12 0.00022 -0.20061 -0.00028
Rh13 -0.00014 -0.00017 0.00145
Rh14 -0.00002 0.00047 -0.00027
Rh15 -0.00031 0.00231 0.00009
Rh16 0.00007 0.00001 0.00082
Rh17 0.00002 0.00573 0.00013
Rh18 0.00044 -0.00230 0.00080
Rh19 -0.00046 -0.00020 -0.00102
Rh20 -0.00026 0.00007 -0.00112
Rh21 -0.00021 -0.00024 0.00010
Rh22 0.00014 -0.00019 -0.00116
Rh23 0.00011 0.00092 0.00039
Rh24 -0.00022 0.04728 0.00215
Rh25 0.00003 0.00015 -0.00133
Rh26 0.00015 -0.00017 0.00091
Rh27 0.00038 0.00229 -0.00026
Rh28 0.00006 0.10265 -0.00059
Rh29 0.00004 0.00015 0.00143
Rh30 0.00018 -0.00086 -0.00066
Rh31 0.00041 0.00250 0.00004
Rh32 -0.00003 0.00000 0.00026
Au1 0.00001 0.00003 -0.00013
Au2 0.00011 -0.00009 -0.00301
Au3 0.00001 -0.00002 -0.00130
Au4 -0.00001 0.00003 -0.00251
Au5 -0.00001 -0.00017 -0.00001
Au6 0.00026 0.00060 0.00081
Au7 -0.00005 0.00001 -0.00012
Au8 -0.00005 0.00007 -0.00259
Au9 -0.00054 -0.00026 0.00082
Au10 0.00003 -0.00002 -0.00054
Au11 -0.00014 0.00012 0.00511
Au12 0.00019 -0.00001 -0.00001

Rh12 moved by -0.01500 0.00000 0.00000
Ge1 0.00117 -0.00113 0.00166
Ge2 0.00082 -0.00019 0.00003
Ge3 -0.01768 -0.00015 0.00139
Ge4 -0.02726 0.00010 -0.00151
Rh1 0.00316 0.00000 0.00002
Rh2 -0.00073 0.00054 0.00451
Rh3 0.00037 0.00043 -0.00101
Rh4 -0.00013 0.00026 -0.00113
Rh5 0.00943 0.00018 0.00048
Rh6 0.00018 0.00020 0.00010
Rh7 0.00006 0.00005 -0.00135
Rh8 0.00065 -0.00016 0.00044
Rh9 0.00006 -0.00001 -0.00124
Rh10 -0.00026 -0.00014 0.00090
Rh11 -0.00008 0.00042 -0.00069
Rh12 0.12596 -0.00009 -0.00027
Rh13 -0.00028 -0.00007 0.00144
Rh14 -0.00030 0.00004 -0.00028
Rh15 -0.00288 -0.00042 0.00004
Rh16 0.00003 -0.00007 0.00082
Rh17 -0.00367 0.00018 0.00024
Rh18 0.00155 -0.00037 0.00080
Rh19 -0.00050 -0.00033 -0.00100
Rh20 -0.00014 0.00026 -0.00114
Rh21 -0.00016 -0.00016 0.00006
Rh22 0.00014 -0.00016 -0.00119
Rh23 0.00038 0.00036 0.00034
Rh24 0.01021 0.00024 0.00087
Rh25 0.00001 -0.00001 -0.00131
Rh26 0.00014 0.00024 0.00094
Rh27 0.00062 -0.00038 -0.00033
Rh28 -0.10277 -0.00018 -0.00051
Rh29 0.00006 0.00017 0.00145
Rh30 -0.00008 -0.00017 -0.00063
Rh31 0.00207 0.00032 0.00027
Rh32 -0.00006 0.00004 0.00027
Au1 0.00000 0.00005 -0.00014
Au2 0.00015 -0.00011 -0.00300
Au3 0.00001 -0.00002 -0.00131
Au4 -0.00001 0.00001 -0.00251
Au5 -0.00001 -0.00019 0.00000
Au6 0.00030 0.00053 0.00082
Au7 -0.00004 0.00000 -0.00012
Au8 -0.00006 0.00005 -0.00260
Au9 -0.00055 -0.00024 0.00081
Au10 0.00003 -0.00003 -0.00054
Au11 -0.00013 0.00013 0.00511
Au12 0.00019 0.00001 -0.00001

Rh12 moved by 0.01500 0.00000 0.00000
Ge1 0.00108 -0.00112 0.00162
Ge2 -0.00048 -0.00015 0.00003
Ge3 0.01796 -0.00013 0.00134
Ge4 0.02710 0.00006 -0.00150
Rh1 -0.00357 -0.00001 -0.00001
Rh2 -0.00037 0.00056 0.00460
Rh3 0.00032 0.00045 -0.00102
Rh4 -0.00037 0.00025 -0.00113
Rh5 -0.00986 0.00025 0.00055
Rh6 0.00014 0.00020 0.00008
Rh7 -0.00012 0.00002 -0.00135
Rh8 -0.00133 -0.00011 0.00043
Rh9 -0.00006 0.00001 -0.00123
Rh10 -0.00026 -0.00017 0.00088
Rh11 -0.00077 0.00043 -0.00068
Rh12 -0.12554 -0.00006 -0.00023
Rh13 -0.00002 -0.00002 0.00145
Rh14 0.00026 0.00000 -0.00027
Rh15 0.00224 -0.00043 0.00005
Rh16 0.00010 -0.00005 0.00082
Rh17 0.00368 0.00023 0.00019
Rh18 -0.00073 -0.00045 0.00080
Rh19 -0.00039 -0.00036 -0.00100
Rh20 -0.00037 0.00025 -0.00114
Rh21 -0.00023 -0.00016 0.00011
Rh22 0.00016 -0.00014 -0.00117
Rh23 -0.00011 0.00032 0.00038
Rh24 -0.01067 0.00022 0.00090
Rh25 0.00005 -0.00004 -0.00132
Rh26 0.00017 0.00028 0.00092
Rh27 0.00012 -0.00036 -0.00036
Rh28 0.10292 -0.00024 -0.00051
Rh29 0.00003 0.00014 0.00142
Rh30 0.00042 -0.00017 -0.00065
Rh31 -0.00122 0.00032 0.00024
Rh32 0.00000 0.00002 0.00025
Au1 0.00001 0.00005 -0.00011
Au2 0.00007 -0.00011 -0.00302
Au3 0.00002 -0.00002 -0.00130
Au4 0.00000 0.00001 -0.00251
Au5 -0.00001 -0.00020 -0.00002
Au6 0.00019 0.00053 0.00081
Au7 -0.00006 -0.00001 -0.00014
Au8 -0.00004 0.00005 -0.00258
Au9 -0.00051 -0.00025 0.00082
Au10 0.00002 -0.00003 -0.00054
Au11 -0.00014 0.00014 0.00511
Au12 0.00020 0.00002 -0.00002

Rh12 moved by 0.00061 -0.00061 -0.01498
Ge1 0.00112 -0.00113 0.00203
Ge2 0.00013 -0.00019 -0.00049
Ge3 0.00083 0.00020 -0.01910
Ge4 0.00114 0.00041 -0.02728
Rh1 -0.00031 0.00000 0.00628
Rh2 -0.00051 0.00056 0.00421
Rh3 0.00030 0.00046 -0.00142
Rh4 -0.00029 0.00023 -0.00254
Rh5 -0.00065 -0.00233 -0.05357
Rh6 0.00016 0.00018 0.00005
Rh7 -0.00005 0.00002 -0.00126
Rh8 -0.00038 -0.00013 0.00171
Rh9 0.00002 0.00002 -0.00120
Rh10 -0.00026 -0.00018 0.00062
Rh11 -0.00042 0.00053 0.00139
Rh12 -0.00492 0.00812 0.13054
Rh13 -0.00017 -0.00003 0.00170
Rh14 0.00000 0.00001 -0.00101
Rh15 -0.00019 -0.00052 -0.00576
Rh16 0.00008 -0.00005 0.00085
Rh17 0.00013 0.00006 -0.00444
Rh18 0.00038 -0.00033 0.00121
Rh19 -0.00041 -0.00038 -0.00054
Rh20 -0.00025 0.00023 -0.00057
Rh21 -0.00023 -0.00015 -0.00008
Rh22 0.00018 -0.00015 -0.00129
Rh23 0.00014 0.00030 -0.00060
Rh24 -0.00068 -0.00160 -0.04412
Rh25 0.00002 -0.00005 -0.00123
Rh26 0.00014 0.00029 0.00071
Rh27 0.00033 -0.00050 -0.00508
Rh28 0.00427 -0.00438 0.01525
Rh29 0.00006 0.00015 0.00131
Rh30 0.00016 -0.00014 0.00084
Rh31 0.00035 0.00025 0.00602
Rh32 -0.00001 0.00004 0.00021
Au1 0.00001 0.00005 -0.00012
Au2 0.00011 -0.00012 -0.00300
Au3 0.00002 -0.00002 -0.00128
Au4 0.00001 0.00002 -0.00256
Au5 -0.00001 -0.00020 -0.00007
Au6 0.00025 0.00053 0.00096
Au7 -0.00005 0.00000 -0.00016
Au8 -0.00006 0.00005 -0.00254
Au9 -0.00053 -0.00024 0.00082
Au10 0.00003 -0.00002 -0.00053
Au11 -0.00015 0.00013 0.00509
Au12 0.00019 0.00001 0.00000

Rh12 moved by -0.00061 0.00061 0.01498
Ge1 0.00113 -0.00112 0.00130
Ge2 0.00021 -0.00015 0.00070
Ge3 -0.00072 -0.00050 0.02076
Ge4 -0.00108 -0.00024 0.02542
Rh1 -0.00012 0.00000 -0.00580
Rh2 -0.00058 0.00054 0.00488
Rh3 0.00039 0.00042 -0.00058
Rh4 -0.00022 0.00027 0.00020
Rh5 0.00022 0.00243 0.05140
Rh6 0.00016 0.00021 0.00013
Rh7 -0.00002 0.00004 -0.00144
Rh8 -0.00030 -0.00015 -0.00097
Rh9 -0.00002 -0.00002 -0.00129
Rh10 -0.00026 -0.00012 0.00123
Rh11 -0.00042 0.00032 -0.00272
Rh12 0.00529 -0.00823 -0.13078
Rh13 -0.00014 -0.00006 0.00117
Rh14 -0.00004 0.00003 0.00042
Rh15 -0.00044 -0.00032 0.00622
Rh16 0.00004 -0.00007 0.00079
Rh17 -0.00012 0.00033 0.00455
Rh18 0.00044 -0.00049 0.00023
Rh19 -0.00047 -0.00031 -0.00146
Rh20 -0.00025 0.00028 -0.00174
Rh21 -0.00017 -0.00017 0.00026
Rh22 0.00012 -0.00016 -0.00107
Rh23 0.00014 0.00038 0.00143
Rh24 0.00024 0.00235 0.04903
Rh25 0.00004 0.00000 -0.00139
Rh26 0.00017 0.00023 0.00111
Rh27 0.00041 -0.00023 0.00443
Rh28 -0.00411 0.00395 -0.01651
Rh29 0.00003 0.00016 0.00156
Rh30 0.00018 -0.00020 -0.00211
Rh31 0.00051 0.00038 -0.00607
Rh32 -0.00005 0.00002 0.00029
Au1 0.00000 0.00005 -0.00013
Au2 0.00011 -0.00011 -0.00301
Au3 0.00002 -0.00001 -0.00132
Au4 -0.00002 0.00000 -0.00246
Au5 -0.00001 -0.00020 0.00004
Au6 0.00024 0.00053 0.00068
Au7 -0.00005 -0.00001 -0.00009
Au8 -0.00004 0.00005 -0.00264
Au9 -0.00053 -0.00025 0.00080
Au10 0.00002 -0.00003 -0.00055
Au11 -0.00012 0.00015 0.00513
Au12 0.00020 0.00001 -0.00003

Rh13 moved by 0.00000 -0.01500 0.00000
Ge1 0.00112 -0.00113 0.00169
Ge2 0.00018 -0.00015 0.00003
Ge3 0.00014 -0.00029 0.00009
Ge4 -0.00008 0.00010 0.00005
Rh1 -0.00020 0.00003 0.00011
Rh2 -0.00056 0.00060 0.00453
Rh3 0.00035 0.00005 -0.00101
Rh4 -0.00026 0.00024 -0.00114
Rh5 -0.00020 0.00019 0.00011
Rh6 0.00017 0.00244 0.00009
Rh7 -0.00003 -0.01034 -0.00118
Rh8 -0.00037 -0.00038 0.00030
Rh9 0.00000 -0.01191 -0.00154
Rh10 -0.00031 0.00162 0.00097
Rh11 -0.00042 0.00069 -0.00067
Rh12 0.00019 0.00005 -0.00057
Rh13 -0.00020 0.15538 0.00164
Rh14 0.00000 0.00127 -0.00030
Rh15 -0.00030 -0.00060 0.00018
Rh16 0.00005 0.00047 0.00086
Rh17 -0.00001 0.00016 0.00013
Rh18 0.00041 -0.00044 0.00082
Rh19 -0.00044 -0.00051 -0.00100
Rh20 -0.00025 0.00022 -0.00115
Rh21 -0.00019 -0.00234 0.00015
Rh22 0.00016 -0.04000 -0.00255
Rh23 0.00015 0.00004 0.00038
Rh24 -0.00023 0.00020 0.00137
Rh25 0.00002 -0.03669 -0.00012
Rh26 0.00018 -0.00230 0.00091
Rh27 0.00037 -0.00001 -0.00035
Rh28 0.00008 -0.00019 -0.00060
Rh29 0.00007 -0.05055 0.00143
Rh30 0.00018 -0.00410 -0.00062
Rh31 0.00042 0.00061 0.00018
Rh32 -0.00002 -0.00315 0.00027
Au1 0.00001 0.00002 -0.00013
Au2 0.00012 0.00009 -0.00301
Au3 0.00001 0.00004 -0.00130
Au4 -0.00001 -0.00003 -0.00251
Au5 -0.00001 -0.00018 -0.00002
Au6 0.00026 0.00055 0.00082
Au7 -0.00005 0.00005 -0.00013
Au8 -0.00005 0.00028 -0.00259
Au9 -0.00053 -0.00026 0.00081
Au10 0.00003 -0.00008 -0.00055
Au11 -0.00013 0.00017 0.00511
Au12 0.00020 0.00007 -0.00001

Rh13 moved by 0.00000 0.01500 0.00000
Ge1 0.00113 -0.00112 0.00163
Ge2 0.00016 -0.00019 0.00004
Ge3 0.00014 0.00001 0.00005
Ge4 -0.00008 0.00006 0.00005
Rh1 -0.00021 -0.00004 0.00013
Rh2 -0.00054 0.00050 0.00454
Rh3 0.00034 0.00083 -0.00102
Rh4 -0.00025 0.00027 -0.00115
Rh5 -0.00023 0.00023 0.00011
Rh6 0.00015 -0.00204 0.00008
Rh7 -0.00003 0.01040 -0.00111
Rh8 -0.00031 0.00011 0.00032
Rh9 0.00000 0.01191 -0.00155
Rh10 -0.00022 -0.00193 0.00094
Rh11 -0.00043 0.00016 -0.00070
Rh12 0.00023 -0.00021 -0.00058
Rh13 -0.00011 -0.15547 0.00161
Rh14 -0.00004 -0.00123 -0.00026
Rh15 -0.00034 -0.00025 0.00021
Rh16 0.00007 -0.00059 0.00087
Rh17 0.00001 0.00025 0.00012
Rh18 0.00041 -0.00038 0.00080
Rh19 -0.00045 -0.00018 -0.00099
Rh20 -0.00026 0.00028 -0.00112
Rh21 -0.00020 0.00202 0.00011
Rh22 0.00014 0.03970 -0.00250
Rh23 0.00013 0.00065 0.00035
Rh24 -0.00023 0.00026 0.00136
Rh25 0.00004 0.03664 -0.00010
Rh26 0.00014 0.00282 0.00087
Rh27 0.00037 -0.00073 -0.00033
Rh28 0.00007 -0.00022 -0.00057
Rh29 0.00001 0.05086 0.00141
Rh30 0.00017 0.00375 -0.00060
Rh31 0.00043 0.00002 0.00017
Rh32 -0.00004 0.00321 0.00027
Au1 0.00000 0.00008 -0.00013
Au2 0.00010 -0.00031 -0.00300
Au3 0.00002 -0.00008 -0.00130
Au4 0.00000 0.00004 -0.00250
Au5 -0.00001 -0.00022 -0.00001
Au6 0.00023 0.00051 0.00082
Au7 -0.00005 -0.00006 -0.00012
Au8 -0.00005 -0.00018 -0.00259
Au9 -0.00053 -0.00023 0.00082
Au10 0.00002 0.00003 -0.00054
Au11 -0.00014 0.00011 0.00511
Au12 0.00019 -0.00004 -0.00002

Rh13 moved by -0.01500 0.00000 0.00000
Ge1 0.00114 -0.00113 0.00168
Ge2 0.00016 -0.00018 0.00003
Ge3 0.00009 -0.00015 0.00010
Ge4 -0.00008 0.00007 0.00005
Rh1 -0.00021 0.00001 0.00013
Rh2 -0.00057 0.00056 0.00453
Rh3 0.00033 0.00044 -0.00100
Rh4 -0.00023 0.00025 -0.00114
Rh5 -0.00013 0.00022 0.00011
Rh6 0.00139 0.00016 0.00011
Rh7 -0.03828 0.00005 -0.00264
Rh8 -0.00064 -0.00012 0.00033
Rh9 -0.03455 0.00006 -0.00003
Rh10 0.00227 -0.00019 0.00097
Rh11 0.00011 0.00042 -0.00068
Rh12 0.00008 -0.00010 -0.00060
Rh13 0.15171 -0.00009 0.00156
Rh14 -0.00432 0.00004 -0.00027
Rh15 -0.00009 -0.00037 0.00020
Rh16 -0.00347 -0.00005 0.00082
Rh17 0.00004 0.00019 0.00012
Rh18 0.00042 -0.00040 0.00082
Rh19 -0.00073 -0.00034 -0.00100
Rh20 -0.00025 0.00024 -0.00114
Rh21 -0.00225 -0.00018 0.00011
Rh22 -0.01004 -0.00016 -0.00096
Rh23 -0.00034 0.00033 0.00035
Rh24 -0.00059 0.00023 0.00134
Rh25 -0.01128 -0.00001 -0.00161
Rh26 -0.00244 0.00027 0.00089
Rh27 0.00060 -0.00042 -0.00034
Rh28 0.00008 -0.00019 -0.00057
Rh29 -0.05066 0.00017 0.00140
Rh30 0.00138 -0.00015 -0.00064
Rh31 0.00045 0.00029 0.00016
Rh32 0.00076 0.00004 0.00029
Au1 -0.00006 0.00005 -0.00013
Au2 0.00031 -0.00011 -0.00300
Au3 -0.00004 -0.00002 -0.00130
Au4 0.00002 0.00000 -0.00252
Au5 0.00001 -0.00020 -0.00002
Au6 0.00025 0.00055 0.00081
Au7 -0.00002 0.00000 -0.00012
Au8 0.00005 0.00004 -0.00260
Au9 -0.00055 -0.00026 0.00082
Au10 0.00011 -0.00002 -0.00054
Au11 -0.00015 0.00014 0.00511
Au12 0.00021 0.00002 -0.00003

Rh13 moved by 0.01500 0.00000 0.00000
Ge1 0.00111 -0.00113 0.00164
Ge2 0.00018 -0.00016 0.00004
Ge3 0.00019 -0.00012 0.00005
Ge4 -0.00007 0.00008 0.00004
Rh1 -0.00021 -0.00002 0.00012
Rh2 -0.00053 0.00054 0.00454
Rh3 0.00036 0.00045 -0.00101
Rh4 -0.00028 0.00026 -0.00113
Rh5 -0.00030 0.00021 0.00011
Rh6 -0.00107 0.00023 0.00008
Rh7 0.03823 0.00001 -0.00272
Rh8 -0.00005 -0.00015 0.00029
Rh9 0.03455 -0.00006 -0.00010
Rh10 -0.00279 -0.00012 0.00093
Rh11 -0.00096 0.00043 -0.00071
Rh12 0.00034 -0.00006 -0.00055
Rh13 -0.15203 0.00000 0.00164
Rh14 0.00428 0.00000 -0.00024
Rh15 -0.00055 -0.00049 0.00020
Rh16 0.00359 -0.00007 0.00084
Rh17 -0.00003 0.00022 0.00012
Rh18 0.00040 -0.00042 0.00080
Rh19 -0.00015 -0.00036 -0.00100
Rh20 -0.00025 0.00027 -0.00114
Rh21 0.00185 -0.00014 0.00011
Rh22 0.01035 -0.00014 -0.00093
Rh23 0.00061 0.00035 0.00035
Rh24 0.00013 0.00023 0.00134
Rh25 0.01133 -0.00004 -0.00161
Rh26 0.00275 0.00025 0.00090
Rh27 0.00015 -0.00032 -0.00031
Rh28 0.00008 -0.00023 -0.00058
Rh29 0.05075 0.00014 0.00146
Rh30 -0.00103 -0.00019 -0.00061
Rh31 0.00040 0.00035 0.00019
Rh32 -0.00082 0.00002 0.00031
Au1 0.00007 0.00005 -0.00013
Au2 -0.00009 -0.00011 -0.00300
Au3 0.00008 -0.00001 -0.00130
Au4 -0.00003 0.00001 -0.00251
Au5 -0.00003 -0.00019 -0.00002
Au6 0.00025 0.00051 0.00082
Au7 -0.00008 -0.00001 -0.00013
Au8 -0.00015 0.00007 -0.00260
Au9 -0.00051 -0.00024 0.00082
Au10 -0.00005 -0.00003 -0.00054
Au11 -0.00012 0.00013 0.00511
Au12 0.00018 0.00000 -0.00001

Rh13 moved by 0.00061 -0.00061 -0.01498
Ge1 0.00112 -0.00113 0.00155
Ge2 0.00017 -0.00017 0.00005
Ge3 0.00014 -0.00014 0.00018
Ge4 -0.00008 0.00008 0.00005
Rh1 -0.00022 -0.00001 0.00018
Rh2 -0.00054 0.00055 0.00456
Rh3 0.00036 0.00042 0.00265
Rh4 -0.00027 0.00026 -0.00116
Rh5 -0.00021 0.00022 0.00013
Rh6 0.00010 0.00029 -0.01079
Rh7 0.00166 -0.00039 -0.03888
Rh8 -0.00031 -0.00018 0.00084
Rh9 0.00132 -0.00051 -0.03637
Rh10 -0.00037 -0.00012 -0.01169
Rh11 -0.00044 0.00045 0.00000
Rh12 0.00021 -0.00008 -0.00032
Rh13 -0.00634 0.00627 0.19771
Rh14 0.00017 0.00010 -0.00056
Rh15 -0.00030 -0.00042 -0.00059
Rh16 0.00020 -0.00005 0.00077
Rh17 0.00001 0.00021 0.00003
Rh18 0.00042 -0.00039 0.00083
Rh19 -0.00044 -0.00035 -0.00314
Rh20 -0.00025 0.00024 -0.00115
Rh21 -0.00013 -0.00021 -0.01488
Rh22 0.00056 -0.00188 -0.04001
Rh23 0.00014 0.00034 0.00059
Rh24 -0.00022 0.00022 0.00122
Rh25 0.00050 -0.00143 -0.03624
Rh26 0.00025 0.00016 -0.01212
Rh27 0.00034 -0.00039 0.00052
Rh28 0.00008 -0.00022 -0.00069
Rh29 0.00209 -0.00187 0.00091
Rh30 0.00013 -0.00032 -0.00108
Rh31 0.00041 0.00035 0.00017
Rh32 -0.00006 -0.00009 0.00026
Au1 0.00001 0.00005 -0.00014
Au2 0.00011 -0.00010 -0.00303
Au3 0.00002 -0.00002 -0.00136
Au4 -0.00001 0.00000 -0.00254
Au5 -0.00001 -0.00020 -0.00010
Au6 0.00024 0.00053 0.00094
Au7 -0.00005 -0.00001 -0.00013
Au8 -0.00006 0.00005 -0.00252
Au9 -0.00052 -0.00024 0.00081
Au10 0.00002 -0.00003 -0.00056
Au11 -0.00014 0.00014 0.00513
Au12 0.00019 0.00002 -0.00008

Rh13 moved by -0.00061 0.00061 0.01498
Ge1 0.00113 -0.00113 0.00177
Ge2 0.00017 -0.00017 0.00002
Ge3 0.00013 -0.00013 -0.00004
Ge4 -0.00008 0.00007 0.00003
Rh1 -0.00019 0.00000 0.00006
Rh2 -0.00056 0.00055 0.00451
Rh3 0.00033 0.00046 -0.00460
Rh4 -0.00024 0.00025 -0.00112
Rh5 -0.00022 0.00021 0.00010
Rh6 0.00021 0.00012 0.01137
Rh7 -0.00152 0.00046 0.03367
Rh8 -0.00038 -0.00008 -0.00017
Rh9 -0.00151 0.00049 0.03604
Rh10 -0.00014 -0.00020 0.01325
Rh11 -0.00041 0.00040 -0.00143
Rh12 0.00021 -0.00008 -0.00086
Rh13 0.00601 -0.00633 -0.19448
Rh14 -0.00020 -0.00006 0.00012
Rh15 -0.00033 -0.00043 0.00101
Rh16 -0.00009 -0.00007 0.00073
Rh17 -0.00001 0.00020 0.00022
Rh18 0.00040 -0.00043 0.00078
Rh19 -0.00044 -0.00034 0.00121
Rh20 -0.00025 0.00027 -0.00113
Rh21 -0.00028 -0.00009 0.01535
Rh22 -0.00026 0.00136 0.03516
Rh23 0.00014 0.00034 0.00017
Rh24 -0.00023 0.00024 0.00148
Rh25 -0.00043 0.00157 0.03590
Rh26 0.00007 0.00035 0.01369
Rh27 0.00041 -0.00035 -0.00122
Rh28 0.00007 -0.00019 -0.00045
Rh29 -0.00200 0.00217 0.00194
Rh30 0.00021 -0.00004 -0.00008
Rh31 0.00045 0.00028 0.00021
Rh32 0.00000 0.00015 0.00014
Au1 0.00000 0.00005 -0.00013
Au2 0.00012 -0.00012 -0.00297
Au3 0.00001 -0.00002 -0.00124
Au4 0.00000 0.00001 -0.00247
Au5 -0.00002 -0.00020 0.00007
Au6 0.00025 0.00053 0.00069
Au7 -0.00005 -0.00001 -0.00013
Au8 -0.00004 0.00005 -0.00265
Au9 -0.00053 -0.00025 0.00083
Au10 0.00003 -0.00002 -0.00052
Au11 -0.00014 0.00014 0.00510
Au12 0.00020 0.00001 0.00005

Rh14 moved by 0.00000 -0.01500 0.00000
Ge1 0.00113 -0.00111 0.00167
Ge2 0.00019 -0.00014 0.00003
Ge3 0.00015 0.00053 0.00011
Ge4 -0.00009 0.00019 0.00004
Rh1 -0.00021 0.00010 0.00013
Rh2 -0.00056 0.00060 0.00455
Rh3 0.00033 0.00045 -0.00101
Rh4 -0.00025 0.00021 -0.00115
Rh5 -0.00022 0.00018 0.00012
Rh6 0.00013 0.00116 0.00005
Rh7 -0.00009 0.00232 -0.00135
Rh8 -0.00037 -0.00768 0.00057
Rh9 0.00001 -0.00030 -0.00127
Rh10 -0.00021 -0.01072 0.00065
Rh11 -0.00045 0.00076 -0.00070
Rh12 0.00022 -0.00053 -0.00057
Rh13 -0.00013 0.00120 0.00151
Rh14 -0.00008 0.14549 -0.00011
Rh15 -0.00033 0.00020 0.00015
Rh16 0.00008 0.00017 0.00083
Rh17 0.00002 0.00007 0.00012
Rh18 0.00040 -0.00045 0.00080
Rh19 -0.00046 -0.00055 -0.00099
Rh20 -0.00026 0.00030 -0.00113
Rh21 -0.00021 0.00016 0.00009
Rh22 0.00015 -0.00250 -0.00114
Rh23 0.00016 -0.03387 -0.00079
Rh24 -0.00023 0.00010 0.00136
Rh25 0.00003 -0.00105 -0.00131
Rh26 0.00015 -0.03478 0.00198
Rh27 0.00041 -0.00162 -0.00037
Rh28 0.00008 -0.00049 -0.00059
Rh29 0.00006 -0.00414 0.00148
Rh30 0.00023 -0.04977 -0.00067
Rh31 0.00041 -0.00431 0.00014
Rh32 -0.00001 -0.00029 0.00028
Au1 0.00001 0.00009 -0.00014
Au2 0.00012 -0.00014 -0.00299
Au3 0.00002 -0.00006 -0.00130
Au4 -0.00001 -0.00002 -0.00252
Au5 -0.00001 -0.00017 -0.00002
Au6 0.00024 0.00056 0.00082
Au7 -0.00005 -0.00005 -0.00013
Au8 -0.00005 0.00003 -0.00259
Au9 -0.00053 -0.00024 0.00080
Au10 0.00003 0.00002 -0.00055
Au11 -0.00013 0.00016 0.00510
Au12 0.00019 -0.00001 -0.00002

Rh14 moved by 0.00000 0.01500 0.00000
Ge1 0.00112 -0.00114 0.00165
Ge2 0.00015 -0.00020 0.00004
Ge3 0.00012 -0.00080 0.00008
Ge4 -0.00006 -0.00004 0.00005
Rh1 -0.00020 -0.00010 0.00012
Rh2 -0.00054 0.00050 0.00452
Rh3 0.00036 0.00043 -0.00101
Rh4 -0.00025 0.00030 -0.00114
Rh5 -0.00021 0.00024 0.00012
Rh6 0.00019 -0.00076 0.00007
Rh7 0.00003 -0.00226 -0.00131
Rh8 -0.00031 0.00741 0.00058
Rh9 -0.00001 0.00030 -0.00126
Rh10 -0.00031 0.01041 0.00061
Rh11 -0.00040 0.00009 -0.00076
Rh12 0.00019 0.00037 -0.00059
Rh13 -0.00018 -0.00129 0.00146
Rh14 0.00004 -0.14544 -0.00017
Rh15 -0.00031 -0.00105 0.00019
Rh16 0.00004 -0.00030 0.00085
Rh17 -0.00001 0.00034 0.00011
Rh18 0.00042 -0.00038 0.00082
Rh19 -0.00042 -0.00014 -0.00099
Rh20 -0.00025 0.00021 -0.00115
Rh21 -0.00018 -0.00048 0.00008
Rh22 0.00016 0.00219 -0.00119
Rh23 0.00011 0.03455 -0.00084
Rh24 -0.00023 0.00036 0.00136
Rh25 0.00002 0.00100 -0.00129
Rh26 0.00016 0.03531 0.00209
Rh27 0.00033 0.00088 -0.00031
Rh28 0.00008 0.00007 -0.00057
Rh29 0.00003 0.00445 0.00150
Rh30 0.00011 0.04943 -0.00067
Rh31 0.00044 0.00494 0.00015
Rh32 -0.00005 0.00035 0.00025
Au1 0.00000 0.00001 -0.00012
Au2 0.00010 -0.00008 -0.00302
Au3 0.00002 0.00002 -0.00131
Au4 0.00000 0.00003 -0.00250
Au5 -0.00002 -0.00022 -0.00002
Au6 0.00025 0.00050 0.00081
Au7 -0.00005 0.00004 -0.00013
Au8 -0.00005 0.00007 -0.00259
Au9 -0.00052 -0.00025 0.00083
Au10 0.00003 -0.00007 -0.00054
Au11 -0.00014 0.00012 0.00513
Au12 0.00020 0.00003 -0.00002

Rh14 moved by 0.00061 -0.00061 -0.01498
Ge1 0.00112 -0.00112 0.00173
Ge2 0.00017 -0.00017 -0.00007
Ge3 0.00010 -0.00010 0.00301
Ge4 -0.00009 0.00009 0.00069
Rh1 -0.00019 0.00000 0.00008
Rh2 -0.00055 0.00055 0.00433
Rh3 0.00036 0.00044 -0.00059
Rh4 -0.00024 0.00026 -0.00111
Rh5 -0.00021 0.00021 0.00012
Rh6 0.00014 0.00025 0.00115
Rh7 -0.00017 0.00017 -0.01377
Rh8 0.00116 -0.00041 -0.03370
Rh9 0.00002 -0.00002 0.00039
Rh10 0.00112 -0.00061 -0.03262
Rh11 -0.00042 0.00042 -0.01408
Rh12 0.00021 -0.00010 -0.00128
Rh13 0.00001 -0.00001 0.00110
Rh14 -0.00594 0.00594 0.18706
Rh15 -0.00012 -0.00039 -0.00221
Rh16 0.00006 -0.00006 -0.00125
Rh17 0.00000 0.00019 0.00008
Rh18 0.00040 -0.00040 0.00099
Rh19 -0.00044 -0.00036 -0.00059
Rh20 -0.00026 0.00024 -0.00111
Rh21 -0.00025 -0.00014 0.00115
Rh22 0.00024 -0.00024 -0.01464
Rh23 0.00041 -0.00116 -0.03370
Rh24 -0.00023 0.00023 0.00181
Rh25 0.00007 -0.00007 -0.00268
Rh26 0.00061 -0.00112 -0.03262
Rh27 0.00044 -0.00044 -0.01091
Rh28 0.00010 -0.00021 -0.00128
Rh29 0.00001 -0.00001 0.00110
Rh30 0.00215 -0.00215 -0.00149
Rh31 0.00039 0.00012 -0.00221
Rh32 -0.00002 0.00002 0.00048
Au1 0.00000 0.00005 -0.00013
Au2 0.00011 -0.00011 -0.00290
Au3 0.00002 -0.00002 -0.00138
Au4 -0.00001 0.00001 -0.00240
Au5 -0.00001 -0.00019 0.00005
Au6 0.00025 0.00053 0.00081
Au7 -0.00005 0.00000 -0.00013
Au8 -0.00005 0.00005 -0.00265
Au9 -0.00053 -0.00025 0.00081
Au10 0.00003 -0.00003 -0.00056
Au11 -0.00014 0.00014 0.00502
Au12 0.00019 0.00001 0.00005

Rh14 moved by -0.00061 0.00061 0.01498
Ge1 0.00113 -0.00113 0.00160
Ge2 0.00017 -0.00017 0.00015
Ge3 0.00017 -0.00017 -0.00284
Ge4 -0.00007 0.00007 -0.00060
Rh1 -0.00022 -0.00001 0.00016
Rh2 -0.00055 0.00055 0.00473
Rh3 0.00033 0.00044 -0.00141
Rh4 -0.00027 0.00024 -0.00117
Rh5 -0.00022 0.00022 0.00007
Rh6 0.00018 0.00015 -0.00097
Rh7 0.00010 -0.00010 0.01135
Rh8 -0.00164 0.00014 0.03209
Rh9 -0.00002 0.00002 -0.00296
Rh10 -0.00184 0.00028 0.03669
Rh11 -0.00042 0.00042 0.01243
Rh12 0.00020 -0.00005 0.00015
Rh13 -0.00032 -0.00008 0.00178
Rh14 0.00588 -0.00588 -0.18753
Rh15 -0.00051 -0.00047 0.00264
Rh16 0.00007 -0.00007 0.00290
Rh17 0.00001 0.00022 0.00016
Rh18 0.00042 -0.00042 0.00063
Rh19 -0.00044 -0.00033 -0.00141
Rh20 -0.00024 0.00027 -0.00117
Rh21 -0.00015 -0.00018 -0.00097
Rh22 0.00005 -0.00005 0.01251
Rh23 -0.00014 0.00164 0.03209
Rh24 -0.00022 0.00022 0.00084
Rh25 -0.00002 0.00002 0.00007
Rh26 -0.00028 0.00184 0.03669
Rh27 0.00031 -0.00031 0.01001
Rh28 0.00005 -0.00020 0.00015
Rh29 0.00008 0.00032 0.00178
Rh30 -0.00180 0.00180 0.00024
Rh31 0.00047 0.00051 0.00264
Rh32 -0.00003 0.00003 0.00004
Au1 0.00001 0.00005 -0.00012
Au2 0.00011 -0.00011 -0.00311
Au3 0.00002 -0.00002 -0.00123
Au4 0.00000 0.00000 -0.00262
Au5 -0.00002 -0.00020 -0.00008
Au6 0.00024 0.00053 0.00083
Au7 -0.00005 -0.00001 -0.00012
Au8 -0.00005 0.00005 -0.00253
Au9 -0.00053 -0.00024 0.00083
Au10 0.00003 -0.00003 -0.00053
Au11 -0.00014 0.00014 0.00520
Au12 0.00020 0.00002 -0.00008

Rh15 moved by 0.00000 -0.01500 0.00000
Ge1 0.00113 -0.00109 0.00164
Ge2 0.00016 0.00024 0.00003
Ge3 0.00013 0.00959 -0.00011
Ge4 -0.00009 0.00095 0.00005
Rh1 -0.00022 0.00079 0.00012
Rh2 -0.00051 0.00052 0.00452
Rh3 0.00035 -0.00008 -0.00099
Rh4 -0.00027 0.00002 -0.00112
Rh5 -0.00020 -0.00423 0.00008
Rh6 0.00020 0.00040 0.00009
Rh7 -0.00005 0.00063 -0.00139
Rh8 -0.00036 -0.00315 0.00051
Rh9 -0.00003 -0.00035 -0.00127
Rh10 -0.00022 0.00056 0.00091
Rh11 -0.00043 -0.01465 -0.00093
Rh12 0.00021 -0.00282 -0.00057
Rh13 -0.00009 -0.00022 0.00149
Rh14 -0.00004 0.00064 -0.00024
Rh15 -0.00033 0.16763 0.00016
Rh16 0.00007 0.00019 0.00083
Rh17 -0.00001 -0.00165 0.00010
Rh18 0.00041 -0.00043 0.00081
Rh19 -0.00046 0.00016 -0.00102
Rh20 -0.00024 0.00011 -0.00114
Rh21 -0.00020 -0.00006 0.00009
Rh22 0.00010 -0.00004 -0.00121
Rh23 0.00014 -0.00063 0.00048
Rh24 -0.00026 -0.04702 0.00012
Rh25 -0.00001 -0.00025 -0.00132
Rh26 0.00016 0.00022 0.00091
Rh27 0.00039 -0.03799 0.00099
Rh28 0.00010 0.00144 -0.00052
Rh29 0.00004 0.00018 0.00146
Rh30 0.00018 -0.00323 -0.00061
Rh31 0.00045 -0.06637 0.00023
Rh32 -0.00004 -0.00022 0.00025
Au1 0.00001 0.00002 -0.00013
Au2 0.00012 -0.00013 -0.00301
Au3 0.00001 -0.00003 -0.00130
Au4 0.00000 0.00006 -0.00251
Au5 -0.00001 -0.00014 -0.00001
Au6 0.00026 0.00047 0.00082
Au7 -0.00005 0.00002 -0.00013
Au8 -0.00005 0.00010 -0.00258
Au9 -0.00054 -0.00022 0.00083
Au10 0.00003 0.00000 -0.00055
Au11 -0.00014 0.00007 0.00511
Au12 0.00020 -0.00004 -0.00002

Rh15 moved by 0.00000 0.01500 0.00000
Ge1 0.00112 -0.00116 0.00167
Ge2 0.00018 -0.00058 0.00005
Ge3 0.00014 -0.00986 -0.00011
Ge4 -0.00007 -0.00080 0.00003
Rh1 -0.00019 -0.00080 0.00012
Rh2 -0.00059 0.00057 0.00456
Rh3 0.00035 0.00096 -0.00098
Rh4 -0.00024 0.00049 -0.00116
Rh5 -0.00023 0.00465 0.00013
Rh6 0.00012 -0.00001 0.00006
Rh7 -0.00001 -0.00056 -0.00136
Rh8 -0.00032 0.00288 0.00056
Rh9 0.00002 0.00035 -0.00124
Rh10 -0.00031 -0.00087 0.00092
Rh11 -0.00042 0.01549 -0.00095
Rh12 0.00020 0.00266 -0.00059
Rh13 -0.00022 0.00013 0.00146
Rh14 0.00000 -0.00060 -0.00027
Rh15 -0.00032 -0.16849 0.00001
Rh16 0.00005 -0.00031 0.00080
Rh17 0.00002 0.00206 0.00011
Rh18 0.00041 -0.00039 0.00080
Rh19 -0.00043 -0.00086 -0.00101
Rh20 -0.00026 0.00040 -0.00114
Rh21 -0.00019 -0.00026 0.00011
Rh22 0.00020 -0.00027 -0.00121
Rh23 0.00013 0.00132 0.00044
Rh24 -0.00020 0.04747 0.00029
Rh25 0.00006 0.00020 -0.00131
Rh26 0.00015 0.00030 0.00090
Rh27 0.00035 0.03725 0.00100
Rh28 0.00006 -0.00185 -0.00054
Rh29 0.00005 0.00013 0.00142
Rh30 0.00016 0.00288 -0.00061
Rh31 0.00041 0.06701 0.00024
Rh32 -0.00002 0.00028 0.00027
Au1 0.00000 0.00008 -0.00013
Au2 0.00011 -0.00010 -0.00299
Au3 0.00002 0.00000 -0.00130
Au4 -0.00001 -0.00005 -0.00251
Au5 -0.00001 -0.00025 -0.00002
Au6 0.00023 0.00058 0.00081
Au7 -0.00005 -0.00003 -0.00012
Au8 -0.00005 0.00000 -0.00260
Au9 -0.00051 -0.00027 0.00081
Au10 0.00002 -0.00005 -0.00054
Au11 -0.00013 0.00021 0.00511
Au12 0.00020 0.00006 -0.00001

Rh15 moved by -0.01500 0.00000 0.00000
Ge1 0.00111 -0.00109 0.00166
Ge2 0.00007 -0.00018 0.00004
Ge3 -0.01410 -0.00014 -0.00072
Ge4 0.00039 0.00009 0.00007
Rh1 0.00023 -0.00002 0.00009
Rh2 -0.00051 0.00051 0.00452
Rh3 -0.00011 0.00043 -0.00103
Rh4 -0.00010 0.00025 -0.00117
Rh5 0.00116 0.00020 0.00010
Rh6 0.00039 0.00022 0.00008
Rh7 0.00018 0.00004 -0.00134
Rh8 0.00117 -0.00018 0.00067
Rh9 -0.00025 0.00003 -0.00125
Rh10 -0.00122 -0.00017 0.00086
Rh11 -0.02657 0.00038 0.00006
Rh12 -0.00235 -0.00009 -0.00047
Rh13 0.00007 -0.00003 0.00151
Rh14 -0.00465 0.00001 -0.00026
Rh15 0.10654 -0.00044 -0.00055
Rh16 -0.00019 -0.00006 0.00083
Rh17 -0.00005 0.00021 0.00012
Rh18 0.00041 -0.00039 0.00082
Rh19 -0.00039 -0.00037 -0.00099
Rh20 -0.00027 0.00026 -0.00111
Rh21 0.00003 -0.00019 0.00009
Rh22 0.00091 -0.00015 -0.00123
Rh23 0.00031 0.00038 0.00045
Rh24 0.01230 0.00024 0.00173
Rh25 -0.00076 -0.00004 -0.00132
Rh26 -0.00108 0.00025 0.00093
Rh27 -0.00652 -0.00033 -0.00045
Rh28 -0.00210 -0.00021 -0.00063
Rh29 0.00034 0.00013 0.00142
Rh30 0.00160 -0.00017 -0.00066
Rh31 -0.06626 0.00037 0.00032
Rh32 0.00056 0.00004 0.00027
Au1 -0.00004 0.00005 -0.00013
Au2 0.00006 -0.00013 -0.00301
Au3 0.00002 -0.00001 -0.00130
Au4 -0.00007 0.00002 -0.00251
Au5 0.00006 -0.00019 0.00000
Au6 0.00023 0.00053 0.00084
Au7 0.00000 -0.00001 -0.00014
Au8 -0.00014 0.00009 -0.00259
Au9 -0.00047 -0.00025 0.00082
Au10 0.00002 -0.00003 -0.00055
Au11 -0.00007 0.00013 0.00511
Au12 0.00010 0.00001 -0.00002

Rh15 moved by 0.01500 0.00000 0.00000
Ge1 0.00114 -0.00117 0.00166
Ge2 0.00027 -0.00016 0.00004
Ge3 0.01438 -0.00014 -0.00085
Ge4 -0.00054 0.00007 0.00005
Rh1 -0.00064 0.00001 0.00015
Rh2 -0.00059 0.00058 0.00456
Rh3 0.00080 0.00045 -0.00099
Rh4 -0.00041 0.00026 -0.00110
Rh5 -0.00159 0.00023 0.00009
Rh6 -0.00007 0.00017 0.00008
Rh7 -0.00024 0.00002 -0.00136
Rh8 -0.00185 -0.00009 0.00066
Rh9 0.00025 -0.00003 -0.00126
Rh10 0.00069 -0.00014 0.00089
Rh11 0.02572 0.00047 0.00011
Rh12 0.00276 -0.00007 -0.00052
Rh13 -0.00038 -0.00006 0.00146
Rh14 0.00460 0.00003 -0.00027
Rh15 -0.10718 -0.00043 -0.00056
Rh16 0.00031 -0.00006 0.00084
Rh17 0.00006 0.00020 0.00010
Rh18 0.00042 -0.00043 0.00079
Rh19 -0.00049 -0.00032 -0.00101
Rh20 -0.00024 0.00025 -0.00117
Rh21 -0.00043 -0.00013 0.00009
Rh22 -0.00060 -0.00016 -0.00120
Rh23 -0.00004 0.00030 0.00056
Rh24 -0.01275 0.00021 0.00184
Rh25 0.00081 -0.00001 -0.00132
Rh26 0.00139 0.00027 0.00090
Rh27 0.00727 -0.00041 -0.00051
Rh28 0.00226 -0.00020 -0.00058
Rh29 -0.00025 0.00018 0.00146
Rh30 -0.00125 -0.00017 -0.00067
Rh31 0.06712 0.00028 0.00030
Rh32 -0.00063 0.00002 0.00025
Au1 0.00005 0.00005 -0.00013
Au2 0.00017 -0.00009 -0.00301
Au3 0.00001 -0.00002 -0.00131
Au4 0.00005 0.00000 -0.00251
Au5 -0.00008 -0.00020 -0.00002
Au6 0.00026 0.00053 0.00080
Au7 -0.00010 0.00000 -0.00012
Au8 0.00004 0.00002 -0.00258
Au9 -0.00059 -0.00024 0.00082
Au10 0.00003 -0.00003 -0.00054
Au11 -0.00021 0.00014 0.00511
Au12 0.00029 0.00002 -0.00002

Rh15 moved by 0.00061 -0.00061 -0.01498
Ge1 0.00114 -0.00112 0.00174
Ge2 0.00017 -0.00017 0.00008
Ge3 0.00084 0.00027 -0.01366
Ge4 -0.00009 0.00011 0.00109
Rh1 -0.00026 0.00009 -0.00007
Rh2 -0.00054 0.00055 0.00431
Rh3 0.00034 0.00043 -0.00100
Rh4 -0.00034 0.00023 -0.00076
Rh5 -0.00024 0.00004 -0.00273
Rh6 0.00016 0.00022 0.00085
Rh7 -0.00002 0.00006 0.00021
Rh8 -0.00040 -0.00023 -0.01041
Rh9 0.00002 -0.00001 -0.00198
Rh10 -0.00021 -0.00014 0.00250
Rh11 0.00059 -0.00014 -0.03688
Rh12 0.00030 -0.00019 -0.00660
Rh13 -0.00016 -0.00007 0.00068
Rh14 0.00016 0.00002 -0.00273
Rh15 -0.00458 0.00644 0.14754
Rh16 0.00006 -0.00006 0.00085
Rh17 0.00003 0.00007 0.00067
Rh18 0.00048 -0.00036 0.00057
Rh19 -0.00042 -0.00035 -0.00101
Rh20 -0.00024 0.00022 -0.00139
Rh21 -0.00022 -0.00017 0.00013
Rh22 0.00010 -0.00015 -0.00095
Rh23 0.00010 0.00032 -0.01063
Rh24 -0.00083 -0.00191 -0.05039
Rh25 0.00006 -0.00004 -0.00121
Rh26 0.00021 0.00027 0.00061
Rh27 0.00062 -0.00180 -0.03187
Rh28 0.00012 -0.00015 0.00556
Rh29 0.00003 0.00017 0.00141
Rh30 0.00009 -0.00031 -0.00157
Rh31 0.00315 -0.00238 0.01047
Rh32 -0.00004 0.00004 0.00020
Au1 0.00001 0.00005 -0.00009
Au2 0.00012 -0.00011 -0.00303
Au3 0.00002 -0.00002 -0.00134
Au4 0.00000 0.00000 -0.00256
Au5 -0.00002 -0.00020 -0.00005
Au6 0.00023 0.00053 0.00083
Au7 -0.00006 -0.00001 -0.00011
Au8 -0.00005 0.00005 -0.00255
Au9 -0.00052 -0.00023 0.00086
Au10 0.00003 -0.00002 -0.00052
Au11 -0.00015 0.00014 0.00503
Au12 0.00021 0.00001 -0.00009

Rh15 moved by -0.00061 0.00061 0.01498
Ge1 0.00111 -0.00113 0.00157
Ge2 0.00017 -0.00017 -0.00003
Ge3 -0.00045 -0.00052 0.01282
Ge4 -0.00006 0.00005 -0.00100
Rh1 -0.00015 -0.00009 0.00031
Rh2 -0.00056 0.00055 0.00478
Rh3 0.00035 0.00046 -0.00099
Rh4 -0.00017 0.00027 -0.00151
Rh5 -0.00018 0.00038 0.00294
Rh6 0.00016 0.00018 -0.00062
Rh7 -0.00004 0.00000 -0.00289
Rh8 -0.00030 -0.00003 0.01181
Rh9 -0.00002 0.00001 -0.00059
Rh10 -0.00031 -0.00018 -0.00071
Rh11 -0.00163 0.00099 0.03775
Rh12 0.00011 0.00002 0.00539
Rh13 -0.00015 -0.00002 0.00227
Rh14 -0.00021 0.00001 0.00211
Rh15 0.00406 -0.00730 -0.14999
Rh16 0.00006 -0.00006 0.00079
Rh17 -0.00002 0.00034 -0.00042
Rh18 0.00034 -0.00047 0.00104
Rh19 -0.00046 -0.00034 -0.00098
Rh20 -0.00027 0.00029 -0.00089
Rh21 -0.00017 -0.00015 0.00009
Rh22 0.00020 -0.00015 -0.00145
Rh23 0.00015 0.00038 0.01168
Rh24 0.00032 0.00209 0.05131
Rh25 -0.00001 -0.00001 -0.00144
Rh26 0.00011 0.00026 0.00128
Rh27 0.00012 0.00128 0.03349
Rh28 0.00003 -0.00026 -0.00653
Rh29 0.00006 0.00013 0.00146
Rh30 0.00025 -0.00002 0.00016
Rh31 -0.00225 0.00303 -0.00994
Rh32 -0.00002 0.00002 0.00026
Au1 0.00000 0.00005 -0.00017
Au2 0.00010 -0.00011 -0.00297
Au3 0.00002 -0.00001 -0.00126
Au4 -0.00001 0.00001 -0.00246
Au5 0.00000 -0.00020 0.00003
Au6 0.00026 0.00053 0.00080
Au7 -0.00004 -0.00001 -0.00015
Au8 -0.00005 0.00005 -0.00262
Au9 -0.00053 -0.00026 0.00077
Au10 0.00002 -0.00003 -0.00057
Au11 -0.00013 0.00013 0.00519
Au12 0.00019 0.00001 0.00007

Rh16 moved by 0.00000 -0.01500 0.00000
Ge1 0.00115 -0.00111 0.00168
Ge2 0.00015 -0.00016 0.00003
Ge3 0.00014 -0.00012 0.00007
Ge4 -0.00007 0.00012 0.00005
Rh1 -0.00019 0.00001 0.00010
Rh2 -0.00059 0.00035 0.00453
Rh3 0.00036 -0.01072 -0.00127
Rh4 -0.00024 0.00028 -0.00114
Rh5 -0.00023 0.00017 0.00012
Rh6 0.00021 -0.00654 0.00021
Rh7 -0.00002 -0.00062 -0.00152
Rh8 -0.00038 -0.00081 0.00035
Rh9 0.00000 0.00274 -0.00107
Rh10 -0.00027 0.00021 0.00096
Rh11 -0.00039 0.00063 -0.00070
Rh12 0.00020 -0.00015 -0.00055
Rh13 -0.00015 0.00048 0.00146
Rh14 0.00000 0.00025 -0.00024
Rh15 -0.00032 -0.00018 0.00018
Rh16 0.00001 0.16014 0.00077
Rh17 0.00002 0.00023 0.00013
Rh18 0.00041 -0.00044 0.00082
Rh19 -0.00045 -0.05021 0.00035
Rh20 -0.00025 0.00025 -0.00116
Rh21 -0.00021 -0.03667 -0.00128
Rh22 0.00015 -0.00052 -0.00122
Rh23 0.00012 0.00026 0.00034
Rh24 -0.00023 0.00052 0.00134
Rh25 0.00005 -0.00342 -0.00129
Rh26 0.00014 0.00118 0.00095
Rh27 0.00036 -0.00035 -0.00033
Rh28 0.00007 -0.00024 -0.00059
Rh29 0.00004 -0.00337 0.00149
Rh30 0.00020 -0.00025 -0.00062
Rh31 0.00044 0.00007 0.00020
Rh32 -0.00003 -0.05205 0.00029
Au1 0.00000 0.00023 -0.00012
Au2 0.00010 0.00005 -0.00299
Au3 0.00002 -0.00054 -0.00128
Au4 0.00000 -0.00003 -0.00252
Au5 -0.00002 0.00017 -0.00001
Au6 0.00027 0.00049 0.00081
Au7 -0.00005 -0.00028 -0.00012
Au8 -0.00004 0.00003 -0.00257
Au9 -0.00054 -0.00007 0.00083
Au10 0.00003 0.00043 -0.00054
Au11 -0.00014 0.00022 0.00510
Au12 0.00020 -0.00065 -0.00002

Rh16 moved by 0.00000 0.01500 0.00000
Ge1 0.00110 -0.00114 0.00165
Ge2 0.00019 -0.00018 0.00005
Ge3 0.00014 -0.00015 0.00008
Ge4 -0.00008 0.00003 0.00004
Rh1 -0.00023 -0.00002 0.00013
Rh2 -0.00051 0.00076 0.00456
Rh3 0.00034 0.01160 -0.00132
Rh4 -0.00027 0.00023 -0.00114
Rh5 -0.00019 0.00026 0.00011
Rh6 0.00011 0.00694 0.00026
Rh7 -0.00004 0.00068 -0.00151
Rh8 -0.00030 0.00054 0.00037
Rh9 0.00000 -0.00274 -0.00112
Rh10 -0.00025 -0.00052 0.00093
Rh11 -0.00046 0.00022 -0.00073
Rh12 0.00021 -0.00001 -0.00058
Rh13 -0.00016 -0.00057 0.00149
Rh14 -0.00004 -0.00021 -0.00023
Rh15 -0.00032 -0.00068 0.00021
Rh16 0.00012 -0.16027 0.00075
Rh17 -0.00001 0.00019 0.00011
Rh18 0.00041 -0.00038 0.00081
Rh19 -0.00044 0.04952 0.00039
Rh20 -0.00025 0.00026 -0.00113
Rh21 -0.00018 0.03635 -0.00120
Rh22 0.00016 0.00022 -0.00124
Rh23 0.00015 0.00042 0.00035
Rh24 -0.00023 -0.00007 0.00134
Rh25 0.00000 0.00336 -0.00131
Rh26 0.00017 -0.00065 0.00099
Rh27 0.00038 -0.00039 -0.00033
Rh28 0.00009 -0.00017 -0.00056
Rh29 0.00005 0.00368 0.00149
Rh30 0.00015 -0.00010 -0.00065
Rh31 0.00042 0.00056 0.00018
Rh32 -0.00003 0.05211 0.00022
Au1 0.00001 -0.00014 -0.00012
Au2 0.00012 -0.00028 -0.00304
Au3 0.00002 0.00051 -0.00129
Au4 -0.00002 0.00005 -0.00252
Au5 0.00000 -0.00056 -0.00002
Au6 0.00023 0.00057 0.00082
Au7 -0.00005 0.00027 -0.00013
Au8 -0.00006 0.00008 -0.00255
Au9 -0.00052 -0.00042 0.00081
Au10 0.00003 -0.00048 -0.00054
Au11 -0.00013 0.00006 0.00512
Au12 0.00019 0.00067 0.00000

Rh16 moved by 0.00061 -0.00061 -0.01498
Ge1 0.00113 -0.00113 0.00191
Ge2 0.00017 -0.00017 0.00000
Ge3 0.00014 -0.00014 0.00012
Ge4 -0.00008 0.00008 0.00002
Rh1 -0.00021 -0.00003 0.00017
Rh2 -0.00055 0.00055 0.00371
Rh3 0.00227 0.00001 -0.04741
Rh4 -0.00025 0.00026 -0.00108
Rh5 -0.00023 0.00023 0.00010
Rh6 0.00176 -0.00007 -0.03583
Rh7 0.00001 -0.00001 -0.00050
Rh8 -0.00033 -0.00016 0.00041
Rh9 -0.00011 0.00011 -0.01471
Rh10 -0.00030 -0.00014 0.00194
Rh11 -0.00042 0.00042 -0.00117
Rh12 0.00021 -0.00008 -0.00054
Rh13 -0.00002 -0.00003 0.00148
Rh14 -0.00002 0.00002 -0.00234
Rh15 -0.00031 -0.00040 0.00022
Rh16 -0.00642 0.00642 0.19610
Rh17 0.00003 0.00021 0.00017
Rh18 0.00041 -0.00041 0.00084
Rh19 -0.00001 -0.00227 -0.04741
Rh20 -0.00026 0.00025 -0.00108
Rh21 0.00007 -0.00176 -0.03583
Rh22 0.00016 -0.00016 -0.00161
Rh23 0.00016 0.00033 0.00041
Rh24 -0.00024 0.00024 0.00114
Rh25 0.00014 -0.00014 -0.01456
Rh26 0.00014 0.00030 0.00194
Rh27 0.00036 -0.00036 0.00014
Rh28 0.00008 -0.00021 -0.00054
Rh29 0.00003 0.00002 0.00148
Rh30 0.00016 -0.00016 -0.00005
Rh31 0.00040 0.00031 0.00022
Rh32 0.00209 -0.00209 0.00434
Au1 0.00001 0.00005 -0.00020
Au2 0.00010 -0.00010 -0.00659
Au3 0.00004 -0.00004 -0.00224
Au4 -0.00001 0.00001 -0.00224
Au5 0.00002 -0.00018 -0.00047
Au6 0.00024 0.00052 0.00078
Au7 -0.00005 -0.00001 -0.00020
Au8 -0.00005 0.00005 -0.00646
Au9 -0.00052 -0.00024 0.00078
Au10 0.00001 -0.00001 0.00013
Au11 -0.00013 0.00013 0.00492
Au12 0.00018 -0.00002 -0.00047

Rh16 moved by -0.00061 0.00061 0.01498
Ge1 0.00112 -0.00112 0.00138
Ge2 0.00017 -0.00017 0.00006
Ge3 0.00014 -0.00014 0.00004
Ge4 -0.00008 0.00008 0.00006
Rh1 -0.00020 0.00002 0.00008
Rh2 -0.00055 0.00055 0.00538
Rh3 -0.00182 0.00086 0.04802
Rh4 -0.00025 0.00025 -0.00119
Rh5 -0.00020 0.00020 0.00011
Rh6 -0.00124 0.00048 0.03375
Rh7 -0.00007 0.00007 -0.00246
Rh8 -0.00035 -0.00011 0.00030
Rh9 0.00012 -0.00012 0.01221
Rh10 -0.00022 -0.00017 -0.00009
Rh11 -0.00044 0.00044 -0.00029
Rh12 0.00021 -0.00008 -0.00060
Rh13 -0.00029 -0.00006 0.00145
Rh14 -0.00002 0.00002 0.00182
Rh15 -0.00033 -0.00045 0.00016
Rh16 0.00655 -0.00655 -0.19495
Rh17 -0.00002 0.00020 0.00008
Rh18 0.00041 -0.00041 0.00079
Rh19 -0.00086 0.00182 0.04802
Rh20 -0.00025 0.00025 -0.00119
Rh21 -0.00048 0.00124 0.03375
Rh22 0.00015 -0.00015 -0.00065
Rh23 0.00011 0.00035 0.00030
Rh24 -0.00022 0.00022 0.00154
Rh25 -0.00008 0.00008 0.01152
Rh26 0.00017 0.00022 -0.00009
Rh27 0.00038 -0.00038 -0.00081
Rh28 0.00008 -0.00021 -0.00060
Rh29 0.00006 0.00029 0.00145
Rh30 0.00019 -0.00019 -0.00111
Rh31 0.00045 0.00033 0.00016
Rh32 -0.00213 0.00213 -0.00394
Au1 0.00000 0.00005 -0.00006
Au2 0.00012 -0.00012 0.00069
Au3 0.00000 0.00000 -0.00037
Au4 0.00000 0.00000 -0.00278
Au5 -0.00004 -0.00021 0.00044
Au6 0.00025 0.00054 0.00085
Au7 -0.00005 0.00000 -0.00006
Au8 -0.00006 0.00006 0.00137
Au9 -0.00054 -0.00025 0.00085
Au10 0.00004 -0.00004 -0.00118
Au11 -0.00014 0.00014 0.00533
Au12 0.00021 0.00004 0.00044

Rh18 moved by 0.00000 -0.01500 0.00000
Ge1 0.00115 -0.00345 0.00175
Ge2 0.00014 -0.02818 0.00003
Ge3 0.00014 -0.00009 0.00005
Ge4 -0.00007 -0.00458 0.00008
Rh1 -0.00016 -0.05356 0.00223
Rh2 -0.00057 0.00213 0.00455
Rh3 0.00034 0.00042 -0.00101
Rh4 -0.00025 -0.06729 -0.00352
Rh5 -0.00023 -0.00474 0.00001
Rh6 0.00016 0.00024 0.00009
Rh7 -0.00005 0.00004 -0.00135
Rh8 -0.00033 -0.00008 0.00039
Rh9 0.00000 -0.00002 -0.00124
Rh10 -0.00023 -0.00014 0.00091
Rh11 -0.00042 0.00051 -0.00073
Rh12 0.00024 0.00181 -0.00054
Rh13 -0.00014 -0.00008 0.00146
Rh14 -0.00003 -0.00002 -0.00026
Rh15 -0.00030 -0.00045 0.00024
Rh16 0.00006 -0.00009 0.00082
Rh17 -0.00004 0.00275 -0.00001
Rh18 0.00042 0.14556 0.00088
Rh19 -0.00043 -0.00028 -0.00099
Rh20 -0.00026 0.00923 -0.00087
Rh21 -0.00019 -0.00017 0.00008
Rh22 0.00015 -0.00014 -0.00119
Rh23 0.00017 0.00025 0.00039
Rh24 -0.00023 0.00003 0.00139
Rh25 0.00002 -0.00003 -0.00131
Rh26 0.00015 0.00024 0.00092
Rh27 0.00031 -0.00033 -0.00033
Rh28 0.00005 0.00094 -0.00056
Rh29 0.00005 0.00017 0.00143
Rh30 0.00014 -0.00012 -0.00065
Rh31 0.00043 0.00031 0.00011
Rh32 -0.00002 0.00001 0.00025
Au1 0.00001 0.00002 -0.00012
Au2 0.00011 -0.00013 -0.00300
Au3 0.00002 -0.00002 -0.00130
Au4 -0.00001 -0.00004 -0.00252
Au5 -0.00002 -0.00019 -0.00002
Au6 0.00024 -0.00059 0.00082
Au7 -0.00005 0.00003 -0.00012
Au8 -0.00004 0.00006 -0.00259
Au9 -0.00052 0.00015 0.00081
Au10 0.00003 -0.00003 -0.00054
Au11 -0.00013 -0.00006 0.00510
Au12 0.00020 0.00002 -0.00002

Rh18 moved by 0.00000 0.01500 0.00000
Ge1 0.00110 0.00120 0.00176
Ge2 0.00019 0.02785 0.00003
Ge3 0.00014 -0.00018 0.00004
Ge4 -0.00009 0.00473 0.00001
Rh1 -0.00026 0.05355 0.00241
Rh2 -0.00054 -0.00103 0.00457
Rh3 0.00035 0.00046 -0.00099
Rh4 -0.00025 0.06780 -0.00357
Rh5 -0.00019 0.00517 -0.00001
Rh6 0.00016 0.00016 0.00009
Rh7 -0.00001 0.00002 -0.00135
Rh8 -0.00035 -0.00019 0.00038
Rh9 0.00000 0.00002 -0.00124
Rh10 -0.00030 -0.00017 0.00093
Rh11 -0.00043 0.00033 -0.00073
Rh12 0.00017 -0.00196 -0.00054
Rh13 -0.00017 -0.00001 0.00142
Rh14 -0.00001 0.00006 -0.00028
Rh15 -0.00034 -0.00041 0.00013
Rh16 0.00006 -0.00003 0.00082
Rh17 0.00005 -0.00234 -0.00004
Rh18 0.00041 -0.14639 0.00073
Rh19 -0.00046 -0.00041 -0.00101
Rh20 -0.00025 -0.00872 -0.00078
Rh21 -0.00020 -0.00015 0.00009
Rh22 0.00016 -0.00017 -0.00119
Rh23 0.00010 0.00043 0.00037
Rh24 -0.00023 0.00043 0.00138
Rh25 0.00003 -0.00002 -0.00131
Rh26 0.00016 0.00029 0.00091
Rh27 0.00043 -0.00041 -0.00035
Rh28 0.00011 -0.00135 -0.00053
Rh29 0.00004 0.00014 0.00145
Rh30 0.00020 -0.00022 -0.00060
Rh31 0.00043 0.00032 0.00025
Rh32 -0.00004 0.00005 0.00026
Au1 0.00000 0.00008 -0.00014
Au2 0.00011 -0.00009 -0.00301
Au3 0.00002 -0.00002 -0.00130
Au4 -0.00001 0.00005 -0.00250
Au5 -0.00001 -0.00020 -0.00001
Au6 0.00025 0.00165 0.00078
Au7 -0.00005 -0.00004 -0.00013
Au8 -0.00006 0.00005 -0.00259
Au9 -0.00053 -0.00064 0.00082
Au10 0.00002 -0.00002 -0.00055
Au11 -0.00015 0.00034 0.00511
Au12 0.00019 0.00001 -0.00001

Rh18 moved by 0.00061 -0.00061 -0.01498
Ge1 0.00123 -0.00123 -0.00942
Ge2 0.00131 -0.00131 0.01688
Ge3 0.00013 -0.00013 -0.00170
Ge4 0.00011 -0.00011 -0.01396
Rh1 -0.00033 -0.00208 -0.05557
Rh2 -0.00059 0.00059 -0.01163
Rh3 0.00034 0.00044 -0.00101
Rh4 -0.00067 -0.00264 -0.06193
Rh5 0.00002 -0.00002 -0.02198
Rh6 0.00017 0.00021 0.00012
Rh7 -0.00003 0.00003 -0.00149
Rh8 -0.00035 -0.00014 0.00034
Rh9 0.00000 0.00000 -0.00127
Rh10 -0.00024 -0.00015 0.00092
Rh11 -0.00043 0.00043 -0.00087
Rh12 0.00016 0.00000 -0.00003
Rh13 -0.00015 -0.00004 0.00146
Rh14 -0.00001 0.00001 -0.00010
Rh15 -0.00030 -0.00042 -0.00006
Rh16 0.00006 -0.00006 0.00085
Rh17 0.00208 0.00033 -0.05557
Rh18 -0.00556 0.00556 0.28050
Rh19 -0.00044 -0.00034 -0.00101
Rh20 0.00264 0.00067 -0.06193
Rh21 -0.00021 -0.00017 0.00012
Rh22 0.00014 -0.00014 -0.00109
Rh23 0.00014 0.00035 0.00034
Rh24 -0.00024 0.00024 0.00265
Rh25 0.00002 -0.00002 -0.00129
Rh26 0.00015 0.00024 0.00092
Rh27 0.00040 -0.00040 -0.00006
Rh28 0.00000 -0.00016 -0.00003
Rh29 0.00004 0.00015 0.00146
Rh30 0.00015 -0.00015 -0.00084
Rh31 0.00042 0.00030 -0.00006
Rh32 -0.00002 0.00002 0.00022
Au1 0.00001 0.00005 -0.00012
Au2 0.00010 -0.00010 -0.00308
Au3 0.00001 -0.00001 -0.00130
Au4 0.00000 0.00000 -0.00223
Au5 -0.00002 -0.00020 0.00000
Au6 0.00022 0.00047 0.00064
Au7 -0.00005 -0.00001 -0.00012
Au8 -0.00005 0.00005 -0.00254
Au9 -0.00047 -0.00022 0.00064
Au10 0.00003 -0.00003 -0.00056
Au11 -0.00013 0.00013 0.00475
Au12 0.00020 0.00002 0.00000

Rh18 moved by -0.00061 0.00061 0.01498
Ge1 0.00103 -0.00103 0.01229
Ge2 -0.00097 0.00097 -0.01687
Ge3 0.00014 -0.00014 0.00184
Ge4 -0.00027 0.00027 0.01409
Rh1 -0.00004 0.00235 0.05824
Rh2 -0.00049 0.00049 0.02064
Rh3 0.00035 0.00045 -0.00100
Rh4 0.00014 0.00290 0.05738
Rh5 -0.00047 0.00047 0.02278
Rh6 0.00015 0.00019 0.00005
Rh7 -0.00003 0.00003 -0.00122
Rh8 -0.00033 -0.00013 0.00043
Rh9 0.00000 0.00000 -0.00121
Rh10 -0.00028 -0.00016 0.00091
Rh11 -0.00042 0.00042 -0.00059
Rh12 0.00025 -0.00016 -0.00101
Rh13 -0.00016 -0.00005 0.00141
Rh14 -0.00003 0.00003 -0.00046
Rh15 -0.00033 -0.00043 0.00041
Rh16 0.00006 -0.00006 0.00080
Rh17 -0.00235 0.00004 0.05824
Rh18 0.00638 -0.00638 -0.27938
Rh19 -0.00045 -0.00035 -0.00100
Rh20 -0.00290 -0.00014 0.05738
Rh21 -0.00019 -0.00015 0.00005
Rh22 0.00017 -0.00017 -0.00127
Rh23 0.00013 0.00033 0.00043
Rh24 -0.00021 0.00021 0.00008
Rh25 0.00003 -0.00003 -0.00133
Rh26 0.00016 0.00028 0.00091
Rh27 0.00034 -0.00034 -0.00062
Rh28 0.00016 -0.00025 -0.00101
Rh29 0.00005 0.00016 0.00141
Rh30 0.00019 -0.00019 -0.00041
Rh31 0.00043 0.00033 0.00041
Rh32 -0.00003 0.00003 0.00029
Au1 0.00000 0.00005 -0.00013
Au2 0.00012 -0.00012 -0.00294
Au3 0.00003 -0.00003 -0.00130
Au4 -0.00001 0.00001 -0.00277
Au5 -0.00001 -0.00019 -0.00003
Au6 0.00028 0.00058 0.00098
Au7 -0.00005 0.00000 -0.00013
Au8 -0.00006 0.00006 -0.00264
Au9 -0.00058 -0.00028 0.00098
Au10 0.00002 -0.00002 -0.00052
Au11 -0.00015 0.00015 0.00546
Au12 0.00019 0.00001 -0.00003

Rh22 moved by 0.00000 -0.01500 0.00000
Ge1 0.00114 -0.00114 0.00167
Ge2 0.00016 -0.00018 0.00002
Ge3 0.00015 -0.00024 0.00010
Ge4 -0.00007 0.00005 0.00005
Rh1 -0.00020 -0.00002 0.00010
Rh2 -0.00056 0.00045 0.00454
Rh3 0.00035 0.00171 -0.00100
Rh4 -0.00025 0.00024 -0.00115
Rh5 -0.00021 0.00023 0.00010
Rh6 0.00016 -0.00315 0.00010
Rh7 0.00001 -0.04940 -0.00133
Rh8 -0.00032 -0.00386 0.00039
Rh9 0.00005 -0.00239 -0.00121
Rh10 -0.00023 -0.03549 -0.00029
Rh11 -0.00041 0.00004 -0.00071
Rh12 0.00019 -0.00004 -0.00058
Rh13 -0.00017 -0.03989 0.00273
Rh14 -0.00003 -0.00232 -0.00031
Rh15 -0.00031 -0.00031 0.00018
Rh16 0.00006 -0.00043 0.00081
Rh17 -0.00001 0.00024 0.00015
Rh18 0.00041 -0.00040 0.00082
Rh19 -0.00044 -0.00027 -0.00101
Rh20 -0.00025 0.00030 -0.00113
Rh21 -0.00019 0.00067 0.00012
Rh22 0.00010 0.15159 -0.00129
Rh23 0.00015 0.00146 0.00035
Rh24 -0.00021 0.00018 0.00135
Rh25 -0.00001 0.00195 -0.00133
Rh26 0.00019 -0.01021 0.00120
Rh27 0.00036 -0.00095 -0.00043
Rh28 0.00009 -0.00022 -0.00061
Rh29 0.00006 -0.01004 0.00118
Rh30 0.00012 0.00155 -0.00061
Rh31 0.00038 0.00107 0.00022
Rh32 -0.00005 -0.00091 0.00026
Au1 0.00000 0.00002 -0.00014
Au2 0.00009 -0.00023 -0.00300
Au3 0.00003 -0.00004 -0.00129
Au4 0.00000 0.00009 -0.00252
Au5 -0.00002 -0.00011 -0.00001
Au6 0.00024 0.00049 0.00082
Au7 -0.00004 0.00000 -0.00014
Au8 -0.00002 0.00021 -0.00260
Au9 -0.00055 -0.00025 0.00081
Au10 0.00001 0.00000 -0.00054
Au11 -0.00015 0.00004 0.00511
Au12 0.00020 -0.00011 -0.00001

Rh22 moved by 0.00000 0.01500 0.00000
Ge1 0.00111 -0.00111 0.00164
Ge2 0.00018 -0.00016 0.00004
Ge3 0.00013 -0.00004 0.00004
Ge4 -0.00008 0.00011 0.00003
Rh1 -0.00021 0.00001 0.00013
Rh2 -0.00054 0.00065 0.00454
Rh3 0.00035 -0.00083 -0.00101
Rh4 -0.00025 0.00027 -0.00113
Rh5 -0.00021 0.00019 0.00012
Rh6 0.00016 0.00355 0.00013
Rh7 -0.00007 0.04946 -0.00135
Rh8 -0.00036 0.00359 0.00036
Rh9 -0.00005 0.00239 -0.00121
Rh10 -0.00029 0.03517 -0.00028
Rh11 -0.00044 0.00081 -0.00073
Rh12 0.00022 -0.00012 -0.00058
Rh13 -0.00014 0.03981 0.00274
Rh14 -0.00001 0.00237 -0.00031
Rh15 -0.00032 -0.00054 0.00019
Rh16 0.00007 0.00031 0.00079
Rh17 0.00001 0.00017 0.00010
Rh18 0.00042 -0.00043 0.00080
Rh19 -0.00045 -0.00042 -0.00103
Rh20 -0.00026 0.00021 -0.00114
Rh21 -0.00021 -0.00099 0.00011
Rh22 0.00020 -0.15190 -0.00131
Rh23 0.00012 -0.00078 0.00034
Rh24 -0.00025 0.00027 0.00139
Rh25 0.00006 -0.00200 -0.00134
Rh26 0.00012 0.01073 0.00121
Rh27 0.00038 0.00021 -0.00036
Rh28 0.00007 -0.00019 -0.00055
Rh29 0.00003 0.01035 0.00119
Rh30 0.00022 -0.00189 -0.00057
Rh31 0.00047 -0.00044 0.00018
Rh32 -0.00001 0.00097 0.00030
Au1 0.00001 0.00008 -0.00012
Au2 0.00013 0.00001 -0.00300
Au3 0.00001 0.00000 -0.00130
Au4 -0.00002 -0.00008 -0.00251
Au5 -0.00001 -0.00028 -0.00002
Au6 0.00026 0.00057 0.00082
Au7 -0.00006 -0.00001 -0.00012
Au8 -0.00008 -0.00011 -0.00259
Au9 -0.00051 -0.00024 0.00083
Au10 0.00004 -0.00006 -0.00054
Au11 -0.00013 0.00023 0.00511
Au12 0.00019 0.00014 -0.00002

Rh22 moved by 0.00061 -0.00061 -0.01498
Ge1 0.00113 -0.00113 0.00180
Ge2 0.00017 -0.00017 -0.00004
Ge3 0.00014 -0.00014 0.00034
Ge4 -0.00007 0.00007 -0.00022
Rh1 -0.00019 0.00000 0.00010
Rh2 -0.00055 0.00055 0.00423
Rh3 0.00032 0.00049 -0.00030
Rh4 -0.00025 0.00026 -0.00110
Rh5 -0.00021 0.00021 0.00045
Rh6 0.00011 0.00006 0.00000
Rh7 0.00196 -0.00196 -0.00333
Rh8 -0.00039 -0.00030 -0.00022
Rh9 0.00010 -0.00010 -0.01399
Rh10 0.00016 -0.00170 -0.03497
Rh11 -0.00041 0.00041 -0.00158
Rh12 0.00019 -0.00008 -0.00069
Rh13 0.00024 -0.00157 -0.03491
Rh14 0.00006 -0.00006 -0.01398
Rh15 -0.00036 -0.00042 0.00044
Rh16 0.00007 -0.00007 0.00031
Rh17 0.00000 0.00019 0.00010
Rh18 0.00041 -0.00041 0.00090
Rh19 -0.00049 -0.00032 -0.00030
Rh20 -0.00026 0.00025 -0.00110
Rh21 -0.00006 -0.00011 0.00000
Rh22 -0.00598 0.00598 0.19487
Rh23 0.00030 0.00039 -0.00022
Rh24 -0.00022 0.00022 0.00126
Rh25 -0.00004 0.00004 -0.01416
Rh26 0.00170 -0.00016 -0.03497
Rh27 0.00041 -0.00041 0.00100
Rh28 0.00008 -0.00019 -0.00069
Rh29 0.00157 -0.00024 -0.03491
Rh30 0.00010 -0.00010 -0.01180
Rh31 0.00042 0.00036 0.00044
Rh32 0.00003 -0.00003 0.00087
Au1 0.00000 0.00005 -0.00016
Au2 0.00010 -0.00010 -0.00311
Au3 0.00002 -0.00002 -0.00126
Au4 -0.00001 0.00001 -0.00229
Au5 -0.00001 -0.00019 0.00006
Au6 0.00025 0.00053 0.00078
Au7 -0.00005 0.00000 -0.00016
Au8 -0.00005 0.00005 -0.00267
Au9 -0.00053 -0.00025 0.00078
Au10 0.00002 -0.00002 -0.00069
Au11 -0.00013 0.00013 0.00499
Au12 0.00019 0.00001 0.00006

Rh22 moved by -0.00061 0.00061 0.01498
Ge1 0.00113 -0.00113 0.00153
Ge2 0.00017 -0.00017 0.00012
Ge3 0.00013 -0.00013 -0.00020
Ge4 -0.00008 0.00008 0.00032
Rh1 -0.00022 -0.00001 0.00014
Rh2 -0.00055 0.00055 0.00483
Rh3 0.00037 0.00039 -0.00170
Rh4 -0.00026 0.00025 -0.00118
Rh5 -0.00021 0.00021 -0.00023
Rh6 0.00021 0.00034 0.00011
Rh7 -0.00202 0.00202 0.00074
Rh8 -0.00029 0.00002 0.00105
Rh9 -0.00011 0.00011 0.01178
Rh10 -0.00069 0.00120 0.03458
Rh11 -0.00044 0.00044 0.00014
Rh12 0.00022 -0.00008 -0.00046
Rh13 -0.00054 0.00170 0.04026
Rh14 -0.00008 0.00008 0.01318
Rh15 -0.00027 -0.00043 -0.00005
Rh16 0.00005 -0.00005 0.00127
Rh17 0.00001 0.00022 0.00014
Rh18 0.00041 -0.00041 0.00072
Rh19 -0.00039 -0.00037 -0.00170
Rh20 -0.00025 0.00026 -0.00118
Rh21 -0.00034 -0.00021 0.00011
Rh22 0.00630 -0.00630 -0.19782
Rh23 -0.00002 0.00029 0.00105
Rh24 -0.00024 0.00024 0.00142
Rh25 0.00009 -0.00009 0.01177
Rh26 -0.00120 0.00069 0.03458
Rh27 0.00032 -0.00032 -0.00172
Rh28 0.00008 -0.00022 -0.00046
Rh29 -0.00170 0.00054 0.04026
Rh30 0.00025 -0.00025 0.01024
Rh31 0.00043 0.00027 -0.00005
Rh32 -0.00008 0.00008 -0.00031
Au1 0.00001 0.00005 -0.00010
Au2 0.00012 -0.00012 -0.00290
Au3 0.00001 -0.00001 -0.00134
Au4 -0.00001 0.00001 -0.00273
Au5 -0.00002 -0.00020 -0.00009
Au6 0.00024 0.00053 0.00085
Au7 -0.00005 -0.00001 -0.00010
Au8 -0.00006 0.00006 -0.00250
Au9 -0.00053 -0.00024 0.00085
Au10 0.00003 -0.00003 -0.00039
Au11 -0.00014 0.00014 0.00523
Au12 0.00020 0.00002 -0.00009

Rh24 moved by 0.00000 -0.01500 0.00000
Ge1 0.00109 -0.00110 0.00167
Ge2 0.00017 0.00018 0.00004
Ge3 0.00012 -0.02593 0.00005
Ge4 -0.00009 -0.00183 0.00004
Rh1 -0.00021 0.00216 0.00013
Rh2 -0.00054 0.00060 0.00451
Rh3 0.00037 0.00045 -0.00098
Rh4 -0.00025 0.00015 -0.00114
Rh5 -0.00021 -0.00161 0.00024
Rh6 0.00019 0.00014 0.00007
Rh7 -0.00006 0.00039 -0.00136
Rh8 -0.00035 -0.00255 0.00033
Rh9 -0.00003 0.00003 -0.00124
Rh10 -0.00027 0.00033 0.00093
Rh11 -0.00040 -0.00316 -0.00080
Rh12 0.00022 -0.04713 -0.00260
Rh13 -0.00015 -0.00007 0.00143
Rh14 -0.00002 -0.00011 -0.00025
Rh15 -0.00030 -0.04767 0.00196
Rh16 0.00006 0.00023 0.00081
Rh17 0.00005 -0.00646 0.00009
Rh18 0.00041 -0.00061 0.00084
Rh19 -0.00043 -0.00044 -0.00101
Rh20 -0.00028 0.00015 -0.00117
Rh21 -0.00022 -0.00029 0.00009
Rh22 0.00017 -0.00020 -0.00121
Rh23 0.00015 -0.00037 0.00044
Rh24 -0.00022 0.11362 0.00133
Rh25 0.00004 0.00033 -0.00130
Rh26 0.00016 0.00033 0.00090
Rh27 0.00036 -0.00144 -0.00034
Rh28 0.00007 0.01023 -0.00025
Rh29 0.00004 -0.00020 0.00145
Rh30 0.00018 -0.00102 -0.00061
Rh31 0.00040 0.01285 0.00011
Rh32 -0.00005 -0.00013 0.00027
Au1 0.00001 0.00004 -0.00013
Au2 0.00013 -0.00011 -0.00300
Au3 0.00001 0.00000 -0.00129
Au4 -0.00002 0.00002 -0.00251
Au5 -0.00001 -0.00016 -0.00002
Au6 0.00025 0.00052 0.00082
Au7 -0.00005 0.00001 -0.00013
Au8 -0.00008 0.00005 -0.00259
Au9 -0.00051 -0.00027 0.00082
Au10 0.00003 -0.00005 -0.00054
Au11 -0.00013 0.00013 0.00510
Au12 0.00019 -0.00001 0.00000

Rh24 moved by 0.00000 0.01500 0.00000
Ge1 0.00116 -0.00115 0.00164
Ge2 0.00016 -0.00052 0.00004
Ge3 0.00015 0.02566 0.00006
Ge4 -0.00006 0.00199 0.00002
Rh1 -0.00020 -0.00217 0.00016
Rh2 -0.00056 0.00050 0.00456
Rh3 0.00032 0.00044 -0.00102
Rh4 -0.00026 0.00036 -0.00115
Rh5 -0.00021 0.00204 0.00020
Rh6 0.00013 0.00026 0.00010
Rh7 0.00000 -0.00033 -0.00135
Rh8 -0.00033 0.00228 0.00040
Rh9 0.00002 -0.00003 -0.00125
Rh10 -0.00026 -0.00064 0.00090
Rh11 -0.00045 0.00401 -0.00074
Rh12 0.00019 0.04697 -0.00246
Rh13 -0.00016 -0.00001 0.00145
Rh14 -0.00002 0.00015 -0.00027
Rh15 -0.00033 0.04681 0.00214
Rh16 0.00006 -0.00035 0.00082
Rh17 -0.00004 0.00687 0.00010
Rh18 0.00041 -0.00021 0.00079
Rh19 -0.00045 -0.00026 -0.00098
Rh20 -0.00023 0.00035 -0.00112
Rh21 -0.00018 -0.00003 0.00008
Rh22 0.00013 -0.00011 -0.00120
Rh23 0.00012 0.00105 0.00044
Rh24 -0.00024 -0.11316 0.00119
Rh25 0.00002 -0.00038 -0.00130
Rh26 0.00015 0.00020 0.00091
Rh27 0.00038 0.00070 -0.00043
Rh28 0.00009 -0.01065 -0.00032
Rh29 0.00005 0.00051 0.00143
Rh30 0.00016 0.00068 -0.00060
Rh31 0.00045 -0.01221 -0.00003
Rh32 -0.00001 0.00019 0.00025
Au1 0.00000 0.00006 -0.00012
Au2 0.00009 -0.00011 -0.00302
Au3 0.00002 -0.00004 -0.00131
Au4 0.00000 0.00000 -0.00250
Au5 -0.00002 -0.00023 -0.00001
Au6 0.00025 0.00054 0.00082
Au7 -0.00005 -0.00002 -0.00013
Au8 -0.00002 0.00006 -0.00258
Au9 -0.00055 -0.00022 0.00081
Au10 0.00002 -0.00001 -0.00054
Au11 -0.00015 0.00014 0.00512
Au12 0.00020 0.00003 -0.00003

Rh24 moved by 0.00061 -0.00061 -0.01498
Ge1 0.00112 -0.00112 0.00264
Ge2 0.00016 -0.00016 0.00384
Ge3 0.00118 -0.00118 0.01676
Ge4 0.00001 -0.00001 -0.00494
Rh1 0.00009 0.00009 -0.00431
Rh2 -0.00056 0.00056 0.00351
Rh3 0.00034 0.00044 -0.00100
Rh4 -0.00023 0.00026 -0.00178
Rh5 -0.00016 0.00016 -0.02126
Rh6 0.00016 0.00018 0.00002
Rh7 -0.00005 0.00005 -0.00227
Rh8 -0.00031 -0.00026 0.00110
Rh9 0.00001 -0.00001 -0.00053
Rh10 -0.00025 -0.00012 0.00149
Rh11 -0.00028 0.00028 -0.01320
Rh12 -0.00024 -0.00215 -0.04816
Rh13 -0.00014 -0.00004 0.00131
Rh14 -0.00001 0.00001 0.00016
Rh15 -0.00086 -0.00230 -0.04975
Rh16 0.00005 -0.00005 0.00060
Rh17 -0.00009 -0.00009 -0.00431
Rh18 0.00042 -0.00042 0.00208
Rh19 -0.00044 -0.00034 -0.00100
Rh20 -0.00026 0.00023 -0.00178
Rh21 -0.00018 -0.00016 0.00002
Rh22 0.00017 -0.00017 -0.00129
Rh23 0.00026 0.00031 0.00110
Rh24 -0.00487 0.00487 0.23822
Rh25 0.00000 0.00000 -0.00151
Rh26 0.00012 0.00025 0.00149
Rh27 0.00038 -0.00038 -0.01754
Rh28 0.00215 0.00024 -0.04816
Rh29 0.00004 0.00014 0.00131
Rh30 0.00021 -0.00021 -0.00003
Rh31 0.00230 0.00086 -0.04975
Rh32 -0.00002 0.00002 0.00013
Au1 0.00001 0.00005 -0.00010
Au2 0.00010 -0.00010 -0.00310
Au3 0.00002 -0.00002 -0.00129
Au4 -0.00001 0.00001 -0.00242
Au5 -0.00001 -0.00019 0.00010
Au6 0.00024 0.00052 0.00082
Au7 -0.00005 -0.00001 -0.00010
Au8 -0.00005 0.00005 -0.00264
Au9 -0.00052 -0.00024 0.00082
Au10 0.00002 -0.00002 -0.00064
Au11 -0.00014 0.00014 0.00522
Au12 0.00019 0.00001 0.00010

Rh24 moved by -0.00061 0.00061 0.01498
Ge1 0.00113 -0.00113 0.00067
Ge2 0.00018 -0.00018 -0.00376
Ge3 -0.00092 0.00092 -0.01633
Ge4 -0.00016 0.00016 0.00445
Rh1 -0.00049 -0.00009 0.00458
Rh2 -0.00054 0.00054 0.00561
Rh3 0.00036 0.00045 -0.00099
Rh4 -0.00027 0.00025 -0.00051
Rh5 -0.00024 0.00024 0.02146
Rh6 0.00016 0.00021 0.00017
Rh7 -0.00001 0.00001 -0.00039
Rh8 -0.00038 -0.00001 -0.00035
Rh9 -0.00001 0.00001 -0.00197
Rh10 -0.00027 -0.00020 0.00034
Rh11 -0.00058 0.00058 0.01250
Rh12 0.00063 0.00177 0.04498
Rh13 -0.00017 -0.00005 0.00157
Rh14 -0.00003 0.00003 -0.00081
Rh15 0.00027 0.00169 0.05194
Rh16 0.00007 -0.00007 0.00101
Rh17 0.00009 0.00049 0.00458
Rh18 0.00041 -0.00041 -0.00049
Rh19 -0.00045 -0.00036 -0.00099
Rh20 -0.00025 0.00027 -0.00051
Rh21 -0.00021 -0.00016 0.00017
Rh22 0.00013 -0.00013 -0.00114
Rh23 0.00001 0.00038 -0.00035
Rh24 0.00443 -0.00443 -0.23562
Rh25 0.00006 -0.00006 -0.00111
Rh26 0.00020 0.00027 0.00034
Rh27 0.00034 -0.00034 0.01699
Rh28 -0.00177 -0.00063 0.04498
Rh29 0.00005 0.00017 0.00157
Rh30 0.00014 -0.00014 -0.00114
Rh31 -0.00169 -0.00027 0.05194
Rh32 -0.00004 0.00004 0.00038
Au1 0.00000 0.00004 -0.00015
Au2 0.00012 -0.00012 -0.00290
Au3 0.00001 -0.00001 -0.00131
Au4 -0.00001 0.00001 -0.00260
Au5 -0.00002 -0.00020 -0.00013
Au6 0.00025 0.00054 0.00081
Au7 -0.00004 0.00000 -0.00015
Au8 -0.00006 0.00006 -0.00253
Au9 -0.00054 -0.00025 0.00081
Au10 0.00003 -0.00003 -0.00044
Au11 -0.00014 0.00014 0.00500
Au12 0.00020 0.00002 -0.00013

Rh25 moved by 0.00000 -0.01500 0.00000
Ge1 0.00113 -0.00110 0.00166
Ge2 0.00016 -0.00017 0.00004
Ge3 0.00014 0.00002 0.00007
Ge4 -0.00007 0.00012 0.00004
Rh1 -0.00021 0.00001 0.00013
Rh2 -0.00055 0.00078 0.00453
Rh3 0.00034 -0.00353 -0.00098
Rh4 -0.00023 0.00030 -0.00113
Rh5 -0.00023 0.00027 0.00010
Rh6 0.00016 -0.03216 0.00126
Rh7 0.00000 -0.00234 -0.00138
Rh8 -0.00034 0.00014 0.00037
Rh9 0.00009 -0.05178 -0.00123
Rh10 -0.00025 -0.00434 0.00091
Rh11 -0.00041 0.00061 -0.00070
Rh12 0.00022 -0.00026 -0.00058
Rh13 -0.00014 -0.03671 0.00021
Rh14 -0.00002 -0.00100 -0.00027
Rh15 -0.00033 -0.00065 0.00017
Rh16 0.00008 -0.00345 0.00089
Rh17 0.00000 0.00013 0.00013
Rh18 0.00040 -0.00042 0.00082
Rh19 -0.00043 0.00048 -0.00098
Rh20 -0.00026 0.00022 -0.00115
Rh21 -0.00019 -0.01171 -0.00012
Rh22 0.00012 0.00182 -0.00125
Rh23 0.00010 0.00068 0.00040
Rh24 -0.00022 0.00058 0.00138
Rh25 -0.00006 0.15048 -0.00128
Rh26 0.00016 0.00238 0.00090
Rh27 0.00040 0.00024 -0.00037
Rh28 0.00008 -0.00023 -0.00057
Rh29 0.00003 -0.01115 0.00170
Rh30 0.00018 -0.00038 -0.00064
Rh31 0.00039 -0.00047 0.00019
Rh32 -0.00005 0.00293 0.00022
Au1 0.00000 0.00022 -0.00013
Au2 0.00008 -0.00023 -0.00301
Au3 0.00002 -0.00009 -0.00130
Au4 0.00000 -0.00013 -0.00251
Au5 -0.00001 -0.00032 -0.00002
Au6 0.00025 0.00065 0.00082
Au7 -0.00004 -0.00016 -0.00013
Au8 -0.00003 -0.00041 -0.00258
Au9 -0.00053 -0.00029 0.00082
Au10 0.00003 0.00002 -0.00054
Au11 -0.00015 0.00027 0.00511
Au12 0.00020 0.00013 -0.00002

Rh25 moved by 0.00000 0.01500 0.00000
Ge1 0.00112 -0.00116 0.00166
Ge2 0.00018 -0.00017 0.00003
Ge3 0.00013 -0.00029 0.00008
Ge4 -0.00009 0.00004 0.00005
Rh1 -0.00020 -0.00002 0.00011
Rh2 -0.00055 0.00032 0.00453
Rh3 0.00035 0.00441 -0.00095
Rh4 -0.00027 0.00021 -0.00114
Rh5 -0.00019 0.00016 0.00012
Rh6 0.00016 0.03256 0.00129
Rh7 -0.00006 0.00240 -0.00144
Rh8 -0.00034 -0.00041 0.00038
Rh9 -0.00008 0.05178 -0.00128
Rh10 -0.00027 0.00403 0.00092
Rh11 -0.00044 0.00024 -0.00071
Rh12 0.00019 0.00010 -0.00055
Rh13 -0.00017 0.03662 0.00025
Rh14 -0.00002 0.00105 -0.00026
Rh15 -0.00031 -0.00020 0.00018
Rh16 0.00004 0.00333 0.00084
Rh17 0.00001 0.00029 0.00012
Rh18 0.00042 -0.00040 0.00081
Rh19 -0.00045 -0.00117 -0.00098
Rh20 -0.00025 0.00029 -0.00114
Rh21 -0.00020 0.01139 -0.00013
Rh22 0.00019 -0.00213 -0.00121
Rh23 0.00017 0.00000 0.00038
Rh24 -0.00024 -0.00013 0.00134
Rh25 0.00011 -0.15053 -0.00129
Rh26 0.00015 -0.00186 0.00090
Rh27 0.00034 -0.00099 -0.00036
Rh28 0.00008 -0.00019 -0.00059
Rh29 0.00005 0.01146 0.00172
Rh30 0.00016 0.00004 -0.00064
Rh31 0.00046 0.00110 0.00019
Rh32 -0.00001 -0.00287 0.00023
Au1 0.00001 -0.00012 -0.00012
Au2 0.00014 0.00001 -0.00302
Au3 0.00002 0.00005 -0.00131
Au4 -0.00002 0.00014 -0.00251
Au5 -0.00001 -0.00008 -0.00001
Au6 0.00024 0.00040 0.00082
Au7 -0.00006 0.00015 -0.00013
Au8 -0.00007 0.00052 -0.00257
Au9 -0.00052 -0.00020 0.00082
Au10 0.00003 -0.00007 -0.00054
Au11 -0.00012 0.00000 0.00511
Au12 0.00019 -0.00010 -0.00001

Rh25 moved by 0.00061 -0.00061 -0.01498
Ge1 0.00112 -0.00112 0.00156
Ge2 0.00017 -0.00017 0.00006
Ge3 0.00013 -0.00013 0.00014
Ge4 -0.00008 0.00008 0.00022
Rh1 -0.00021 -0.00001 0.00008
Rh2 -0.00056 0.00056 0.00477
Rh3 0.00032 0.00026 -0.00132
Rh4 -0.00025 0.00024 -0.00111
Rh5 -0.00022 0.00022 -0.00015
Rh6 0.00063 -0.00104 -0.03238
Rh7 0.00007 -0.00007 -0.01445
Rh8 -0.00036 -0.00011 0.00152
Rh9 0.00208 -0.00208 -0.00056
Rh10 -0.00035 -0.00034 0.00052
Rh11 -0.00043 0.00043 -0.00056
Rh12 0.00022 -0.00008 -0.00050
Rh13 0.00029 -0.00163 -0.03578
Rh14 0.00003 -0.00003 -0.00167
Rh15 -0.00029 -0.00044 0.00030
Rh16 0.00018 -0.00018 -0.01207
Rh17 0.00001 0.00021 0.00008
Rh18 0.00041 -0.00041 0.00082
Rh19 -0.00026 -0.00032 -0.00132
Rh20 -0.00024 0.00025 -0.00111
Rh21 0.00104 -0.00063 -0.03238
Rh22 0.00007 -0.00007 -0.01438
Rh23 0.00011 0.00036 0.00152
Rh24 -0.00024 0.00024 0.00116
Rh25 -0.00606 0.00606 0.18866
Rh26 0.00034 0.00035 0.00052
Rh27 0.00034 -0.00034 -0.00193
Rh28 0.00008 -0.00022 -0.00050
Rh29 0.00163 -0.00029 -0.03578
Rh30 0.00018 -0.00018 0.00121
Rh31 0.00044 0.00029 0.00030
Rh32 -0.00017 0.00017 -0.01249
Au1 0.00001 0.00005 0.00002
Au2 0.00011 -0.00011 -0.00222
Au3 0.00002 -0.00002 -0.00157
Au4 0.00000 0.00000 -0.00276
Au5 -0.00001 -0.00020 0.00000
Au6 0.00025 0.00053 0.00086
Au7 -0.00005 -0.00001 0.00002
Au8 -0.00003 0.00003 -0.00299
Au9 -0.00053 -0.00025 0.00086
Au10 0.00003 -0.00003 -0.00033
Au11 -0.00014 0.00014 0.00511
Au12 0.00020 0.00001 0.00000

Rh25 moved by -0.00061 0.00061 0.01498
Ge1 0.00113 -0.00113 0.00176
Ge2 0.00017 -0.00017 0.00001
Ge3 0.00014 -0.00014 0.00002
Ge4 -0.00008 0.00008 -0.00013
Rh1 -0.00020 0.00000 0.00017
Rh2 -0.00054 0.00054 0.00431
Rh3 0.00037 0.00063 -0.00069
Rh4 -0.00025 0.00026 -0.00116
Rh5 -0.00021 0.00021 0.00037
Rh6 -0.00031 0.00162 0.03487
Rh7 -0.00011 0.00011 0.01148
Rh8 -0.00032 -0.00016 -0.00078
Rh9 -0.00208 0.00208 -0.00197
Rh10 -0.00017 0.00002 0.00139
Rh11 -0.00042 0.00042 -0.00083
Rh12 0.00020 -0.00008 -0.00066
Rh13 -0.00062 0.00135 0.03636
Rh14 -0.00007 0.00007 0.00109
Rh15 -0.00035 -0.00041 0.00007
Rh16 -0.00007 0.00007 0.01401
Rh17 0.00000 0.00020 0.00017
Rh18 0.00041 -0.00041 0.00078
Rh19 -0.00063 -0.00037 -0.00069
Rh20 -0.00026 0.00025 -0.00116
Rh21 -0.00162 0.00031 0.03487
Rh22 0.00024 -0.00024 0.01156
Rh23 0.00016 0.00032 -0.00078
Rh24 -0.00021 0.00021 0.00155
Rh25 0.00611 -0.00611 -0.19115
Rh26 -0.00002 0.00017 0.00139
Rh27 0.00040 -0.00040 0.00120
Rh28 0.00008 -0.00020 -0.00066
Rh29 -0.00135 0.00062 0.03636
Rh30 0.00016 -0.00016 -0.00241
Rh31 0.00041 0.00035 0.00007
Rh32 0.00011 -0.00011 0.01313
Au1 0.00000 0.00005 -0.00029
Au2 0.00011 -0.00011 -0.00380
Au3 0.00002 -0.00002 -0.00102
Au4 -0.00001 0.00001 -0.00226
Au5 -0.00001 -0.00019 -0.00002
Au6 0.00024 0.00052 0.00076
Au7 -0.00005 0.00000 -0.00029
Au8 -0.00007 0.00007 -0.00216
Au9 -0.00052 -0.00024 0.00076
Au10 0.00003 -0.00003 -0.00075
Au11 -0.00013 0.00013 0.00513
Au12 0.00019 0.00001 -0.00002

Rh27 moved by 0.00000 -0.01500 0.00000
Ge1 0.00112 -0.00109 0.00165
Ge2 0.00019 -0.00013 0.00003
Ge3 0.00014 -0.00082 -0.00002
Ge4 -0.00007 0.00042 0.00003
Rh1 -0.00018 -0.00009 0.00017
Rh2 -0.00056 0.00067 0.00454
Rh3 0.00035 0.00016 -0.00098
Rh4 -0.00025 0.00028 -0.00113
Rh5 -0.00019 -0.00089 0.00011
Rh6 0.00010 0.00006 0.00010
Rh7 0.00001 0.00000 -0.00128
Rh8 -0.00035 -0.04234 0.00177
Rh9 0.00006 -0.00026 -0.00124
Rh10 -0.00028 -0.00399 0.00094
Rh11 -0.00043 -0.05582 -0.00063
Rh12 0.00020 -0.00274 -0.00064
Rh13 -0.00020 0.00032 0.00139
Rh14 0.00002 -0.00123 -0.00031
Rh15 -0.00028 -0.03806 -0.00114
Rh16 0.00005 -0.00004 0.00082
Rh17 -0.00001 0.00055 0.00013
Rh18 0.00035 -0.00037 0.00077
Rh19 -0.00043 -0.00001 -0.00102
Rh20 -0.00026 0.00015 -0.00114
Rh21 -0.00023 -0.00051 0.00010
Rh22 0.00014 -0.00073 -0.00121
Rh23 0.00018 -0.00774 0.00010
Rh24 -0.00024 -0.00085 0.00146
Rh25 0.00005 0.00059 -0.00132
Rh26 0.00017 0.00114 0.00090
Rh27 0.00027 0.15794 -0.00044
Rh28 0.00007 0.00005 -0.00057
Rh29 0.00004 0.00038 0.00146
Rh30 0.00015 0.00123 -0.00058
Rh31 0.00045 -0.00657 0.00040
Rh32 0.00001 0.00011 0.00026
Au1 0.00001 0.00005 -0.00013
Au2 0.00011 -0.00016 -0.00301
Au3 0.00001 -0.00001 -0.00129
Au4 -0.00003 -0.00002 -0.00251
Au5 0.00000 -0.00023 -0.00002
Au6 0.00025 0.00061 0.00083
Au7 -0.00005 0.00000 -0.00013
Au8 -0.00005 0.00008 -0.00261
Au9 -0.00053 -0.00028 0.00083
Au10 0.00003 -0.00005 -0.00055
Au11 -0.00012 0.00017 0.00511
Au12 0.00019 0.00003 0.00000

Rh27 moved by 0.00000 0.01500 0.00000
Ge1 0.00113 -0.00116 0.00166
Ge2 0.00014 -0.00021 0.00000
Ge3 0.00014 0.00054 0.00004
Ge4 -0.00009 -0.00027 0.00006
Rh1 -0.00023 0.00008 0.00013
Rh2 -0.00054 0.00043 0.00454
Rh3 0.00034 0.00073 -0.00100
Rh4 -0.00026 0.00023 -0.00115
Rh5 -0.00024 0.00132 0.00007
Rh6 0.00022 0.00033 0.00014
Rh7 -0.00007 0.00006 -0.00134
Rh8 -0.00034 0.04207 0.00180
Rh9 -0.00006 0.00026 -0.00126
Rh10 -0.00024 0.00368 0.00090
Rh11 -0.00042 0.05667 -0.00055
Rh12 0.00022 0.00258 -0.00058
Rh13 -0.00011 -0.00041 0.00145
Rh14 -0.00006 0.00127 -0.00028
Rh15 -0.00036 0.03720 -0.00111
Rh16 0.00007 -0.00008 0.00080
Rh17 0.00001 -0.00014 0.00014
Rh18 0.00047 -0.00046 0.00085
Rh19 -0.00045 -0.00068 -0.00098
Rh20 -0.00025 0.00036 -0.00114
Rh21 -0.00016 0.00019 0.00009
Rh22 0.00017 0.00042 -0.00117
Rh23 0.00009 0.00843 0.00011
Rh24 -0.00021 0.00130 0.00142
Rh25 0.00000 -0.00064 -0.00133
Rh26 0.00014 -0.00062 0.00095
Rh27 0.00048 -0.15869 -0.00051
Rh28 0.00009 -0.00046 -0.00062
Rh29 0.00005 -0.00007 0.00141
Rh30 0.00020 -0.00158 -0.00064
Rh31 0.00041 0.00721 0.00035
Rh32 -0.00007 -0.00006 0.00024
Au1 0.00000 0.00005 -0.00012
Au2 0.00011 -0.00006 -0.00300
Au3 0.00003 -0.00003 -0.00131
Au4 0.00001 0.00004 -0.00251
Au5 -0.00002 -0.00016 -0.00001
Au6 0.00024 0.00045 0.00081
Au7 -0.00005 -0.00001 -0.00013
Au8 -0.00006 0.00002 -0.00257
Au9 -0.00053 -0.00022 0.00080
Au10 0.00002 -0.00001 -0.00053
Au11 -0.00016 0.00011 0.00511
Au12 0.00020 -0.00001 -0.00003

Rh27 moved by 0.00061 -0.00061 -0.01498
Ge1 0.00113 -0.00113 0.00150
Ge2 0.00017 -0.00017 -0.00024
Ge3 0.00015 -0.00015 -0.00409
Ge4 -0.00009 0.00009 0.00177
Rh1 -0.00021 0.00000 0.00080
Rh2 -0.00057 0.00057 0.00471
Rh3 0.00033 0.00042 -0.00089
Rh4 -0.00023 0.00026 -0.00135
Rh5 -0.00018 0.00018 0.00124
Rh6 0.00016 0.00019 0.00007
Rh7 -0.00005 0.00005 -0.00205
Rh8 -0.00005 -0.00176 -0.03767
Rh9 0.00001 -0.00001 -0.00067
Rh10 -0.00029 -0.00029 0.00052
Rh11 0.00188 -0.00188 0.00163
Rh12 0.00021 -0.00021 -0.00531
Rh13 -0.00018 -0.00004 0.00233
Rh14 0.00006 -0.00006 -0.01057
Rh15 -0.00002 -0.00206 -0.03353
Rh16 0.00006 -0.00006 0.00132
Rh17 0.00000 0.00021 0.00080
Rh18 0.00040 -0.00040 0.00110
Rh19 -0.00042 -0.00033 -0.00089
Rh20 -0.00026 0.00023 -0.00135
Rh21 -0.00019 -0.00016 0.00007
Rh22 0.00021 -0.00021 0.00015
Rh23 0.00176 0.00005 -0.03767
Rh24 -0.00022 0.00022 -0.01607
Rh25 0.00001 -0.00001 -0.00289
Rh26 0.00029 0.00029 0.00052
Rh27 -0.00605 0.00605 0.19137
Rh28 0.00021 -0.00021 -0.00531
Rh29 0.00004 0.00018 0.00233
Rh30 0.00009 -0.00009 -0.01436
Rh31 0.00206 0.00002 -0.03353
Rh32 -0.00003 0.00003 -0.00055
Au1 0.00001 0.00005 -0.00014
Au2 0.00012 -0.00012 -0.00310
Au3 0.00002 -0.00002 -0.00125
Au4 -0.00001 0.00001 -0.00242
Au5 -0.00001 -0.00020 -0.00001
Au6 0.00025 0.00053 0.00083
Au7 -0.00005 -0.00001 -0.00014
Au8 -0.00006 0.00006 -0.00246
Au9 -0.00053 -0.00025 0.00083
Au10 0.00003 -0.00003 -0.00050
Au11 -0.00014 0.00014 0.00511
Au12 0.00020 0.00001 -0.00001

Rh27 moved by -0.00061 0.00061 0.01498
Ge1 0.00113 -0.00113 0.00181
Ge2 0.00017 -0.00017 0.00031
Ge3 0.00013 -0.00013 0.00384
Ge4 -0.00007 0.00007 -0.00162
Rh1 -0.00020 -0.00001 -0.00058
Rh2 -0.00053 0.00053 0.00436
Rh3 0.00037 0.00046 -0.00114
Rh4 -0.00028 0.00025 -0.00093
Rh5 -0.00025 0.00025 -0.00108
Rh6 0.00016 0.00021 0.00010
Rh7 -0.00001 0.00001 -0.00070
Rh8 -0.00062 0.00172 0.04060
Rh9 -0.00001 0.00001 -0.00185
Rh10 -0.00024 -0.00001 0.00127
Rh11 -0.00272 0.00272 -0.00289
Rh12 0.00020 0.00006 0.00420
Rh13 -0.00013 -0.00005 0.00059
Rh14 -0.00011 0.00011 0.01034
Rh15 -0.00064 0.00100 0.03183
Rh16 0.00006 -0.00006 0.00036
Rh17 0.00001 0.00020 -0.00058
Rh18 0.00042 -0.00042 0.00054
Rh19 -0.00046 -0.00037 -0.00114
Rh20 -0.00025 0.00028 -0.00093
Rh21 -0.00021 -0.00016 0.00010
Rh22 0.00010 -0.00010 -0.00257
Rh23 -0.00172 0.00062 0.04060
Rh24 -0.00022 0.00022 0.01845
Rh25 0.00005 -0.00005 0.00024
Rh26 0.00001 0.00024 0.00127
Rh27 0.00681 -0.00681 -0.19229
Rh28 -0.00006 -0.00020 0.00420
Rh29 0.00005 0.00013 0.00059
Rh30 0.00024 -0.00024 0.01344
Rh31 -0.00100 0.00064 0.03183
Rh32 -0.00004 0.00004 0.00111
Au1 0.00000 0.00005 -0.00011
Au2 0.00010 -0.00010 -0.00291
Au3 0.00002 -0.00002 -0.00136
Au4 -0.00001 0.00001 -0.00259
Au5 -0.00001 -0.00020 -0.00001
Au6 0.00025 0.00053 0.00080
Au7 -0.00005 0.00000 -0.00011
Au8 -0.00004 0.00004 -0.00273
Au9 -0.00053 -0.00025 0.00080
Au10 0.00003 -0.00003 -0.00058
Au11 -0.00014 0.00014 0.00512
Au12 0.00020 0.00001 -0.00001

Rh30 moved by 0.00000 -0.01500 0.00000
Ge1 0.00112 -0.00113 0.00167
Ge2 0.00018 -0.00022 0.00005
Ge3 0.00013 -0.00001 0.00004
Ge4 -0.00008 0.00004 0.00003
Rh1 -0.00018 -0.00004 0.00010
Rh2 -0.00056 0.00051 0.00451
Rh3 0.00033 0.00026 -0.00099
Rh4 -0.00025 0.00033 -0.00116
Rh5 -0.00019 0.00044 0.00015
Rh6 0.00007 0.00069 0.00007
Rh7 -0.00001 -0.00285 -0.00129
Rh8 -0.00032 -0.03708 -0.00086
Rh9 0.00004 -0.00094 -0.00126
Rh10 -0.00027 -0.03308 0.00210
Rh11 -0.00042 -0.00271 -0.00075
Rh12 0.00021 0.00062 -0.00057
Rh13 -0.00013 -0.00397 0.00149
Rh14 0.00004 -0.04957 -0.00023
Rh15 -0.00032 -0.00348 0.00016
Rh16 0.00009 -0.00014 0.00083
Rh17 -0.00004 0.00008 0.00011
Rh18 0.00038 -0.00037 0.00083
Rh19 -0.00042 -0.00048 -0.00103
Rh20 -0.00025 0.00022 -0.00114
Rh21 -0.00022 0.00063 0.00009
Rh22 0.00010 0.00157 -0.00123
Rh23 0.00011 -0.01036 0.00060
Rh24 -0.00022 -0.00062 0.00134
Rh25 0.00004 -0.00024 -0.00131
Rh26 0.00016 -0.01082 0.00065
Rh27 0.00034 0.00104 -0.00036
Rh28 0.00007 -0.00046 -0.00054
Rh29 0.00005 0.00136 0.00147
Rh30 0.00015 0.14865 -0.00058
Rh31 0.00044 0.00174 0.00019
Rh32 -0.00001 0.00011 0.00030
Au1 0.00001 0.00002 -0.00012
Au2 0.00011 -0.00006 -0.00301
Au3 0.00002 0.00003 -0.00131
Au4 -0.00001 0.00002 -0.00249
Au5 -0.00002 -0.00018 -0.00002
Au6 0.00024 0.00052 0.00082
Au7 -0.00005 0.00003 -0.00012
Au8 -0.00005 0.00009 -0.00259
Au9 -0.00053 -0.00026 0.00083
Au10 0.00002 -0.00008 -0.00054
Au11 -0.00013 0.00012 0.00512
Au12 0.00020 0.00002 -0.00002

Rh30 moved by 0.00000 0.01500 0.00000
Ge1 0.00113 -0.00112 0.00166
Ge2 0.00016 -0.00012 0.00004
Ge3 0.00014 -0.00026 0.00010
Ge4 -0.00008 0.00011 0.00005
Rh1 -0.00023 0.00003 0.00012
Rh2 -0.00054 0.00059 0.00455
Rh3 0.00036 0.00062 -0.00096
Rh4 -0.00026 0.00018 -0.00112
Rh5 -0.00023 -0.00002 0.00013
Rh6 0.00025 -0.00030 0.00010
Rh7 -0.00005 0.00291 -0.00129
Rh8 -0.00037 0.03681 -0.00087
Rh9 -0.00004 0.00094 -0.00123
Rh10 -0.00026 0.03277 0.00215
Rh11 -0.00043 0.00357 -0.00076
Rh12 0.00021 -0.00077 -0.00057
Rh13 -0.00018 0.00388 0.00145
Rh14 -0.00008 0.04962 -0.00030
Rh15 -0.00031 0.00263 0.00020
Rh16 0.00004 0.00001 0.00079
Rh17 0.00004 0.00034 0.00011
Rh18 0.00044 -0.00046 0.00080
Rh19 -0.00046 -0.00022 -0.00100
Rh20 -0.00026 0.00029 -0.00114
Rh21 -0.00017 -0.00095 0.00005
Rh22 0.00020 -0.00188 -0.00124
Rh23 0.00016 0.01105 0.00065
Rh24 -0.00024 0.00107 0.00134
Rh25 0.00001 0.00018 -0.00131
Rh26 0.00015 0.01135 0.00069
Rh27 0.00040 -0.00178 -0.00040
Rh28 0.00008 0.00004 -0.00059
Rh29 0.00004 -0.00105 0.00148
Rh30 0.00019 -0.14900 -0.00057
Rh31 0.00042 -0.00110 0.00014
Rh32 -0.00005 -0.00005 0.00025
Au1 0.00000 0.00008 -0.00014
Au2 0.00011 -0.00016 -0.00300
Au3 0.00002 -0.00007 -0.00129
Au4 0.00000 -0.00001 -0.00252
Au5 -0.00001 -0.00021 -0.00002
Au6 0.00025 0.00054 0.00082
Au7 -0.00005 -0.00004 -0.00014
Au8 -0.00006 0.00001 -0.00259
Au9 -0.00052 -0.00024 0.00081
Au10 0.00003 0.00002 -0.00055
Au11 -0.00014 0.00015 0.00510
Au12 0.00019 0.00000 -0.00001

Rh30 moved by 0.00061 -0.00061 -0.01498
Ge1 0.00113 -0.00113 0.00178
Ge2 0.00017 -0.00017 0.00026
Ge3 0.00014 -0.00014 -0.00054
Ge4 -0.00007 0.00007 -0.00034
Rh1 -0.00023 -0.00002 -0.00003
Rh2 -0.00055 0.00055 0.00456
Rh3 0.00035 0.00042 -0.00077
Rh4 -0.00027 0.00025 -0.00117
Rh5 -0.00023 0.00023 -0.00023
Rh6 0.00013 0.00021 0.00091
Rh7 0.00008 -0.00008 -0.01504
Rh8 0.00007 -0.00175 -0.03690
Rh9 0.00004 -0.00004 -0.00260
Rh10 0.00019 -0.00139 -0.03251
Rh11 -0.00030 0.00030 -0.01178
Rh12 0.00023 -0.00004 0.00090
Rh13 -0.00022 -0.00021 0.00092
Rh14 0.00199 -0.00199 -0.00107
Rh15 -0.00037 -0.00056 -0.00067
Rh16 0.00006 -0.00006 0.00135
Rh17 0.00002 0.00023 -0.00003
Rh18 0.00043 -0.00043 0.00060
Rh19 -0.00042 -0.00035 -0.00077
Rh20 -0.00025 0.00027 -0.00117
Rh21 -0.00021 -0.00013 0.00091
Rh22 0.00009 -0.00009 -0.01210
Rh23 0.00175 -0.00007 -0.03690
Rh24 -0.00019 0.00019 0.00193
Rh25 0.00004 -0.00004 0.00048
Rh26 0.00139 -0.00019 -0.03251
Rh27 0.00029 -0.00029 -0.01438
Rh28 0.00004 -0.00023 0.00090
Rh29 0.00021 0.00022 0.00092
Rh30 -0.00584 0.00584 0.19081
Rh31 0.00056 0.00037 -0.00067
Rh32 -0.00004 0.00004 -0.00153
Au1 0.00001 0.00005 -0.00016
Au2 0.00010 -0.00010 -0.00315
Au3 0.00002 -0.00002 -0.00124
Au4 0.00000 0.00000 -0.00244
Au5 -0.00002 -0.00020 0.00003
Au6 0.00024 0.00053 0.00075
Au7 -0.00005 -0.00001 -0.00016
Au8 -0.00005 0.00005 -0.00256
Au9 -0.00053 -0.00024 0.00075
Au10 0.00003 -0.00003 -0.00056
Au11 -0.00014 0.00014 0.00514
Au12 0.00020 0.00002 0.00003

Rh30 moved by -0.00061 0.00061 0.01498
Ge1 0.00112 -0.00112 0.00154
Ge2 0.00017 -0.00017 -0.00019
Ge3 0.00014 -0.00014 0.00075
Ge4 -0.00008 0.00008 0.00040
Rh1 -0.00018 0.00001 0.00028
Rh2 -0.00056 0.00056 0.00451
Rh3 0.00034 0.00046 -0.00122
Rh4 -0.00023 0.00025 -0.00110
Rh5 -0.00019 0.00019 0.00046
Rh6 0.00019 0.00019 -0.00072
Rh7 -0.00015 0.00015 0.01262
Rh8 -0.00076 0.00129 0.03528
Rh9 -0.00004 0.00004 0.00008
Rh10 -0.00071 0.00126 0.03663
Rh11 -0.00053 0.00053 0.01005
Rh12 0.00019 -0.00011 -0.00205
Rh13 -0.00009 0.00013 0.00192
Rh14 -0.00203 0.00203 0.00066
Rh15 -0.00026 -0.00030 0.00106
Rh16 0.00007 -0.00007 0.00030
Rh17 -0.00001 0.00018 0.00028
Rh18 0.00039 -0.00039 0.00102
Rh19 -0.00046 -0.00034 -0.00122
Rh20 -0.00025 0.00023 -0.00110
Rh21 -0.00019 -0.00019 -0.00072
Rh22 0.00020 -0.00020 0.00995
Rh23 -0.00129 0.00076 0.03528
Rh24 -0.00027 0.00027 0.00082
Rh25 0.00002 -0.00002 -0.00313
Rh26 -0.00126 0.00071 0.03663
Rh27 0.00046 -0.00046 0.01343
Rh28 0.00011 -0.00019 -0.00205
Rh29 -0.00013 0.00009 0.00192
Rh30 0.00617 -0.00617 -0.19201
Rh31 0.00030 0.00026 0.00106
Rh32 -0.00002 0.00002 0.00202
Au1 0.00001 0.00005 -0.00010
Au2 0.00012 -0.00012 -0.00286
Au3 0.00002 -0.00002 -0.00136
Au4 -0.00002 0.00002 -0.00258
Au5 0.00000 -0.00019 -0.00005
Au6 0.00025 0.00053 0.00088
Au7 -0.00005 -0.00001 -0.00010
Au8 -0.00005 0.00005 -0.00261
Au9 -0.00053 -0.00025 0.00088
Au10 0.00003 -0.00003 -0.00052
Au11 -0.00013 0.00013 0.00507
Au12 0.00019 0.00000 -0.00005

Rh32 moved by 0.00000 -0.01500 0.00000
Ge1 0.00113 -0.00115 0.00166
Ge2 0.00018 -0.00018 0.00004
Ge3 0.00014 -0.00016 0.00008
Ge4 -0.00008 0.00003 0.00005
Rh1 -0.00018 0.00000 0.00013
Rh2 -0.00055 0.00075 0.00454
Rh3 0.00034 -0.04764 0.00041
Rh4 -0.00025 0.00022 -0.00115
Rh5 -0.00022 0.00028 0.00011
Rh6 0.00015 -0.03620 -0.00131
Rh7 -0.00003 -0.00032 -0.00140
Rh8 -0.00034 -0.00036 0.00035
Rh9 0.00003 -0.00360 -0.00123
Rh10 -0.00027 0.00095 0.00094
Rh11 -0.00044 0.00070 -0.00069
Rh12 0.00021 -0.00005 -0.00057
Rh13 -0.00015 -0.00323 0.00151
Rh14 0.00000 -0.00030 -0.00028
Rh15 -0.00030 -0.00068 0.00020
Rh16 0.00006 -0.05214 0.00086
Rh17 -0.00003 0.00024 0.00012
Rh18 0.00042 -0.00043 0.00081
Rh19 -0.00041 -0.01304 -0.00138
Rh20 -0.00026 0.00032 -0.00112
Rh21 -0.00018 -0.00748 0.00029
Rh22 0.00013 -0.00109 -0.00133
Rh23 0.00009 -0.00001 0.00036
Rh24 -0.00025 0.00007 0.00136
Rh25 0.00000 0.00288 -0.00115
Rh26 0.00016 0.00056 0.00096
Rh27 0.00041 -0.00029 -0.00036
Rh28 0.00008 -0.00023 -0.00059
Rh29 0.00005 0.00095 0.00144
Rh30 0.00019 -0.00009 -0.00059
Rh31 0.00042 0.00091 0.00017
Rh32 -0.00007 0.15986 0.00019
Au1 0.00001 -0.00012 -0.00013
Au2 0.00012 -0.00034 -0.00299
Au3 0.00002 0.00045 -0.00130
Au4 -0.00001 0.00004 -0.00252
Au5 -0.00001 -0.00091 -0.00002
Au6 0.00024 0.00059 0.00083
Au7 -0.00005 0.00027 -0.00013
Au8 -0.00007 0.00054 -0.00257
Au9 -0.00052 -0.00041 0.00081
Au10 0.00003 -0.00057 -0.00053
Au11 -0.00013 0.00007 0.00511
Au12 0.00019 0.00035 0.00000

Rh32 moved by 0.00000 0.01500 0.00000
Ge1 0.00112 -0.00110 0.00168
Ge2 0.00016 -0.00016 0.00004
Ge3 0.00013 -0.00011 0.00006
Ge4 -0.00008 0.00012 0.00004
Rh1 -0.00023 -0.00001 0.00011
Rh2 -0.00055 0.00035 0.00450
Rh3 0.00035 0.04853 0.00044
Rh4 -0.00025 0.00029 -0.00113
Rh5 -0.00021 0.00015 0.00013
Rh6 0.00018 0.03659 -0.00127
Rh7 -0.00003 0.00038 -0.00141
Rh8 -0.00034 0.00008 0.00036
Rh9 -0.00003 0.00360 -0.00120
Rh10 -0.00025 -0.00126 0.00097
Rh11 -0.00041 0.00015 -0.00071
Rh12 0.00020 -0.00011 -0.00058
Rh13 -0.00016 0.00314 0.00149
Rh14 -0.00005 0.00034 -0.00029
Rh15 -0.00033 -0.00018 0.00016
Rh16 0.00007 0.05202 0.00086
Rh17 0.00003 0.00017 0.00011
Rh18 0.00040 -0.00039 0.00082
Rh19 -0.00047 0.01234 -0.00131
Rh20 -0.00025 0.00019 -0.00117
Rh21 -0.00022 0.00716 0.00025
Rh22 0.00018 0.00078 -0.00129
Rh23 0.00018 0.00069 0.00037
Rh24 -0.00021 0.00039 0.00136
Rh25 0.00005 -0.00293 -0.00120
Rh26 0.00015 -0.00004 0.00094
Rh27 0.00033 -0.00045 -0.00034
Rh28 0.00008 -0.00018 -0.00056
Rh29 0.00004 -0.00064 0.00145
Rh30 0.00015 -0.00025 -0.00060
Rh31 0.00043 -0.00028 0.00021
Rh32 0.00000 -0.15979 0.00015
Au1 0.00000 0.00022 -0.00014
Au2 0.00010 0.00012 -0.00297
Au3 0.00002 -0.00048 -0.00130
Au4 0.00000 -0.00002 -0.00251
Au5 -0.00001 0.00051 0.00000
Au6 0.00026 0.00046 0.00082
Au7 -0.00005 -0.00028 -0.00012
Au8 -0.00004 -0.00044 -0.00261
Au9 -0.00053 -0.00008 0.00084
Au10 0.00003 0.00051 -0.00053
Au11 -0.00014 0.00020 0.00509
Au12 0.00020 -0.00032 -0.00001

Rh32 moved by 0.00061 -0.00061 -0.01498
Ge1 0.00112 -0.00112 0.00148
Ge2 0.00018 -0.00018 -0.00007
Ge3 0.00014 -0.00014 0.00014
Ge4 -0.00008 0.00008 -0.00008
Rh1 -0.00020 0.00002 0.00017
Rh2 -0.00056 0.00056 0.00537
Rh3 0.00085 -0.00145 -0.04889
Rh4 -0.00025 0.00025 -0.00112
Rh5 -0.00020 0.00020 0.00023
Rh6 0.00044 -0.00140 -0.03629
Rh7 -0.00003 0.00003 -0.00205
Rh8 -0.00033 -0.00017 0.00048
Rh9 0.00015 -0.00015 -0.01456
Rh10 -0.00026 -0.00012 0.00215
Rh11 -0.00044 0.00044 0.00026
Rh12 0.00022 -0.00008 -0.00061
Rh13 -0.00019 -0.00018 0.00151
Rh14 -0.00002 0.00002 -0.00003
Rh15 -0.00033 -0.00044 0.00015
Rh16 0.00215 -0.00215 0.00492
Rh17 -0.00002 0.00020 0.00017
Rh18 0.00041 -0.00041 0.00078
Rh19 0.00145 -0.00085 -0.04889
Rh20 -0.00025 0.00025 -0.00112
Rh21 0.00140 -0.00044 -0.03629
Rh22 0.00020 -0.00020 -0.00070
Rh23 0.00017 0.00033 0.00048
Rh24 -0.00023 0.00023 0.00125
Rh25 -0.00008 0.00008 -0.01410
Rh26 0.00012 0.00026 0.00215
Rh27 0.00036 -0.00036 -0.00118
Rh28 0.00008 -0.00022 -0.00061
Rh29 0.00018 0.00019 0.00151
Rh30 0.00015 -0.00015 -0.00236
Rh31 0.00044 0.00033 0.00015
Rh32 -0.00650 0.00650 0.19842
Au1 0.00000 0.00005 -0.00007
Au2 0.00011 -0.00011 -0.00757
Au3 0.00000 0.00000 -0.00062
Au4 0.00000 0.00000 -0.00275
Au5 -0.00003 -0.00023 -0.00050
Au6 0.00025 0.00053 0.00062
Au7 -0.00005 0.00000 -0.00007
Au8 -0.00008 0.00008 -0.00608
Au9 -0.00053 -0.00025 0.00062
Au10 0.00005 -0.00005 -0.00122
Au11 -0.00014 0.00014 0.00532
Au12 0.00023 0.00003 -0.00050

Rh32 moved by -0.00061 0.00061 0.01498
Ge1 0.00113 -0.00113 0.00185
Ge2 0.00016 -0.00016 0.00013
Ge3 0.00013 -0.00013 -0.00001
Ge4 -0.00007 0.00007 0.00016
Rh1 -0.00021 -0.00003 0.00008
Rh2 -0.00054 0.00054 0.00367
Rh3 -0.00015 0.00257 0.04957
Rh4 -0.00026 0.00026 -0.00116
Rh5 -0.00022 0.00022 -0.00001
Rh6 -0.00013 0.00160 0.03420
Rh7 -0.00003 0.00003 -0.00054
Rh8 -0.00035 -0.00010 0.00024
Rh9 -0.00014 0.00014 0.01165
Rh10 -0.00026 -0.00019 -0.00030
Rh11 -0.00040 0.00040 -0.00169
Rh12 0.00020 -0.00008 -0.00054
Rh13 -0.00011 0.00008 0.00140
Rh14 -0.00002 0.00002 -0.00048
Rh15 -0.00030 -0.00041 0.00021
Rh16 -0.00201 0.00201 -0.00336
Rh17 0.00003 0.00021 0.00008
Rh18 0.00041 -0.00041 0.00084
Rh19 -0.00257 0.00015 0.04957
Rh20 -0.00026 0.00026 -0.00116
Rh21 -0.00160 0.00013 0.03420
Rh22 0.00010 -0.00010 -0.00188
Rh23 0.00010 0.00035 0.00024
Rh24 -0.00023 0.00023 0.00149
Rh25 0.00015 -0.00015 0.01150
Rh26 0.00019 0.00026 -0.00030
Rh27 0.00038 -0.00038 0.00048
Rh28 0.00008 -0.00020 -0.00054
Rh29 -0.00008 0.00011 0.00140
Rh30 0.00020 -0.00020 0.00119
Rh31 0.00041 0.00030 0.00021
Rh32 0.00646 -0.00646 -0.19854
Au1 0.00001 0.00005 -0.00020
Au2 0.00011 -0.00011 0.00166
Au3 0.00004 -0.00004 -0.00194
Au4 -0.00001 0.00001 -0.00224
Au5 0.00001 -0.00016 0.00048
Au6 0.00024 0.00052 0.00101
Au7 -0.00005 -0.00001 -0.00020
Au8 -0.00002 0.00002 0.00102
Au9 -0.00052 -0.00024 0.00101
Au10 0.00001 -0.00001 0.00013
Au11 -0.00013 0.00013 0.00490
Au12 0.00016 -0.00001 0.00048

Au1 moved by 0.00000 -0.01500 0.00000
Ge1 0.00112 -0.00131 0.00166
Ge2 0.00017 -0.00017 0.00004
Ge3 0.00014 -0.00015 0.00007
Ge4 -0.00008 0.00008 0.00004
Rh1 -0.00021 -0.00002 0.00012
Rh2 -0.00055 0.00100 0.00454
Rh3 0.00035 0.00074 -0.00101
Rh4 -0.00025 0.00012 -0.00114
Rh5 -0.00020 0.00021 0.00012
Rh6 0.00016 0.00010 0.00008
Rh7 -0.00003 0.00006 -0.00135
Rh8 -0.00034 -0.00018 0.00039
Rh9 0.00000 -0.00018 -0.00124
Rh10 -0.00026 -0.00011 0.00092
Rh11 -0.00043 0.00041 -0.00073
Rh12 0.00020 -0.00006 -0.00057
Rh13 -0.00016 -0.00008 0.00144
Rh14 -0.00002 0.00006 -0.00028
Rh15 -0.00031 -0.00046 0.00019
Rh16 0.00006 0.00012 0.00082
Rh17 0.00001 0.00022 0.00011
Rh18 0.00041 -0.00044 0.00081
Rh19 -0.00045 -0.00061 -0.00100
Rh20 -0.00026 0.00034 -0.00114
Rh21 -0.00020 -0.00007 0.00008
Rh22 0.00016 -0.00018 -0.00119
Rh23 0.00014 0.00038 0.00038
Rh24 -0.00023 0.00022 0.00137
Rh25 0.00004 0.00015 -0.00131
Rh26 0.00015 0.00021 0.00092
Rh27 0.00037 -0.00037 -0.00035
Rh28 0.00008 -0.00020 -0.00057
Rh29 0.00004 0.00018 0.00144
Rh30 0.00017 -0.00020 -0.00062
Rh31 0.00043 0.00037 0.00019
Rh32 -0.00003 -0.00015 0.00026
Au1 0.00001 0.13768 0.00004
Au2 0.00011 -0.00032 -0.00301
Au3 0.00002 0.00819 -0.00128
Au4 -0.00001 0.00952 -0.00260
Au5 -0.00001 0.00124 -0.00004
Au6 0.00025 0.00181 0.00084
Au7 -0.00006 -0.13252 -0.00014
Au8 -0.00005 0.00029 -0.00259
Au9 -0.00052 -0.00101 0.00082
Au10 0.00003 -0.01560 -0.00103
Au11 -0.00014 -0.00902 0.00550
Au12 0.00019 -0.00029 -0.00002

Au1 moved by 0.00000 0.01500 0.00000
Ge1 0.00113 -0.00094 0.00167
Ge2 0.00017 -0.00017 0.00003
Ge3 0.00014 -0.00012 0.00008
Ge4 -0.00007 0.00007 0.00005
Rh1 -0.00020 0.00001 0.00011
Rh2 -0.00055 0.00010 0.00453
Rh3 0.00034 0.00014 -0.00100
Rh4 -0.00025 0.00038 -0.00114
Rh5 -0.00022 0.00022 0.00011
Rh6 0.00016 0.00030 0.00009
Rh7 -0.00003 0.00000 -0.00135
Rh8 -0.00034 -0.00009 0.00038
Rh9 0.00000 0.00018 -0.00124
Rh10 -0.00027 -0.00020 0.00091
Rh11 -0.00042 0.00044 -0.00072
Rh12 0.00021 -0.00010 -0.00057
Rh13 -0.00015 -0.00001 0.00144
Rh14 -0.00002 -0.00002 -0.00027
Rh15 -0.00032 -0.00039 0.00019
Rh16 0.00006 -0.00025 0.00083
Rh17 0.00000 0.00019 0.00013
Rh18 0.00041 -0.00038 0.00081
Rh19 -0.00044 -0.00008 -0.00101
Rh20 -0.00025 0.00017 -0.00113
Rh21 -0.00019 -0.00025 0.00009
Rh22 0.00015 -0.00012 -0.00119
Rh23 0.00013 0.00030 0.00038
Rh24 -0.00023 0.00024 0.00135
Rh25 0.00002 -0.00020 -0.00130
Rh26 0.00016 0.00031 0.00092
Rh27 0.00037 -0.00037 -0.00035
Rh28 0.00008 -0.00021 -0.00057
Rh29 0.00005 0.00012 0.00144
Rh30 0.00017 -0.00014 -0.00062
Rh31 0.00043 0.00027 0.00018
Rh32 -0.00003 0.00020 0.00024
Au1 0.00001 -0.13758 0.00021
Au2 0.00011 0.00010 -0.00302
Au3 0.00002 -0.00823 -0.00123
Au4 -0.00001 -0.00951 -0.00253
Au5 -0.00002 -0.00163 -0.00003
Au6 0.00024 -0.00075 0.00084
Au7 -0.00004 0.13251 -0.00010
Au8 -0.00005 -0.00019 -0.00258
Au9 -0.00053 0.00051 0.00082
Au10 0.00002 0.01554 -0.00124
Au11 -0.00014 0.00929 0.00539
Au12 0.00020 0.00032 -0.00003

Au1 moved by -0.01500 0.00000 0.00000
Ge1 0.00119 -0.00112 0.00166
Ge2 0.00018 -0.00017 0.00004
Ge3 0.00015 -0.00014 0.00007
Ge4 -0.00008 0.00008 0.00004
Rh1 -0.00023 0.00000 0.00011
Rh2 -0.00117 0.00055 0.00454
Rh3 0.00061 0.00044 -0.00101
Rh4 -0.00035 0.00026 -0.00114
Rh5 -0.00021 0.00021 0.00011
Rh6 0.00012 0.00020 0.00009
Rh7 -0.00003 0.00003 -0.00135
Rh8 -0.00035 -0.00014 0.00038
Rh9 0.00015 0.00000 -0.00124
Rh10 -0.00022 -0.00015 0.00092
Rh11 -0.00042 0.00043 -0.00073
Rh12 0.00020 -0.00008 -0.00057
Rh13 -0.00022 -0.00004 0.00143
Rh14 -0.00006 0.00002 -0.00028
Rh15 -0.00037 -0.00043 0.00019
Rh16 -0.00021 -0.00007 0.00082
Rh17 0.00002 0.00021 0.00012
Rh18 0.00045 -0.00041 0.00082
Rh19 -0.00073 -0.00034 -0.00099
Rh20 -0.00015 0.00025 -0.00114
Rh21 -0.00015 -0.00016 0.00007
Rh22 0.00016 -0.00016 -0.00119
Rh23 0.00016 0.00034 0.00038
Rh24 -0.00022 0.00024 0.00136
Rh25 -0.00013 -0.00003 -0.00131
Rh26 0.00011 0.00026 0.00092
Rh27 0.00038 -0.00037 -0.00035
Rh28 0.00006 -0.00021 -0.00057
Rh29 0.00010 0.00016 0.00144
Rh30 0.00021 -0.00017 -0.00062
Rh31 0.00045 0.00031 0.00019
Rh32 0.00025 0.00003 0.00026
Au1 0.14863 0.00005 -0.00024
Au2 0.00030 -0.00011 -0.00300
Au3 -0.01332 -0.00001 -0.00189
Au4 -0.02012 0.00002 -0.00189
Au5 0.00126 -0.00019 -0.00003
Au6 0.00192 0.00052 0.00083
Au7 -0.13257 -0.00004 -0.00011
Au8 -0.00024 0.00005 -0.00260
Au9 -0.00040 -0.00024 0.00082
Au10 0.00858 -0.00002 -0.00048
Au11 0.00637 0.00014 0.00511
Au12 -0.00006 0.00001 -0.00002

Au1 moved by 0.01500 0.00000 0.00000
Ge1 0.00106 -0.00113 0.00167
Ge2 0.00016 -0.00017 0.00003
Ge3 0.00013 -0.00014 0.00008
Ge4 -0.00008 0.00007 0.00005
Rh1 -0.00018 0.00000 0.00013
Rh2 0.00007 0.00055 0.00453
Rh3 0.00008 0.00044 -0.00101
Rh4 -0.00016 0.00025 -0.00113
Rh5 -0.00022 0.00022 0.00011
Rh6 0.00020 0.00020 0.00009
Rh7 -0.00003 0.00003 -0.00135
Rh8 -0.00033 -0.00013 0.00038
Rh9 -0.00015 0.00000 -0.00125
Rh10 -0.00030 -0.00016 0.00091
Rh11 -0.00043 0.00042 -0.00072
Rh12 0.00021 -0.00007 -0.00057
Rh13 -0.00009 -0.00005 0.00144
Rh14 0.00002 0.00002 -0.00027
Rh15 -0.00027 -0.00043 0.00018
Rh16 0.00033 -0.00006 0.00082
Rh17 -0.00002 0.00020 0.00011
Rh18 0.00037 -0.00041 0.00081
Rh19 -0.00015 -0.00035 -0.00099
Rh20 -0.00036 0.00025 -0.00114
Rh21 -0.00024 -0.00016 0.00009
Rh22 0.00015 -0.00015 -0.00119
Rh23 0.00011 0.00034 0.00038
Rh24 -0.00024 0.00022 0.00135
Rh25 0.00018 -0.00002 -0.00130
Rh26 0.00020 0.00026 0.00092
Rh27 0.00036 -0.00037 -0.00035
Rh28 0.00009 -0.00021 -0.00057
Rh29 -0.00001 0.00015 0.00144
Rh30 0.00013 -0.00017 -0.00062
Rh31 0.00040 0.00033 0.00018
Rh32 -0.00030 0.00003 0.00025
Au1 -0.14862 0.00005 -0.00053
Au2 -0.00008 -0.00011 -0.00301
Au3 0.01336 -0.00003 -0.00168
Au4 0.02011 0.00000 -0.00164
Au5 -0.00129 -0.00020 -0.00004
Au6 -0.00143 0.00053 0.00083
Au7 0.13247 0.00002 -0.00016
Au8 0.00014 0.00005 -0.00259
Au9 -0.00066 -0.00025 0.00082
Au10 -0.00852 -0.00003 -0.00054
Au11 -0.00664 0.00013 0.00508
Au12 0.00045 0.00001 -0.00001

Au1 moved by 0.00061 -0.00061 -0.01498
Ge1 0.00112 -0.00113 0.00140
Ge2 0.00017 -0.00018 0.00012
Ge3 0.00013 -0.00014 0.00003
Ge4 -0.00008 0.00007 0.00003
Rh1 -0.00020 -0.00002 0.00009
Rh2 -0.00053 0.00057 0.00426
Rh3 0.00034 0.00045 0.00001
Rh4 -0.00024 0.00026 -0.00116
Rh5 -0.00021 0.00023 0.00016
Rh6 0.00016 0.00019 -0.00019
Rh7 -0.00004 0.00004 -0.00124
Rh8 -0.00034 -0.00014 0.00035
Rh9 0.00000 -0.00001 -0.00133
Rh10 -0.00026 -0.00015 0.00098
Rh11 -0.00043 0.00043 -0.00078
Rh12 0.00019 -0.00007 -0.00057
Rh13 -0.00015 -0.00004 0.00143
Rh14 -0.00002 0.00001 -0.00028
Rh15 -0.00032 -0.00043 0.00022
Rh16 0.00006 -0.00006 0.00076
Rh17 0.00000 0.00021 0.00016
Rh18 0.00041 -0.00040 0.00081
Rh19 -0.00043 -0.00036 -0.00214
Rh20 -0.00025 0.00025 -0.00128
Rh21 -0.00020 -0.00015 0.00035
Rh22 0.00016 -0.00016 -0.00122
Rh23 0.00014 0.00034 0.00044
Rh24 -0.00023 0.00022 0.00139
Rh25 0.00003 -0.00002 -0.00115
Rh26 0.00016 0.00026 0.00085
Rh27 0.00037 -0.00038 -0.00036
Rh28 0.00009 -0.00022 -0.00061
Rh29 0.00004 0.00015 0.00144
Rh30 0.00016 -0.00016 -0.00065
Rh31 0.00043 0.00033 0.00020
Rh32 -0.00003 0.00002 0.00032
Au1 -0.00584 0.00555 0.06070
Au2 0.00011 -0.00012 -0.00317
Au3 0.00049 0.00029 -0.02219
Au4 0.00063 0.00035 -0.02905
Au5 -0.00006 -0.00014 0.00050
Au6 0.00019 0.00057 0.00162
Au7 0.00533 -0.00539 0.02961
Au8 -0.00005 0.00006 -0.00259
Au9 -0.00053 -0.00026 -0.00174
Au10 -0.00030 -0.00059 -0.02403
Au11 -0.00037 -0.00016 -0.01001
Au12 0.00020 0.00000 -0.00250

Au1 moved by -0.00061 0.00061 0.01498
Ge1 0.00113 -0.00112 0.00192
Ge2 0.00017 -0.00016 -0.00005
Ge3 0.00014 -0.00014 0.00011
Ge4 -0.00008 0.00008 0.00006
Rh1 -0.00021 0.00001 0.00015
Rh2 -0.00057 0.00053 0.00481
Rh3 0.00035 0.00043 -0.00201
Rh4 -0.00027 0.00024 -0.00112
Rh5 -0.00022 0.00019 0.00006
Rh6 0.00015 0.00020 0.00037
Rh7 -0.00003 0.00003 -0.00146
Rh8 -0.00035 -0.00013 0.00042
Rh9 0.00000 0.00000 -0.00117
Rh10 -0.00026 -0.00016 0.00085
Rh11 -0.00042 0.00042 -0.00067
Rh12 0.00022 -0.00008 -0.00058
Rh13 -0.00015 -0.00005 0.00144
Rh14 -0.00002 0.00003 -0.00027
Rh15 -0.00032 -0.00043 0.00015
Rh16 0.00006 -0.00007 0.00089
Rh17 0.00001 0.00020 0.00008
Rh18 0.00041 -0.00042 0.00081
Rh19 -0.00045 -0.00034 0.00013
Rh20 -0.00025 0.00026 -0.00100
Rh21 -0.00019 -0.00017 -0.00018
Rh22 0.00014 -0.00014 -0.00116
Rh23 0.00014 0.00034 0.00032
Rh24 -0.00023 0.00024 0.00134
Rh25 0.00002 -0.00003 -0.00146
Rh26 0.00016 0.00026 0.00099
Rh27 0.00037 -0.00036 -0.00033
Rh28 0.00007 -0.00020 -0.00054
Rh29 0.00005 0.00016 0.00144
Rh30 0.00018 -0.00018 -0.00059
Rh31 0.00042 0.00031 0.00017
Rh32 -0.00002 0.00003 0.00018
Au1 0.00589 -0.00541 -0.06091
Au2 0.00012 -0.00010 -0.00285
Au3 -0.00039 -0.00031 0.01845
Au4 -0.00075 -0.00036 0.02553
Au5 0.00003 -0.00025 -0.00056
Au6 0.00031 0.00048 0.00004
Au7 -0.00543 0.00538 -0.02986
Au8 -0.00006 0.00004 -0.00258
Au9 -0.00053 -0.00023 0.00339
Au10 0.00034 0.00046 0.02164
Au11 0.00012 0.00048 0.02112
Au12 0.00019 0.00003 0.00246

Au2 moved by 0.00000 -0.01500 0.00000
Ge1 0.00115 -0.00113 0.00167
Ge2 0.00016 -0.00018 0.00004
Ge3 0.00013 -0.00012 0.00007
Ge4 -0.00007 0.00008 0.00004
Rh1 -0.00019 0.00000 0.00012
Rh2 -0.00056 0.00036 0.00452
Rh3 0.00035 0.00442 -0.00096
Rh4 -0.00024 0.00020 -0.00114
Rh5 -0.00022 0.00019 0.00011
Rh6 0.00017 0.00026 0.00008
Rh7 -0.00001 0.00011 -0.00136
Rh8 -0.00035 -0.00008 0.00039
Rh9 0.00000 -0.00034 -0.00125
Rh10 -0.00027 -0.00026 0.00092
Rh11 -0.00042 0.00049 -0.00072
Rh12 0.00021 -0.00010 -0.00057
Rh13 -0.00015 0.00016 0.00145
Rh14 -0.00001 -0.00001 -0.00028
Rh15 -0.00034 -0.00044 0.00019
Rh16 0.00005 0.00010 0.00081
Rh17 -0.00002 0.00021 0.00012
Rh18 0.00041 -0.00043 0.00082
Rh19 -0.00043 -0.02688 -0.00185
Rh20 -0.00025 0.00029 -0.00115
Rh21 -0.00019 -0.00117 0.00009
Rh22 0.00013 -0.00027 -0.00118
Rh23 0.00014 0.00033 0.00038
Rh24 -0.00021 0.00023 0.00137
Rh25 0.00000 -0.00014 -0.00130
Rh26 0.00017 0.00025 0.00091
Rh27 0.00037 -0.00042 -0.00035
Rh28 0.00007 -0.00016 -0.00057
Rh29 0.00005 0.00035 0.00144
Rh30 0.00017 -0.00012 -0.00062
Rh31 0.00043 0.00026 0.00018
Rh32 -0.00002 -0.00020 0.00022
Au1 0.00001 -0.00016 -0.00012
Au2 0.00013 0.16590 -0.00268
Au3 0.00003 0.00127 -0.00129
Au4 0.00000 0.00030 -0.00250
Au5 -0.00001 0.00788 -0.00005
Au6 0.00024 0.00037 0.00081
Au7 -0.00005 0.00019 -0.00013
Au8 -0.00008 -0.13568 -0.00267
Au9 -0.00054 -0.00023 0.00082
Au10 0.00002 -0.00020 -0.00054
Au11 -0.00014 -0.00010 0.00511
Au12 0.00020 -0.01538 0.00062

Au2 moved by 0.00000 0.01500 0.00000
Ge1 0.00111 -0.00113 0.00166
Ge2 0.00018 -0.00016 0.00004
Ge3 0.00014 -0.00015 0.00008
Ge4 -0.00009 0.00008 0.00004
Rh1 -0.00022 0.00000 0.00012
Rh2 -0.00054 0.00074 0.00455
Rh3 0.00034 -0.00354 -0.00095
Rh4 -0.00026 0.00030 -0.00114
Rh5 -0.00021 0.00023 0.00012
Rh6 0.00014 0.00014 0.00008
Rh7 -0.00005 -0.00005 -0.00134
Rh8 -0.00033 -0.00019 0.00037
Rh9 0.00000 0.00034 -0.00125
Rh10 -0.00025 -0.00005 0.00092
Rh11 -0.00043 0.00036 -0.00073
Rh12 0.00021 -0.00006 -0.00057
Rh13 -0.00016 -0.00025 0.00144
Rh14 -0.00003 0.00005 -0.00028
Rh15 -0.00029 -0.00041 0.00019
Rh16 0.00007 -0.00023 0.00081
Rh17 0.00003 0.00020 0.00012
Rh18 0.00041 -0.00039 0.00080
Rh19 -0.00045 0.02619 -0.00185
Rh20 -0.00026 0.00022 -0.00113
Rh21 -0.00020 0.00085 0.00010
Rh22 0.00017 -0.00004 -0.00121
Rh23 0.00013 0.00035 0.00039
Rh24 -0.00025 0.00023 0.00135
Rh25 0.00005 0.00009 -0.00130
Rh26 0.00015 0.00027 0.00092
Rh27 0.00037 -0.00032 -0.00034
Rh28 0.00008 -0.00025 -0.00057
Rh29 0.00004 -0.00004 0.00144
Rh30 0.00017 -0.00022 -0.00063
Rh31 0.00042 0.00037 0.00019
Rh32 -0.00004 0.00026 0.00020
Au1 0.00001 0.00026 -0.00012
Au2 0.00010 -0.16612 -0.00261
Au3 0.00001 -0.00131 -0.00129
Au4 -0.00002 -0.00028 -0.00251
Au5 -0.00002 -0.00828 -0.00002
Au6 0.00026 0.00069 0.00082
Au7 -0.00005 -0.00020 -0.00013
Au8 -0.00003 0.13578 -0.00263
Au9 -0.00052 -0.00026 0.00081
Au10 0.00003 0.00015 -0.00054
Au11 -0.00013 0.00037 0.00511
Au12 0.00019 0.01540 0.00048

Au2 moved by 0.00061 -0.00061 -0.01498
Ge1 0.00112 -0.00112 0.00181
Ge2 0.00017 -0.00017 0.00005
Ge3 0.00014 -0.00014 0.00021
Ge4 -0.00008 0.00008 -0.00004
Rh1 -0.00020 0.00001 0.00012
Rh2 -0.00053 0.00053 0.00397
Rh3 0.00148 0.00061 -0.03405
Rh4 -0.00026 0.00025 -0.00115
Rh5 -0.00021 0.00021 0.00014
Rh6 0.00020 0.00019 0.00023
Rh7 -0.00003 0.00003 -0.00135
Rh8 -0.00034 -0.00015 0.00038
Rh9 0.00002 -0.00002 -0.00179
Rh10 -0.00027 -0.00017 0.00095
Rh11 -0.00044 0.00044 -0.00059
Rh12 0.00022 -0.00008 -0.00056
Rh13 -0.00016 -0.00004 0.00142
Rh14 -0.00003 0.00003 -0.00017
Rh15 -0.00031 -0.00043 0.00015
Rh16 0.00003 -0.00003 -0.00284
Rh17 -0.00001 0.00020 0.00012
Rh18 0.00040 -0.00040 0.00074
Rh19 -0.00061 -0.00148 -0.03405
Rh20 -0.00025 0.00026 -0.00115
Rh21 -0.00019 -0.00020 0.00023
Rh22 0.00015 -0.00015 -0.00129
Rh23 0.00015 0.00034 0.00038
Rh24 -0.00024 0.00024 0.00126
Rh25 0.00002 -0.00002 -0.00052
Rh26 0.00017 0.00027 0.00095
Rh27 0.00037 -0.00037 -0.00044
Rh28 0.00008 -0.00022 -0.00056
Rh29 0.00004 0.00016 0.00142
Rh30 0.00018 -0.00018 -0.00077
Rh31 0.00043 0.00031 0.00015
Rh32 -0.00001 0.00001 -0.00446
Au1 0.00000 0.00005 -0.00029
Au2 -0.00660 0.00660 0.08843
Au3 -0.00003 0.00003 -0.00069
Au4 -0.00002 0.00002 -0.00180
Au5 0.00051 0.00010 -0.02165
Au6 0.00024 0.00052 0.00089
Au7 -0.00005 0.00000 -0.00029
Au8 0.00547 -0.00547 0.02564
Au9 -0.00052 -0.00024 0.00089
Au10 0.00004 -0.00004 -0.00316
Au11 -0.00013 0.00013 0.00474
Au12 -0.00010 -0.00051 -0.02165

Au2 moved by -0.00061 0.00061 0.01498
Ge1 0.00113 -0.00113 0.00151
Ge2 0.00017 -0.00017 0.00002
Ge3 0.00014 -0.00014 -0.00006
Ge4 -0.00008 0.00008 0.00013
Rh1 -0.00022 -0.00002 0.00011
Rh2 -0.00057 0.00057 0.00510
Rh3 -0.00066 0.00029 0.03045
Rh4 -0.00025 0.00025 -0.00112
Rh5 -0.00022 0.00022 0.00008
Rh6 0.00012 0.00021 -0.00005
Rh7 -0.00003 0.00003 -0.00136
Rh8 -0.00034 -0.00013 0.00038
Rh9 -0.00001 0.00001 -0.00072
Rh10 -0.00026 -0.00015 0.00088
Rh11 -0.00041 0.00041 -0.00085
Rh12 0.00020 -0.00008 -0.00058
Rh13 -0.00015 -0.00005 0.00147
Rh14 -0.00001 0.00001 -0.00038
Rh15 -0.00032 -0.00042 0.00022
Rh16 0.00009 -0.00009 0.00444
Rh17 0.00002 0.00022 0.00011
Rh18 0.00042 -0.00042 0.00088
Rh19 -0.00029 0.00066 0.03045
Rh20 -0.00025 0.00025 -0.00112
Rh21 -0.00021 -0.00012 -0.00005
Rh22 0.00015 -0.00015 -0.00109
Rh23 0.00013 0.00034 0.00038
Rh24 -0.00022 0.00022 0.00146
Rh25 0.00003 -0.00003 -0.00210
Rh26 0.00015 0.00026 0.00088
Rh27 0.00037 -0.00037 -0.00026
Rh28 0.00008 -0.00020 -0.00058
Rh29 0.00005 0.00015 0.00147
Rh30 0.00016 -0.00016 -0.00048
Rh31 0.00042 0.00032 0.00022
Rh32 -0.00005 0.00005 0.00476
Au1 0.00001 0.00005 0.00004
Au2 0.00676 -0.00676 -0.09349
Au3 0.00007 -0.00007 -0.00188
Au4 0.00000 0.00000 -0.00322
Au5 -0.00060 -0.00052 0.02287
Au6 0.00026 0.00054 0.00074
Au7 -0.00005 -0.00001 0.00004
Au8 -0.00558 0.00558 -0.03089
Au9 -0.00054 -0.00026 0.00074
Au10 0.00002 -0.00002 0.00207
Au11 -0.00015 0.00015 0.00549
Au12 0.00052 0.00060 0.02287

Au3 moved by 0.00000 -0.01500 0.00000
Ge1 0.00113 -0.00113 0.00165
Ge2 0.00017 -0.00015 0.00004
Ge3 0.00014 -0.00014 0.00008
Ge4 -0.00007 0.00008 0.00004
Rh1 -0.00021 0.00002 0.00011
Rh2 -0.00055 -0.00007 0.00453
Rh3 0.00035 -0.00013 -0.00101
Rh4 -0.00025 0.00031 -0.00115
Rh5 -0.00022 0.00023 0.00011
Rh6 0.00016 0.00014 0.00008
Rh7 -0.00004 0.00005 -0.00135
Rh8 -0.00034 -0.00017 0.00038
Rh9 0.00001 0.00007 -0.00124
Rh10 -0.00026 -0.00015 0.00091
Rh11 -0.00042 0.00041 -0.00072
Rh12 0.00021 -0.00008 -0.00057
Rh13 -0.00016 0.00002 0.00144
Rh14 -0.00002 -0.00002 -0.00027
Rh15 -0.00031 -0.00044 0.00018
Rh16 0.00006 -0.00059 0.00082
Rh17 0.00001 0.00019 0.00012
Rh18 0.00041 -0.00041 0.00082
Rh19 -0.00044 0.00031 -0.00101
Rh20 -0.00026 0.00019 -0.00114
Rh21 -0.00020 -0.00014 0.00009
Rh22 0.00016 -0.00017 -0.00119
Rh23 0.00014 0.00038 0.00038
Rh24 -0.00023 0.00025 0.00136
Rh25 0.00002 -0.00010 -0.00130
Rh26 0.00015 0.00024 0.00092
Rh27 0.00036 -0.00036 -0.00035
Rh28 0.00008 -0.00021 -0.00057
Rh29 0.00004 0.00009 0.00143
Rh30 0.00017 -0.00012 -0.00062
Rh31 0.00042 0.00032 0.00019
Rh32 -0.00003 0.00049 0.00026
Au1 0.00001 0.00826 -0.00020
Au2 0.00012 0.00118 -0.00302
Au3 0.00002 0.14286 -0.00143
Au4 -0.00001 0.00144 -0.00249
Au5 -0.00001 0.00832 0.00000
Au6 0.00025 0.00030 0.00083
Au7 -0.00005 -0.01335 0.00048
Au8 -0.00006 -0.00015 -0.00259
Au9 -0.00053 0.00036 0.00082
Au10 0.00000 -0.13245 -0.00048
Au11 -0.00014 -0.00015 0.00512
Au12 0.00020 -0.01584 -0.00051

Au3 moved by 0.00000 0.01500 0.00000
Ge1 0.00112 -0.00112 0.00166
Ge2 0.00017 -0.00019 0.00003
Ge3 0.00014 -0.00013 0.00007
Ge4 -0.00008 0.00008 0.00004
Rh1 -0.00020 -0.00002 0.00012
Rh2 -0.00055 0.00117 0.00452
Rh3 0.00035 0.00101 -0.00100
Rh4 -0.00026 0.00019 -0.00113
Rh5 -0.00021 0.00020 0.00011
Rh6 0.00016 0.00026 0.00009
Rh7 -0.00003 0.00001 -0.00136
Rh8 -0.00034 -0.00010 0.00038
Rh9 -0.00001 -0.00007 -0.00125
Rh10 -0.00026 -0.00016 0.00092
Rh11 -0.00043 0.00044 -0.00073
Rh12 0.00020 -0.00008 -0.00057
Rh13 -0.00015 -0.00011 0.00144
Rh14 -0.00002 0.00006 -0.00028
Rh15 -0.00032 -0.00041 0.00019
Rh16 0.00006 0.00047 0.00082
Rh17 -0.00001 0.00022 0.00012
Rh18 0.00041 -0.00041 0.00081
Rh19 -0.00044 -0.00100 -0.00101
Rh20 -0.00025 0.00032 -0.00114
Rh21 -0.00020 -0.00018 0.00009
Rh22 0.00014 -0.00013 -0.00118
Rh23 0.00013 0.00030 0.00038
Rh24 -0.00022 0.00021 0.00136
Rh25 0.00003 0.00004 -0.00131
Rh26 0.00016 0.00028 0.00092
Rh27 0.00038 -0.00038 -0.00035
Rh28 0.00007 -0.00020 -0.00058
Rh29 0.00005 0.00022 0.00144
Rh30 0.00017 -0.00022 -0.00062
Rh31 0.00043 0.00031 0.00019
Rh32 -0.00003 -0.00044 0.00026
Au1 0.00000 -0.00816 -0.00013
Au2 0.00010 -0.00140 -0.00302
Au3 0.00002 -0.14290 -0.00119
Au4 -0.00001 -0.00142 -0.00249
Au5 -0.00002 -0.00871 0.00007
Au6 0.00024 0.00076 0.00082
Au7 -0.00005 0.01333 0.00027
Au8 -0.00005 0.00026 -0.00259
Au9 -0.00053 -0.00085 0.00082
Au10 0.00006 0.13239 -0.00044
Au11 -0.00014 0.00042 0.00512
Au12 0.00019 0.01587 -0.00070

Au3 moved by 0.00061 -0.00061 -0.01498
Ge1 0.00113 -0.00113 0.00192
Ge2 0.00016 -0.00016 -0.00005
Ge3 0.00014 -0.00014 0.00006
Ge4 -0.00008 0.00008 0.00001
Rh1 -0.00020 0.00000 0.00012
Rh2 -0.00053 0.00053 0.00341
Rh3 0.00033 0.00042 -0.00091
Rh4 -0.00025 0.00025 -0.00108
Rh5 -0.00021 0.00021 0.00013
Rh6 0.00016 0.00019 0.00017
Rh7 -0.00003 0.00003 -0.00145
Rh8 -0.00034 -0.00013 0.00039
Rh9 0.00000 0.00000 -0.00088
Rh10 -0.00026 -0.00016 0.00094
Rh11 -0.00042 0.00042 -0.00069
Rh12 0.00020 -0.00008 -0.00055
Rh13 -0.00015 -0.00004 0.00138
Rh14 -0.00002 0.00002 -0.00035
Rh15 -0.00031 -0.00043 0.00015
Rh16 0.00008 -0.00008 -0.00012
Rh17 0.00000 0.00020 0.00012
Rh18 0.00042 -0.00042 0.00081
Rh19 -0.00042 -0.00033 -0.00091
Rh20 -0.00025 0.00025 -0.00108
Rh21 -0.00019 -0.00016 0.00017
Rh22 0.00015 -0.00015 -0.00115
Rh23 0.00013 0.00034 0.00039
Rh24 -0.00024 0.00024 0.00137
Rh25 0.00002 -0.00002 -0.00158
Rh26 0.00016 0.00026 0.00094
Rh27 0.00036 -0.00036 -0.00029
Rh28 0.00008 -0.00020 -0.00055
Rh29 0.00004 0.00015 0.00138
Rh30 0.00018 -0.00018 -0.00056
Rh31 0.00043 0.00031 0.00015
Rh32 -0.00005 0.00005 0.00093
Au1 0.00041 0.00035 -0.01988
Au2 0.00006 -0.00006 -0.00242
Au3 -0.00564 0.00564 0.06123
Au4 -0.00006 0.00006 -0.00144
Au5 0.00057 0.00014 -0.02389
Au6 0.00023 0.00052 0.00067
Au7 -0.00035 -0.00041 -0.01988
Au8 -0.00005 0.00005 -0.00540
Au9 -0.00052 -0.00023 0.00067
Au10 0.00540 -0.00540 0.02875
Au11 -0.00013 0.00013 0.00275
Au12 -0.00014 -0.00057 -0.02389

Au3 moved by -0.00061 0.00061 0.01498
Ge1 0.00112 -0.00112 0.00141
Ge2 0.00018 -0.00018 0.00013
Ge3 0.00013 -0.00013 0.00008
Ge4 -0.00008 0.00008 0.00007
Rh1 -0.00021 -0.00001 0.00012
Rh2 -0.00057 0.00057 0.00565
Rh3 0.00037 0.00046 -0.00110
Rh4 -0.00026 0.00026 -0.00120
Rh5 -0.00022 0.00022 0.00010
Rh6 0.00016 0.00020 0.00000
Rh7 -0.00003 0.00003 -0.00126
Rh8 -0.00034 -0.00014 0.00038
Rh9 0.00000 0.00000 -0.00160
Rh10 -0.00026 -0.00016 0.00090
Rh11 -0.00043 0.00043 -0.00077
Rh12 0.00021 -0.00008 -0.00059
Rh13 -0.00016 -0.00005 0.00150
Rh14 -0.00002 0.00002 -0.00020
Rh15 -0.00032 -0.00043 0.00022
Rh16 0.00004 -0.00004 0.00175
Rh17 0.00001 0.00021 0.00012
Rh18 0.00041 -0.00041 0.00081
Rh19 -0.00046 -0.00037 -0.00110
Rh20 -0.00026 0.00026 -0.00120
Rh21 -0.00020 -0.00016 0.00000
Rh22 0.00016 -0.00016 -0.00123
Rh23 0.00014 0.00034 0.00038
Rh24 -0.00022 0.00022 0.00135
Rh25 0.00003 -0.00003 -0.00103
Rh26 0.00016 0.00026 0.00090
Rh27 0.00038 -0.00038 -0.00040
Rh28 0.00008 -0.00021 -0.00059
Rh29 0.00005 0.00016 0.00150
Rh30 0.00016 -0.00016 -0.00068
Rh31 0.00043 0.00032 0.00022
Rh32 -0.00001 0.00001 -0.00040
Au1 -0.00046 -0.00027 0.02076
Au2 0.00016 -0.00016 -0.00361
Au3 0.00568 -0.00568 -0.06349
Au4 0.00005 -0.00005 -0.00356
Au5 -0.00051 -0.00051 0.02255
Au6 0.00026 0.00054 0.00097
Au7 0.00027 0.00046 0.02076
Au8 -0.00006 0.00006 0.00021
Au9 -0.00054 -0.00026 0.00097
Au10 -0.00536 0.00536 -0.02982
Au11 -0.00015 0.00015 0.00748
Au12 0.00051 0.00051 0.02255

Au4 moved by 0.00000 -0.01500 0.00000
Ge1 0.00112 -0.00025 0.00169
Ge2 0.00017 -0.00007 0.00003
Ge3 0.00014 -0.00012 0.00008
Ge4 -0.00008 0.00007 0.00005
Rh1 -0.00021 0.00001 0.00011
Rh2 -0.00055 0.00037 0.00452
Rh3 0.00035 0.00025 -0.00100
Rh4 -0.00025 0.00038 -0.00114
Rh5 -0.00021 0.00024 0.00012
Rh6 0.00017 0.00036 0.00008
Rh7 -0.00004 -0.00004 -0.00135
Rh8 -0.00033 -0.00006 0.00038
Rh9 0.00000 0.00012 -0.00124
Rh10 -0.00026 -0.00024 0.00092
Rh11 -0.00042 0.00046 -0.00072
Rh12 0.00021 -0.00010 -0.00056
Rh13 -0.00016 -0.00008 0.00144
Rh14 -0.00002 -0.00001 -0.00027
Rh15 -0.00031 -0.00037 0.00018
Rh16 0.00007 -0.00010 0.00083
Rh17 0.00001 0.00019 0.00011
Rh18 0.00041 -0.00046 0.00081
Rh19 -0.00045 -0.00019 -0.00100
Rh20 -0.00026 0.00006 -0.00114
Rh21 -0.00021 -0.00031 0.00009
Rh22 0.00016 -0.00007 -0.00119
Rh23 0.00014 0.00028 0.00038
Rh24 -0.00024 0.00024 0.00136
Rh25 0.00004 -0.00016 -0.00130
Rh26 0.00016 0.00034 0.00092
Rh27 0.00035 -0.00040 -0.00035
Rh28 0.00008 -0.00021 -0.00059
Rh29 0.00004 0.00018 0.00144
Rh30 0.00016 -0.00015 -0.00063
Rh31 0.00043 0.00026 0.00018
Rh32 -0.00003 0.00006 0.00025
Au1 0.00002 0.00956 -0.00008
Au2 0.00012 0.00018 -0.00301
Au3 0.00002 0.00141 -0.00131
Au4 -0.00001 0.13829 -0.00270
Au5 -0.00001 -0.00067 -0.00002
Au6 0.00025 0.00900 0.00079
Au7 -0.00005 -0.02012 -0.00072
Au8 -0.00005 -0.00023 -0.00259
Au9 -0.00053 -0.01005 0.00123
Au10 0.00003 -0.00046 -0.00054
Au11 -0.00016 -0.12787 0.00548
Au12 0.00019 0.00049 -0.00003

Au4 moved by 0.00000 0.01500 0.00000
Ge1 0.00113 -0.00200 0.00167
Ge2 0.00017 -0.00027 0.00004
Ge3 0.00013 -0.00016 0.00007
Ge4 -0.00007 0.00008 0.00004
Rh1 -0.00020 -0.00002 0.00012
Rh2 -0.00055 0.00073 0.00453
Rh3 0.00035 0.00063 -0.00099
Rh4 -0.00025 0.00013 -0.00115
Rh5 -0.00021 0.00019 0.00011
Rh6 0.00015 0.00003 0.00009
Rh7 -0.00002 0.00010 -0.00135
Rh8 -0.00035 -0.00021 0.00038
Rh9 0.00001 -0.00012 -0.00124
Rh10 -0.00026 -0.00007 0.00091
Rh11 -0.00043 0.00039 -0.00073
Rh12 0.00020 -0.00006 -0.00058
Rh13 -0.00015 -0.00001 0.00144
Rh14 -0.00002 0.00005 -0.00028
Rh15 -0.00033 -0.00048 0.00019
Rh16 0.00005 -0.00002 0.00081
Rh17 0.00000 0.00023 0.00013
Rh18 0.00041 -0.00037 0.00081
Rh19 -0.00043 -0.00050 -0.00101
Rh20 -0.00025 0.00044 -0.00114
Rh21 -0.00019 -0.00001 0.00009
Rh22 0.00014 -0.00024 -0.00119
Rh23 0.00013 0.00040 0.00038
Rh24 -0.00022 0.00022 0.00136
Rh25 0.00001 0.00011 -0.00131
Rh26 0.00015 0.00018 0.00091
Rh27 0.00039 -0.00034 -0.00035
Rh28 0.00008 -0.00020 -0.00056
Rh29 0.00005 0.00013 0.00143
Rh30 0.00018 -0.00019 -0.00061
Rh31 0.00042 0.00038 0.00019
Rh32 -0.00002 0.00000 0.00026
Au1 0.00000 -0.00946 -0.00002
Au2 0.00010 -0.00040 -0.00301
Au3 0.00002 -0.00145 -0.00130
Au4 -0.00001 -0.13827 -0.00250
Au5 -0.00001 0.00028 -0.00002
Au6 0.00024 -0.00794 0.00083
Au7 -0.00005 0.02011 -0.00097
Au8 -0.00005 0.00033 -0.00258
Au9 -0.00053 0.00956 0.00113
Au10 0.00003 0.00041 -0.00054
Au11 -0.00011 0.12815 0.00552
Au12 0.00020 -0.00046 -0.00002

Au4 moved by 0.00061 -0.00061 -0.01498
Ge1 0.00109 -0.00109 0.00080
Ge2 0.00016 -0.00016 0.00003
Ge3 0.00013 -0.00013 0.00003
Ge4 -0.00008 0.00008 0.00005
Rh1 -0.00021 0.00000 0.00028
Rh2 -0.00053 0.00053 0.00330
Rh3 0.00034 0.00043 -0.00105
Rh4 -0.00025 0.00026 -0.00194
Rh5 -0.00022 0.00022 0.00006
Rh6 0.00016 0.00020 0.00009
Rh7 -0.00003 0.00003 -0.00152
Rh8 -0.00034 -0.00013 0.00030
Rh9 0.00000 0.00000 -0.00104
Rh10 -0.00026 -0.00016 0.00086
Rh11 -0.00043 0.00043 -0.00063
Rh12 0.00021 -0.00008 -0.00062
Rh13 -0.00016 -0.00005 0.00140
Rh14 -0.00001 0.00001 -0.00016
Rh15 -0.00032 -0.00043 0.00013
Rh16 0.00006 -0.00006 0.00109
Rh17 0.00000 0.00021 0.00028
Rh18 0.00042 -0.00042 0.00108
Rh19 -0.00043 -0.00034 -0.00105
Rh20 -0.00026 0.00025 -0.00194
Rh21 -0.00020 -0.00016 0.00009
Rh22 0.00015 -0.00015 -0.00097
Rh23 0.00013 0.00034 0.00030
Rh24 -0.00022 0.00022 0.00146
Rh25 0.00003 -0.00003 -0.00156
Rh26 0.00016 0.00026 0.00086
Rh27 0.00037 -0.00037 -0.00026
Rh28 0.00008 -0.00021 -0.00062
Rh29 0.00005 0.00016 0.00140
Rh30 0.00016 -0.00016 -0.00055
Rh31 0.00043 0.00032 0.00013
Rh32 -0.00003 0.00003 0.00000
Au1 0.00075 0.00042 -0.02818
Au2 0.00009 -0.00009 -0.00230
Au3 -0.00004 0.00004 -0.00025
Au4 -0.00549 0.00549 0.06098
Au5 -0.00003 -0.00022 -0.00035
Au6 0.00056 0.00085 -0.01455
Au7 -0.00042 -0.00075 -0.02818
Au8 -0.00003 0.00003 -0.00283
Au9 -0.00085 -0.00056 -0.01455
Au10 0.00004 -0.00004 -0.00295
Au11 0.00503 -0.00503 0.03340
Au12 0.00022 0.00003 -0.00035

Au4 moved by -0.00061 0.00061 0.01498
Ge1 0.00116 -0.00116 0.00256
Ge2 0.00018 -0.00018 0.00005
Ge3 0.00014 -0.00014 0.00011
Ge4 -0.00008 0.00008 0.00004
Rh1 -0.00021 0.00000 -0.00005
Rh2 -0.00057 0.00057 0.00569
Rh3 0.00035 0.00045 -0.00095
Rh4 -0.00026 0.00024 -0.00034
Rh5 -0.00020 0.00020 0.00017
Rh6 0.00015 0.00019 0.00009
Rh7 -0.00003 0.00003 -0.00118
Rh8 -0.00034 -0.00014 0.00046
Rh9 0.00000 0.00000 -0.00145
Rh10 -0.00026 -0.00015 0.00097
Rh11 -0.00042 0.00042 -0.00083
Rh12 0.00020 -0.00008 -0.00052
Rh13 -0.00015 -0.00004 0.00147
Rh14 -0.00003 0.00003 -0.00039
Rh15 -0.00032 -0.00043 0.00024
Rh16 0.00006 -0.00006 0.00054
Rh17 0.00000 0.00021 -0.00005
Rh18 0.00040 -0.00040 0.00054
Rh19 -0.00045 -0.00035 -0.00095
Rh20 -0.00024 0.00026 -0.00034
Rh21 -0.00019 -0.00015 0.00009
Rh22 0.00015 -0.00015 -0.00141
Rh23 0.00014 0.00034 0.00046
Rh24 -0.00023 0.00023 0.00127
Rh25 0.00002 -0.00002 -0.00105
Rh26 0.00015 0.00026 0.00097
Rh27 0.00037 -0.00037 -0.00043
Rh28 0.00008 -0.00020 -0.00052
Rh29 0.00004 0.00015 0.00147
Rh30 0.00018 -0.00018 -0.00069
Rh31 0.00043 0.00032 0.00024
Rh32 -0.00003 0.00003 0.00051
Au1 -0.00064 -0.00029 0.02640
Au2 0.00013 -0.00013 -0.00372
Au3 0.00007 -0.00007 -0.00237
Au4 0.00549 -0.00549 -0.06458
Au5 0.00001 -0.00018 0.00032
Au6 -0.00012 0.00019 0.01705
Au7 0.00029 0.00064 0.02640
Au8 -0.00007 0.00007 -0.00234
Au9 -0.00019 0.00012 0.01705
Au10 0.00001 -0.00001 0.00183
Au11 -0.00537 0.00537 -0.02318
Au12 0.00018 -0.00001 0.00032

Au5 moved by 0.00000 -0.01500 0.00000
Ge1 0.00112 -0.00114 0.00166
Ge2 0.00017 -0.00015 0.00003
Ge3 0.00014 -0.00012 0.00008
Ge4 -0.00008 0.00008 0.00004
Rh1 -0.00021 -0.00002 0.00011
Rh2 -0.00055 0.00092 0.00453
Rh3 0.00035 0.00247 -0.00102
Rh4 -0.00025 0.00030 -0.00114
Rh5 -0.00022 0.00023 0.00011
Rh6 0.00016 0.00023 0.00009
Rh7 -0.00003 -0.00004 -0.00136
Rh8 -0.00034 -0.00003 0.00039
Rh9 0.00000 0.00011 -0.00124
Rh10 -0.00026 -0.00031 0.00092
Rh11 -0.00043 0.00051 -0.00073
Rh12 0.00021 -0.00011 -0.00057
Rh13 -0.00016 -0.00002 0.00144
Rh14 -0.00002 0.00004 -0.00027
Rh15 -0.00032 -0.00037 0.00018
Rh16 0.00006 0.00030 0.00082
Rh17 0.00001 0.00020 0.00014
Rh18 0.00042 -0.00041 0.00081
Rh19 -0.00044 -0.00091 -0.00099
Rh20 -0.00025 0.00023 -0.00114
Rh21 -0.00020 -0.00029 0.00008
Rh22 0.00015 -0.00007 -0.00119
Rh23 0.00014 0.00021 0.00038
Rh24 -0.00023 0.00027 0.00136
Rh25 0.00003 -0.00015 -0.00130
Rh26 0.00015 0.00035 0.00091
Rh27 0.00036 -0.00040 -0.00035
Rh28 0.00008 -0.00021 -0.00057
Rh29 0.00005 0.00017 0.00144
Rh30 0.00017 -0.00016 -0.00063
Rh31 0.00043 0.00022 0.00018
Rh32 -0.00003 -0.00068 0.00024
Au1 0.00001 0.00149 -0.00012
Au2 0.00012 0.00797 -0.00300
Au3 0.00003 0.00850 -0.00136
Au4 -0.00001 -0.00046 -0.00250
Au5 -0.00002 0.14290 -0.00006
Au6 0.00025 0.00098 0.00082
Au7 -0.00006 -0.00026 -0.00012
Au8 -0.00005 -0.01549 -0.00305
Au9 -0.00053 -0.00062 0.00081
Au10 0.00003 -0.01361 0.00004
Au11 -0.00014 0.00054 0.00511
Au12 0.00018 -0.13321 -0.00004

Au5 moved by 0.00000 0.01500 0.00000
Ge1 0.00113 -0.00111 0.00166
Ge2 0.00017 -0.00019 0.00004
Ge3 0.00013 -0.00015 0.00007
Ge4 -0.00008 0.00007 0.00004
Rh1 -0.00020 0.00002 0.00012
Rh2 -0.00055 0.00018 0.00452
Rh3 0.00034 -0.00159 -0.00104
Rh4 -0.00026 0.00021 -0.00113
Rh5 -0.00020 0.00020 0.00012
Rh6 0.00016 0.00016 0.00009
Rh7 -0.00003 0.00010 -0.00135
Rh8 -0.00034 -0.00024 0.00038
Rh9 0.00000 -0.00011 -0.00124
Rh10 -0.00027 -0.00001 0.00091
Rh11 -0.00042 0.00034 -0.00072
Rh12 0.00020 -0.00005 -0.00057
Rh13 -0.00015 -0.00006 0.00144
Rh14 -0.00002 0.00000 -0.00028
Rh15 -0.00032 -0.00048 0.00019
Rh16 0.00006 -0.00043 0.00082
Rh17 0.00000 0.00021 0.00011
Rh18 0.00041 -0.00042 0.00082
Rh19 -0.00044 0.00021 -0.00100
Rh20 -0.00025 0.00027 -0.00115
Rh21 -0.00020 -0.00003 0.00009
Rh22 0.00015 -0.00023 -0.00119
Rh23 0.00013 0.00048 0.00038
Rh24 -0.00023 0.00019 0.00136
Rh25 0.00002 0.00009 -0.00131
Rh26 0.00016 0.00017 0.00092
Rh27 0.00038 -0.00034 -0.00035
Rh28 0.00008 -0.00021 -0.00058
Rh29 0.00004 0.00014 0.00143
Rh30 0.00017 -0.00019 -0.00061
Rh31 0.00043 0.00041 0.00019
Rh32 -0.00002 0.00074 0.00025
Au1 0.00000 -0.00139 -0.00012
Au2 0.00011 -0.00819 -0.00296
Au3 0.00001 -0.00854 -0.00132
Au4 -0.00001 0.00048 -0.00250
Au5 -0.00001 -0.14329 0.00013
Au6 0.00024 0.00008 0.00082
Au7 -0.00004 0.00025 -0.00013
Au8 -0.00005 0.01559 -0.00318
Au9 -0.00052 0.00013 0.00082
Au10 0.00002 0.01355 -0.00014
Au11 -0.00014 -0.00026 0.00512
Au12 0.00021 0.13323 0.00001

Au5 moved by -0.01500 0.00000 0.00000
Ge1 0.00108 -0.00112 0.00166
Ge2 0.00015 -0.00017 0.00003
Ge3 0.00013 -0.00014 0.00007
Ge4 -0.00008 0.00007 0.00005
Rh1 -0.00020 -0.00001 0.00013
Rh2 -0.00099 0.00055 0.00454
Rh3 0.00251 0.00045 -0.00104
Rh4 -0.00023 0.00025 -0.00113
Rh5 -0.00022 0.00022 0.00011
Rh6 0.00016 0.00020 0.00009
Rh7 0.00003 0.00003 -0.00135
Rh8 -0.00022 -0.00014 0.00039
Rh9 -0.00014 0.00000 -0.00124
Rh10 -0.00033 -0.00015 0.00091
Rh11 -0.00049 0.00042 -0.00073
Rh12 0.00021 -0.00008 -0.00057
Rh13 -0.00013 -0.00004 0.00144
Rh14 -0.00004 0.00003 -0.00027
Rh15 -0.00025 -0.00043 0.00018
Rh16 -0.00060 -0.00007 0.00082
Rh17 0.00002 0.00021 0.00011
Rh18 0.00041 -0.00042 0.00081
Rh19 -0.00106 -0.00034 -0.00099
Rh20 -0.00029 0.00025 -0.00114
Rh21 -0.00030 -0.00016 0.00008
Rh22 0.00003 -0.00016 -0.00119
Rh23 0.00006 0.00034 0.00039
Rh24 -0.00025 0.00023 0.00136
Rh25 0.00014 -0.00003 -0.00130
Rh26 0.00025 0.00026 0.00092
Rh27 0.00039 -0.00036 -0.00035
Rh28 0.00010 -0.00021 -0.00057
Rh29 0.00010 0.00016 0.00144
Rh30 0.00018 -0.00018 -0.00063
Rh31 0.00038 0.00031 0.00018
Rh32 0.00030 0.00003 0.00025
Au1 0.00128 0.00006 -0.00011
Au2 -0.01528 -0.00011 -0.00361
Au3 -0.01584 -0.00001 -0.00081
Au4 0.00047 0.00001 -0.00251
Au5 0.14653 -0.00020 0.00004
Au6 0.00066 0.00053 0.00081
Au7 -0.00036 -0.00001 -0.00013
Au8 0.00802 0.00006 -0.00254
Au9 -0.00083 -0.00025 0.00082
Au10 0.00811 -0.00002 -0.00055
Au11 -0.00055 0.00014 0.00512
Au12 -0.13303 -0.00001 0.00000

Au5 moved by 0.01500 0.00000 0.00000
Ge1 0.00117 -0.00113 0.00166
Ge2 0.00019 -0.00017 0.00004
Ge3 0.00014 -0.00014 0.00007
Ge4 -0.00007 0.00008 0.00004
Rh1 -0.00021 0.00000 0.00011
Rh2 -0.00011 0.00055 0.00452
Rh3 -0.00182 0.00043 -0.00103
Rh4 -0.00028 0.00025 -0.00115
Rh5 -0.00020 0.00021 0.00011
Rh6 0.00016 0.00020 0.00010
Rh7 -0.00009 0.00003 -0.00135
Rh8 -0.00046 -0.00013 0.00038
Rh9 0.00014 0.00000 -0.00124
Rh10 -0.00019 -0.00016 0.00092
Rh11 -0.00036 0.00043 -0.00073
Rh12 0.00021 -0.00008 -0.00057
Rh13 -0.00018 -0.00004 0.00143
Rh14 0.00000 0.00001 -0.00028
Rh15 -0.00039 -0.00043 0.00020
Rh16 0.00072 -0.00005 0.00081
Rh17 -0.00001 0.00021 0.00012
Rh18 0.00041 -0.00041 0.00082
Rh19 0.00018 -0.00035 -0.00099
Rh20 -0.00021 0.00026 -0.00114
Rh21 -0.00010 -0.00016 0.00008
Rh22 0.00028 -0.00015 -0.00119
Rh23 0.00021 0.00034 0.00038
Rh24 -0.00021 0.00022 0.00135
Rh25 -0.00009 -0.00002 -0.00131
Rh26 0.00006 0.00027 0.00091
Rh27 0.00035 -0.00038 -0.00035
Rh28 0.00006 -0.00020 -0.00057
Rh29 -0.00001 0.00015 0.00144
Rh30 0.00016 -0.00017 -0.00061
Rh31 0.00048 0.00032 0.00019
Rh32 -0.00036 0.00003 0.00026
Au1 -0.00127 0.00004 -0.00012
Au2 0.01550 -0.00011 -0.00347
Au3 0.01588 -0.00002 -0.00061
Au4 -0.00048 0.00001 -0.00250
Au5 -0.14655 -0.00019 -0.00016
Au6 -0.00017 0.00053 0.00082
Au7 0.00026 0.00000 -0.00013
Au8 -0.00813 0.00005 -0.00259
Au9 -0.00023 -0.00025 0.00082
Au10 -0.00806 -0.00003 -0.00061
Au11 0.00027 0.00014 0.00513
Au12 0.13342 0.00004 -0.00003

Au5 moved by 0.00061 -0.00061 -0.01498
Ge1 0.00113 -0.00113 0.00166
Ge2 0.00017 -0.00017 -0.00003
Ge3 0.00014 -0.00013 0.00003
Ge4 -0.00008 0.00008 0.00007
Rh1 -0.00020 -0.00002 0.00008
Rh2 -0.00053 0.00056 0.00436
Rh3 0.00025 0.00052 0.00072
Rh4 -0.00027 0.00025 -0.00096
Rh5 -0.00022 0.00021 0.00010
Rh6 0.00016 0.00020 -0.00003
Rh7 -0.00002 0.00003 -0.00135
Rh8 -0.00034 -0.00014 0.00042
Rh9 0.00000 0.00001 -0.00110
Rh10 -0.00027 -0.00016 0.00080
Rh11 -0.00042 0.00043 -0.00065
Rh12 0.00022 -0.00008 -0.00062
Rh13 -0.00015 -0.00005 0.00135
Rh14 -0.00002 0.00002 -0.00021
Rh15 -0.00031 -0.00042 0.00015
Rh16 0.00010 -0.00004 0.00037
Rh17 0.00000 0.00022 0.00022
Rh18 0.00042 -0.00041 0.00083
Rh19 -0.00042 -0.00037 -0.00384
Rh20 -0.00025 0.00026 -0.00128
Rh21 -0.00020 -0.00017 0.00037
Rh22 0.00015 -0.00015 -0.00112
Rh23 0.00014 0.00034 0.00019
Rh24 -0.00024 0.00022 0.00148
Rh25 0.00003 -0.00004 -0.00129
Rh26 0.00015 0.00026 0.00100
Rh27 0.00036 -0.00038 -0.00034
Rh28 0.00008 -0.00021 -0.00055
Rh29 0.00004 0.00016 0.00137
Rh30 0.00017 -0.00017 -0.00058
Rh31 0.00043 0.00031 0.00011
Rh32 -0.00005 -0.00001 -0.00024
Au1 -0.00004 0.00010 0.00041
Au2 0.00070 0.00021 -0.02588
Au3 0.00053 0.00028 -0.02386
Au4 -0.00002 -0.00001 -0.00284
Au5 -0.00584 0.00550 0.06153
Au6 0.00023 0.00055 0.00155
Au7 -0.00004 -0.00001 -0.00260
Au8 -0.00038 -0.00055 -0.02530
Au9 -0.00052 -0.00026 0.00048
Au10 -0.00027 -0.00045 -0.02037
Au11 -0.00013 0.00015 0.00506
Au12 0.00561 -0.00539 0.03037

Au5 moved by -0.00061 0.00061 0.01498
Ge1 0.00112 -0.00112 0.00165
Ge2 0.00017 -0.00017 0.00010
Ge3 0.00013 -0.00014 0.00011
Ge4 -0.00008 0.00008 0.00002
Rh1 -0.00021 0.00001 0.00016
Rh2 -0.00057 0.00054 0.00472
Rh3 0.00043 0.00037 -0.00275
Rh4 -0.00023 0.00025 -0.00132
Rh5 -0.00021 0.00021 0.00013
Rh6 0.00016 0.00019 0.00020
Rh7 -0.00004 0.00003 -0.00136
Rh8 -0.00034 -0.00013 0.00035
Rh9 0.00000 -0.00001 -0.00140
Rh10 -0.00026 -0.00015 0.00103
Rh11 -0.00043 0.00042 -0.00080
Rh12 0.00020 -0.00008 -0.00052
Rh13 -0.00016 -0.00004 0.00152
Rh14 -0.00002 0.00002 -0.00034
Rh15 -0.00033 -0.00044 0.00022
Rh16 0.00002 -0.00008 0.00127
Rh17 0.00001 0.00019 0.00002
Rh18 0.00040 -0.00041 0.00079
Rh19 -0.00047 -0.00033 0.00187
Rh20 -0.00026 0.00024 -0.00100
Rh21 -0.00020 -0.00015 -0.00020
Rh22 0.00015 -0.00016 -0.00126
Rh23 0.00013 0.00034 0.00057
Rh24 -0.00022 0.00023 0.00124
Rh25 0.00002 -0.00002 -0.00131
Rh26 0.00016 0.00026 0.00084
Rh27 0.00038 -0.00036 -0.00035
Rh28 0.00008 -0.00020 -0.00059
Rh29 0.00005 0.00015 0.00150
Rh30 0.00017 -0.00017 -0.00066
Rh31 0.00042 0.00032 0.00026
Rh32 -0.00001 0.00006 0.00074
Au1 0.00006 -0.00001 -0.00065
Au2 -0.00041 -0.00041 0.01863
Au3 -0.00057 -0.00034 0.02258
Au4 0.00001 0.00003 -0.00217
Au5 0.00582 -0.00588 -0.06161
Au6 0.00026 0.00051 0.00008
Au7 -0.00006 0.00000 0.00236
Au8 0.00025 0.00058 0.01890
Au9 -0.00054 -0.00023 0.00116
Au10 0.00035 0.00047 0.02044
Au11 -0.00015 0.00012 0.00517
Au12 -0.00522 0.00542 -0.03039

Au6 moved by 0.00000 -0.01500 0.00000
Ge1 0.00113 0.00269 0.00169
Ge2 0.00018 0.00013 0.00003
Ge3 0.00014 -0.00015 0.00008
Ge4 -0.00008 0.00021 0.00004
Rh1 -0.00019 -0.00059 0.00011
Rh2 -0.00054 -0.02531 0.00551
Rh3 0.00035 0.00053 -0.00100
Rh4 -0.00027 -0.00050 -0.00116
Rh5 -0.00021 0.00011 0.00012
Rh6 0.00015 0.00000 0.00010
Rh7 -0.00003 0.00006 -0.00136
Rh8 -0.00035 -0.00023 0.00038
Rh9 0.00000 -0.00012 -0.00124
Rh10 -0.00025 -0.00007 0.00091
Rh11 -0.00043 0.00035 -0.00072
Rh12 0.00021 -0.00015 -0.00057
Rh13 -0.00014 -0.00002 0.00144
Rh14 -0.00002 0.00005 -0.00028
Rh15 -0.00032 -0.00048 0.00019
Rh16 0.00005 -0.00010 0.00081
Rh17 -0.00001 0.00060 0.00013
Rh18 0.00042 -0.00153 0.00080
Rh19 -0.00044 -0.00041 -0.00100
Rh20 -0.00026 -0.00029 -0.00111
Rh21 -0.00019 0.00004 0.00008
Rh22 0.00014 -0.00019 -0.00118
Rh23 0.00015 0.00042 0.00039
Rh24 -0.00021 0.00022 0.00135
Rh25 0.00002 0.00010 -0.00131
Rh26 0.00016 0.00018 0.00092
Rh27 0.00037 -0.00029 -0.00035
Rh28 0.00009 -0.00023 -0.00057
Rh29 0.00004 0.00013 0.00143
Rh30 0.00017 -0.00018 -0.00062
Rh31 0.00041 0.00038 0.00017
Rh32 -0.00002 0.00009 0.00025
Au1 0.00000 0.00133 -0.00013
Au2 0.00010 -0.00027 -0.00301
Au3 0.00002 -0.00025 -0.00129
Au4 -0.00001 0.00848 -0.00247
Au5 -0.00001 0.00025 -0.00001
Au6 0.00023 0.17177 0.00044
Au7 -0.00004 0.00012 -0.00014
Au8 -0.00004 0.00013 -0.00258
Au9 -0.00053 -0.13531 0.00090
Au10 0.00002 0.00038 -0.00055
Au11 -0.00013 -0.02177 0.00438
Au12 0.00019 -0.00029 -0.00002

Au6 moved by 0.00000 0.01500 0.00000
Ge1 0.00112 -0.00494 0.00169
Ge2 0.00016 -0.00047 0.00004
Ge3 0.00013 -0.00012 0.00007
Ge4 -0.00007 -0.00006 0.00005
Rh1 -0.00022 0.00059 0.00012
Rh2 -0.00056 0.02641 0.00551
Rh3 0.00034 0.00035 -0.00100
Rh4 -0.00023 0.00101 -0.00115
Rh5 -0.00021 0.00031 0.00011
Rh6 0.00017 0.00040 0.00008
Rh7 -0.00003 0.00000 -0.00135
Rh8 -0.00034 -0.00004 0.00039
Rh9 0.00000 0.00012 -0.00125
Rh10 -0.00027 -0.00024 0.00092
Rh11 -0.00042 0.00050 -0.00073
Rh12 0.00021 -0.00001 -0.00058
Rh13 -0.00017 -0.00007 0.00144
Rh14 -0.00002 -0.00001 -0.00028
Rh15 -0.00032 -0.00037 0.00018
Rh16 0.00007 -0.00002 0.00083
Rh17 0.00002 -0.00018 0.00011
Rh18 0.00041 0.00071 0.00082
Rh19 -0.00044 -0.00028 -0.00101
Rh20 -0.00024 0.00080 -0.00114
Rh21 -0.00020 -0.00036 0.00009
Rh22 0.00017 -0.00011 -0.00119
Rh23 0.00012 0.00026 0.00038
Rh24 -0.00025 0.00024 0.00137
Rh25 0.00003 -0.00015 -0.00131
Rh26 0.00015 0.00035 0.00092
Rh27 0.00037 -0.00045 -0.00035
Rh28 0.00007 -0.00019 -0.00057
Rh29 0.00005 0.00018 0.00144
Rh30 0.00017 -0.00016 -0.00062
Rh31 0.00044 0.00026 0.00019
Rh32 -0.00004 -0.00004 0.00025
Au1 0.00001 -0.00123 -0.00012
Au2 0.00012 0.00005 -0.00300
Au3 0.00002 0.00021 -0.00129
Au4 -0.00001 -0.00846 -0.00244
Au5 -0.00001 -0.00064 -0.00002
Au6 0.00026 -0.17071 0.00047
Au7 -0.00006 -0.00014 -0.00013
Au8 -0.00006 -0.00003 -0.00259
Au9 -0.00053 0.13482 0.00094
Au10 0.00003 -0.00043 -0.00054
Au11 -0.00015 0.02204 0.00425
Au12 0.00020 0.00031 -0.00002

Au6 moved by -0.01500 0.00000 0.00000
Ge1 -0.00198 -0.00112 0.00176
Ge2 0.00050 -0.00017 0.00005
Ge3 0.00013 -0.00015 0.00009
Ge4 -0.00009 0.00008 0.00004
Rh1 -0.00047 -0.00005 0.00013
Rh2 0.01188 0.00057 0.00452
Rh3 0.00035 0.00044 -0.00100
Rh4 -0.00298 0.00026 -0.00121
Rh5 -0.00007 0.00024 0.00011
Rh6 0.00010 0.00020 0.00008
Rh7 -0.00002 0.00004 -0.00136
Rh8 -0.00040 -0.00016 0.00039
Rh9 0.00006 -0.00001 -0.00124
Rh10 -0.00024 -0.00015 0.00091
Rh11 -0.00040 0.00044 -0.00072
Rh12 0.00026 -0.00009 -0.00057
Rh13 -0.00016 -0.00003 0.00144
Rh14 -0.00002 0.00002 -0.00027
Rh15 -0.00033 -0.00041 0.00017
Rh16 0.00023 -0.00004 0.00082
Rh17 0.00008 0.00023 0.00012
Rh18 0.00081 -0.00042 0.00081
Rh19 -0.00046 -0.00035 -0.00100
Rh20 -0.00007 0.00025 -0.00114
Rh21 -0.00015 -0.00016 0.00009
Rh22 0.00015 -0.00016 -0.00118
Rh23 0.00020 0.00035 0.00038
Rh24 -0.00025 0.00023 0.00136
Rh25 -0.00002 -0.00002 -0.00131
Rh26 0.00013 0.00026 0.00092
Rh27 0.00034 -0.00036 -0.00035
Rh28 0.00010 -0.00020 -0.00058
Rh29 0.00003 0.00014 0.00144
Rh30 0.00016 -0.00017 -0.00063
Rh31 0.00045 0.00031 0.00017
Rh32 -0.00020 0.00002 0.00025
Au1 0.00168 0.00005 -0.00012
Au2 0.00013 -0.00012 -0.00301
Au3 0.00062 -0.00002 -0.00129
Au4 -0.00981 0.00002 -0.00291
Au5 0.00041 -0.00019 -0.00001
Au6 0.12893 0.00052 0.00124
Au7 -0.00081 0.00000 -0.00014
Au8 -0.00009 0.00006 -0.00259
Au9 -0.13560 -0.00028 0.00074
Au10 -0.00056 -0.00003 -0.00057
Au11 0.00761 0.00014 0.00514
Au12 -0.00018 0.00001 -0.00001

Au6 moved by 0.01500 0.00000 0.00000
Ge1 0.00423 -0.00113 0.00176
Ge2 -0.00016 -0.00017 0.00002
Ge3 0.00015 -0.00012 0.00006
Ge4 -0.00006 0.00008 0.00006
Rh1 0.00005 0.00004 0.00012
Rh2 -0.01298 0.00053 0.00451
Rh3 0.00034 0.00045 -0.00100
Rh4 0.00247 0.00025 -0.00116
Rh5 -0.00035 0.00019 0.00012
Rh6 0.00022 0.00020 0.00010
Rh7 -0.00004 0.00002 -0.00135
Rh8 -0.00029 -0.00012 0.00037
Rh9 -0.00006 0.00001 -0.00125
Rh10 -0.00028 -0.00016 0.00092
Rh11 -0.00045 0.00041 -0.00073
Rh12 0.00015 -0.00007 -0.00058
Rh13 -0.00015 -0.00006 0.00144
Rh14 -0.00002 0.00002 -0.00029
Rh15 -0.00030 -0.00044 0.00020
Rh16 -0.00011 -0.00008 0.00083
Rh17 -0.00007 0.00018 0.00009
Rh18 0.00002 -0.00040 0.00084
Rh19 -0.00042 -0.00035 -0.00101
Rh20 -0.00044 0.00026 -0.00118
Rh21 -0.00025 -0.00016 0.00008
Rh22 0.00016 -0.00014 -0.00120
Rh23 0.00007 0.00033 0.00039
Rh24 -0.00021 0.00023 0.00136
Rh25 0.00007 -0.00003 -0.00131
Rh26 0.00018 0.00026 0.00092
Rh27 0.00040 -0.00038 -0.00034
Rh28 0.00006 -0.00021 -0.00057
Rh29 0.00006 0.00016 0.00144
Rh30 0.00018 -0.00017 -0.00062
Rh31 0.00040 0.00032 0.00020
Rh32 0.00014 0.00004 0.00025
Au1 -0.00167 0.00005 -0.00013
Au2 0.00010 -0.00010 -0.00299
Au3 -0.00058 -0.00002 -0.00130
Au4 0.00980 0.00000 -0.00279
Au5 -0.00043 -0.00020 -0.00002
Au6 -0.12843 0.00055 0.00118
Au7 0.00071 -0.00001 -0.00011
Au8 -0.00001 0.00005 -0.00260
Au9 0.13454 -0.00021 0.00069
Au10 0.00061 -0.00003 -0.00055
Au11 -0.00788 0.00013 0.00513
Au12 0.00057 0.00001 -0.00001

Au6 moved by 0.00061 -0.00061 -0.01498
Ge1 0.00126 -0.00097 -0.00652
Ge2 0.00016 -0.00017 -0.00029
Ge3 0.00014 -0.00014 0.00005
Ge4 -0.00007 0.00008 -0.00009
Rh1 -0.00022 0.00000 -0.00039
Rh2 -0.00106 -0.00046 -0.02483
Rh3 0.00034 0.00044 -0.00056
Rh4 -0.00016 0.00022 -0.00077
Rh5 -0.00022 0.00019 0.00013
Rh6 0.00015 0.00020 0.00000
Rh7 -0.00004 0.00003 -0.00140
Rh8 -0.00035 -0.00013 0.00032
Rh9 0.00000 0.00000 -0.00133
Rh10 -0.00026 -0.00014 0.00104
Rh11 -0.00042 0.00041 -0.00082
Rh12 0.00021 -0.00008 -0.00043
Rh13 -0.00016 -0.00005 0.00156
Rh14 -0.00001 0.00002 -0.00029
Rh15 -0.00030 -0.00042 0.00020
Rh16 0.00005 -0.00007 0.00079
Rh17 0.00001 0.00021 0.00041
Rh18 0.00040 -0.00044 0.00065
Rh19 -0.00044 -0.00035 -0.00137
Rh20 -0.00025 0.00022 -0.00174
Rh21 -0.00020 -0.00016 0.00036
Rh22 0.00016 -0.00015 -0.00122
Rh23 0.00015 0.00034 0.00053
Rh24 -0.00024 0.00023 0.00137
Rh25 0.00003 -0.00002 -0.00126
Rh26 0.00015 0.00025 0.00086
Rh27 0.00036 -0.00036 -0.00034
Rh28 0.00008 -0.00020 -0.00056
Rh29 0.00005 0.00016 0.00143
Rh30 0.00016 -0.00017 -0.00068
Rh31 0.00042 0.00032 0.00023
Rh32 -0.00001 0.00004 0.00005
Au1 -0.00006 0.00010 0.00065
Au2 0.00010 -0.00012 -0.00294
Au3 0.00000 -0.00002 -0.00145
Au4 0.00037 0.00034 -0.01876
Au5 -0.00003 -0.00018 0.00072
Au6 -0.00496 0.00740 0.05781
Au7 -0.00002 0.00000 -0.00269
Au8 -0.00005 0.00006 -0.00281
Au9 0.00496 -0.00573 0.03003
Au10 0.00005 -0.00001 -0.00099
Au11 -0.00044 -0.00072 -0.02430
Au12 0.00021 0.00000 -0.00035

Au6 moved by -0.00061 0.00061 0.01498
Ge1 0.00098 -0.00130 0.00995
Ge2 0.00018 -0.00018 0.00038
Ge3 0.00013 -0.00014 0.00010
Ge4 -0.00008 0.00007 0.00017
Rh1 -0.00019 0.00000 0.00065
Rh2 0.00001 0.00170 0.03583
Rh3 0.00035 0.00045 -0.00144
Rh4 -0.00035 0.00029 -0.00153
Rh5 -0.00020 0.00024 0.00009
Rh6 0.00017 0.00020 0.00018
Rh7 -0.00002 0.00003 -0.00130
Rh8 -0.00033 -0.00014 0.00045
Rh9 0.00000 0.00000 -0.00116
Rh10 -0.00027 -0.00017 0.00079
Rh11 -0.00043 0.00044 -0.00063
Rh12 0.00020 -0.00008 -0.00071
Rh13 -0.00015 -0.00004 0.00131
Rh14 -0.00003 0.00002 -0.00027
Rh15 -0.00034 -0.00043 0.00017
Rh16 0.00007 -0.00006 0.00086
Rh17 -0.00001 0.00020 -0.00017
Rh18 0.00042 -0.00038 0.00099
Rh19 -0.00044 -0.00035 -0.00064
Rh20 -0.00025 0.00028 -0.00061
Rh21 -0.00020 -0.00016 -0.00018
Rh22 0.00014 -0.00015 -0.00115
Rh23 0.00012 0.00035 0.00023
Rh24 -0.00022 0.00023 0.00136
Rh25 0.00003 -0.00003 -0.00135
Rh26 0.00016 0.00027 0.00098
Rh27 0.00038 -0.00038 -0.00036
Rh28 0.00008 -0.00021 -0.00058
Rh29 0.00004 0.00015 0.00145
Rh30 0.00018 -0.00017 -0.00056
Rh31 0.00044 0.00032 0.00014
Rh32 -0.00005 0.00002 0.00045
Au1 0.00007 0.00000 -0.00093
Au2 0.00012 -0.00010 -0.00308
Au3 0.00004 -0.00001 -0.00115
Au4 -0.00033 -0.00031 0.01284
Au5 0.00001 -0.00021 -0.00075
Au6 0.00539 -0.00641 -0.05563
Au7 -0.00008 -0.00001 0.00244
Au8 -0.00006 0.00004 -0.00237
Au9 -0.00601 0.00524 -0.02838
Au10 0.00000 -0.00004 -0.00012
Au11 0.00014 0.00089 0.03288
Au12 0.00018 0.00003 0.00032

Au8 moved by 0.00000 -0.01500 0.00000
Ge1 0.00111 -0.00108 0.00166
Ge2 0.00018 -0.00016 0.00005
Ge3 0.00014 -0.00011 0.00007
Ge4 -0.00008 0.00008 0.00004
Rh1 -0.00023 0.00000 0.00012
Rh2 -0.00055 0.00081 0.00455
Rh3 0.00034 -0.02670 -0.00186
Rh4 -0.00025 0.00031 -0.00114
Rh5 -0.00022 0.00023 0.00011
Rh6 0.00017 -0.00088 0.00008
Rh7 -0.00004 -0.00015 -0.00136
Rh8 -0.00033 -0.00010 0.00038
Rh9 0.00000 0.00002 -0.00123
Rh10 -0.00027 -0.00023 0.00092
Rh11 -0.00044 0.00046 -0.00073
Rh12 0.00021 -0.00010 -0.00057
Rh13 -0.00017 0.00019 0.00143
Rh14 -0.00002 0.00000 -0.00028
Rh15 -0.00028 -0.00038 0.00018
Rh16 0.00007 -0.00008 0.00078
Rh17 0.00002 0.00020 0.00012
Rh18 0.00042 -0.00041 0.00081
Rh19 -0.00043 0.00378 -0.00092
Rh20 -0.00025 0.00022 -0.00115
Rh21 -0.00021 -0.00019 0.00008
Rh22 0.00018 0.00001 -0.00119
Rh23 0.00013 0.00032 0.00038
Rh24 -0.00026 0.00022 0.00135
Rh25 0.00005 -0.00049 -0.00131
Rh26 0.00014 0.00027 0.00092
Rh27 0.00037 -0.00034 -0.00034
Rh28 0.00008 -0.00022 -0.00056
Rh29 0.00005 0.00025 0.00145
Rh30 0.00018 -0.00013 -0.00062
Rh31 0.00043 0.00023 0.00019
Rh32 -0.00004 0.00052 0.00025
Au1 0.00000 0.00029 -0.00013
Au2 0.00009 -0.13584 -0.00309
Au3 0.00002 -0.00022 -0.00129
Au4 -0.00001 -0.00027 -0.00252
Au5 -0.00001 -0.01573 0.00061
Au6 0.00025 0.00061 0.00082
Au7 -0.00005 -0.00020 -0.00012
Au8 -0.00004 0.16565 -0.00228
Au9 -0.00052 -0.00029 0.00081
Au10 0.00003 0.00114 -0.00054
Au11 -0.00013 0.00044 0.00511
Au12 0.00020 0.00809 -0.00005

Au8 moved by 0.00000 0.01500 0.00000
Ge1 0.00114 -0.00118 0.00166
Ge2 0.00016 -0.00018 0.00003
Ge3 0.00014 -0.00016 0.00008
Ge4 -0.00008 0.00008 0.00005
Rh1 -0.00018 -0.00001 0.00012
Rh2 -0.00055 0.00030 0.00452
Rh3 0.00035 0.02759 -0.00187
Rh4 -0.00026 0.00019 -0.00114
Rh5 -0.00021 0.00020 0.00011
Rh6 0.00015 0.00128 0.00011
Rh7 -0.00002 0.00021 -0.00138
Rh8 -0.00035 -0.00017 0.00038
Rh9 0.00000 -0.00002 -0.00124
Rh10 -0.00026 -0.00008 0.00092
Rh11 -0.00040 0.00039 -0.00072
Rh12 0.00020 -0.00005 -0.00057
Rh13 -0.00014 -0.00027 0.00145
Rh14 -0.00002 0.00004 -0.00028
Rh15 -0.00035 -0.00048 0.00019
Rh16 0.00005 -0.00004 0.00079
Rh17 -0.00002 0.00021 0.00012
Rh18 0.00040 -0.00042 0.00082
Rh19 -0.00045 -0.00447 -0.00098
Rh20 -0.00025 0.00028 -0.00113
Rh21 -0.00018 -0.00013 0.00008
Rh22 0.00012 -0.00031 -0.00117
Rh23 0.00014 0.00036 0.00039
Rh24 -0.00020 0.00024 0.00136
Rh25 0.00000 0.00044 -0.00132
Rh26 0.00018 0.00026 0.00091
Rh27 0.00037 -0.00040 -0.00036
Rh28 0.00008 -0.00020 -0.00058
Rh29 0.00004 0.00005 0.00144
Rh30 0.00017 -0.00021 -0.00062
Rh31 0.00043 0.00041 0.00018
Rh32 -0.00001 -0.00046 0.00023
Au1 0.00001 -0.00019 -0.00013
Au2 0.00014 0.13562 -0.00303
Au3 0.00002 0.00019 -0.00130
Au4 0.00000 0.00028 -0.00251
Au5 -0.00002 0.01534 0.00048
Au6 0.00024 0.00045 0.00081
Au7 -0.00005 0.00018 -0.00013
Au8 -0.00007 -0.16554 -0.00217
Au9 -0.00054 -0.00021 0.00082
Au10 0.00002 -0.00120 -0.00053
Au11 -0.00014 -0.00016 0.00512
Au12 0.00020 -0.00807 -0.00003

Au8 moved by 0.00061 -0.00061 -0.01498
Ge1 0.00113 -0.00113 0.00147
Ge2 0.00017 -0.00017 0.00007
Ge3 0.00014 -0.00014 0.00000
Ge4 -0.00008 0.00008 0.00012
Rh1 -0.00021 -0.00002 0.00010
Rh2 -0.00057 0.00057 0.00505
Rh3 0.00016 -0.00070 -0.03407
Rh4 -0.00025 0.00026 -0.00112
Rh5 -0.00022 0.00022 0.00000
Rh6 0.00017 0.00015 -0.00010
Rh7 -0.00003 0.00003 -0.00145
Rh8 -0.00034 -0.00013 0.00043
Rh9 0.00000 0.00000 -0.00039
Rh10 -0.00026 -0.00015 0.00093
Rh11 -0.00043 0.00043 -0.00092
Rh12 0.00020 -0.00008 -0.00052
Rh13 -0.00016 -0.00003 0.00151
Rh14 -0.00002 0.00002 -0.00034
Rh15 -0.00032 -0.00041 0.00022
Rh16 0.00007 -0.00007 -0.00318
Rh17 0.00002 0.00021 0.00010
Rh18 0.00041 -0.00041 0.00086
Rh19 0.00070 -0.00016 -0.03407
Rh20 -0.00026 0.00025 -0.00112
Rh21 -0.00015 -0.00017 -0.00010
Rh22 0.00015 -0.00015 -0.00127
Rh23 0.00013 0.00034 0.00043
Rh24 -0.00023 0.00023 0.00131
Rh25 0.00005 -0.00005 -0.00173
Rh26 0.00015 0.00026 0.00093
Rh27 0.00039 -0.00039 -0.00021
Rh28 0.00008 -0.00020 -0.00052
Rh29 0.00003 0.00016 0.00151
Rh30 0.00017 -0.00017 -0.00059
Rh31 0.00041 0.00032 0.00022
Rh32 -0.00007 0.00007 -0.00333
Au1 0.00001 0.00005 -0.00013
Au2 0.00562 -0.00562 0.02524
Au3 0.00002 -0.00002 -0.00411
Au4 0.00000 0.00000 -0.00275
Au5 -0.00031 -0.00072 -0.02150
Au6 0.00025 0.00053 0.00060
Au7 -0.00005 -0.00001 -0.00013
Au8 -0.00672 0.00672 0.08767
Au9 -0.00053 -0.00025 0.00060
Au10 -0.00002 0.00002 -0.00015
Au11 -0.00015 0.00015 0.00594
Au12 0.00072 0.00031 -0.02150

Au8 moved by -0.00061 0.00061 0.01498
Ge1 0.00113 -0.00113 0.00186
Ge2 0.00017 -0.00017 0.00001
Ge3 0.00014 -0.00014 0.00014
Ge4 -0.00008 0.00008 -0.00003
Rh1 -0.00020 0.00001 0.00014
Rh2 -0.00053 0.00053 0.00400
Rh3 0.00052 0.00145 0.03048
Rh4 -0.00026 0.00025 -0.00115
Rh5 -0.00021 0.00021 0.00023
Rh6 0.00015 0.00024 0.00028
Rh7 -0.00003 0.00003 -0.00126
Rh8 -0.00034 -0.00014 0.00033
Rh9 0.00001 -0.00001 -0.00210
Rh10 -0.00026 -0.00016 0.00091
Rh11 -0.00042 0.00042 -0.00053
Rh12 0.00021 -0.00007 -0.00062
Rh13 -0.00015 -0.00006 0.00138
Rh14 -0.00002 0.00002 -0.00022
Rh15 -0.00032 -0.00044 0.00015
Rh16 0.00005 -0.00005 0.00465
Rh17 -0.00001 0.00020 0.00014
Rh18 0.00041 -0.00041 0.00076
Rh19 -0.00145 -0.00052 0.03048
Rh20 -0.00025 0.00026 -0.00115
Rh21 -0.00024 -0.00015 0.00028
Rh22 0.00015 -0.00015 -0.00111
Rh23 0.00014 0.00034 0.00033
Rh24 -0.00023 0.00023 0.00142
Rh25 0.00000 0.00000 -0.00090
Rh26 0.00016 0.00026 0.00091
Rh27 0.00035 -0.00035 -0.00049
Rh28 0.00007 -0.00021 -0.00062
Rh29 0.00006 0.00015 0.00138
Rh30 0.00017 -0.00017 -0.00064
Rh31 0.00044 0.00032 0.00015
Rh32 0.00001 -0.00001 0.00377
Au1 0.00000 0.00004 -0.00013
Au2 -0.00541 0.00541 -0.03130
Au3 0.00001 -0.00001 0.00150
Au4 -0.00002 0.00002 -0.00226
Au5 0.00030 0.00040 0.02271
Au6 0.00024 0.00052 0.00104
Au7 -0.00004 0.00000 -0.00013
Au8 0.00656 -0.00656 -0.09189
Au9 -0.00052 -0.00024 0.00104
Au10 0.00007 -0.00007 -0.00091
Au11 -0.00012 0.00012 0.00427
Au12 -0.00040 -0.00030 0.02271

Au10 moved by 0.00000 -0.01500 0.00000
Ge1 0.00112 -0.00116 0.00166
Ge2 0.00017 -0.00019 0.00003
Ge3 0.00014 -0.00013 0.00007
Ge4 -0.00008 0.00008 0.00004
Rh1 -0.00020 -0.00002 0.00013
Rh2 -0.00054 0.00114 0.00454
Rh3 0.00033 0.00111 -0.00100
Rh4 -0.00026 0.00018 -0.00113
Rh5 -0.00021 0.00020 0.00011
Rh6 0.00016 0.00024 0.00009
Rh7 -0.00002 -0.00001 -0.00136
Rh8 -0.00034 -0.00008 0.00039
Rh9 0.00000 -0.00006 -0.00124
Rh10 -0.00027 -0.00017 0.00092
Rh11 -0.00042 0.00044 -0.00073
Rh12 0.00021 -0.00008 -0.00057
Rh13 -0.00015 -0.00010 0.00144
Rh14 -0.00002 0.00006 -0.00028
Rh15 -0.00032 -0.00040 0.00019
Rh16 0.00006 0.00039 0.00083
Rh17 -0.00001 0.00022 0.00012
Rh18 0.00041 -0.00041 0.00081
Rh19 -0.00043 -0.00088 -0.00102
Rh20 -0.00025 0.00034 -0.00114
Rh21 -0.00019 -0.00023 0.00009
Rh22 0.00014 -0.00012 -0.00118
Rh23 0.00013 0.00030 0.00038
Rh24 -0.00023 0.00021 0.00136
Rh25 0.00003 0.00002 -0.00131
Rh26 0.00017 0.00028 0.00092
Rh27 0.00038 -0.00039 -0.00035
Rh28 0.00007 -0.00020 -0.00058
Rh29 0.00005 0.00023 0.00144
Rh30 0.00017 -0.00022 -0.00062
Rh31 0.00043 0.00032 0.00018
Rh32 -0.00003 -0.00051 0.00025
Au1 0.00001 -0.01552 0.00056
Au2 0.00011 -0.00028 -0.00302
Au3 -0.00001 -0.13244 -0.00141
Au4 -0.00001 -0.00043 -0.00250
Au5 -0.00001 -0.01377 -0.00042
Au6 0.00025 0.00093 0.00082
Au7 -0.00005 0.00854 -0.00020
Au8 -0.00004 0.00122 -0.00261
Au9 -0.00053 -0.00083 0.00083
Au10 0.00004 0.14279 -0.00064
Au11 -0.00014 0.00134 0.00513
Au12 0.00020 0.00809 0.00000

Au10 moved by 0.00000 0.01500 0.00000
Ge1 0.00113 -0.00109 0.00165
Ge2 0.00017 -0.00015 0.00004
Ge3 0.00014 -0.00014 0.00008
Ge4 -0.00008 0.00007 0.00004
Rh1 -0.00021 0.00002 0.00011
Rh2 -0.00055 -0.00004 0.00455
Rh3 0.00036 -0.00023 -0.00101
Rh4 -0.00025 0.00033 -0.00115
Rh5 -0.00022 0.00023 0.00011
Rh6 0.00016 0.00016 0.00009
Rh7 -0.00004 0.00007 -0.00135
Rh8 -0.00034 -0.00019 0.00038
Rh9 0.00000 0.00006 -0.00124
Rh10 -0.00026 -0.00014 0.00091
Rh11 -0.00042 0.00041 -0.00072
Rh12 0.00021 -0.00008 -0.00057
Rh13 -0.00016 0.00001 0.00144
Rh14 -0.00002 -0.00002 -0.00027
Rh15 -0.00032 -0.00045 0.00018
Rh16 0.00006 -0.00051 0.00083
Rh17 0.00001 0.00019 0.00013
Rh18 0.00041 -0.00041 0.00082
Rh19 -0.00045 0.00019 -0.00101
Rh20 -0.00026 0.00017 -0.00114
Rh21 -0.00020 -0.00009 0.00009
Rh22 0.00016 -0.00018 -0.00119
Rh23 0.00014 0.00039 0.00039
Rh24 -0.00023 0.00025 0.00135
Rh25 0.00003 -0.00007 -0.00131
Rh26 0.00015 0.00025 0.00092
Rh27 0.00036 -0.00035 -0.00035
Rh28 0.00008 -0.00021 -0.00057
Rh29 0.00004 0.00007 0.00143
Rh30 0.00017 -0.00012 -0.00062
Rh31 0.00042 0.00032 0.00019
Rh32 -0.00003 0.00057 0.00025
Au1 0.00000 0.01562 0.00034
Au2 0.00012 0.00006 -0.00301
Au3 0.00005 0.13240 -0.00137
Au4 -0.00001 0.00044 -0.00251
Au5 -0.00002 0.01338 -0.00061
Au6 0.00025 0.00012 0.00083
Au7 -0.00005 -0.00856 -0.00015
Au8 -0.00006 -0.00112 -0.00260
Au9 -0.00052 0.00034 0.00082
Au10 0.00002 -0.14284 -0.00040
Au11 -0.00014 -0.00107 0.00513
Au12 0.00019 -0.00807 0.00004

Au10 moved by 0.00061 -0.00061 -0.01498
Ge1 0.00113 -0.00113 0.00135
Ge2 0.00017 -0.00017 0.00014
Ge3 0.00014 -0.00014 0.00010
Ge4 -0.00008 0.00008 0.00003
Rh1 -0.00020 0.00001 0.00008
Rh2 -0.00058 0.00058 0.00582
Rh3 0.00036 0.00047 -0.00105
Rh4 -0.00025 0.00026 -0.00117
Rh5 -0.00021 0.00021 0.00010
Rh6 0.00016 0.00019 0.00017
Rh7 -0.00003 0.00003 -0.00129
Rh8 -0.00034 -0.00014 0.00040
Rh9 0.00000 0.00000 -0.00149
Rh10 -0.00026 -0.00016 0.00095
Rh11 -0.00043 0.00043 -0.00072
Rh12 0.00020 -0.00008 -0.00056
Rh13 -0.00016 -0.00005 0.00142
Rh14 -0.00002 0.00002 -0.00029
Rh15 -0.00032 -0.00043 0.00021
Rh16 0.00004 -0.00004 0.00149
Rh17 -0.00001 0.00020 0.00008
Rh18 0.00041 -0.00041 0.00079
Rh19 -0.00047 -0.00036 -0.00105
Rh20 -0.00026 0.00025 -0.00117
Rh21 -0.00019 -0.00016 0.00017
Rh22 0.00015 -0.00015 -0.00134
Rh23 0.00014 0.00034 0.00040
Rh24 -0.00023 0.00023 0.00126
Rh25 0.00003 -0.00003 -0.00109
Rh26 0.00016 0.00026 0.00095
Rh27 0.00038 -0.00038 -0.00031
Rh28 0.00008 -0.00020 -0.00056
Rh29 0.00005 0.00016 0.00142
Rh30 0.00017 -0.00017 -0.00064
Rh31 0.00043 0.00032 0.00021
Rh32 -0.00001 0.00001 -0.00043
Au1 -0.00030 -0.00044 -0.02232
Au2 0.00012 -0.00012 -0.00564
Au3 0.00540 -0.00540 0.02798
Au4 0.00001 -0.00001 -0.00489
Au5 -0.00032 -0.00069 -0.02099
Au6 0.00026 0.00054 0.00038
Au7 0.00044 0.00030 -0.02232
Au8 -0.00010 0.00010 -0.00221
Au9 -0.00054 -0.00026 0.00038
Au10 -0.00563 0.00563 0.06006
Au11 -0.00018 0.00018 0.00618
Au12 0.00069 0.00032 -0.02099

Au10 moved by -0.00061 0.00061 0.01498
Ge1 0.00112 -0.00112 0.00195
Ge2 0.00016 -0.00016 -0.00007
Ge3 0.00014 -0.00014 0.00004
Ge4 -0.00008 0.00008 0.00005
Rh1 -0.00021 -0.00001 0.00017
Rh2 -0.00052 0.00052 0.00328
Rh3 0.00033 0.00041 -0.00096
Rh4 -0.00026 0.00025 -0.00111
Rh5 -0.00022 0.00022 0.00013
Rh6 0.00016 0.00020 0.00001
Rh7 -0.00003 0.00003 -0.00141
Rh8 -0.00034 -0.00014 0.00037
Rh9 0.00000 0.00000 -0.00102
Rh10 -0.00026 -0.00015 0.00089
Rh11 -0.00042 0.00042 -0.00073
Rh12 0.00021 -0.00008 -0.00058
Rh13 -0.00015 -0.00004 0.00146
Rh14 -0.00002 0.00002 -0.00026
Rh15 -0.00031 -0.00043 0.00016
Rh16 0.00008 -0.00008 0.00018
Rh17 0.00001 0.00021 0.00017
Rh18 0.00041 -0.00041 0.00083
Rh19 -0.00041 -0.00033 -0.00096
Rh20 -0.00025 0.00026 -0.00111
Rh21 -0.00020 -0.00016 0.00001
Rh22 0.00015 -0.00015 -0.00104
Rh23 0.00014 0.00034 0.00037
Rh24 -0.00023 0.00023 0.00146
Rh25 0.00003 -0.00003 -0.00151
Rh26 0.00015 0.00026 0.00089
Rh27 0.00036 -0.00036 -0.00039
Rh28 0.00008 -0.00021 -0.00058
Rh29 0.00004 0.00015 0.00146
Rh30 0.00017 -0.00017 -0.00060
Rh31 0.00043 0.00031 0.00016
Rh32 -0.00005 0.00005 0.00091
Au1 0.00033 0.00062 0.02335
Au2 0.00010 -0.00010 -0.00040
Au3 -0.00535 0.00535 -0.03060
Au4 -0.00003 0.00003 -0.00011
Au5 0.00028 0.00023 0.01982
Au6 0.00023 0.00051 0.00125
Au7 -0.00062 -0.00033 0.02335
Au8 -0.00001 0.00001 -0.00297
Au9 -0.00051 -0.00023 0.00125
Au10 0.00568 -0.00568 -0.06144
Au11 -0.00009 0.00009 0.00405
Au12 -0.00023 -0.00028 0.01982

Au11 moved by 0.00000 -0.01500 0.00000
Ge1 0.00113 -0.00211 0.00165
Ge2 0.00016 -0.00026 0.00004
Ge3 0.00013 -0.00015 0.00006
Ge4 -0.00007 0.00009 0.00004
Rh1 -0.00020 -0.00004 0.00013
Rh2 -0.00055 0.00362 0.00459
Rh3 0.00034 0.00063 -0.00099
Rh4 -0.00026 -0.00033 -0.00114
Rh5 -0.00021 0.00018 0.00011
Rh6 0.00016 0.00003 0.00009
Rh7 -0.00002 0.00011 -0.00135
Rh8 -0.00035 -0.00022 0.00038
Rh9 0.00001 -0.00015 -0.00124
Rh10 -0.00026 -0.00005 0.00092
Rh11 -0.00042 0.00039 -0.00074
Rh12 0.00020 -0.00007 -0.00058
Rh13 -0.00015 -0.00001 0.00144
Rh14 -0.00002 0.00004 -0.00028
Rh15 -0.00032 -0.00050 0.00019
Rh16 0.00006 0.00002 0.00082
Rh17 -0.00001 0.00025 0.00013
Rh18 0.00042 -0.00061 0.00081
Rh19 -0.00043 -0.00049 -0.00101
Rh20 -0.00025 0.00048 -0.00114
Rh21 -0.00019 -0.00002 0.00009
Rh22 0.00014 -0.00025 -0.00119
Rh23 0.00012 0.00042 0.00039
Rh24 -0.00022 0.00022 0.00136
Rh25 0.00001 0.00011 -0.00130
Rh26 0.00015 0.00017 0.00091
Rh27 0.00039 -0.00034 -0.00035
Rh28 0.00008 -0.00020 -0.00056
Rh29 0.00005 0.00014 0.00144
Rh30 0.00018 -0.00019 -0.00062
Rh31 0.00042 0.00039 0.00019
Rh32 -0.00002 -0.00004 0.00026
Au1 0.00001 -0.00910 -0.00044
Au2 0.00011 -0.00035 -0.00301
Au3 0.00002 -0.00030 -0.00130
Au4 -0.00003 -0.12800 -0.00291
Au5 -0.00001 0.00020 -0.00001
Au6 0.00025 -0.02138 0.00164
Au7 -0.00005 0.00650 -0.00015
Au8 -0.00005 0.00035 -0.00259
Au9 -0.00052 0.00750 0.00071
Au10 0.00003 0.00118 -0.00057
Au11 -0.00013 0.14255 0.00510
Au12 0.00020 -0.00040 -0.00001

Au11 moved by 0.00000 0.01500 0.00000
Ge1 0.00112 -0.00014 0.00167
Ge2 0.00018 -0.00008 0.00004
Ge3 0.00014 -0.00012 0.00008
Ge4 -0.00008 0.00006 0.00005
Rh1 -0.00021 0.00004 0.00011
Rh2 -0.00055 -0.00252 0.00457
Rh3 0.00035 0.00025 -0.00100
Rh4 -0.00025 0.00084 -0.00114
Rh5 -0.00021 0.00024 0.00012
Rh6 0.00016 0.00037 0.00008
Rh7 -0.00004 -0.00005 -0.00135
Rh8 -0.00033 -0.00005 0.00038
Rh9 -0.00001 0.00015 -0.00124
Rh10 -0.00026 -0.00026 0.00092
Rh11 -0.00042 0.00046 -0.00072
Rh12 0.00021 -0.00009 -0.00056
Rh13 -0.00016 -0.00008 0.00144
Rh14 -0.00002 0.00000 -0.00027
Rh15 -0.00031 -0.00036 0.00018
Rh16 0.00007 -0.00014 0.00083
Rh17 0.00001 0.00016 0.00011
Rh18 0.00040 -0.00021 0.00081
Rh19 -0.00045 -0.00020 -0.00100
Rh20 -0.00026 0.00002 -0.00114
Rh21 -0.00020 -0.00030 0.00009
Rh22 0.00016 -0.00006 -0.00119
Rh23 0.00015 0.00026 0.00038
Rh24 -0.00024 0.00023 0.00136
Rh25 0.00004 -0.00016 -0.00130
Rh26 0.00016 0.00036 0.00092
Rh27 0.00035 -0.00040 -0.00035
Rh28 0.00008 -0.00021 -0.00059
Rh29 0.00004 0.00017 0.00144
Rh30 0.00016 -0.00016 -0.00063
Rh31 0.00043 0.00025 0.00018
Rh32 -0.00004 0.00010 0.00024
Au1 0.00000 0.00920 -0.00054
Au2 0.00012 0.00012 -0.00301
Au3 0.00002 0.00027 -0.00131
Au4 0.00002 0.12802 -0.00287
Au5 -0.00001 -0.00059 -0.00001
Au6 0.00024 0.02243 0.00147
Au7 -0.00005 -0.00651 -0.00011
Au8 -0.00005 -0.00025 -0.00259
Au9 -0.00054 -0.00799 0.00076
Au10 0.00003 -0.00123 -0.00057
Au11 -0.00014 -0.14228 0.00526
Au12 0.00020 0.00042 -0.00002

Au11 moved by 0.00061 -0.00061 -0.01498
Ge1 0.00116 -0.00116 0.00094
Ge2 0.00018 -0.00018 0.00036
Ge3 0.00014 -0.00014 0.00008
Ge4 -0.00008 0.00008 0.00007
Rh1 -0.00021 -0.00001 0.00009
Rh2 -0.00067 0.00067 0.00466
Rh3 0.00035 0.00045 -0.00104
Rh4 -0.00026 0.00023 -0.00156
Rh5 -0.00021 0.00021 0.00016
Rh6 0.00015 0.00019 0.00011
Rh7 -0.00004 0.00004 -0.00127
Rh8 -0.00035 -0.00014 0.00038
Rh9 0.00000 0.00000 -0.00143
Rh10 -0.00026 -0.00015 0.00095
Rh11 -0.00043 0.00043 -0.00064
Rh12 0.00021 -0.00008 -0.00060
Rh13 -0.00015 -0.00005 0.00145
Rh14 -0.00001 0.00001 -0.00036
Rh15 -0.00032 -0.00043 0.00011
Rh16 0.00007 -0.00007 0.00063
Rh17 0.00001 0.00021 0.00009
Rh18 0.00042 -0.00042 0.00046
Rh19 -0.00045 -0.00035 -0.00104
Rh20 -0.00023 0.00026 -0.00156
Rh21 -0.00019 -0.00015 0.00011
Rh22 0.00016 -0.00016 -0.00131
Rh23 0.00014 0.00035 0.00038
Rh24 -0.00022 0.00022 0.00147
Rh25 0.00002 -0.00002 -0.00131
Rh26 0.00015 0.00026 0.00095
Rh27 0.00037 -0.00037 -0.00035
Rh28 0.00008 -0.00021 -0.00060
Rh29 0.00005 0.00015 0.00145
Rh30 0.00016 -0.00016 -0.00059
Rh31 0.00043 0.00032 0.00011
Rh32 -0.00003 0.00003 0.00045
Au1 -0.00025 -0.00029 -0.01613
Au2 0.00012 -0.00012 -0.00339
Au3 0.00003 -0.00003 -0.00367
Au4 0.00522 -0.00522 0.02579
Au5 0.00000 -0.00018 -0.00007
Au6 -0.00005 -0.00024 -0.02696
Au7 0.00029 0.00025 -0.01613
Au8 -0.00006 0.00006 -0.00175
Au9 0.00024 0.00005 -0.02696
Au10 -0.00002 0.00002 0.00051
Au11 -0.00582 0.00582 0.06703
Au12 0.00018 0.00000 -0.00007

Au11 moved by -0.00061 0.00061 0.01498
Ge1 0.00109 -0.00109 0.00234
Ge2 0.00016 -0.00016 -0.00029
Ge3 0.00014 -0.00014 0.00007
Ge4 -0.00007 0.00007 0.00001
Rh1 -0.00020 0.00000 0.00016
Rh2 -0.00042 0.00042 0.00450
Rh3 0.00034 0.00044 -0.00096
Rh4 -0.00024 0.00028 -0.00072
Rh5 -0.00021 0.00021 0.00007
Rh6 0.00017 0.00021 0.00006
Rh7 -0.00002 0.00002 -0.00144
Rh8 -0.00034 -0.00013 0.00038
Rh9 0.00000 0.00000 -0.00106
Rh10 -0.00027 -0.00016 0.00088
Rh11 -0.00042 0.00042 -0.00081
Rh12 0.00021 -0.00008 -0.00055
Rh13 -0.00016 -0.00004 0.00142
Rh14 -0.00003 0.00003 -0.00019
Rh15 -0.00031 -0.00042 0.00026
Rh16 0.00005 -0.00005 0.00103
Rh17 0.00000 0.00020 0.00016
Rh18 0.00040 -0.00040 0.00117
Rh19 -0.00044 -0.00034 -0.00096
Rh20 -0.00028 0.00024 -0.00072
Rh21 -0.00021 -0.00017 0.00006
Rh22 0.00015 -0.00015 -0.00107
Rh23 0.00013 0.00034 0.00038
Rh24 -0.00024 0.00024 0.00125
Rh25 0.00003 -0.00003 -0.00129
Rh26 0.00016 0.00027 0.00088
Rh27 0.00037 -0.00037 -0.00034
Rh28 0.00008 -0.00021 -0.00055
Rh29 0.00004 0.00016 0.00142
Rh30 0.00018 -0.00018 -0.00066
Rh31 0.00042 0.00031 0.00026
Rh32 -0.00002 0.00002 0.00003
Au1 0.00024 0.00034 0.01500
Au2 0.00011 -0.00011 -0.00264
Au3 0.00001 -0.00001 0.00106
Au4 -0.00517 0.00517 -0.03079
Au5 -0.00003 -0.00021 0.00004
Au6 0.00057 0.00140 0.03022
Au7 -0.00034 -0.00024 0.01500
Au8 -0.00004 0.00004 -0.00342
Au9 -0.00140 -0.00057 0.03022
Au10 0.00007 -0.00007 -0.00163
Au11 0.00554 -0.00554 -0.05833
Au12 0.00021 0.00003 0.00004
```

### The modes' shifts

Each relaxed mode's eigenvector was applied to the two cells' dynamical matrices, which gives its frequency in each to first order and keeps the modes paired. The bulk modulus from the two cells is 5.4290/0.02400 = 226.2 GPa. For the highest mode the slope is (263.70 − 251.91)/5.4290 = 2.17 cm⁻¹ per GPa, and its Grüneisen parameter, the modulus times the slope over the frequency, is 226.2 × 2.17/257.8 = 1.91. An error bar is half the difference between the slopes from squeezing and from stretching, so it holds both the noise and the curvature.

| cm⁻¹ | Symmetry | Squeezed | Stretched | Slope (cm⁻¹ per GPa) | Grüneisen parameter | Kinetic energy and motion |
| --- | --- | --- | --- | --- | --- | --- |
| 12.48 | A″ | 13.72 | 11.27 | 0.45 ± 0.02 | 8.17 | Au 70%, Rh 29% |
| 12.52 | A′ | 13.75 | 11.31 | 0.45 ± 0.02 | 8.12 | Au 70%, Rh 29% |
| 14.60 | A″ | 15.65 | 13.61 | 0.37 ± 0.01 | 5.80 | Au 62%, Rh 32% |
| 14.62 | A′ | 15.66 | 13.65 | 0.37 ± 0.01 | 5.73 | Au 62%, Rh 32% |
| 25.91 | A″ | 28.07 | 23.83 | 0.78 ± 0.02 | 6.82 | Au 54%, Rh 39% |
| 25.94 | A′ | 28.10 | 23.86 | 0.78 ± 0.02 | 6.80 | Au 54%, Rh 39% |
| 28.81 | A″ | 30.89 | 26.84 | 0.75 ± 0.01 | 5.86 | Au 69%, Rh 29% |
| 28.85 | A′ | 30.91 | 26.89 | 0.74 ± 0.01 | 5.82 | Au 69%, Rh 29% |
| 31.57 | A′ | 32.79 | 30.38 | 0.44 ± 0.02 | 3.18 | Au 53%, Rh 45% |
| 32.32 | A′ | 33.88 | 30.83 | 0.56 ± 0.01 | 3.93 | Rh 54%, Au 37% |
| 39.01 | A″ | 41.64 | 36.50 | 0.95 ± 0.02 | 5.49 | Au 48%, Rh 45% |
| 39.05 | A′ | 41.68 | 36.53 | 0.95 ± 0.02 | 5.49 | Au 48%, Rh 45% |
| 42.51 | A″ | 45.91 | 39.22 | 1.23 ± 0.03 | 6.55 | Au 79%, Rh 20% |
| 42.57 | A′ | 45.96 | 39.30 | 1.23 ± 0.03 | 6.52 | Au 78%, Rh 20% |
| 50.84 | A″ | 55.35 | 46.47 | 1.64 ± 0.04 | 7.28 | Au 91% |
| 50.91 | A′ | 55.41 | 46.55 | 1.63 ± 0.04 | 7.25 | Au 91% |
| 52.55 | A″ | 55.09 | 50.12 | 0.92 ± 0.02 | 3.94 | Rh 50%, Au 38% |
| 52.58 | A′ | 55.12 | 50.14 | 0.92 ± 0.02 | 3.94 | Rh 50%, Au 38% |
| 54.00 | A″ | 59.66 | 48.43 | 2.07 ± 0.06 | 8.66 | Au 100% |
| 54.39 | A′ | 60.30 | 48.64 | 2.15 ± 0.05 | 8.93 | Au 89% |
| 57.43 | A″ | 63.29 | 51.61 | 2.15 ± 0.07 | 8.48 | Au 100% |
| 60.03 | A′ | 64.28 | 55.91 | 1.54 ± 0.04 | 5.81 | Au 76%, Rh 21% |
| 62.02 | A″ | 64.31 | 59.79 | 0.83 ± 0.02 | 3.04 | Rh 63%, Au 25% |
| 62.03 | A′ | 64.32 | 59.81 | 0.83 ± 0.02 | 3.03 | Rh 63%, Au 25% |
| 62.44 | A′ | 65.95 | 59.03 | 1.28 ± 0.03 | 4.62 | Au 60%, Rh 36% |
| 62.47 | A″ | 67.99 | 57.05 | 2.02 ± 0.06 | 7.30 | Au 100% |
| 67.21 | A′ | 70.22 | 64.27 | 1.09 ± 0.03 | 3.69 | Au 60%, Rh 37% |
| 74.90 | A″ | 80.91 | 68.79 | 2.23 ± 0.10 | 6.74 | Rh 70%, Ge 20%; stretches Rh–Ge |
| 75.13 | A′ | 79.98 | 70.27 | 1.79 ± 0.07 | 5.39 | Rh 72%, Ge 17%; stretches Rh–Ge |
| 76.16 | A″ | 81.01 | 71.31 | 1.79 ± 0.07 | 5.31 | Rh 83%; stretches Rh–Ge |
| 76.35 | A′ | 82.35 | 70.29 | 2.22 ± 0.10 | 6.58 | Rh 81%; stretches Rh–Ge |
| 80.41 | A′ | 85.03 | 75.89 | 1.68 ± 0.05 | 4.74 | Au 100% |
| 88.99 | A′ | 92.36 | 85.70 | 1.23 ± 0.03 | 3.12 | Au 55%, Rh 40% |
| 89.70 | A′ | 92.21 | 87.24 | 0.92 ± 0.03 | 2.31 | Rh 79%, Ge 19% |
| 89.73 | A″ | 92.23 | 87.27 | 0.91 ± 0.03 | 2.31 | Rh 79%, Ge 19% |
| 93.07 | A′ | 96.59 | 89.63 | 1.28 ± 0.03 | 3.11 | Rh 47%, Au 46% |
| 97.30 | A″ | 99.77 | 94.87 | 0.90 ± 0.03 | 2.10 | Rh 94% |
| 97.31 | A′ | 99.78 | 94.87 | 0.90 ± 0.03 | 2.10 | Rh 94% |
| 110.37 | A′ | 114.78 | 106.06 | 1.61 ± 0.04 | 3.29 | Au 52%, Rh 37% |
| 113.96 | A″ | 116.69 | 111.26 | 1.00 ± 0.03 | 1.99 | Rh 85% |
| 113.96 | A′ | 116.70 | 111.26 | 1.00 ± 0.03 | 1.99 | Rh 85% |
| 115.67 | A′ | 120.90 | 110.61 | 1.89 ± 0.04 | 3.70 | Au 63%, Rh 35% |
| 119.36 | A′ | 123.86 | 114.88 | 1.66 ± 0.06 | 3.14 | Ge 54%, Rh 45%; stretches Rh–Ge |
| 119.39 | A″ | 123.89 | 114.90 | 1.66 ± 0.06 | 3.14 | Ge 54%, Rh 46%; stretches Rh–Ge |
| 125.60 | A′ | 129.71 | 121.52 | 1.51 ± 0.05 | 2.72 | Rh 72%, Ge 28%; stretches Rh–Ge |
| 125.64 | A″ | 129.74 | 121.57 | 1.51 ± 0.05 | 2.71 | Rh 72%, Ge 28%; stretches Rh–Ge |
| 127.32 | A′ | 132.61 | 122.20 | 1.92 ± 0.04 | 3.41 | Au 58%, Rh 37% |
| 129.88 | A″ | 133.33 | 126.49 | 1.26 ± 0.04 | 2.19 | Rh 58%, Ge 42%; stretches Rh–Ge |
| 129.92 | A′ | 133.34 | 126.54 | 1.25 ± 0.04 | 2.18 | Rh 58%, Ge 41%; stretches Rh–Ge |
| 130.88 | A″ | 134.01 | 127.77 | 1.15 ± 0.04 | 1.99 | Rh 98% |
| 130.88 | A′ | 134.02 | 127.77 | 1.15 ± 0.04 | 1.99 | Rh 98% |
| 131.52 | A′ | 138.18 | 125.03 | 2.42 ± 0.06 | 4.17 | Au 82%, Rh 17% |
| 134.28 | A′ | 139.41 | 129.15 | 1.89 ± 0.07 | 3.18 | Ge 78%, Rh 21%; stretches Rh–Ge |
| 134.31 | A″ | 139.43 | 129.18 | 1.89 ± 0.07 | 3.18 | Ge 78%, Rh 21%; stretches Rh–Ge |
| 135.89 | A″ | 140.21 | 131.62 | 1.58 ± 0.05 | 2.63 | Rh 100%; stretches Rh–Ge |
| 141.64 | A′ | 146.00 | 137.27 | 1.61 ± 0.06 | 2.57 | Rh 54%, Ge 41%; stretches Rh–Ge |
| 142.50 | A″ | 146.93 | 138.10 | 1.63 ± 0.06 | 2.58 | Rh 62%, Ge 38%; stretches Rh–Ge |
| 142.51 | A′ | 146.93 | 138.12 | 1.62 ± 0.06 | 2.57 | Rh 62%, Ge 38%; stretches Rh–Ge |
| 145.21 | A′ | 148.63 | 141.83 | 1.25 ± 0.04 | 1.95 | Rh 96% |
| 145.26 | A″ | 148.68 | 141.88 | 1.25 ± 0.04 | 1.95 | Rh 96% |
| 146.78 | A″ | 151.12 | 142.49 | 1.59 ± 0.05 | 2.45 | Rh 100%; stretches Rh–Ge |
| 150.87 | A′ | 155.18 | 146.62 | 1.58 ± 0.05 | 2.37 | Rh 66%, Ge 26%; stretches Rh–Ge |
| 151.58 | A′ | 155.48 | 147.67 | 1.44 ± 0.06 | 2.14 | Au 100% |
| 151.59 | A″ | 155.48 | 147.68 | 1.44 ± 0.06 | 2.14 | Au 100% |
| 155.25 | A′ | 159.57 | 150.95 | 1.59 ± 0.06 | 2.31 | Au 95% |
| 155.26 | A″ | 159.58 | 150.96 | 1.59 ± 0.06 | 2.31 | Au 96% |
| 155.67 | A′ | 159.82 | 151.54 | 1.52 ± 0.05 | 2.22 | Rh 86%; stretches Rh–Ge |
| 155.72 | A″ | 159.87 | 151.59 | 1.52 ± 0.05 | 2.21 | Rh 87%; stretches Rh–Ge |
| 157.08 | A′ | 162.24 | 151.90 | 1.90 ± 0.08 | 2.74 | Ge 49%, Rh 47%; stretches Rh–Ge |
| 159.89 | A′ | 164.25 | 155.57 | 1.60 ± 0.05 | 2.26 | Rh 79%, Ge 18%; stretches Rh–Ge |
| 160.02 | A″ | 164.16 | 155.91 | 1.52 ± 0.05 | 2.15 | Rh 100%; stretches Rh–Ge |
| 161.29 | A″ | 164.98 | 157.64 | 1.35 ± 0.05 | 1.89 | Rh 98% |
| 161.30 | A′ | 164.98 | 157.66 | 1.35 ± 0.05 | 1.89 | Rh 98% |
| 161.84 | A′ | 166.40 | 157.35 | 1.67 ± 0.05 | 2.33 | Au 90% |
| 161.85 | A″ | 166.41 | 157.35 | 1.67 ± 0.05 | 2.33 | Au 90% |
| 164.22 | A″ | 168.34 | 160.15 | 1.51 ± 0.05 | 2.08 | Rh 100%; stretches Rh–Ge |
| 167.35 | A″ | 171.74 | 163.03 | 1.60 ± 0.05 | 2.17 | Rh 73%, Au 26% |
| 167.37 | A′ | 171.75 | 163.04 | 1.60 ± 0.05 | 2.17 | Rh 72%, Au 28% |
| 168.40 | A″ | 172.99 | 163.89 | 1.68 ± 0.05 | 2.25 | Au 51%, Rh 49% |
| 168.42 | A′ | 173.00 | 163.92 | 1.67 ± 0.05 | 2.24 | Rh 50%, Au 50% |
| 171.93 | A″ | 176.58 | 167.34 | 1.70 ± 0.05 | 2.24 | Rh 69%, Au 30% |
| 171.94 | A′ | 176.60 | 167.34 | 1.71 ± 0.05 | 2.24 | Rh 68%, Au 31% |
| 172.69 | A″ | 177.40 | 168.02 | 1.73 ± 0.06 | 2.26 | Rh 82%; stretches Rh–Ge |
| 172.69 | A′ | 177.40 | 168.03 | 1.73 ± 0.06 | 2.26 | Rh 82%; stretches Rh–Ge |
| 173.39 | A′ | 177.94 | 168.86 | 1.67 ± 0.06 | 2.18 | Ge 76%, Rh 23%; stretches Rh–Ge |
| 174.40 | A″ | 179.60 | 169.28 | 1.90 ± 0.06 | 2.47 | Au 57%, Rh 41% |
| 174.40 | A′ | 179.60 | 169.30 | 1.90 ± 0.06 | 2.46 | Au 56%, Rh 42% |
| 175.86 | A′ | 179.83 | 171.93 | 1.45 ± 0.05 | 1.87 | Rh 97% |
| 175.87 | A″ | 179.82 | 171.95 | 1.45 ± 0.05 | 1.86 | Rh 98% |
| 176.92 | A′ | 182.44 | 171.52 | 2.01 ± 0.06 | 2.57 | Au 65%, Rh 34% |
| 176.93 | A″ | 182.47 | 171.49 | 2.02 ± 0.06 | 2.59 | Au 67%, Rh 33% |
| 178.45 | A′ | 183.69 | 173.30 | 1.91 ± 0.06 | 2.42 | Rh 50%, Au 49% |
| 178.48 | A″ | 183.71 | 173.33 | 1.91 ± 0.06 | 2.42 | Rh 51%, Au 49% |
| 180.36 | A′ | 184.79 | 175.97 | 1.62 ± 0.06 | 2.04 | Rh 54%, Ge 44%; stretches Rh–Ge |
| 182.22 | A″ | 186.25 | 178.24 | 1.48 ± 0.05 | 1.83 | Rh 100% |
| 182.41 | A′ | 186.44 | 178.42 | 1.48 ± 0.05 | 1.83 | Rh 100% |
| 182.71 | A′ | 187.05 | 178.40 | 1.59 ± 0.05 | 1.97 | Rh 63%, Ge 36%; stretches Rh–Ge |
| 185.06 | A″ | 189.28 | 180.87 | 1.55 ± 0.05 | 1.89 | Rh 100% |
| 185.38 | A′ | 189.44 | 181.37 | 1.49 ± 0.05 | 1.81 | Rh 99% |
| 185.71 | A″ | 190.46 | 181.00 | 1.74 ± 0.06 | 2.12 | Rh 99% |
| 185.71 | A′ | 190.46 | 181.00 | 1.74 ± 0.06 | 2.12 | Rh 99% |
| 186.38 | A″ | 190.52 | 182.28 | 1.52 ± 0.05 | 1.84 | Rh 100% |
| 187.21 | A′ | 191.36 | 183.10 | 1.52 ± 0.05 | 1.84 | Rh 99% |
| 187.98 | A″ | 192.41 | 183.59 | 1.62 ± 0.05 | 1.95 | Rh 99% |
| 188.00 | A′ | 192.41 | 183.64 | 1.62 ± 0.05 | 1.94 | Rh 99% |
| 189.12 | A′ | 194.28 | 184.02 | 1.89 ± 0.06 | 2.26 | Rh 96% |
| 189.13 | A″ | 194.28 | 184.02 | 1.89 ± 0.06 | 2.26 | Rh 96% |
| 189.32 | A′ | 193.38 | 185.31 | 1.49 ± 0.05 | 1.78 | Rh 100% |
| 191.16 | A′ | 195.25 | 187.11 | 1.50 ± 0.05 | 1.78 | Rh 100% |
| 191.40 | A″ | 195.53 | 187.31 | 1.51 ± 0.05 | 1.79 | Rh 100% |
| 191.87 | A″ | 196.05 | 187.73 | 1.53 ± 0.05 | 1.81 | Rh 100% |
| 193.01 | A′ | 197.21 | 188.86 | 1.54 ± 0.05 | 1.80 | Rh 97% |
| 194.42 | A″ | 200.11 | 188.77 | 2.09 ± 0.07 | 2.43 | Rh 96% |
| 194.44 | A′ | 200.13 | 188.80 | 2.09 ± 0.07 | 2.43 | Rh 96% |
| 197.63 | A″ | 201.75 | 193.55 | 1.51 ± 0.05 | 1.73 | Rh 100% |
| 200.49 | A″ | 206.37 | 194.67 | 2.16 ± 0.07 | 2.43 | Rh 97% |
| 200.50 | A′ | 206.37 | 194.69 | 2.15 ± 0.07 | 2.43 | Rh 97% |
| 202.31 | A′ | 208.80 | 195.97 | 2.36 ± 0.06 | 2.64 | Rh 68%, Ge 30%; stretches Rh–Ge |
| 204.38 | A′ | 208.88 | 199.93 | 1.65 ± 0.05 | 1.83 | Rh 98% |
| 206.56 | A″ | 212.49 | 200.68 | 2.18 ± 0.07 | 2.38 | Rh 98% |
| 206.56 | A′ | 212.49 | 200.69 | 2.17 ± 0.07 | 2.38 | Rh 98% |
| 215.25 | A′ | 221.46 | 209.09 | 2.28 ± 0.08 | 2.39 | Rh 99% |
| 215.28 | A″ | 221.48 | 209.12 | 2.28 ± 0.08 | 2.39 | Rh 99% |
| 219.35 | A′ | 224.33 | 214.42 | 1.82 ± 0.06 | 1.88 | Rh 99% |
| 221.30 | A″ | 227.56 | 215.10 | 2.29 ± 0.08 | 2.35 | Rh 99% |
| 221.34 | A′ | 227.59 | 215.13 | 2.29 ± 0.08 | 2.34 | Rh 99% |
| 225.12 | A″ | 231.42 | 218.87 | 2.31 ± 0.08 | 2.32 | Rh 99% |
| 225.22 | A′ | 231.51 | 218.98 | 2.31 ± 0.08 | 2.32 | Rh 99% |
| 228.30 | A′ | 233.83 | 222.82 | 2.03 ± 0.07 | 2.01 | Rh 100% |
| 230.66 | A″ | 236.43 | 224.95 | 2.12 ± 0.07 | 2.07 | Rh 98%; stretches Rh–Ge |
| 230.66 | A′ | 236.43 | 224.95 | 2.11 ± 0.07 | 2.07 | Rh 98%; stretches Rh–Ge |
| 231.61 | A′ | 237.62 | 225.64 | 2.21 ± 0.07 | 2.16 | Rh 100% |
| 236.31 | A′ | 242.15 | 230.53 | 2.14 ± 0.07 | 2.05 | Rh 100% |
| 238.38 | A′ | 244.11 | 232.71 | 2.10 ± 0.07 | 1.99 | Rh 97% |
| 238.66 | A′ | 244.53 | 232.85 | 2.15 ± 0.07 | 2.04 | Rh 97% |
| 241.36 | A′ | 247.44 | 235.34 | 2.23 ± 0.07 | 2.09 | Rh 96%; stretches Rh–Ge |
| 241.39 | A″ | 247.47 | 235.37 | 2.23 ± 0.07 | 2.09 | Rh 96%; stretches Rh–Ge |
| 246.28 | A′ | 252.39 | 240.25 | 2.24 ± 0.07 | 2.05 | Rh 95%; stretches Rh–Ge |
| 246.34 | A″ | 252.45 | 240.30 | 2.24 ± 0.07 | 2.05 | Rh 95%; stretches Rh–Ge |
| 250.88 | A′ | 256.75 | 245.08 | 2.15 ± 0.07 | 1.94 | Rh 93%; stretches Rh–Ge |
| 257.77 | A′ | 263.70 | 251.91 | 2.17 ± 0.07 | 1.91 | Rh 96%; stretches Rh–Ge |

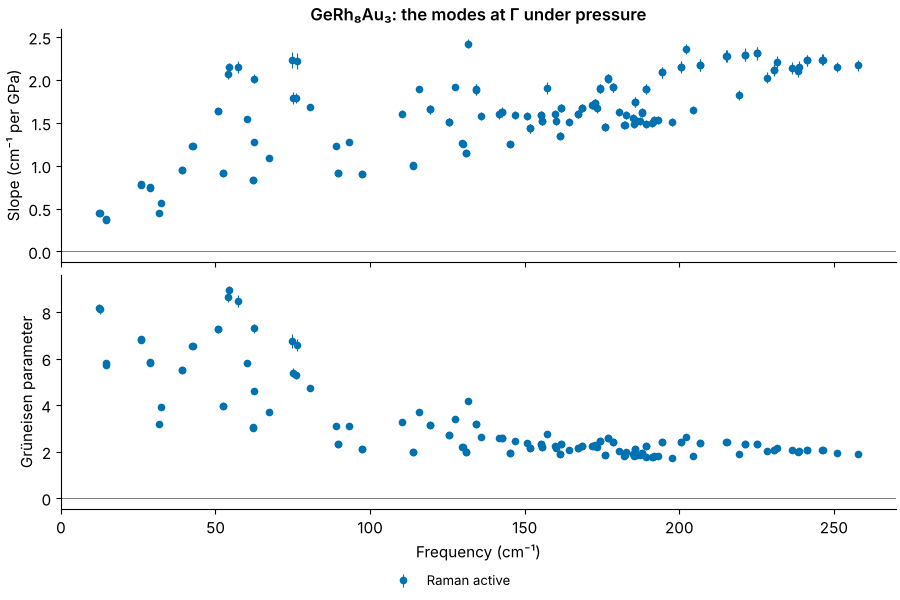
The slope with pressure (top) and the Grüneisen parameter (bottom) of each mode at Γ of polymorph S1 of GeRh8Au3. An error bar is half the difference between the slopes from squeezing and from stretching.

The error bars are numerical, and rounded up. They leave out the functional's own error, which is usually the larger, and all effects of temperature.


```
Our DFT code, r²SCAN+rVV10, the stress and forces of a strained cell: 48 atoms (Cm at rest), 10×10×1 k-points, 500 eV, 26 s (median of 12 runs) on one NVIDIA H100 GPU
Our DFT code, r²SCAN+rVV10, the forces in the squeezed cell: 48 atoms (Cm at rest), 9×9×1 k-points, 500 eV, 9 s (median of 169 runs) on one NVIDIA H100 GPU
Our DFT code, r²SCAN+rVV10, the forces in the stretched cell: 48 atoms (Cm at rest), 9×9×1 k-points, 500 eV, 9 s (median of 169 runs) on one NVIDIA H100 GPU
```

## Molecular dynamics of GeRh8Au3, polymorph S1

Classical molecular dynamics in a learned interatomic potential, by velocity Verlet with stochastic rescaling of the velocities and of the cell, which sample the constant-temperature, constant-pressure ensemble. It asks whether the structure survives heat, where it melts, and how its atoms move. The nuclei are classical, which overstates the heat capacity and the expansion of light or stiffly bound atoms near room temperature, and understates their motion. The potential has no explicit electrons. The runs last tens of picoseconds in small boxes, so surviving them shows that nothing happens quickly, and says nothing of slow decomposition.

Polymorph S1 has several orderings. Only S1 was run, and it stands for orderings that have 100% of the weight at 300 K. No run is long enough for the orderings to come to equilibrium, so each keeps the one that it began with unless atoms are seen to move.

### The box

Relaxed again in the learned potential, the cell has 48 atoms, with a = 3.849, b = 3.849 and c = 47.168 Å, α = 92.3°, β = 87.7° and γ = 90.0°. Its volume is 14.533 Å³ per atom, the same as in r²SCAN+rVV10. This is the smallest cell with its shortest edges, and all directions below refer to it.

| Atom | Element | x | y | z |
| --- | --- | --- | --- | --- |
| 1 | Ge | 0.0965 | 0.9035 | 0.8070 |
| 2 | Ge | 0.1338 | 0.8662 | 0.7324 |
| 3 | Ge | 0.7126 | 0.2874 | 0.5749 |
| 4 | Ge | 0.6741 | 0.3259 | 0.6518 |
| 5 | Rh | 0.1538 | 0.3462 | 0.6925 |
| 6 | Rh | 0.5933 | 0.4067 | 0.8133 |
| 7 | Rh | 0.9318 | 0.5682 | 0.1364 |
| 8 | Rh | 0.1146 | 0.3854 | 0.7708 |
| 9 | Rh | 0.1732 | 0.8268 | 0.6537 |
| 10 | Rh | 0.8924 | 0.6076 | 0.2153 |
| 11 | Rh | 0.8325 | 0.1675 | 0.3349 |
| 12 | Rh | 0.7727 | 0.7273 | 0.4546 |
| 13 | Rh | 0.8724 | 0.1276 | 0.2552 |
| 14 | Rh | 0.8126 | 0.6874 | 0.3748 |
| 15 | Rh | 0.7528 | 0.2472 | 0.4944 |
| 16 | Rh | 0.6931 | 0.8069 | 0.6139 |
| 17 | Rh | 0.8525 | 0.6475 | 0.2950 |
| 18 | Rh | 0.7927 | 0.2073 | 0.4146 |
| 19 | Rh | 0.7329 | 0.7671 | 0.5342 |
| 20 | Rh | 0.9124 | 0.0876 | 0.1752 |
| 21 | Rh | 0.6538 | 0.8462 | 0.6925 |
| 22 | Rh | 0.6343 | 0.3657 | 0.7313 |
| 23 | Rh | 0.4318 | 0.0682 | 0.1364 |
| 24 | Rh | 0.6146 | 0.8854 | 0.7708 |
| 25 | Rh | 0.3924 | 0.1076 | 0.2153 |
| 26 | Rh | 0.3326 | 0.6674 | 0.3349 |
| 27 | Rh | 0.2727 | 0.2273 | 0.4546 |
| 28 | Rh | 0.2132 | 0.7868 | 0.5737 |
| 29 | Rh | 0.3724 | 0.6276 | 0.2552 |
| 30 | Rh | 0.3126 | 0.1874 | 0.3748 |
| 31 | Rh | 0.2529 | 0.7471 | 0.4942 |
| 32 | Rh | 0.1931 | 0.3069 | 0.6139 |
| 33 | Rh | 0.3525 | 0.1475 | 0.2950 |
| 34 | Rh | 0.2926 | 0.7074 | 0.4147 |
| 35 | Rh | 0.2329 | 0.2671 | 0.5342 |
| 36 | Rh | 0.4124 | 0.5876 | 0.1752 |
| 37 | Au | 0.0244 | 0.4756 | 0.9512 |
| 38 | Au | 0.9539 | 0.0461 | 0.0922 |
| 39 | Au | 0.0008 | 0.9992 | 0.9984 |
| 40 | Au | 0.0474 | 0.9526 | 0.9052 |
| 41 | Au | 0.9774 | 0.5226 | 0.0452 |
| 42 | Au | 0.0714 | 0.4286 | 0.8571 |
| 43 | Au | 0.5244 | 0.9756 | 0.9512 |
| 44 | Au | 0.4539 | 0.5461 | 0.0921 |
| 45 | Au | 0.5714 | 0.9286 | 0.8571 |
| 46 | Au | 0.5010 | 0.4990 | 0.9980 |
| 47 | Au | 0.5485 | 0.4515 | 0.9030 |
| 48 | Au | 0.4774 | 0.0226 | 0.0452 |

It was repeated 3×3×1 times, which gives 432 atoms and a box 11.5 Å wide at its narrowest. The time step was 3 fs, set by the lightest atom.

### Heating until it flows

Three independent runs began at 100 K and were heated at 20 K/ps at zero pressure, with the cell free to change size and shape. The first run's table has every element. Each row is a mean over 2 ps. An element's order is the projection of its 20 strongest Bragg amplitudes on those of the crystal at rest, Re Σ F(hkl) F₀(hkl)* / Σ |F₀(hkl)|². Vibration lowers it gently, and melting takes it to 0. Its move is the mean squared shift, in Å², of its atoms' mean positions since two rows before. The order counts as lost from where its mean over the atoms stays under 0.25, which sliding layers or turning groups can bring about too. The box flows from where every element's move stays over 1.5 Å².

| T (K) | Enthalpy (meV/atom) | V (Å³/atom) | Ge order | Rh order | Au order | Mean order | Ge move | Rh move | Au move |
| --- | --- | --- | --- | --- | --- | --- | --- | --- | --- |
| 120 | 0.0 | 14.608 | 0.99 | 0.97 | 0.96 | 0.97 | 0.00 | 0.00 | 0.00 |
| 160 | 10.4 | 14.619 | 0.99 | 0.97 | 0.97 | 0.97 | 0.00 | 0.00 | 0.01 |
| 199 | 21.2 | 14.649 | 0.97 | 0.95 | 0.88 | 0.93 | 0.00 | 0.00 | 0.04 |
| 239 | 30.7 | 14.695 | 0.92 | 0.87 | 0.64 | 0.82 | 0.05 | 0.04 | 0.29 |
| 279 | 41.1 | 14.707 | 0.91 | 0.87 | 0.61 | 0.81 | 0.05 | 0.03 | 0.23 |
| 319 | 51.0 | 14.723 | 0.95 | 0.90 | 0.61 | 0.83 | 0.02 | 0.03 | 0.49 |
| 358 | 60.7 | 14.759 | 0.94 | 0.88 | 0.60 | 0.81 | 0.03 | 0.03 | 0.09 |
| 398 | 69.5 | 14.768 | 0.94 | 0.88 | 0.61 | 0.82 | 0.00 | 0.00 | 0.11 |
| 438 | 81.9 | 14.799 | 0.94 | 0.87 | 0.59 | 0.81 | 0.02 | 0.01 | 0.02 |
| 478 | 96.3 | 14.830 | 0.93 | 0.86 | 0.60 | 0.80 | 0.01 | 0.01 | 0.12 |
| 518 | 106.4 | 14.819 | 0.92 | 0.86 | 0.61 | 0.81 | 0.01 | 0.01 | 0.05 |
| 557 | 114.8 | 14.841 | 0.93 | 0.87 | 0.61 | 0.81 | 0.01 | 0.01 | 0.11 |
| 597 | 132.8 | 14.899 | 0.92 | 0.83 | 0.55 | 0.77 | 0.01 | 0.01 | 0.30 |
| 637 | 132.3 | 14.888 | 0.93 | 0.86 | 0.58 | 0.79 | 0.03 | 0.02 | 0.06 |
| 677 | 145.1 | 14.916 | 0.91 | 0.84 | 0.58 | 0.78 | 0.02 | 0.01 | 0.16 |
| 716 | 160.9 | 14.977 | 0.91 | 0.84 | 0.58 | 0.78 | 0.04 | 0.02 | 0.06 |
| 756 | 170.9 | 14.973 | 0.87 | 0.81 | 0.55 | 0.75 | 0.03 | 0.02 | 0.06 |
| 796 | 180.6 | 15.009 | 0.89 | 0.82 | 0.57 | 0.76 | 0.03 | 0.02 | 0.02 |
| 836 | 196.8 | 15.016 | 0.90 | 0.81 | 0.54 | 0.75 | 0.09 | 0.05 | 0.11 |
| 876 | 203.0 | 15.043 | 0.91 | 0.84 | 0.57 | 0.78 | 0.04 | 0.03 | 0.21 |
| 915 | 216.7 | 15.068 | 0.91 | 0.84 | 0.59 | 0.78 | 0.06 | 0.03 | 0.16 |
| 955 | 225.7 | 15.090 | 0.86 | 0.78 | 0.52 | 0.72 | 0.04 | 0.02 | 0.22 |
| 995 | 243.9 | 15.115 | 0.87 | 0.80 | 0.57 | 0.75 | 0.08 | 0.03 | 0.72 |
| 1035 | 252.1 | 15.145 | 0.87 | 0.79 | 0.50 | 0.72 | 0.10 | 0.05 | 0.23 |
| 1074 | 267.1 | 15.197 | 0.88 | 0.78 | 0.42 | 0.70 | 0.03 | 0.02 | 0.83 |
| 1114 | 265.7 | 15.191 | 0.88 | 0.80 | 0.45 | 0.72 | 0.16 | 0.08 | 0.71 |
| 1154 | 284.7 | 15.206 | 0.90 | 0.80 | 0.48 | 0.73 | 0.08 | 0.04 | 0.11 |
| 1194 | 300.4 | 15.286 | 0.86 | 0.78 | 0.49 | 0.71 | 0.06 | 0.04 | 0.97 |
| 1234 | 310.8 | 15.312 | 0.62 | 0.56 | 0.32 | 0.51 | 0.20 | 0.23 | 0.52 |
| 1273 | 306.7 | 15.296 | 0.64 | 0.60 | 0.34 | 0.53 | 0.29 | 0.15 | 0.35 |
| 1313 | 336.0 | 15.331 | 0.59 | 0.52 | 0.30 | 0.47 | 0.02 | 0.01 | 0.38 |
| 1353 | 347.6 | 15.463 | 0.56 | 0.44 | 0.16 | 0.38 | 0.08 | 0.07 | 1.24 |
| 1393 | 364.7 | 15.527 | 0.41 | 0.34 | 0.19 | 0.31 | 0.31 | 0.16 | 1.50 |
| 1433 | 388.8 | 15.591 | 0.32 | 0.26 | 0.28 | 0.27 | 0.71 | 0.37 | 2.29 |
| 1472 | 398.5 | 15.654 | 0.29 | 0.24 | 0.16 | 0.23 | 0.49 | 0.29 | 3.18 |
| 1512 | 420.6 | 15.697 | 0.26 | 0.19 | 0.08 | 0.17 | 0.45 | 0.25 | 3.43 |
| 1552 | 436.6 | 15.746 | 0.25 | 0.19 | 0.11 | 0.17 | 0.40 | 0.20 | 4.11 |
| 1592 | 439.4 | 15.752 | 0.13 | 0.16 | 0.05 | 0.13 | 0.25 | 0.14 | 3.73 |
| 1631 | 462.1 | 15.846 | 0.17 | 0.18 | 0.04 | 0.15 | 0.12 | 0.06 | 5.22 |
| 1671 | 463.7 | 15.892 | 0.27 | 0.24 | 0.05 | 0.19 | 0.57 | 0.40 | 6.79 |
| 1711 | 470.9 | 15.878 | 0.25 | 0.21 | 0.06 | 0.18 | 0.53 | 0.51 | 5.99 |
| 1751 | 476.6 | 15.886 | 0.24 | 0.20 | 0.03 | 0.16 | 0.39 | 0.21 | 4.95 |
| 1791 | 510.4 | 15.952 | 0.21 | 0.22 | 0.03 | 0.17 | 0.40 | 0.23 | 5.85 |
| 1830 | 518.8 | 15.954 | 0.27 | 0.25 | 0.07 | 0.20 | 0.55 | 0.33 | 6.14 |
| 1870 | 530.2 | 16.050 | 0.26 | 0.29 | 0.06 | 0.23 | 0.92 | 0.33 | 7.02 |
| 1910 | 560.7 | 16.057 | 0.22 | 0.26 | 0.10 | 0.22 | 1.58 | 0.47 | 6.09 |
| 1950 | 558.9 | 16.087 | 0.19 | 0.28 | 0.07 | 0.22 | 1.49 | 0.68 | 6.74 |
| 1989 | 592.6 | 16.223 | 0.14 | 0.18 | 0.04 | 0.14 | 1.56 | 0.99 | 8.12 |
| 2029 | 609.7 | 16.257 | 0.11 | 0.23 | 0.06 | 0.18 | 2.33 | 1.07 | 9.53 |
| 2069 | 642.8 | 16.365 | 0.09 | 0.21 | 0.05 | 0.16 | 3.94 | 1.75 | 12.08 |
| 2109 | 635.8 | 16.272 | 0.08 | 0.20 | 0.08 | 0.16 | 7.39 | 2.50 | 9.59 |
| 2149 | 661.2 | 16.418 | 0.01 | 0.18 | 0.10 | 0.15 | 8.10 | 3.53 | 11.27 |
| 2188 | 692.4 | 16.541 | 0.06 | 0.14 | 0.08 | 0.12 | 14.24 | 5.76 | 15.72 |
| 2228 | 713.7 | 16.615 | 0.05 | 0.11 | 0.04 | 0.09 | 12.99 | 5.07 | 15.62 |

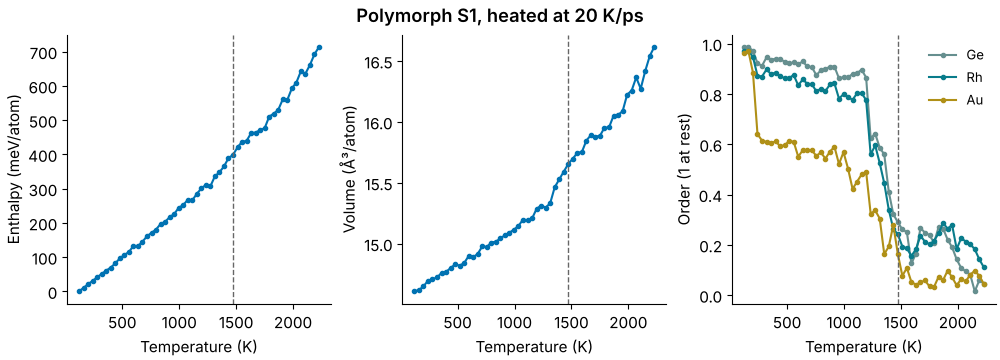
The enthalpy (from the first point), volume and each element's order as polymorph S1 is heated at 20 K/ps in the learned potential. The dashed line, at 1472 K, is where the order's mean over the atoms falls under 0.25 for good.

Heated at 20 K/ps, the crystal lost its order at about 1472 K, and all its atoms flowed from about 2069 K.



### The crystal beside its own melt

A second copy of the box was melted, and cooled to 1390 K. That melt and the crystal were each followed there for 8 ps at zero pressure. The enthalpy is from the crystal at rest. Errors are from five blocks, and are doubled, since blocks so short are correlated.

|  | Enthalpy (meV/atom) | V (Å³/atom) |
| --- | --- | --- |
| Crystal | 382.6 ± 9.7 | 15.399 ± 0.043 |
| Melt | 559.4 ± 4.9 | 16.073 ± 0.018 |

So the heat of melting at that temperature is 559.4 − 382.6 = 177 ± 11 meV per atom, and the volume changes by 16.073/15.399 − 1 = 4%. A melt that is thick at that temperature may not have had time to settle, which those errors leave out.

A surface takes away the barrier to melting, so such a melt was stacked on a slab of the crystal 99.1 Å thick, cut across the c axis where that leaves the least dipole. That gave 1296 atoms, 152.1 Å long, with two interfaces of 135 Å². Copies settled for 4 ps at each temperature and then ran for 40 ps at zero pressure. Melting takes up heat and freezing gives it out, so the enthalpy shows which side grows. The table has it in meV per atom, from the mean of each run's first three values.

| Time (ps) | 1110 K | 1250 K | 1390 K | 1530 K | 1670 K | 1810 K |
| --- | --- | --- | --- | --- | --- | --- |
| 1 | 2.5 | 0.9 | -4.3 | -8.1 | 1.5 | 2.8 |
| 3 | -1.4 | 1.0 | 1.1 | 1.3 | 1.6 | 1.1 |
| 5 | -1.1 | -2.0 | 3.2 | 6.9 | -3.1 | -3.9 |
| 7 | -3.9 | -9.0 | -5.3 | -2.3 | -8.3 | -8.3 |
| 9 | 0.5 | -13.5 | -7.2 | 2.4 | 0.0 | 3.8 |
| 11 | -4.1 | -5.5 | -5.3 | -5.8 | 6.6 | 8.9 |
| 13 | -4.1 | -13.8 | -5.9 | 0.8 | 9.6 | 24.3 |
| 15 | -9.2 | -6.1 | 1.4 | -4.6 | 4.9 | 20.4 |
| 17 | -0.1 | -4.2 | -0.5 | -2.8 | 5.7 | 8.0 |
| 19 | -7.1 | -11.1 | -4.9 | -8.3 | 7.8 | 16.3 |
| 21 | -12.2 | -11.9 | -4.0 | -13.3 | 0.6 | 14.4 |
| 23 | -6.9 | -6.4 | -6.2 | -21.8 | 3.0 | 26.4 |
| 25 | -15.8 | -14.0 | -2.4 | -17.9 | 6.7 | 20.1 |
| 27 | -15.5 | -13.0 | -5.3 | -23.4 | 13.8 | 19.0 |
| 29 | -14.8 | -13.8 | -11.1 | -20.2 | 17.8 | 17.4 |
| 31 | -22.4 | -13.6 | -2.1 | -5.4 | 12.0 | 24.3 |
| 33 | -25.3 | -16.5 | -6.8 | -8.5 | 10.0 | 25.9 |
| 35 | -29.1 | -14.6 | -7.1 | -10.5 | 11.8 | 20.6 |
| 37 | -22.1 | -19.9 | -0.3 | -20.7 | 4.5 | 20.1 |
| 39 | -29.7 | -13.1 | -11.3 | -21.8 | 8.9 | 21.1 |

The mean of the last three values, over the heat of melting of 177 meV per atom, is the run's rise, which is about the share of the box that melted between those times. It misses what melted sooner, so it can be small in a hot run whose slab has gone. Its error is from the scatter between successive values, taken 1.6 times since they are correlated. The table also gives the share of each element's atoms in the slab that ended within 1.5 Å of where they began, and the share of the melt's atoms within 0.7 Å of the crystal's lattice, carried on beyond its faces, at the start and at the end. A run melts if its rise is over 6% and over twice its error. If instead no element kept 30% of its places, its slab counts as gone, by melting while it settled, provided that a colder run melted. Otherwise it has only left its places, as sliding would do too. It grows if half the melt ends on the lattice, or if the enthalpy fell by 6% and the share on the lattice rose by 10 points, since a cold melt also gives out heat by relaxing.

| T (K) | Rise (%) | Ge kept (%) | Rh kept (%) | Au kept (%) | Melt on the lattice (%) | Verdict |
| --- | --- | --- | --- | --- | --- | --- |
| 1110 | -15 ± 3 | 51 | 63 | 19 | 6 to 7 | steady |
| 1250 | -9 ± 3 | 0 | 0 | 9 | 6 to 7 | left its places |
| 1390 | -4 ± 3 | 0 | 0 | 1 | 6 to 6 | left its places |
| 1530 | -10 ± 4 | 0 | 0 | 2 | 9 to 6 | left its places |
| 1670 | 5 ± 3 | 0 | 0 | 1 | 5 to 7 | left its places |
| 1810 | 12 ± 4 | 0 | 0 | 0 | 9 to 10 | melts |

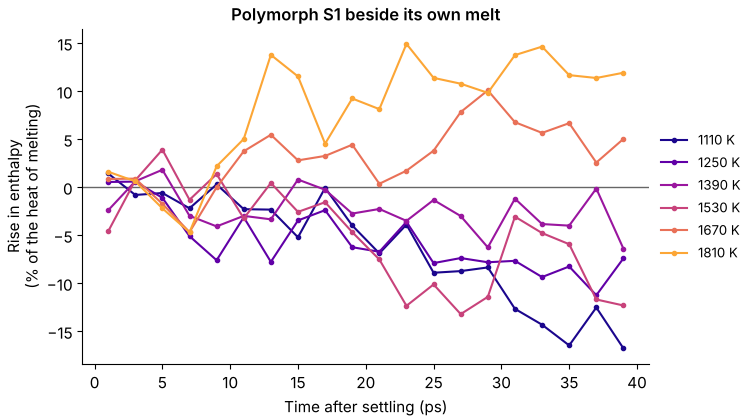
The enthalpy of a box of polymorph S1 and its melt against time, at 6 temperatures, from each run's start and as a share of the heat of melting. A rising line is melting, and a falling one is growth or a relaxing melt. A level line is a slab that neither melts nor grows, or one that has already gone.

Beside its own melt it melted from 1810 K, and at 1670 K did not clearly melt in 40 ps. It was never seen to grow, so the melting point may be well below 1810 K, and below runs in which the slab stood. A complex crystal grows far more slowly than it melts, and a slab this thin can melt a little below the bulk. This is melting to a liquid of the same composition, and a real sample may first split into other compounds, which takes longer than any of these runs.

### Runs at fixed temperatures

Independent runs began from the crystal at rest. Each settled for 10 ps and was measured for 20 ps at zero pressure, and then ran for 20 ps in its mean cell with a weak thermostat, so that the vibrations are undisturbed. The temperatures were chosen from the runs above. The enthalpy is measured from the crystal at rest, and errors are from five blocks.

| T set (K) | T found (K) | Enthalpy (meV/atom) | V (Å³/atom) | a (Å) | b (Å) | c (Å) | α (°) | β (°) | γ (°) |
| --- | --- | --- | --- | --- | --- | --- | --- | --- | --- |
| 300 | 296 | 77.3 ± 0.7 | 14.693 ± 0.005 | 3.860 ± 0.002 | 3.860 ± 0.001 | 47.419 ± 0.028 | 92.35 ± 0.06 | 87.78 ± 0.07 | 89.97 ± 0.02 |
| 500 | 495 | 129.6 ± 0.9 | 14.825 ± 0.003 | 3.848 ± 0.003 | 3.848 ± 0.001 | 48.201 ± 0.053 | 94.06 ± 0.44 | 88.74 ± 0.22 | 89.64 ± 0.06 |
| 725 | 731 | 193.8 ± 1.0 | 14.951 ± 0.002 | 3.857 ± 0.002 | 3.855 ± 0.003 | 48.388 ± 0.028 | 92.94 ± 0.30 | 87.51 ± 0.32 | 89.60 ± 0.08 |
| 950 | 951 | 256.0 ± 1.8 | 15.096 ± 0.006 | 3.870 ± 0.004 | 3.862 ± 0.004 | 48.597 ± 0.030 | 92.16 ± 0.21 | 87.00 ± 0.26 | 89.63 ± 0.04 |
| 1150 | 1154 | 314.5 ± 2.5 | 15.224 ± 0.006 | 3.881 ± 0.004 | 3.875 ± 0.002 | 48.698 ± 0.045 | 91.08 ± 0.42 | 86.87 ± 0.23 | 89.71 ± 0.04 |

A run that is still changing shows a drift. These are successive tenths of each measured stretch, as the enthalpy in meV per atom and V in Å³ per atom.

| Tenth | 300 K | 500 K | 725 K | 950 K | 1150 K |
| --- | --- | --- | --- | --- | --- |
| 1 | 78.9, 14.713 | 132.1, 14.820 | 192.6, 14.947 | 249.5, 15.090 | 309.3, 15.203 |
| 2 | 77.5, 14.699 | 134.0, 14.832 | 191.2, 14.943 | 255.7, 15.092 | 310.6, 15.235 |
| 3 | 75.0, 14.679 | 130.0, 14.820 | 191.5, 14.955 | 256.4, 15.103 | 317.8, 15.226 |
| 4 | 73.7, 14.671 | 127.8, 14.811 | 192.4, 14.942 | 252.5, 15.075 | 315.2, 15.249 |
| 5 | 78.9, 14.693 | 127.4, 14.813 | 193.0, 14.959 | 254.6, 15.077 | 313.7, 15.207 |
| 6 | 77.5, 14.701 | 130.8, 14.829 | 195.1, 14.948 | 256.1, 15.097 | 323.8, 15.242 |
| 7 | 77.5, 14.693 | 127.0, 14.827 | 198.8, 14.945 | 252.8, 15.090 | 322.3, 15.267 |
| 8 | 77.9, 14.696 | 128.5, 14.833 | 195.6, 14.967 | 256.4, 15.099 | 318.1, 15.203 |
| 9 | 78.7, 14.682 | 127.5, 14.820 | 196.3, 14.945 | 257.0, 15.107 | 303.1, 15.211 |
| 10 | 77.3, 14.704 | 130.5, 14.842 | 191.9, 14.963 | 268.7, 15.129 | 311.3, 15.201 |

Straight lines were put through the runs at 300, 500, 725, 950 and 1150 K. They take the two coldest runs, and further ones for as long as the framework stands, no element diffuses and the relaxed frame stays within 3 meV per atom of the coldest's (below). A line's slope is Σ (T − T̄) y / Σ (T − T̄)², where T is the temperature found and Σ (T − T̄)² = 472093 K². With y = ln V, the volume's expansion is 19.368/472093 = 41 ± 1 × 10⁻⁶/K. The same for a, b and c gives 8 ± 3, 5 ± 3 and 28 ± 7 × 10⁻⁶/K. With y the enthalpy in meV, the heat capacity is 130601/472093 = 0.2766 meV/K per atom, or 3.21 ± 0.03 k. The errors are from the blocks' errors, or from the points' scatter about the line where that is larger. These are means over that range with classical nuclei, and a classical harmonic crystal has exactly 3 k. Here Au's order falls from 0.94 to 0.45, so the slopes need not be those of the undisturbed crystal at 300 K.

### Whether it survives

The last frame of each run was relaxed at 0 K, cell and all. A crystal that only vibrated returns to its starting energy, one that gathered defects ends above it, and an end below it is a lower structure or distortion that this box can hold. The framework counts as standing if the order's mean over the atoms is over 0.2 and some element's is over 0.3.

| T (K) | Ge order | Rh order | Au order | Mean order | Relaxed energy (meV/atom) | Relaxed V (Å³/atom) | Atoms off their sites |
| --- | --- | --- | --- | --- | --- | --- | --- |
| 300 | 0.98 | 0.96 | 0.94 | 0.95 | -0.2 | 14.543 | 0 |
| 500 | 0.76 | 0.71 | 0.41 | 0.64 | -1.9 | 14.571 | 18 Ge, 72 Rh, 78 Au |
| 725 | 0.92 | 0.85 | 0.58 | 0.79 | -1.9 | 14.571 | 30 Au |
| 950 | 0.89 | 0.82 | 0.50 | 0.75 | -1.2 | 14.581 | 1 Rh, 33 Au |
| 1150 | 0.80 | 0.74 | 0.45 | 0.67 | -1.0 | 14.576 | 30 Au |

The framework stood for 50 ps at 300, 500, 725, 950 and 1150 K. Relaxed at 0 K, the last frame from 300 K returned to the starting structure. That from 500 K ended 1.9 meV per atom below the starting structure, with 168 atoms more than 0.7 Å from any starting site of their element, and 725, 950 and 1150 K gave a lower state too. Au changed place at 950 and 1150 K without travelling far, whether by hops, by groups that turn or by a part that slid. Most Au atoms were at some time over 1 Å from their first site at 500 and 725 K, though no D was resolved. Wide swings, groups that turn or tilt, and a few hops can each do that.

### Thermal motion

The atoms' paths were followed over the last 40 ps of each run.

The mean squared displacement of Ge, in Å²:

| Time (ps) | 300 K | 500 K | 725 K | 950 K | 1150 K |
| --- | --- | --- | --- | --- | --- |
| 0.05 | 0.022 | 0.036 | 0.053 | 0.067 | 0.084 |
| 0.10 | 0.051 | 0.085 | 0.122 | 0.157 | 0.196 |
| 0.15 | 0.053 | 0.091 | 0.133 | 0.178 | 0.227 |
| 0.26 | 0.038 | 0.071 | 0.106 | 0.153 | 0.207 |
| 0.46 | 0.050 | 0.092 | 0.129 | 0.175 | 0.241 |
| 0.77 | 0.052 | 0.099 | 0.139 | 0.183 | 0.253 |
| 1.33 | 0.054 | 0.105 | 0.149 | 0.186 | 0.257 |
| 2.29 | 0.053 | 0.105 | 0.140 | 0.187 | 0.263 |
| 3.98 | 0.055 | 0.126 | 0.150 | 0.217 | 0.301 |
| 6.02 | 0.057 | 0.139 | 0.170 | 0.233 | 0.310 |
| 8.01 | 0.058 | 0.139 | 0.171 | 0.220 | 0.318 |
| 10.00 | 0.060 | 0.131 | 0.205 | 0.214 | 0.327 |
| 11.98 | 0.057 | 0.161 | 0.200 | 0.211 | 0.291 |
| 13.97 | 0.054 | 0.168 | 0.206 | 0.220 | 0.315 |
| 16.01 | 0.055 | 0.179 | 0.198 | 0.224 | 0.315 |

The mean squared displacement of Rh, in Å²:

| Time (ps) | 300 K | 500 K | 725 K | 950 K | 1150 K |
| --- | --- | --- | --- | --- | --- |
| 0.05 | 0.015 | 0.025 | 0.036 | 0.048 | 0.058 |
| 0.10 | 0.030 | 0.051 | 0.076 | 0.103 | 0.126 |
| 0.15 | 0.028 | 0.048 | 0.072 | 0.101 | 0.129 |
| 0.26 | 0.029 | 0.051 | 0.073 | 0.100 | 0.128 |
| 0.46 | 0.033 | 0.060 | 0.084 | 0.112 | 0.149 |
| 0.77 | 0.037 | 0.067 | 0.094 | 0.120 | 0.160 |
| 1.33 | 0.038 | 0.067 | 0.096 | 0.117 | 0.164 |
| 2.29 | 0.038 | 0.068 | 0.097 | 0.122 | 0.167 |
| 3.98 | 0.041 | 0.080 | 0.098 | 0.135 | 0.189 |
| 6.02 | 0.042 | 0.092 | 0.111 | 0.142 | 0.199 |
| 8.01 | 0.042 | 0.091 | 0.113 | 0.137 | 0.195 |
| 10.00 | 0.042 | 0.092 | 0.124 | 0.134 | 0.206 |
| 11.98 | 0.042 | 0.105 | 0.127 | 0.134 | 0.200 |
| 13.97 | 0.040 | 0.116 | 0.134 | 0.138 | 0.196 |
| 16.01 | 0.041 | 0.117 | 0.133 | 0.129 | 0.201 |

The mean squared displacement of Au, in Å²:

| Time (ps) | 300 K | 500 K | 725 K | 950 K | 1150 K |
| --- | --- | --- | --- | --- | --- |
| 0.05 | 0.009 | 0.016 | 0.023 | 0.030 | 0.036 |
| 0.10 | 0.028 | 0.051 | 0.072 | 0.095 | 0.115 |
| 0.15 | 0.043 | 0.082 | 0.117 | 0.156 | 0.191 |
| 0.26 | 0.059 | 0.118 | 0.171 | 0.234 | 0.293 |
| 0.46 | 0.069 | 0.144 | 0.216 | 0.311 | 0.401 |
| 0.77 | 0.090 | 0.168 | 0.263 | 0.382 | 0.492 |
| 1.33 | 0.101 | 0.212 | 0.330 | 0.494 | 0.584 |
| 2.29 | 0.083 | 0.282 | 0.409 | 0.658 | 0.718 |
| 3.98 | 0.106 | 0.371 | 0.528 | 0.932 | 0.940 |
| 6.02 | 0.107 | 0.415 | 0.591 | 1.251 | 1.263 |
| 8.01 | 0.108 | 0.448 | 0.680 | 1.528 | 1.560 |
| 10.00 | 0.099 | 0.459 | 0.708 | 1.740 | 1.806 |
| 11.98 | 0.101 | 0.447 | 0.772 | 1.995 | 2.046 |
| 13.97 | 0.106 | 0.492 | 0.859 | 2.397 | 2.192 |
| 16.01 | 0.108 | 0.424 | 0.893 | 2.693 | 2.374 |

U is the variance of an atom's position along one direction, for the atoms that kept to one site, with their mean position over each picosecond within 1 Å of it, and B = 8π²U is the thermal factor that diffraction would measure. Their errors are from the scatter among copies of one site, and from how far the run was off its temperature, and are doubled, since the copies don't move independently. The counts and the furthest move compare an atom's mean position in the last picosecond with that in the first, so they leave out vibration and fast turning. D is a sixth of the slope of the mean squared displacement, between a tenth and four tenths of the run. It is resolved if it's over three times its error, from resampling the atoms, and ten atoms went beyond 2 Å, or if it's over twice its error and five went beyond 6 Å. The element then diffuses if two went beyond 6 Å, and otherwise D is an upper limit. Short of that, it changes place if any atom went beyond 2 Å, and strays if over a quarter of its atoms didn't keep to one site. Otherwise it vibrates, off its site if half its atoms ended over 0.5 Å from any.

| T (K) | Element | Atoms | Kept one site | Median from a site (Å) | U (Å²) | B (Å²) | Over 2 Å | Over 6 Å | Furthest (Å) | D (cm²/s) | Verdict |
| --- | --- | --- | --- | --- | --- | --- | --- | --- | --- | --- | --- |
| 300 | Ge | 36 | 36 | 0.05 | 0.0092 ± 0.0004 | 0.73 ± 0.03 | 0 | 0 | 0.3 | not resolved | vibrates |
| 300 | Rh | 288 | 288 | 0.03 | 0.0067 ± 0.0002 | 0.53 ± 0.02 | 0 | 0 | 0.6 | not resolved | vibrates |
| 300 | Au | 108 | 108 | 0.10 | 0.0161 ± 0.0006 | 1.27 ± 0.05 | 0 | 0 | 0.6 | not resolved | vibrates |
| 500 | Ge | 36 | 27 | 0.57 | 0.0186 ± 0.0005 | 1.47 ± 0.04 | 0 | 0 | 0.9 | not resolved | vibrates off its site |
| 500 | Rh | 288 | 266 | 0.33 | 0.0128 ± 0.0003 | 1.01 ± 0.02 | 0 | 0 | 1.1 | not resolved | vibrates |
| 500 | Au | 108 | 21 | 0.97 | 0.0762 ± 0.0018 | 6.02 ± 0.14 | 0 | 0 | 1.5 | not resolved | strays |
| 725 | Ge | 36 | 36 | 0.22 | 0.0298 ± 0.0008 | 2.35 ± 0.06 | 0 | 0 | 0.6 | not resolved | vibrates |
| 725 | Rh | 288 | 288 | 0.16 | 0.0191 ± 0.0004 | 1.51 ± 0.03 | 0 | 0 | 0.8 | not resolved | vibrates |
| 725 | Au | 108 | 51 | 0.35 | 0.0671 ± 0.0031 | 5.30 ± 0.25 | 0 | 0 | 0.6 | not resolved | strays |
| 950 | Ge | 36 | 36 | 0.32 | 0.0356 ± 0.0007 | 2.81 ± 0.05 | 0 | 0 | 1.0 | not resolved | vibrates |
| 950 | Rh | 288 | 287 | 0.18 | 0.0220 ± 0.0002 | 1.74 ± 0.02 | 0 | 0 | 1.3 | not resolved | vibrates |
| 950 | Au | 108 | 18 | 0.49 | 0.0325 ± 0.0006 | 2.56 ± 0.05 | 63 | 0 | 4.8 | at most 2.39e-6 ± 3.12e-7 | changes place |
| 1150 | Ge | 36 | 34 | 0.42 | 0.0471 ± 0.0008 | 3.72 ± 0.07 | 0 | 0 | 0.9 | not resolved | vibrates |
| 1150 | Rh | 288 | 281 | 0.27 | 0.0292 ± 0.0003 | 2.30 ± 0.02 | 0 | 0 | 1.1 | not resolved | vibrates |
| 1150 | Au | 108 | 18 | 0.55 | 0.0550 ± 0.0007 | 4.34 ± 0.06 | 41 | 0 | 5.5 | at most 1.98e-6 ± 2.90e-7 | changes place |

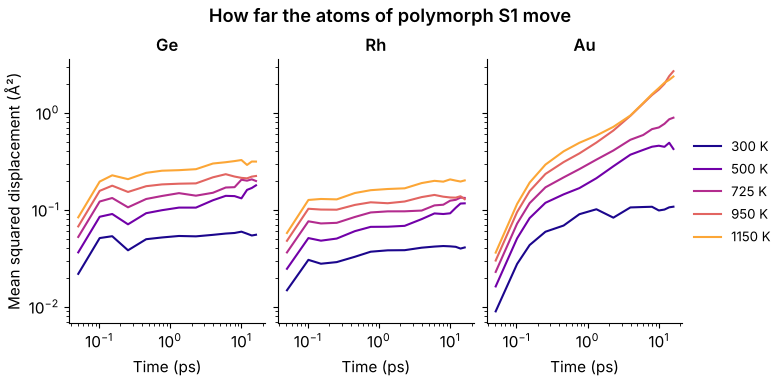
Each element's mean squared displacement against time in polymorph S1, with no defects put in. A level line is bounded motion, such as vibration or a group's turning, and one that keeps rising is hopping, diffusion or the sliding of layers or chains.

### Radial distributions

g(r) is the density of one element's atoms at a distance r from another's, over their mean density. It was gathered in the mean cell in steps of 0.05 Å, and is printed in steps of 0.1 Å from the first that isn't empty.

At 300 K:

| r (Å) | Ge–Ge | Ge–Rh | Ge–Au | Rh–Rh | Rh–Au | Au–Au |
| --- | --- | --- | --- | --- | --- | --- |
| 2.35 | 0 | 0.15 | 0 | 0 | 0 | 0 |
| 2.45 | 0 | 1.68 | 0 | 0.02 | 0 | 0 |
| 2.55 | 0 | 5.44 | 0.06 | 1.57 | 0 | 0.50 |
| 2.65 | 0 | 8.46 | 0.20 | 10.30 | 0.10 | 7.70 |
| 2.75 | 0 | 6.36 | 0.44 | 10.23 | 0.64 | 15.90 |
| 2.85 | 0 | 2.95 | 0.63 | 2.21 | 0.88 | 13.56 |
| 2.95 | 0 | 1.01 | 0.78 | 0.18 | 0.42 | 11.38 |
| 3.05 | 0 | 0.38 | 1.01 | 0.03 | 0.10 | 7.08 |
| 3.15 | 0 | 0.15 | 0.88 | 0.01 | 0.03 | 2.97 |
| 3.25 | 0.03 | 0.08 | 0.63 | 0.02 | 0.01 | 1.09 |
| 3.35 | 0.21 | 0.03 | 0.31 | 0.03 | 0 | 0.45 |
| 3.45 | 1.81 | 0.03 | 0.10 | 0.05 | 0 | 0.43 |
| 3.55 | 4.12 | 0.07 | 0.02 | 0.13 | 0 | 0.67 |
| 3.65 | 6.23 | 0.21 | 0 | 0.58 | 0.01 | 1.21 |
| 3.75 | 10.49 | 0.34 | 0 | 1.80 | 0.02 | 2.36 |
| 3.85 | 12.50 | 0.22 | 0 | 2.56 | 0.07 | 3.03 |
| 3.95 | 8.73 | 0.07 | 0 | 1.30 | 0.10 | 2.44 |
| 4.05 | 3.24 | 0.01 | 0 | 0.24 | 0.07 | 1.40 |
| 4.15 | 0.79 | 0 | 0 | 0.05 | 0.07 | 0.68 |
| 4.25 | 0.23 | 0.03 | 0.01 | 0.05 | 0.11 | 0.50 |
| 4.35 | 0.24 | 0.19 | 0.03 | 0.12 | 0.12 | 0.81 |
| 4.45 | 0.95 | 0.98 | 0.09 | 0.50 | 0.10 | 1.20 |
| 4.55 | 2.91 | 2.89 | 0.22 | 2.39 | 0.13 | 1.55 |
| 4.65 | 4.30 | 4.99 | 0.43 | 6.19 | 0.33 | 2.88 |
| 4.75 | 3.09 | 3.99 | 0.68 | 5.10 | 0.71 | 5.52 |
| 4.85 | 1.30 | 1.72 | 0.88 | 1.36 | 0.69 | 7.24 |
| 4.95 | 0.38 | 0.40 | 0.94 | 0.23 | 0.38 | 6.01 |
| 5.05 | 1.13 | 0.08 | 0.75 | 0.09 | 0.34 | 4.01 |
| 5.15 | 4.16 | 0.08 | 0.53 | 0.13 | 0.29 | 3.21 |
| 5.25 | 8.17 | 0.34 | 0.48 | 0.62 | 0.17 | 3.07 |
| 5.35 | 9.80 | 0.65 | 0.45 | 2.18 | 0.13 | 3.23 |
| 5.45 | 8.41 | 0.56 | 0.32 | 2.42 | 0.23 | 3.54 |
| 5.55 | 4.83 | 0.31 | 0.18 | 0.92 | 0.27 | 2.11 |
| 5.65 | 1.73 | 0.33 | 0.11 | 0.18 | 0.23 | 1.22 |

At 500 K:

| r (Å) | Ge–Ge | Ge–Rh | Ge–Au | Rh–Rh | Rh–Au | Au–Au |
| --- | --- | --- | --- | --- | --- | --- |
| 2.25 | 0 | 0.02 | 0 | 0 | 0 | 0 |
| 2.35 | 0 | 0.35 | 0 | 0 | 0 | 0 |
| 2.45 | 0 | 2.40 | 0.06 | 0.16 | 0 | 0.04 |
| 2.55 | 0 | 5.55 | 0.23 | 2.71 | 0.03 | 1.13 |
| 2.65 | 0 | 7.28 | 0.37 | 9.36 | 0.19 | 7.40 |
| 2.75 | 0 | 5.67 | 0.50 | 9.01 | 0.54 | 13.25 |
| 2.85 | 0 | 3.34 | 0.57 | 2.98 | 0.67 | 13.18 |
| 2.95 | 0 | 1.41 | 0.56 | 0.47 | 0.41 | 10.12 |
| 3.05 | 0 | 0.58 | 0.60 | 0.06 | 0.17 | 6.72 |
| 3.15 | 0 | 0.20 | 0.47 | 0.02 | 0.05 | 4.05 |
| 3.25 | 0.14 | 0.07 | 0.45 | 0.02 | 0.02 | 2.47 |
| 3.35 | 0.41 | 0.05 | 0.32 | 0.03 | 0.01 | 1.44 |
| 3.45 | 1.57 | 0.02 | 0.23 | 0.06 | 0.02 | 1.08 |
| 3.55 | 3.93 | 0.07 | 0.15 | 0.18 | 0.01 | 1.04 |
| 3.65 | 7.41 | 0.20 | 0.14 | 0.68 | 0.02 | 1.20 |
| 3.75 | 10.71 | 0.28 | 0.12 | 1.80 | 0.04 | 1.53 |
| 3.85 | 10.86 | 0.22 | 0.12 | 2.29 | 0.08 | 1.72 |
| 3.95 | 8.17 | 0.11 | 0.11 | 1.28 | 0.08 | 1.72 |
| 4.05 | 4.07 | 0.03 | 0.12 | 0.37 | 0.08 | 1.48 |
| 4.15 | 1.28 | 0.01 | 0.10 | 0.09 | 0.08 | 1.37 |
| 4.25 | 0.40 | 0.06 | 0.08 | 0.08 | 0.08 | 1.29 |
| 4.35 | 0.33 | 0.34 | 0.07 | 0.20 | 0.10 | 1.51 |
| 4.45 | 1.30 | 1.25 | 0.12 | 0.74 | 0.11 | 1.64 |
| 4.55 | 2.64 | 3.00 | 0.20 | 2.75 | 0.19 | 2.32 |
| 4.65 | 3.45 | 4.26 | 0.33 | 5.43 | 0.38 | 3.04 |
| 4.75 | 2.91 | 3.68 | 0.54 | 4.65 | 0.60 | 3.83 |
| 4.85 | 1.55 | 1.90 | 0.68 | 1.77 | 0.58 | 4.39 |
| 4.95 | 0.84 | 0.67 | 0.69 | 0.43 | 0.40 | 4.27 |
| 5.05 | 1.58 | 0.18 | 0.61 | 0.14 | 0.26 | 4.08 |
| 5.15 | 4.47 | 0.16 | 0.47 | 0.22 | 0.21 | 3.61 |
| 5.25 | 7.46 | 0.34 | 0.43 | 0.83 | 0.20 | 3.59 |
| 5.35 | 9.75 | 0.56 | 0.37 | 1.99 | 0.21 | 3.94 |
| 5.45 | 7.66 | 0.49 | 0.37 | 2.11 | 0.28 | 4.21 |
| 5.55 | 5.16 | 0.37 | 0.34 | 1.03 | 0.28 | 3.95 |
| 5.65 | 2.10 | 0.37 | 0.30 | 0.31 | 0.23 | 3.43 |

At 725 K:

| r (Å) | Ge–Ge | Ge–Rh | Ge–Au | Rh–Rh | Rh–Au | Au–Au |
| --- | --- | --- | --- | --- | --- | --- |
| 2.25 | 0 | 0.05 | 0.01 | 0 | 0 | 0 |
| 2.35 | 0 | 0.81 | 0.01 | 0.01 | 0 | 0 |
| 2.45 | 0 | 2.97 | 0.08 | 0.46 | 0 | 0.11 |
| 2.55 | 0 | 5.41 | 0.19 | 3.38 | 0.04 | 1.96 |
| 2.65 | 0 | 6.05 | 0.45 | 8.15 | 0.23 | 7.60 |
| 2.75 | 0 | 5.08 | 0.47 | 7.81 | 0.49 | 12.36 |
| 2.85 | 0 | 3.35 | 0.53 | 3.78 | 0.56 | 11.97 |
| 2.95 | 0 | 1.76 | 0.57 | 1.02 | 0.40 | 9.39 |
| 3.05 | 0.03 | 0.89 | 0.49 | 0.21 | 0.21 | 6.43 |
| 3.15 | 0.05 | 0.40 | 0.49 | 0.06 | 0.10 | 4.27 |
| 3.25 | 0.27 | 0.16 | 0.43 | 0.03 | 0.04 | 2.90 |
| 3.35 | 0.85 | 0.06 | 0.37 | 0.05 | 0.02 | 2.17 |
| 3.45 | 1.95 | 0.06 | 0.23 | 0.08 | 0.02 | 1.73 |
| 3.55 | 4.42 | 0.09 | 0.21 | 0.25 | 0.02 | 1.45 |
| 3.65 | 6.82 | 0.16 | 0.16 | 0.79 | 0.02 | 1.41 |
| 3.75 | 9.46 | 0.21 | 0.10 | 1.57 | 0.04 | 1.47 |
| 3.85 | 9.94 | 0.20 | 0.10 | 1.93 | 0.06 | 1.39 |
| 3.95 | 7.26 | 0.15 | 0.08 | 1.34 | 0.08 | 1.35 |
| 4.05 | 4.64 | 0.07 | 0.07 | 0.57 | 0.08 | 1.16 |
| 4.15 | 2.31 | 0.04 | 0.09 | 0.20 | 0.08 | 1.21 |
| 4.25 | 0.87 | 0.14 | 0.09 | 0.15 | 0.09 | 1.38 |
| 4.35 | 0.88 | 0.51 | 0.12 | 0.31 | 0.10 | 1.71 |
| 4.45 | 1.29 | 1.42 | 0.20 | 0.98 | 0.13 | 2.13 |
| 4.55 | 2.37 | 2.70 | 0.23 | 2.72 | 0.21 | 2.57 |
| 4.65 | 2.89 | 3.62 | 0.39 | 4.49 | 0.36 | 3.19 |
| 4.75 | 2.35 | 3.26 | 0.50 | 4.22 | 0.51 | 3.47 |
| 4.85 | 2.12 | 2.15 | 0.59 | 2.28 | 0.53 | 3.75 |
| 4.95 | 1.62 | 1.08 | 0.61 | 0.81 | 0.41 | 3.73 |
| 5.05 | 2.43 | 0.41 | 0.55 | 0.30 | 0.30 | 3.70 |
| 5.15 | 4.30 | 0.26 | 0.48 | 0.34 | 0.24 | 3.55 |
| 5.25 | 6.72 | 0.33 | 0.45 | 0.89 | 0.21 | 3.70 |
| 5.35 | 7.98 | 0.47 | 0.41 | 1.67 | 0.22 | 4.22 |
| 5.45 | 7.25 | 0.49 | 0.36 | 1.85 | 0.26 | 4.49 |
| 5.55 | 5.35 | 0.46 | 0.35 | 1.20 | 0.27 | 4.29 |
| 5.65 | 3.24 | 0.50 | 0.34 | 0.53 | 0.23 | 3.73 |

At 950 K:

| r (Å) | Ge–Ge | Ge–Rh | Ge–Au | Rh–Rh | Rh–Au | Au–Au |
| --- | --- | --- | --- | --- | --- | --- |
| 2.15 | 0 | 0.01 | 0 | 0 | 0 | 0 |
| 2.25 | 0 | 0.18 | 0.01 | 0 | 0 | 0 |
| 2.35 | 0 | 1.17 | 0.03 | 0.05 | 0 | 0.02 |
| 2.45 | 0 | 3.39 | 0.13 | 0.77 | 0.01 | 0.35 |
| 2.55 | 0 | 5.10 | 0.26 | 3.66 | 0.08 | 2.81 |
| 2.65 | 0 | 5.46 | 0.39 | 7.25 | 0.26 | 7.78 |
| 2.75 | 0 | 4.49 | 0.42 | 7.12 | 0.44 | 11.07 |
| 2.85 | 0 | 3.16 | 0.52 | 4.02 | 0.51 | 11.04 |
| 2.95 | 0 | 1.96 | 0.43 | 1.53 | 0.36 | 8.57 |
| 3.05 | 0.02 | 1.15 | 0.49 | 0.45 | 0.23 | 6.34 |
| 3.15 | 0.15 | 0.61 | 0.43 | 0.13 | 0.13 | 4.51 |
| 3.25 | 0.26 | 0.26 | 0.41 | 0.06 | 0.06 | 3.23 |
| 3.35 | 1.49 | 0.15 | 0.34 | 0.07 | 0.03 | 2.53 |
| 3.45 | 2.17 | 0.11 | 0.35 | 0.13 | 0.03 | 2.01 |
| 3.55 | 4.12 | 0.11 | 0.27 | 0.33 | 0.02 | 1.70 |
| 3.65 | 6.54 | 0.15 | 0.13 | 0.78 | 0.02 | 1.57 |
| 3.75 | 8.34 | 0.21 | 0.15 | 1.41 | 0.04 | 1.46 |
| 3.85 | 8.84 | 0.17 | 0.13 | 1.67 | 0.06 | 1.46 |
| 3.95 | 7.08 | 0.15 | 0.09 | 1.33 | 0.08 | 1.31 |
| 4.05 | 4.99 | 0.08 | 0.07 | 0.72 | 0.08 | 1.27 |
| 4.15 | 3.02 | 0.09 | 0.08 | 0.34 | 0.08 | 1.31 |
| 4.25 | 1.88 | 0.23 | 0.10 | 0.24 | 0.08 | 1.47 |
| 4.35 | 1.23 | 0.68 | 0.16 | 0.44 | 0.10 | 1.80 |
| 4.45 | 1.93 | 1.51 | 0.18 | 1.17 | 0.15 | 2.04 |
| 4.55 | 1.94 | 2.45 | 0.26 | 2.53 | 0.23 | 2.61 |
| 4.65 | 2.55 | 3.10 | 0.36 | 3.87 | 0.34 | 2.88 |
| 4.75 | 2.18 | 2.95 | 0.46 | 3.80 | 0.47 | 3.24 |
| 4.85 | 1.89 | 2.22 | 0.53 | 2.53 | 0.46 | 3.49 |
| 4.95 | 2.00 | 1.30 | 0.56 | 1.18 | 0.40 | 3.54 |
| 5.05 | 2.65 | 0.71 | 0.52 | 0.53 | 0.33 | 3.59 |
| 5.15 | 4.14 | 0.44 | 0.47 | 0.47 | 0.26 | 3.65 |
| 5.25 | 6.19 | 0.40 | 0.45 | 0.89 | 0.23 | 3.87 |
| 5.35 | 7.02 | 0.46 | 0.40 | 1.49 | 0.24 | 4.09 |
| 5.45 | 6.81 | 0.50 | 0.37 | 1.65 | 0.25 | 4.29 |
| 5.55 | 5.28 | 0.49 | 0.40 | 1.24 | 0.25 | 4.15 |
| 5.65 | 3.56 | 0.56 | 0.35 | 0.72 | 0.23 | 3.80 |

At 1150 K:

| r (Å) | Ge–Ge | Ge–Rh | Ge–Au | Rh–Rh | Rh–Au | Au–Au |
| --- | --- | --- | --- | --- | --- | --- |
| 2.15 | 0 | 0.02 | 0 | 0 | 0 | 0 |
| 2.25 | 0 | 0.32 | 0 | 0 | 0 | 0 |
| 2.35 | 0 | 1.58 | 0.07 | 0.10 | 0 | 0.03 |
| 2.45 | 0 | 3.59 | 0.19 | 0.98 | 0.01 | 0.59 |
| 2.55 | 0 | 4.77 | 0.39 | 3.79 | 0.09 | 3.29 |
| 2.65 | 0 | 4.85 | 0.44 | 6.62 | 0.26 | 7.56 |
| 2.75 | 0 | 4.06 | 0.49 | 6.62 | 0.39 | 10.56 |
| 2.85 | 0 | 2.99 | 0.46 | 4.18 | 0.48 | 10.46 |
| 2.95 | 0.04 | 2.20 | 0.42 | 1.88 | 0.35 | 8.29 |
| 3.05 | 0.03 | 1.26 | 0.40 | 0.66 | 0.23 | 6.06 |
| 3.15 | 0.25 | 0.76 | 0.40 | 0.22 | 0.15 | 4.58 |
| 3.25 | 0.84 | 0.42 | 0.42 | 0.09 | 0.08 | 3.38 |
| 3.35 | 1.13 | 0.26 | 0.33 | 0.10 | 0.04 | 2.60 |
| 3.45 | 2.51 | 0.16 | 0.28 | 0.17 | 0.03 | 2.16 |
| 3.55 | 4.33 | 0.13 | 0.20 | 0.37 | 0.02 | 1.84 |
| 3.65 | 6.34 | 0.18 | 0.19 | 0.77 | 0.03 | 1.71 |
| 3.75 | 7.43 | 0.18 | 0.17 | 1.28 | 0.04 | 1.49 |
| 3.85 | 7.29 | 0.17 | 0.12 | 1.51 | 0.05 | 1.45 |
| 3.95 | 6.56 | 0.14 | 0.08 | 1.27 | 0.07 | 1.44 |
| 4.05 | 5.38 | 0.11 | 0.12 | 0.81 | 0.08 | 1.44 |
| 4.15 | 3.72 | 0.14 | 0.09 | 0.45 | 0.09 | 1.37 |
| 4.25 | 2.46 | 0.33 | 0.14 | 0.34 | 0.09 | 1.55 |
| 4.35 | 1.89 | 0.77 | 0.17 | 0.55 | 0.11 | 1.81 |
| 4.45 | 2.14 | 1.49 | 0.23 | 1.22 | 0.14 | 2.08 |
| 4.55 | 2.18 | 2.17 | 0.31 | 2.40 | 0.23 | 2.46 |
| 4.65 | 2.11 | 2.75 | 0.36 | 3.50 | 0.32 | 2.73 |
| 4.75 | 2.08 | 2.68 | 0.41 | 3.56 | 0.42 | 3.10 |
| 4.85 | 2.17 | 2.20 | 0.50 | 2.59 | 0.45 | 3.37 |
| 4.95 | 2.22 | 1.51 | 0.53 | 1.44 | 0.41 | 3.51 |
| 5.05 | 2.96 | 0.93 | 0.51 | 0.71 | 0.34 | 3.63 |
| 5.15 | 3.98 | 0.59 | 0.45 | 0.59 | 0.27 | 3.57 |
| 5.25 | 5.61 | 0.51 | 0.49 | 0.91 | 0.23 | 3.98 |
| 5.35 | 6.09 | 0.47 | 0.41 | 1.34 | 0.24 | 4.05 |
| 5.45 | 5.90 | 0.51 | 0.37 | 1.54 | 0.24 | 4.11 |
| 5.55 | 5.45 | 0.54 | 0.37 | 1.26 | 0.25 | 3.98 |
| 5.65 | 3.74 | 0.64 | 0.34 | 0.86 | 0.23 | 3.63 |
| 5.75 | 2.59 | 0.85 | 0.36 | 0.71 | 0.20 | 3.20 |

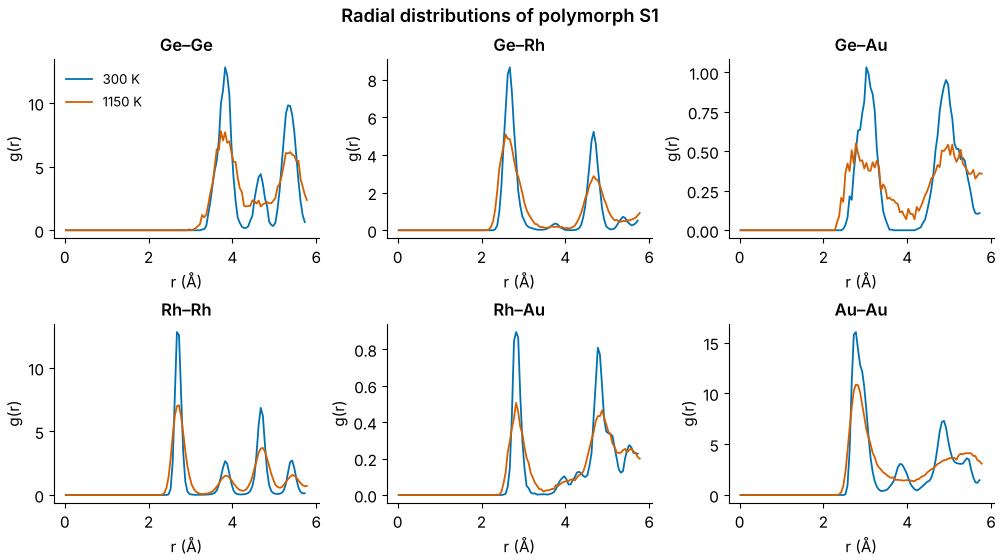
The radial distribution of each pair of elements in polymorph S1, at 300 and 1150 K.

The number of neighbours is the integral of 4πr²ρ g(r) out to the minimum after the first peak, on the finer steps. A peak under 0.8 doesn't count, and a pair is left out unless g(r), smoothed, then falls to under 1 and under 0.6 of the peak within the range gathered.

| T (K) | Pair | Peak (Å) | Height | Minimum (Å) | Of the second round the first | Of the first round the second |
| --- | --- | --- | --- | --- | --- | --- |
| 300 | Ge–Ge | 3.83 | 12.8 | 4.30 | 4.98 | 4.98 |
| 500 | Ge–Ge | 3.83 | 11.2 | 4.30 | 5.00 | 5.00 |
| 725 | Ge–Ge | 3.88 | 9.9 | 4.35 | 5.01 | 5.01 |
| 300 | Ge–Rh | 2.68 | 8.7 | 4.15 | 11.75 | 1.47 |
| 500 | Ge–Rh | 2.62 | 7.3 | 4.15 | 11.75 | 1.47 |
| 725 | Ge–Rh | 2.62 | 6.2 | 4.15 | 11.75 | 1.47 |
| 950 | Ge–Rh | 2.62 | 5.6 | 4.10 | 11.72 | 1.46 |
| 1150 | Ge–Rh | 2.58 | 5.1 | 4.10 | 11.72 | 1.46 |
| 300 | Ge–Au | 3.03 | 1.0 | 3.80 | 1.00 | 0.33 |
| 300 | Rh–Rh | 2.68 | 12.8 | 3.20 | 10.26 | 10.26 |
| 500 | Rh–Rh | 2.68 | 10.9 | 3.25 | 10.27 | 10.27 |
| 725 | Rh–Rh | 2.68 | 9.0 | 3.30 | 10.28 | 10.28 |
| 950 | Rh–Rh | 2.68 | 7.8 | 3.30 | 10.30 | 10.30 |
| 1150 | Rh–Rh | 2.73 | 7.1 | 3.35 | 10.33 | 10.33 |
| 300 | Au–Au | 2.78 | 16.0 | 3.45 | 10.71 | 10.71 |

### Vibrational spectra

Each element's spectrum is the power of the Fourier transform of its velocities, in overlapping windows of 4 ps, with the frequencies corrected for the time step. For comparison the 1296 harmonic modes of the same box were found at 0 K by finite displacements, up to 8.0 THz, and 8 of them are imaginary, down to 0.84i THz. Those are counted as real here. The difference between the two is from expansion and anharmonic motion.

The spectrum of Ge in 1/THz, smoothed by a Gaussian of σ = 0.15 THz, up to 9.1 THz and without the empty rows:

| THz | Harmonic | 300 K | 500 K | 725 K | 950 K | 1150 K |
| --- | --- | --- | --- | --- | --- | --- |
| 0.12 | 0.005 | 0.002 | 0.003 | 0.003 | 0.002 | 0.004 |
| 0.38 | 0.007 | 0.005 | 0.009 | 0.007 | 0.006 | 0.010 |
| 0.62 | 0.010 | 0.009 | 0.013 | 0.011 | 0.011 | 0.016 |
| 0.88 | 0.012 | 0.013 | 0.016 | 0.014 | 0.017 | 0.023 |
| 1.12 | 0.010 | 0.017 | 0.021 | 0.020 | 0.027 | 0.032 |
| 1.38 | 0.018 | 0.022 | 0.026 | 0.031 | 0.038 | 0.045 |
| 1.62 | 0.018 | 0.031 | 0.036 | 0.044 | 0.051 | 0.058 |
| 1.88 | 0.026 | 0.041 | 0.050 | 0.055 | 0.065 | 0.070 |
| 2.12 | 0.044 | 0.053 | 0.063 | 0.066 | 0.079 | 0.088 |
| 2.38 | 0.043 | 0.067 | 0.076 | 0.081 | 0.098 | 0.108 |
| 2.62 | 0.059 | 0.084 | 0.093 | 0.103 | 0.121 | 0.130 |
| 2.88 | 0.093 | 0.118 | 0.125 | 0.140 | 0.154 | 0.167 |
| 3.12 | 0.187 | 0.188 | 0.187 | 0.197 | 0.205 | 0.211 |
| 3.38 | 0.287 | 0.297 | 0.268 | 0.264 | 0.245 | 0.240 |
| 3.62 | 0.418 | 0.358 | 0.328 | 0.301 | 0.256 | 0.248 |
| 3.88 | 0.379 | 0.331 | 0.326 | 0.296 | 0.255 | 0.239 |
| 4.12 | 0.414 | 0.295 | 0.297 | 0.276 | 0.241 | 0.216 |
| 4.38 | 0.380 | 0.280 | 0.265 | 0.250 | 0.215 | 0.196 |
| 4.62 | 0.359 | 0.257 | 0.232 | 0.220 | 0.200 | 0.185 |
| 4.88 | 0.288 | 0.223 | 0.210 | 0.195 | 0.189 | 0.178 |
| 5.12 | 0.262 | 0.190 | 0.188 | 0.179 | 0.168 | 0.167 |
| 5.38 | 0.190 | 0.164 | 0.158 | 0.160 | 0.152 | 0.149 |
| 5.62 | 0.101 | 0.146 | 0.133 | 0.143 | 0.144 | 0.138 |
| 5.88 | 0.062 | 0.133 | 0.125 | 0.133 | 0.139 | 0.133 |
| 6.12 | 0.083 | 0.126 | 0.126 | 0.127 | 0.142 | 0.132 |
| 6.38 | 0.066 | 0.120 | 0.125 | 0.125 | 0.142 | 0.127 |
| 6.62 | 0.076 | 0.108 | 0.118 | 0.118 | 0.127 | 0.116 |
| 6.88 | 0.058 | 0.093 | 0.098 | 0.101 | 0.104 | 0.103 |
| 7.12 | 0.026 | 0.072 | 0.074 | 0.078 | 0.082 | 0.089 |
| 7.38 | 0.013 | 0.049 | 0.054 | 0.059 | 0.067 | 0.072 |
| 7.62 | 0.004 | 0.030 | 0.037 | 0.043 | 0.052 | 0.056 |
| 7.88 | 0.001 | 0.018 | 0.026 | 0.032 | 0.038 | 0.044 |
| 8.12 | 0.000 | 0.012 | 0.019 | 0.023 | 0.028 | 0.035 |
| 8.38 | 0.000 | 0.008 | 0.013 | 0.018 | 0.022 | 0.027 |
| 8.62 | 0.000 | 0.006 | 0.010 | 0.014 | 0.017 | 0.021 |
| 8.88 | 0.000 | 0.004 | 0.008 | 0.011 | 0.014 | 0.017 |
| 9.12 | 0.000 | 0.003 | 0.006 | 0.009 | 0.012 | 0.015 |

The spectrum of Rh in 1/THz, smoothed by a Gaussian of σ = 0.15 THz, up to 9.1 THz and without the empty rows:

| THz | Harmonic | 300 K | 500 K | 725 K | 950 K | 1150 K |
| --- | --- | --- | --- | --- | --- | --- |
| 0.12 | 0.010 | 0.003 | 0.004 | 0.003 | 0.003 | 0.004 |
| 0.38 | 0.013 | 0.008 | 0.009 | 0.008 | 0.007 | 0.010 |
| 0.62 | 0.017 | 0.013 | 0.016 | 0.014 | 0.014 | 0.018 |
| 0.88 | 0.020 | 0.018 | 0.023 | 0.019 | 0.021 | 0.024 |
| 1.12 | 0.016 | 0.022 | 0.027 | 0.025 | 0.030 | 0.032 |
| 1.38 | 0.037 | 0.028 | 0.031 | 0.032 | 0.037 | 0.038 |
| 1.62 | 0.032 | 0.034 | 0.035 | 0.038 | 0.041 | 0.042 |
| 1.88 | 0.028 | 0.037 | 0.039 | 0.042 | 0.045 | 0.046 |
| 2.12 | 0.038 | 0.043 | 0.045 | 0.046 | 0.050 | 0.055 |
| 2.38 | 0.044 | 0.050 | 0.053 | 0.055 | 0.060 | 0.073 |
| 2.62 | 0.056 | 0.063 | 0.066 | 0.076 | 0.082 | 0.099 |
| 2.88 | 0.071 | 0.086 | 0.091 | 0.111 | 0.112 | 0.127 |
| 3.12 | 0.109 | 0.119 | 0.129 | 0.138 | 0.131 | 0.142 |
| 3.38 | 0.137 | 0.143 | 0.142 | 0.138 | 0.135 | 0.147 |
| 3.62 | 0.132 | 0.140 | 0.132 | 0.135 | 0.142 | 0.164 |
| 3.88 | 0.119 | 0.150 | 0.139 | 0.151 | 0.176 | 0.206 |
| 4.12 | 0.163 | 0.202 | 0.184 | 0.207 | 0.245 | 0.264 |
| 4.38 | 0.227 | 0.274 | 0.262 | 0.290 | 0.309 | 0.292 |
| 4.62 | 0.317 | 0.325 | 0.316 | 0.307 | 0.295 | 0.263 |
| 4.88 | 0.343 | 0.302 | 0.288 | 0.261 | 0.246 | 0.227 |
| 5.12 | 0.270 | 0.245 | 0.241 | 0.223 | 0.216 | 0.199 |
| 5.38 | 0.228 | 0.214 | 0.216 | 0.196 | 0.193 | 0.177 |
| 5.62 | 0.200 | 0.189 | 0.194 | 0.183 | 0.175 | 0.170 |
| 5.88 | 0.187 | 0.170 | 0.174 | 0.180 | 0.177 | 0.180 |
| 6.12 | 0.188 | 0.182 | 0.178 | 0.195 | 0.206 | 0.202 |
| 6.38 | 0.221 | 0.231 | 0.223 | 0.228 | 0.220 | 0.200 |
| 6.62 | 0.290 | 0.248 | 0.237 | 0.221 | 0.185 | 0.163 |
| 6.88 | 0.249 | 0.186 | 0.186 | 0.159 | 0.128 | 0.112 |
| 7.12 | 0.108 | 0.102 | 0.111 | 0.092 | 0.081 | 0.073 |
| 7.38 | 0.057 | 0.054 | 0.059 | 0.055 | 0.054 | 0.051 |
| 7.62 | 0.032 | 0.034 | 0.037 | 0.038 | 0.039 | 0.037 |
| 7.88 | 0.023 | 0.024 | 0.027 | 0.028 | 0.027 | 0.028 |
| 8.12 | 0.014 | 0.015 | 0.019 | 0.020 | 0.019 | 0.021 |
| 8.38 | 0.001 | 0.008 | 0.012 | 0.013 | 0.015 | 0.017 |
| 8.62 | 0.000 | 0.005 | 0.008 | 0.010 | 0.012 | 0.014 |
| 8.88 | 0.000 | 0.004 | 0.006 | 0.008 | 0.010 | 0.011 |
| 9.12 | 0.000 | 0.003 | 0.005 | 0.007 | 0.008 | 0.009 |

The spectrum of Au in 1/THz, smoothed by a Gaussian of σ = 0.15 THz, up to 9.1 THz and without the empty rows:

| THz | Harmonic | 300 K | 500 K | 725 K | 950 K | 1150 K |
| --- | --- | --- | --- | --- | --- | --- |
| 0.12 | 0.014 | 0.024 | 0.028 | 0.030 | 0.035 | 0.039 |
| 0.38 | 0.044 | 0.059 | 0.047 | 0.060 | 0.067 | 0.077 |
| 0.62 | 0.074 | 0.085 | 0.085 | 0.099 | 0.108 | 0.129 |
| 0.88 | 0.096 | 0.106 | 0.134 | 0.135 | 0.150 | 0.175 |
| 1.12 | 0.106 | 0.131 | 0.174 | 0.171 | 0.191 | 0.205 |
| 1.38 | 0.129 | 0.157 | 0.215 | 0.205 | 0.230 | 0.228 |
| 1.62 | 0.156 | 0.194 | 0.250 | 0.239 | 0.252 | 0.244 |
| 1.88 | 0.212 | 0.251 | 0.265 | 0.263 | 0.260 | 0.254 |
| 2.12 | 0.293 | 0.320 | 0.267 | 0.273 | 0.267 | 0.266 |
| 2.38 | 0.426 | 0.361 | 0.275 | 0.281 | 0.266 | 0.266 |
| 2.62 | 0.409 | 0.328 | 0.287 | 0.279 | 0.244 | 0.245 |
| 2.88 | 0.259 | 0.231 | 0.262 | 0.249 | 0.217 | 0.214 |
| 3.12 | 0.146 | 0.148 | 0.212 | 0.207 | 0.201 | 0.190 |
| 3.38 | 0.091 | 0.130 | 0.175 | 0.181 | 0.191 | 0.184 |
| 3.62 | 0.111 | 0.160 | 0.163 | 0.177 | 0.187 | 0.192 |
| 3.88 | 0.166 | 0.182 | 0.180 | 0.193 | 0.195 | 0.199 |
| 4.12 | 0.153 | 0.196 | 0.207 | 0.209 | 0.201 | 0.188 |
| 4.38 | 0.236 | 0.228 | 0.205 | 0.201 | 0.181 | 0.160 |
| 4.62 | 0.332 | 0.225 | 0.172 | 0.161 | 0.141 | 0.128 |
| 4.88 | 0.188 | 0.181 | 0.126 | 0.109 | 0.103 | 0.099 |
| 5.12 | 0.186 | 0.119 | 0.079 | 0.071 | 0.075 | 0.073 |
| 5.38 | 0.094 | 0.066 | 0.050 | 0.051 | 0.054 | 0.053 |
| 5.62 | 0.040 | 0.038 | 0.035 | 0.036 | 0.038 | 0.038 |
| 5.88 | 0.018 | 0.021 | 0.023 | 0.024 | 0.027 | 0.028 |
| 6.12 | 0.004 | 0.012 | 0.015 | 0.017 | 0.021 | 0.022 |
| 6.38 | 0.002 | 0.009 | 0.011 | 0.013 | 0.017 | 0.018 |
| 6.62 | 0.002 | 0.007 | 0.009 | 0.011 | 0.013 | 0.014 |
| 6.88 | 0.002 | 0.005 | 0.007 | 0.009 | 0.010 | 0.010 |
| 7.12 | 0.001 | 0.004 | 0.005 | 0.006 | 0.008 | 0.008 |
| 7.38 | 0.000 | 0.003 | 0.004 | 0.005 | 0.006 | 0.007 |
| 7.62 | 0.000 | 0.002 | 0.003 | 0.004 | 0.005 | 0.005 |
| 7.88 | 0.000 | 0.001 | 0.002 | 0.003 | 0.004 | 0.004 |
| 8.12 | 0.000 | 0.001 | 0.002 | 0.002 | 0.003 | 0.003 |
| 8.38 | 0.000 | 0.001 | 0.001 | 0.002 | 0.002 | 0.003 |
| 8.62 | 0.000 | 0.001 | 0.001 | 0.001 | 0.002 | 0.002 |
| 8.88 | 0.000 | 0.000 | 0.001 | 0.001 | 0.001 | 0.002 |
| 9.12 | 0.000 | 0.000 | 0.001 | 0.001 | 0.001 | 0.001 |

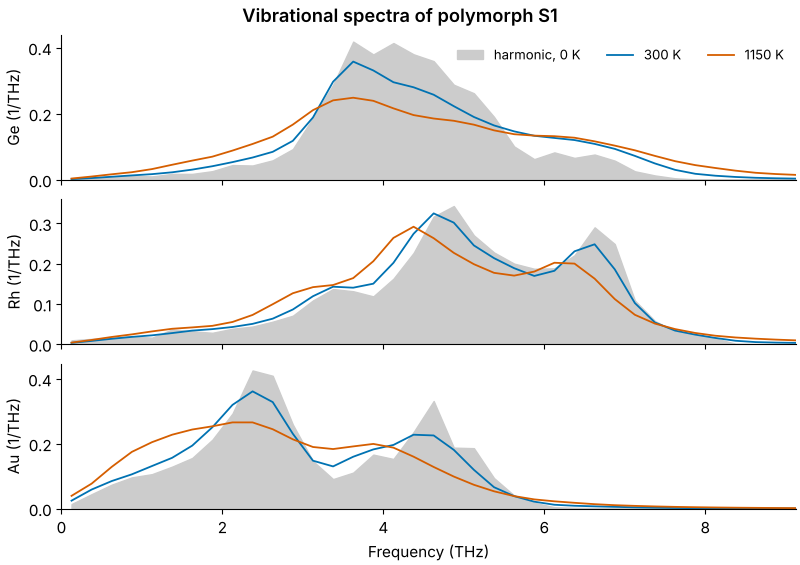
Each element's vibrational spectrum in polymorph S1, from its velocities at 300 and 1150 K, over the harmonic spectrum of the same box at 0 K (grey). Each curve has an area of 1.

Each element's mean frequency is the first moment of its spectrum before smoothing, from 0.2 THz to a quarter above the highest harmonic mode. Broad tails count in it, so it can rise while the peaks fall. The table has it in THz, with the error from the scatter between parts of the run, and its change from the harmonic one.

| Element | Harmonic | 300 K | 500 K | 725 K | 950 K | 1150 K |
| --- | --- | --- | --- | --- | --- | --- |
| Ge | 4.29 | 4.49 ± 0.01 (+4.6%) | 4.51 ± 0.01 (+5.0%) | 4.54 ± 0.01 (+5.9%) | 4.58 ± 0.01 (+6.8%) | 4.56 ± 0.01 (+6.2%) |
| Rh | 5.01 | 4.95 ± 0.03 (−1.3%) | 4.95 ± 0.02 (−1.3%) | 4.91 ± 0.01 (−2.1%) | 4.84 ± 0.01 (−3.4%) | 4.75 ± 0.02 (−5.3%) |
| Au | 3.08 | 2.99 ± 0.03 (−3.0%) | 2.88 ± 0.01 (−6.5%) | 2.88 ± 0.03 (−6.7%) | 2.85 ± 0.02 (−7.5%) | 2.81 ± 0.02 (−9.0%) |

## Valence photoemission of GeRh8Au3, polymorph S1

An X-ray ejects a valence electron from close to a nucleus, where its orbital is much as in the free atom. So the spectrum is the density of filled states, with each element's s, p, d and f parts weighted by that atomic shell's cross-section: I(E) = Σ (σ/s) × D(E), with s the share that is explained below. The weights fall at different rates as the photons harden, so two photon energies tell the orbitals apart.

The states are from r²SCAN, at a cutoff of 500 eV, on the structure that r²SCAN+rVV10 relaxed, and are repeated in LAK, a meta-GGA of another design, for an error bar. Their energies are Kohn–Sham levels, which put localised bands at too small a binding energy. Spin–orbit splitting, satellites, lifetimes and the angle of emission are left out. Spectra are broadened to 0.6 eV at half height.

A cross-section is for a whole electron, while D(E) counts only the part of each state that lies inside the atoms' spheres. So each cross-section is divided by the share of the free atom's orbital that lies inside the same sphere. That is rough where the share is small, as for a cation's empty outer shells.

Nothing bound by more than 34 eV is shown.

Ordering of polymorph S1: S1, I4mm, 48 atoms, standing for orderings with 100% of the polymorph's weight at 300 K. Taken as metals: GeRh8Au3, Rh, GeRh2, Au.

For reference, Rh, GeRh2 and Au are relaxed in the same way and put through the same calculation. They made up the lowest mixture of competing phases at 0 K in the learned potential of the structure search. DFT may favour another mixture, so a sample that split could hold other phases, with other spectra.

The cross-sections are calculated for free atoms in their ground configurations, in the Hartree–Fock–Slater model, without relativity. For each electron of a shell l they are σ = (4π²αω/3)[l R(l − 1)² + (l + 1) R(l + 1)²]/(2l + 1), with R the radial dipole integral to the continuum. Each orbital is given the cross-section of the element's outermost shell of that kind. Where the filled s or p shell beneath is in the valence too, states within 6 eV of that deep band's peak are given the deep shell's cross-section instead. A d or f part with no such shell in the valence is mostly the neighbours' tails, and gets no weight.

| Shell | Level in the free atom (eV) | Barns per electron at 1.5 keV | Barns per electron at 6 keV | Radius set for the sphere (Å) | Share inside it |
| --- | --- | --- | --- | --- | --- |
| Ge 4s | -14.4 | 744 | 42.5 | 1.2 | 0.66 |
| Ge 4p | -6.4 | 382 | 9.03 | 1.2 | 0.387 |
| Ge 3d | -39.4 | 1880 | 9.91 | 1.2 | 0.997 |
| Rh 5s | -6.2 | 253 | 16.9 | 1.42 | 0.314 |
| Rh 5p | -3.2 | 84.4 | 3.27 | 1.42 | 0.0814 |
| Rh 4d | -10.5 | 1540 | 16.3 | 1.42 | 0.943 |
| Au 6s | -6.5 | 273 | 21.2 | 1.36 | 0.304 |
| Au 6p | -3.3 | 84.4 | 5.98 | 1.36 | 0.0732 |
| Au 5d | -12.6 | 2590 | 94.9 | 1.36 | 0.938 |

### GeRh8Au3, polymorph S1

In r²SCAN, on a 10×10×1 mesh, the Fermi level is at 9.8034 eV. The settings and the last cycles are below, and then, as a sample of VASP's projections, those of the highest filled band at the first k-point. The atoms are 4 Ge, 32 Rh, 12 Au, in that order.

```
ENCUT = 500
ISMEAR = 0
SIGMA = 0.1
METAGGA = R2SCAN
LORBIT = 1
RWIGS = 1.2 1.42 1.36

       N       E                     dE             d eps       ncg     rms          rms(c)
DAV:   4    -0.140125475334E+04    0.18705E-04   -0.14598E-04 20500   0.755E-02    0.105E-01
DAV:   5    -0.140125471540E+04    0.37936E-04   -0.64162E-05 17300   0.554E-02
   1 F= -.14012547E+04 E0= -.14011544E+04  d E =-.200535E+00

band   402 # energy    9.73965690 # occ.  1.63301278
ion      s     py     pz     px    dxy    dyz    dz2    dxz  x2-y2  fy3x2   fxyz   fyz2    fz3   fxz2   fzx2    fx3    tot
    1  0.000  0.000  0.000  0.000  0.000  0.000  0.000  0.000  0.000  0.000  0.000  0.000  0.000  0.000  0.000  0.000  0.000
    2  0.000  0.000  0.000  0.000  0.000  0.000  0.000  0.000  0.000  0.000  0.000  0.000  0.000  0.000  0.000  0.000  0.000
    3  0.000  0.000  0.000  0.000  0.000  0.000  0.000  0.000  0.000  0.000  0.000  0.000  0.000  0.000  0.000  0.000  0.000
    4  0.000  0.000  0.000  0.000  0.000  0.000  0.000  0.000  0.000  0.000  0.000  0.000  0.000  0.000  0.000  0.000  0.000
    5  0.000  0.000  0.001  0.000  0.000  0.000  0.016  0.000  0.082  0.000  0.000  0.000  0.000  0.000  0.000  0.000  0.099
    6  0.000  0.000  0.000  0.000  0.000  0.000  0.000  0.000  0.010  0.000  0.000  0.000  0.000  0.000  0.000  0.000  0.010
    7  0.000  0.000  0.000  0.000  0.000  0.000  0.060  0.000  0.003  0.000  0.000  0.000  0.000  0.000  0.000  0.000  0.064
    8  0.000  0.000  0.000  0.000  0.000  0.000  0.015  0.000  0.008  0.000  0.000  0.000  0.000  0.000  0.000  0.000  0.024
    9  0.000  0.000  0.000  0.000  0.000  0.000  0.000  0.000  0.032  0.000  0.000  0.000  0.000  0.000  0.000  0.000  0.032
   10  0.000  0.000  0.001  0.000  0.000  0.000  0.010  0.000  0.004  0.000  0.000  0.000  0.000  0.000  0.000  0.000  0.015
   11  0.000  0.000  0.000  0.000  0.000  0.000  0.000  0.000  0.040  0.000  0.000  0.000  0.000  0.000  0.000  0.000  0.040
   12  0.000  0.000  0.001  0.000  0.000  0.000  0.015  0.000  0.006  0.000  0.000  0.000  0.000  0.000  0.000  0.000  0.022
   13  0.000  0.000  0.000  0.000  0.000  0.000  0.000  0.000  0.000  0.000  0.000  0.000  0.000  0.000  0.001  0.000  0.001
   14  0.000  0.000  0.000  0.000  0.000  0.000  0.037  0.000  0.001  0.000  0.000  0.000  0.000  0.000  0.000  0.000  0.038
   15  0.000  0.000  0.000  0.000  0.000  0.000  0.000  0.000  0.020  0.000  0.000  0.000  0.000  0.000  0.000  0.000  0.020
   16  0.000  0.000  0.001  0.000  0.000  0.000  0.010  0.000  0.010  0.000  0.000  0.000  0.000  0.000  0.000  0.000  0.021
   17  0.000  0.000  0.000  0.000  0.000  0.000  0.040  0.000  0.001  0.000  0.000  0.000  0.000  0.000  0.000  0.000  0.041
   18  0.000  0.000  0.000  0.000  0.000  0.000  0.000  0.000  0.001  0.000  0.000  0.000  0.000  0.000  0.001  0.000  0.001
   19  0.000  0.000  0.000  0.000  0.000  0.000  0.062  0.000  0.003  0.000  0.000  0.000  0.000  0.000  0.000  0.000  0.065
   20  0.000  0.000  0.000  0.000  0.000  0.000  0.000  0.000  0.012  0.000  0.000  0.000  0.000  0.000  0.000  0.000  0.012
   21  0.000  0.000  0.001  0.000  0.000  0.000  0.016  0.000  0.082  0.000  0.000  0.000  0.000  0.000  0.000  0.000  0.099
   22  0.000  0.000  0.000  0.000  0.000  0.000  0.000  0.000  0.001  0.000  0.000  0.000  0.000  0.000  0.000  0.000  0.001
   23  0.000  0.000  0.000  0.000  0.000  0.000  0.060  0.000  0.003  0.000  0.000  0.000  0.000  0.000  0.000  0.000  0.064
   24  0.000  0.000  0.000  0.000  0.000  0.000  0.015  0.000  0.008  0.000  0.000  0.000  0.000  0.000  0.000  0.000  0.024
   25  0.000  0.000  0.001  0.000  0.000  0.000  0.010  0.000  0.004  0.000  0.000  0.000  0.000  0.000  0.000  0.000  0.015
   26  0.000  0.000  0.000  0.000  0.000  0.000  0.000  0.000  0.003  0.000  0.000  0.000  0.000  0.000  0.000  0.000  0.003
   27  0.000  0.000  0.001  0.000  0.000  0.000  0.015  0.000  0.006  0.000  0.000  0.000  0.000  0.000  0.000  0.000  0.022
   28  0.000  0.000  0.000  0.000  0.000  0.000  0.000  0.000  0.010  0.000  0.000  0.000  0.000  0.000  0.001  0.000  0.011
   29  0.000  0.000  0.000  0.000  0.000  0.000  0.000  0.000  0.007  0.000  0.000  0.000  0.000  0.000  0.000  0.000  0.007
   30  0.000  0.000  0.000  0.000  0.000  0.000  0.037  0.000  0.001  0.000  0.000  0.000  0.000  0.000  0.000  0.000  0.038
   31  0.000  0.000  0.000  0.000  0.000  0.000  0.000  0.000  0.010  0.000  0.000  0.000  0.000  0.000  0.000  0.000  0.010
   32  0.000  0.000  0.001  0.000  0.000  0.000  0.010  0.000  0.010  0.000  0.000  0.000  0.000  0.000  0.000  0.000  0.021
   33  0.000  0.000  0.000  0.000  0.000  0.000  0.040  0.000  0.001  0.000  0.000  0.000  0.000  0.000  0.000  0.000  0.041
   34  0.000  0.000  0.000  0.000  0.000  0.000  0.000  0.000  0.005  0.000  0.000  0.000  0.000  0.000  0.000  0.000  0.005
   35  0.000  0.000  0.000  0.000  0.000  0.000  0.062  0.000  0.003  0.000  0.000  0.000  0.000  0.000  0.000  0.000  0.065
   36  0.000  0.000  0.000  0.000  0.000  0.000  0.000  0.000  0.013  0.000  0.000  0.000  0.000  0.000  0.000  0.000  0.014
   37  0.000  0.000  0.000  0.000  0.000  0.000  0.000  0.000  0.000  0.000  0.000  0.000  0.000  0.000  0.000  0.000  0.000
   38  0.000  0.000  0.000  0.000  0.000  0.000  0.000  0.000  0.002  0.000  0.000  0.000  0.000  0.000  0.000  0.000  0.003
   39  0.000  0.000  0.000  0.000  0.000  0.000  0.000  0.000  0.000  0.000  0.000  0.000  0.000  0.000  0.000  0.000  0.000
   40  0.000  0.000  0.000  0.000  0.000  0.000  0.000  0.000  0.000  0.000  0.000  0.000  0.000  0.000  0.000  0.000  0.000
   41  0.000  0.000  0.000  0.000  0.000  0.000  0.001  0.000  0.000  0.000  0.000  0.000  0.000  0.000  0.000  0.000  0.001
   42  0.000  0.000  0.000  0.000  0.000  0.000  0.001  0.000  0.000  0.000  0.000  0.000  0.000  0.000  0.000  0.000  0.001
   43  0.000  0.000  0.000  0.000  0.000  0.000  0.000  0.000  0.000  0.000  0.000  0.000  0.000  0.000  0.000  0.000  0.000
   44  0.000  0.000  0.000  0.000  0.000  0.000  0.000  0.000  0.004  0.000  0.000  0.000  0.000  0.000  0.000  0.000  0.004
   45  0.000  0.000  0.000  0.000  0.000  0.000  0.001  0.000  0.000  0.000  0.000  0.000  0.000  0.000  0.000  0.000  0.001
   46  0.000  0.000  0.000  0.000  0.000  0.000  0.000  0.000  0.000  0.000  0.000  0.000  0.000  0.000  0.000  0.000  0.000
   47  0.000  0.000  0.000  0.000  0.000  0.000  0.000  0.000  0.000  0.000  0.000  0.000  0.000  0.000  0.000  0.000  0.000
   48  0.000  0.000  0.000  0.000  0.000  0.000  0.001  0.000  0.000  0.000  0.000  0.000  0.000  0.000  0.000  0.000  0.001
tot    0.003  0.000  0.007  0.000  0.000  0.000  0.534  0.000  0.408  0.000  0.000  0.000  0.000  0.000  0.005  0.000  0.957
```

In LAK, on a 10×10×1 mesh, the Fermi level is at 10.1464 eV. The settings and the last cycles are below, and then, as a sample of VASP's projections, those of the highest filled band at the first k-point. The atoms are 4 Ge, 32 Rh, 12 Au, in that order.

```
ENCUT = 500
ISMEAR = 0
SIGMA = 0.1
METAGGA = LAK
LORBIT = 1
RWIGS = 1.2 1.42 1.36

       N       E                     dE             d eps       ncg     rms          rms(c)
DAV:   4     0.146114624201E+04   -0.38889E-05   -0.67838E-05 16610   0.527E-02    0.982E-02
DAV:   5     0.146114625699E+04    0.14980E-04   -0.37665E-05 15980   0.473E-02
   1 F= 0.14611463E+04 E0= 0.14612457E+04  d E =-.198917E+00

band   402 # energy   10.02893032 # occ.  1.90333932
ion      s     py     pz     px    dxy    dyz    dz2    dxz  x2-y2  fy3x2   fxyz   fyz2    fz3   fxz2   fzx2    fx3    tot
    1  0.000  0.000  0.000  0.000  0.000  0.000  0.000  0.000  0.000  0.000  0.000  0.000  0.000  0.000  0.000  0.000  0.000
    2  0.000  0.000  0.000  0.000  0.000  0.000  0.000  0.000  0.000  0.000  0.000  0.000  0.000  0.000  0.000  0.000  0.000
    3  0.000  0.000  0.000  0.000  0.000  0.000  0.000  0.000  0.000  0.000  0.000  0.000  0.000  0.000  0.000  0.000  0.000
    4  0.000  0.000  0.000  0.000  0.000  0.000  0.000  0.000  0.000  0.000  0.000  0.000  0.000  0.000  0.000  0.000  0.000
    5  0.000  0.000  0.001  0.000  0.000  0.000  0.017  0.000  0.071  0.000  0.000  0.000  0.000  0.000  0.000  0.000  0.088
    6  0.000  0.000  0.000  0.000  0.000  0.000  0.000  0.000  0.012  0.000  0.000  0.000  0.000  0.000  0.000  0.000  0.012
    7  0.000  0.000  0.000  0.000  0.000  0.000  0.059  0.000  0.003  0.000  0.000  0.000  0.000  0.000  0.000  0.000  0.063
    8  0.000  0.000  0.000  0.000  0.000  0.000  0.019  0.000  0.011  0.000  0.000  0.000  0.000  0.000  0.000  0.000  0.029
    9  0.000  0.000  0.000  0.000  0.000  0.000  0.000  0.000  0.035  0.000  0.000  0.000  0.000  0.000  0.000  0.000  0.035
   10  0.000  0.000  0.001  0.000  0.000  0.000  0.010  0.000  0.004  0.000  0.000  0.000  0.000  0.000  0.000  0.000  0.015
   11  0.000  0.000  0.000  0.000  0.000  0.000  0.000  0.000  0.040  0.000  0.000  0.000  0.000  0.000  0.000  0.000  0.040
   12  0.000  0.000  0.001  0.000  0.000  0.000  0.015  0.000  0.006  0.000  0.000  0.000  0.000  0.000  0.000  0.000  0.022
   13  0.000  0.000  0.000  0.000  0.000  0.000  0.000  0.000  0.000  0.000  0.000  0.000  0.000  0.000  0.001  0.000  0.001
   14  0.000  0.000  0.000  0.000  0.000  0.000  0.038  0.000  0.001  0.000  0.000  0.000  0.000  0.000  0.000  0.000  0.039
   15  0.000  0.000  0.000  0.000  0.000  0.000  0.000  0.000  0.021  0.000  0.000  0.000  0.000  0.000  0.000  0.000  0.021
   16  0.000  0.000  0.001  0.000  0.000  0.000  0.012  0.000  0.010  0.000  0.000  0.000  0.000  0.000  0.000  0.000  0.022
   17  0.000  0.000  0.000  0.000  0.000  0.000  0.041  0.000  0.001  0.000  0.000  0.000  0.000  0.000  0.000  0.000  0.042
   18  0.000  0.000  0.000  0.000  0.000  0.000  0.000  0.000  0.001  0.000  0.000  0.000  0.000  0.000  0.001  0.000  0.001
   19  0.000  0.000  0.000  0.000  0.000  0.000  0.063  0.000  0.003  0.000  0.000  0.000  0.000  0.000  0.000  0.000  0.066
   20  0.000  0.000  0.000  0.000  0.000  0.000  0.000  0.000  0.012  0.000  0.000  0.000  0.000  0.000  0.000  0.000  0.013
   21  0.000  0.000  0.001  0.000  0.000  0.000  0.017  0.000  0.071  0.000  0.000  0.000  0.000  0.000  0.000  0.000  0.088
   22  0.000  0.000  0.000  0.000  0.000  0.000  0.000  0.000  0.001  0.000  0.000  0.000  0.000  0.000  0.000  0.000  0.001
   23  0.000  0.000  0.000  0.000  0.000  0.000  0.059  0.000  0.003  0.000  0.000  0.000  0.000  0.000  0.000  0.000  0.063
   24  0.000  0.000  0.000  0.000  0.000  0.000  0.019  0.000  0.011  0.000  0.000  0.000  0.000  0.000  0.000  0.000  0.029
   25  0.000  0.000  0.001  0.000  0.000  0.000  0.010  0.000  0.004  0.000  0.000  0.000  0.000  0.000  0.000  0.000  0.015
   26  0.000  0.000  0.000  0.000  0.000  0.000  0.000  0.000  0.003  0.000  0.000  0.000  0.000  0.000  0.000  0.000  0.003
   27  0.000  0.000  0.001  0.000  0.000  0.000  0.015  0.000  0.006  0.000  0.000  0.000  0.000  0.000  0.000  0.000  0.022
   28  0.000  0.000  0.000  0.000  0.000  0.000  0.000  0.000  0.009  0.000  0.000  0.000  0.000  0.000  0.001  0.000  0.010
   29  0.000  0.000  0.000  0.000  0.000  0.000  0.000  0.000  0.007  0.000  0.000  0.000  0.000  0.000  0.000  0.000  0.007
   30  0.000  0.000  0.000  0.000  0.000  0.000  0.038  0.000  0.001  0.000  0.000  0.000  0.000  0.000  0.000  0.000  0.039
   31  0.000  0.000  0.000  0.000  0.000  0.000  0.000  0.000  0.009  0.000  0.000  0.000  0.000  0.000  0.000  0.000  0.010
   32  0.000  0.000  0.001  0.000  0.000  0.000  0.012  0.000  0.010  0.000  0.000  0.000  0.000  0.000  0.000  0.000  0.022
   33  0.000  0.000  0.000  0.000  0.000  0.000  0.041  0.000  0.001  0.000  0.000  0.000  0.000  0.000  0.000  0.000  0.042
   34  0.000  0.000  0.000  0.000  0.000  0.000  0.000  0.000  0.005  0.000  0.000  0.000  0.000  0.000  0.000  0.000  0.005
   35  0.000  0.000  0.000  0.000  0.000  0.000  0.063  0.000  0.003  0.000  0.000  0.000  0.000  0.000  0.000  0.000  0.066
   36  0.000  0.000  0.000  0.000  0.000  0.000  0.000  0.000  0.013  0.000  0.000  0.000  0.000  0.000  0.000  0.000  0.013
   37  0.000  0.000  0.000  0.000  0.000  0.000  0.000  0.000  0.000  0.000  0.000  0.000  0.000  0.000  0.000  0.000  0.000
   38  0.000  0.000  0.000  0.000  0.000  0.000  0.000  0.000  0.002  0.000  0.000  0.000  0.000  0.000  0.000  0.000  0.002
   39  0.000  0.000  0.000  0.000  0.000  0.000  0.000  0.000  0.000  0.000  0.000  0.000  0.000  0.000  0.000  0.000  0.000
   40  0.000  0.000  0.000  0.000  0.000  0.000  0.000  0.000  0.000  0.000  0.000  0.000  0.000  0.000  0.000  0.000  0.000
   41  0.000  0.000  0.000  0.000  0.000  0.000  0.000  0.000  0.000  0.000  0.000  0.000  0.000  0.000  0.000  0.000  0.000
   42  0.000  0.000  0.000  0.000  0.000  0.000  0.001  0.000  0.000  0.000  0.000  0.000  0.000  0.000  0.000  0.000  0.001
   43  0.000  0.000  0.000  0.000  0.000  0.000  0.000  0.000  0.000  0.000  0.000  0.000  0.000  0.000  0.000  0.000  0.000
   44  0.000  0.000  0.000  0.000  0.000  0.000  0.000  0.000  0.003  0.000  0.000  0.000  0.000  0.000  0.000  0.000  0.004
   45  0.000  0.000  0.000  0.000  0.000  0.000  0.001  0.000  0.000  0.000  0.000  0.000  0.000  0.000  0.000  0.000  0.001
   46  0.000  0.000  0.000  0.000  0.000  0.000  0.000  0.000  0.000  0.000  0.000  0.000  0.000  0.000  0.000  0.000  0.000
   47  0.000  0.000  0.000  0.000  0.000  0.000  0.000  0.000  0.000  0.000  0.000  0.000  0.000  0.000  0.000  0.000  0.000
   48  0.000  0.000  0.000  0.000  0.000  0.000  0.000  0.000  0.000  0.000  0.000  0.000  0.000  0.000  0.000  0.000  0.000
tot    0.002  0.000  0.006  0.000  0.000  0.000  0.549  0.000  0.394  0.000  0.000  0.000  0.000  0.000  0.005  0.000  0.957
```

The filled states of r²SCAN, per eV and atom, summed from VASP's projections with a Gaussian of standard deviation 0.15 eV, and the two spectra in barns per eV and atom, are below. Rows with next to no filled states are left out.

| Binding energy (eV) | Ge s | Ge p | Ge d | Rh s | Rh p | Rh d | Rh f | Au s | Au p | Au d | At 1.5 keV | At 6 keV |
| --- | --- | --- | --- | --- | --- | --- | --- | --- | --- | --- | --- | --- |
| -0.4 | 0.000 | 0.000 | 0.000 | 0.000 | 0.000 | 0.006 | 0.000 | 0.000 | 0.000 | 0.000 | 81.4 | 1.18 |
| -0.2 | 0.000 | 0.000 | 0.000 | 0.001 | 0.002 | 0.077 | 0.001 | 0.001 | 0.001 | 0.004 | 282 | 4.07 |
| 0.0 | 0.001 | 0.001 | 0.000 | 0.004 | 0.010 | 0.332 | 0.003 | 0.004 | 0.004 | 0.017 | 644 | 9.3 |
| 0.2 | 0.003 | 0.002 | 0.001 | 0.008 | 0.021 | 0.612 | 0.005 | 0.007 | 0.007 | 0.033 | 1050 | 15.2 |
| 0.4 | 0.005 | 0.003 | 0.002 | 0.010 | 0.028 | 0.761 | 0.006 | 0.008 | 0.008 | 0.043 | 1370 | 19.8 |
| 0.6 | 0.005 | 0.004 | 0.002 | 0.011 | 0.032 | 0.864 | 0.007 | 0.008 | 0.008 | 0.049 | 1570 | 22.5 |
| 0.8 | 0.004 | 0.004 | 0.002 | 0.011 | 0.032 | 0.908 | 0.008 | 0.007 | 0.008 | 0.048 | 1680 | 24 |
| 1.0 | 0.003 | 0.004 | 0.002 | 0.011 | 0.032 | 0.944 | 0.009 | 0.007 | 0.007 | 0.051 | 1770 | 25.3 |
| 1.2 | 0.002 | 0.004 | 0.003 | 0.012 | 0.034 | 1.012 | 0.010 | 0.006 | 0.007 | 0.064 | 1850 | 27 |
| 1.4 | 0.001 | 0.004 | 0.003 | 0.012 | 0.037 | 0.990 | 0.010 | 0.007 | 0.007 | 0.085 | 1860 | 28.3 |
| 1.6 | 0.001 | 0.005 | 0.002 | 0.012 | 0.038 | 0.873 | 0.009 | 0.006 | 0.006 | 0.103 | 1790 | 28.9 |
| 1.8 | 0.001 | 0.006 | 0.002 | 0.012 | 0.039 | 0.777 | 0.008 | 0.006 | 0.006 | 0.114 | 1730 | 30.2 |
| 2.0 | 0.001 | 0.006 | 0.001 | 0.012 | 0.042 | 0.704 | 0.008 | 0.005 | 0.005 | 0.158 | 1800 | 34.9 |
| 2.2 | 0.001 | 0.007 | 0.001 | 0.014 | 0.049 | 0.712 | 0.008 | 0.005 | 0.005 | 0.259 | 2050 | 43.9 |
| 2.4 | 0.001 | 0.007 | 0.001 | 0.017 | 0.055 | 0.791 | 0.008 | 0.006 | 0.005 | 0.388 | 2420 | 54.5 |
| 2.6 | 0.001 | 0.008 | 0.001 | 0.019 | 0.061 | 0.943 | 0.008 | 0.005 | 0.006 | 0.449 | 2710 | 61.5 |
| 2.8 | 0.001 | 0.008 | 0.001 | 0.021 | 0.062 | 1.002 | 0.008 | 0.004 | 0.006 | 0.414 | 2800 | 62.7 |
| 3.0 | 0.001 | 0.008 | 0.001 | 0.020 | 0.063 | 0.955 | 0.007 | 0.004 | 0.006 | 0.384 | 2730 | 60.9 |
| 3.2 | 0.001 | 0.009 | 0.001 | 0.020 | 0.061 | 0.882 | 0.007 | 0.005 | 0.008 | 0.381 | 2610 | 59.5 |
| 3.4 | 0.001 | 0.008 | 0.001 | 0.018 | 0.052 | 0.768 | 0.006 | 0.006 | 0.010 | 0.415 | 2500 | 59.1 |
| 3.6 | 0.001 | 0.009 | 0.001 | 0.018 | 0.048 | 0.693 | 0.006 | 0.006 | 0.011 | 0.416 | 2420 | 58.6 |
| 3.8 | 0.001 | 0.010 | 0.001 | 0.018 | 0.049 | 0.708 | 0.006 | 0.005 | 0.011 | 0.406 | 2370 | 58.2 |
| 4.0 | 0.001 | 0.010 | 0.001 | 0.018 | 0.048 | 0.673 | 0.006 | 0.005 | 0.011 | 0.412 | 2360 | 58.3 |
| 4.2 | 0.001 | 0.011 | 0.001 | 0.020 | 0.047 | 0.668 | 0.005 | 0.006 | 0.011 | 0.435 | 2350 | 58.3 |
| 4.4 | 0.001 | 0.012 | 0.001 | 0.025 | 0.048 | 0.688 | 0.005 | 0.006 | 0.011 | 0.403 | 2310 | 56.9 |
| 4.6 | 0.001 | 0.014 | 0.001 | 0.032 | 0.046 | 0.677 | 0.004 | 0.007 | 0.013 | 0.361 | 2250 | 54.6 |
| 4.8 | 0.001 | 0.018 | 0.001 | 0.042 | 0.044 | 0.674 | 0.004 | 0.007 | 0.015 | 0.337 | 2220 | 53.5 |
| 5.0 | 0.001 | 0.024 | 0.002 | 0.057 | 0.045 | 0.739 | 0.004 | 0.008 | 0.015 | 0.332 | 2270 | 54.5 |
| 5.2 | 0.001 | 0.025 | 0.001 | 0.079 | 0.044 | 0.756 | 0.004 | 0.008 | 0.016 | 0.354 | 2320 | 56.6 |
| 5.4 | 0.001 | 0.023 | 0.001 | 0.102 | 0.041 | 0.715 | 0.003 | 0.008 | 0.015 | 0.372 | 2290 | 57.9 |
| 5.6 | 0.001 | 0.021 | 0.001 | 0.108 | 0.034 | 0.587 | 0.002 | 0.006 | 0.012 | 0.375 | 2150 | 57.3 |
| 5.8 | 0.001 | 0.020 | 0.000 | 0.106 | 0.026 | 0.429 | 0.001 | 0.006 | 0.012 | 0.399 | 1930 | 55.3 |
| 6.0 | 0.001 | 0.019 | 0.000 | 0.101 | 0.021 | 0.292 | 0.001 | 0.006 | 0.012 | 0.399 | 1670 | 51.2 |
| 6.2 | 0.001 | 0.018 | 0.000 | 0.082 | 0.015 | 0.167 | 0.000 | 0.007 | 0.011 | 0.344 | 1370 | 44.7 |
| 6.4 | 0.001 | 0.015 | 0.000 | 0.063 | 0.011 | 0.081 | 0.000 | 0.010 | 0.009 | 0.278 | 1120 | 38.8 |
| 6.6 | 0.001 | 0.011 | 0.000 | 0.049 | 0.008 | 0.039 | 0.000 | 0.017 | 0.009 | 0.292 | 987 | 36.1 |
| 6.8 | 0.000 | 0.006 | 0.000 | 0.035 | 0.005 | 0.019 | 0.000 | 0.027 | 0.009 | 0.308 | 924 | 34.9 |
| 7.0 | 0.000 | 0.003 | 0.000 | 0.024 | 0.003 | 0.010 | 0.000 | 0.034 | 0.009 | 0.288 | 833 | 32.1 |
| 7.2 | 0.000 | 0.001 | 0.000 | 0.019 | 0.002 | 0.006 | 0.000 | 0.039 | 0.008 | 0.225 | 686 | 27 |
| 7.4 | 0.000 | 0.001 | 0.000 | 0.016 | 0.002 | 0.003 | 0.000 | 0.041 | 0.006 | 0.159 | 514 | 20.7 |
| 7.6 | 0.000 | 0.000 | 0.000 | 0.011 | 0.001 | 0.002 | 0.000 | 0.037 | 0.005 | 0.100 | 354 | 14.7 |
| 7.8 | 0.000 | 0.000 | 0.000 | 0.008 | 0.001 | 0.001 | 0.000 | 0.036 | 0.004 | 0.061 | 224 | 9.71 |
| 8.0 | 0.000 | 0.000 | 0.000 | 0.004 | 0.000 | 0.001 | 0.000 | 0.025 | 0.003 | 0.025 | 126 | 5.82 |
| 8.2 | 0.000 | 0.000 | 0.000 | 0.001 | 0.000 | 0.001 | 0.000 | 0.020 | 0.002 | 0.008 | 65.8 | 3.33 |
| 8.4 | 0.000 | 0.000 | 0.000 | 0.001 | 0.000 | 0.000 | 0.000 | 0.018 | 0.002 | 0.004 | 37.5 | 2.12 |
| 8.6 | 0.000 | 0.000 | 0.000 | 0.001 | 0.000 | 0.000 | 0.000 | 0.014 | 0.001 | 0.002 | 25.2 | 1.54 |
| 8.8 | 0.000 | 0.000 | 0.000 | 0.000 | 0.000 | 0.000 | 0.000 | 0.012 | 0.001 | 0.002 | 19.2 | 1.24 |
| 9.0 | 0.000 | 0.000 | 0.000 | 0.000 | 0.000 | 0.000 | 0.000 | 0.013 | 0.001 | 0.001 | 16.1 | 1.07 |
| 9.2 | 0.000 | 0.000 | 0.000 | 0.000 | 0.000 | 0.000 | 0.000 | 0.010 | 0.001 | 0.001 | 16 | 1.02 |
| 9.4 | 0.002 | 0.000 | 0.000 | 0.000 | 0.000 | 0.001 | 0.000 | 0.008 | 0.000 | 0.000 | 26.3 | 1.42 |
| 9.6 | 0.018 | 0.000 | 0.000 | 0.001 | 0.003 | 0.005 | 0.000 | 0.009 | 0.001 | 0.001 | 55.4 | 2.63 |
| 9.8 | 0.053 | 0.000 | 0.000 | 0.003 | 0.007 | 0.016 | 0.001 | 0.006 | 0.001 | 0.002 | 94.6 | 4.29 |
| 10.0 | 0.072 | 0.000 | 0.000 | 0.006 | 0.010 | 0.023 | 0.001 | 0.006 | 0.000 | 0.001 | 118 | 5.31 |
| 10.2 | 0.064 | 0.000 | 0.000 | 0.009 | 0.009 | 0.017 | 0.001 | 0.004 | 0.000 | 0.000 | 109 | 5.02 |
| 10.4 | 0.040 | 0.000 | 0.000 | 0.009 | 0.006 | 0.007 | 0.000 | 0.002 | 0.000 | 0.000 | 79.9 | 3.82 |
| 10.6 | 0.024 | 0.000 | 0.000 | 0.008 | 0.003 | 0.003 | 0.000 | 0.001 | 0.000 | 0.000 | 51.9 | 2.59 |
| 10.8 | 0.017 | 0.000 | 0.000 | 0.007 | 0.002 | 0.002 | 0.000 | 0.001 | 0.000 | 0.000 | 34.5 | 1.78 |
| 11.0 | 0.013 | 0.000 | 0.000 | 0.006 | 0.001 | 0.001 | 0.000 | 0.000 | 0.000 | 0.000 | 25 | 1.32 |
| 11.2 | 0.010 | 0.000 | 0.000 | 0.005 | 0.001 | 0.001 | 0.000 | 0.000 | 0.000 | 0.000 | 19.7 | 1.05 |
| 11.4 | 0.009 | 0.000 | 0.000 | 0.005 | 0.001 | 0.001 | 0.000 | 0.000 | 0.000 | 0.000 | 15.4 | 0.832 |
| 11.6 | 0.006 | 0.000 | 0.000 | 0.003 | 0.000 | 0.001 | 0.000 | 0.000 | 0.000 | 0.000 | 10.5 | 0.572 |
| 25.0 | 0.000 | 0.000 | 0.011 | 0.000 | 0.000 | 0.000 | 0.000 | 0.000 | 0.000 | 0.000 | 371 | 1.96 |
| 25.2 | 0.000 | 0.000 | 0.330 | 0.000 | 0.000 | 0.000 | 0.000 | 0.000 | 0.000 | 0.000 | 1240 | 6.53 |
| 25.4 | 0.000 | 0.000 | 1.755 | 0.000 | 0.000 | 0.001 | 0.000 | 0.000 | 0.000 | 0.000 | 2250 | 11.9 |
| 25.6 | 0.000 | 0.000 | 1.705 | 0.000 | 0.000 | 0.001 | 0.000 | 0.000 | 0.000 | 0.000 | 2220 | 11.8 |
| 25.8 | 0.000 | 0.000 | 0.307 | 0.000 | 0.000 | 0.000 | 0.000 | 0.000 | 0.000 | 0.000 | 1200 | 6.36 |
| 26.0 | 0.000 | 0.000 | 0.010 | 0.000 | 0.000 | 0.000 | 0.000 | 0.000 | 0.000 | 0.000 | 355 | 1.88 |

The peaks at 1.5 keV are below. A peak's place in LAK is the energy that has the same share of the electrons above it.

| Phase | Binding energy (eV) | In LAK (eV) | Height (b/eV per atom) | Made of |
| --- | --- | --- | --- | --- |
| S1 | 2.8 ± <0.1 | 2.8 | 2800 | Rh d 56%, Au d 41% |
| S1 | 25.5 ± 0.1 | 25.6 | 2410 | Ge d 100% |

### Rh, a competing phase

In r²SCAN, on a 17×17×17 mesh, the Fermi level is at 10.8859 eV. The settings and the last cycles are below, and then, as a sample of VASP's projections, those of the highest filled band at the first k-point. The atoms are 1 Rh, in that order.

```
ENCUT = 500
ISMEAR = 0
SIGMA = 0.1
METAGGA = R2SCAN
LORBIT = 1
RWIGS = 1.42

       N       E                     dE             d eps       ncg     rms          rms(c)
DAV:   6    -0.232802850130E+02   -0.55665E-05   -0.58054E-06  6056   0.204E-02    0.913E-03
DAV:   7    -0.232802849746E+02    0.38417E-07   -0.76730E-08  4248   0.441E-03
   1 F= -.23280285E+02 E0= -.23278019E+02  d E =-.453253E-02

band    10 # energy    9.79909275 # occ.  2.00000000
ion      s     py     pz     px    dxy    dyz    dz2    dxz  x2-y2  fy3x2   fxyz   fyz2    fz3   fxz2   fzx2    fx3    tot
    1  0.000  0.000  0.000  0.000  0.000  0.000  0.000  0.000  0.963  0.000  0.000  0.000  0.000  0.000  0.000  0.000  0.963
```

In LAK, on a 17×17×17 mesh, the Fermi level is at 11.1850 eV. The settings and the last cycles are below, and then, as a sample of VASP's projections, those of the highest filled band at the first k-point. The atoms are 1 Rh, in that order.

```
ENCUT = 500
ISMEAR = 0
SIGMA = 0.1
METAGGA = LAK
LORBIT = 1
RWIGS = 1.42

       N       E                     dE             d eps       ncg     rms          rms(c)
DAV:   7     0.229707023309E+02   -0.13708E-05   -0.20280E-06  6760   0.249E-02    0.140E-02
DAV:   8     0.229707027171E+02    0.38623E-06   -0.20631E-07  3552   0.739E-03
   1 F= 0.22970703E+02 E0= 0.22973263E+02  d E =-.512116E-02

band    10 # energy   10.05733224 # occ.  2.00000000
ion      s     py     pz     px    dxy    dyz    dz2    dxz  x2-y2  fy3x2   fxyz   fyz2    fz3   fxz2   fzx2    fx3    tot
    1  0.000  0.000  0.000  0.000  0.000  0.000  0.000  0.000  0.963  0.000  0.000  0.000  0.000  0.000  0.000  0.000  0.963
```

The filled states of r²SCAN, per eV and atom, summed from VASP's projections with a Gaussian of standard deviation 0.15 eV, and the two spectra in barns per eV and atom, are below. Rows with next to no filled states are left out.

| Binding energy (eV) | Rh s | Rh p | Rh d | Rh f | At 1.5 keV | At 6 keV |
| --- | --- | --- | --- | --- | --- | --- |
| -0.4 | 0.000 | 0.000 | 0.007 | 0.000 | 101 | 1.14 |
| -0.2 | 0.001 | 0.002 | 0.097 | 0.001 | 370 | 4.16 |
| 0.0 | 0.004 | 0.012 | 0.483 | 0.006 | 869 | 9.81 |
| 0.2 | 0.008 | 0.029 | 1.017 | 0.013 | 1360 | 15.5 |
| 0.4 | 0.008 | 0.037 | 0.992 | 0.013 | 1590 | 18.3 |
| 0.6 | 0.010 | 0.041 | 0.876 | 0.012 | 1680 | 19.5 |
| 0.8 | 0.016 | 0.048 | 1.167 | 0.017 | 1830 | 21.2 |
| 1.0 | 0.012 | 0.039 | 1.168 | 0.017 | 1930 | 22.5 |
| 1.2 | 0.015 | 0.052 | 1.112 | 0.017 | 2010 | 23.6 |
| 1.4 | 0.024 | 0.078 | 1.317 | 0.021 | 2090 | 24.9 |
| 1.6 | 0.022 | 0.073 | 1.259 | 0.019 | 2030 | 24.4 |
| 1.8 | 0.016 | 0.063 | 1.019 | 0.015 | 1860 | 22.5 |
| 2.0 | 0.014 | 0.072 | 0.950 | 0.014 | 1760 | 21.6 |
| 2.2 | 0.021 | 0.082 | 1.061 | 0.015 | 1830 | 22.8 |
| 2.4 | 0.032 | 0.083 | 1.058 | 0.015 | 2070 | 25.9 |
| 2.6 | 0.039 | 0.110 | 1.446 | 0.018 | 2460 | 30.7 |
| 2.8 | 0.038 | 0.120 | 1.797 | 0.019 | 2750 | 34 |
| 3.0 | 0.037 | 0.100 | 1.620 | 0.017 | 2690 | 33.2 |
| 3.2 | 0.040 | 0.101 | 1.378 | 0.015 | 2400 | 29.9 |
| 3.4 | 0.038 | 0.088 | 1.148 | 0.013 | 2090 | 26.4 |
| 3.6 | 0.031 | 0.079 | 1.074 | 0.013 | 1880 | 23.6 |
| 3.8 | 0.025 | 0.064 | 0.982 | 0.013 | 1760 | 21.8 |
| 4.0 | 0.023 | 0.065 | 0.973 | 0.013 | 1710 | 21.2 |
| 4.2 | 0.020 | 0.080 | 1.009 | 0.013 | 1690 | 21.1 |
| 4.4 | 0.023 | 0.080 | 0.940 | 0.011 | 1660 | 21 |
| 4.6 | 0.031 | 0.080 | 0.928 | 0.010 | 1620 | 20.9 |
| 4.8 | 0.044 | 0.067 | 0.871 | 0.009 | 1650 | 21.7 |
| 5.0 | 0.065 | 0.069 | 0.992 | 0.010 | 1790 | 24.3 |
| 5.2 | 0.099 | 0.072 | 1.154 | 0.011 | 2030 | 28.5 |
| 5.4 | 0.157 | 0.077 | 1.296 | 0.011 | 2210 | 32.5 |
| 5.6 | 0.215 | 0.078 | 1.316 | 0.010 | 2200 | 33.8 |
| 5.8 | 0.203 | 0.058 | 1.067 | 0.007 | 1930 | 31.1 |
| 6.0 | 0.196 | 0.042 | 0.809 | 0.004 | 1510 | 25.6 |
| 6.2 | 0.171 | 0.029 | 0.542 | 0.002 | 1040 | 19 |
| 6.4 | 0.099 | 0.015 | 0.257 | 0.001 | 613 | 12.3 |
| 6.6 | 0.080 | 0.012 | 0.083 | 0.000 | 302 | 7.4 |
| 6.8 | 0.065 | 0.009 | 0.017 | 0.000 | 136 | 4.64 |
| 7.0 | 0.045 | 0.005 | 0.003 | 0.000 | 68.7 | 3.28 |
| 7.2 | 0.049 | 0.005 | 0.002 | 0.000 | 46.8 | 2.7 |
| 7.4 | 0.041 | 0.003 | 0.001 | 0.000 | 37.4 | 2.3 |
| 7.6 | 0.030 | 0.002 | 0.000 | 0.000 | 29.6 | 1.87 |
| 7.8 | 0.029 | 0.001 | 0.000 | 0.000 | 22.6 | 1.45 |
| 8.0 | 0.018 | 0.000 | 0.000 | 0.000 | 15.3 | 0.994 |
| 8.2 | 0.008 | 0.000 | 0.000 | 0.000 | 8.15 | 0.535 |

The peaks at 1.5 keV are below. A peak's place in LAK is the energy that has the same share of the electrons above it.

| Phase | Binding energy (eV) | In LAK (eV) | Height (b/eV per atom) | Made of |
| --- | --- | --- | --- | --- |
| Rh | 1.4 ± <0.1 | 1.4 | 2090 | Rh d 96% |
| Rh | 2.9 ± 0.1 | 2.8 | 2760 | Rh d 95% |
| Rh | 5.5 ± 0.1 | 5.4 | 2240 | Rh d 90% |

### GeRh2, a competing phase

In r²SCAN, on a 9×7×5 mesh, the Fermi level is at 9.1935 eV. The settings and the last cycles are below, and then, as a sample of VASP's projections, those of the highest filled band at the first k-point. The atoms are 4 Ge, 8 Rh, in that order.

```
ENCUT = 500
ISMEAR = 0
SIGMA = 0.1
METAGGA = R2SCAN
LORBIT = 1
RWIGS = 1.2 1.42

       N       E                     dE             d eps       ncg     rms          rms(c)
DAV:   7    -0.247335130276E+03   -0.17867E-04   -0.20189E-04 18928   0.122E-01    0.164E-01
DAV:   8    -0.247335128536E+03    0.17395E-05   -0.19369E-05  8080   0.694E-02
   1 F= -.24733513E+03 E0= -.24731246E+03  d E =-.453464E-01

band    96 # energy    9.17627538 # occ.  1.19224195
ion      s     py     pz     px    dxy    dyz    dz2    dxz  x2-y2  fy3x2   fxyz   fyz2    fz3   fxz2   fzx2    fx3    tot
    1  0.000  0.003  0.000  0.000  0.000  0.000  0.000  0.000  0.000  0.001  0.000  0.000  0.000  0.000  0.000  0.000  0.004
    2  0.000  0.003  0.000  0.000  0.000  0.000  0.000  0.000  0.000  0.001  0.000  0.000  0.000  0.000  0.000  0.000  0.004
    3  0.000  0.003  0.000  0.000  0.000  0.000  0.000  0.000  0.000  0.001  0.000  0.000  0.000  0.000  0.000  0.000  0.004
    4  0.000  0.003  0.000  0.000  0.000  0.000  0.000  0.000  0.000  0.001  0.000  0.000  0.000  0.000  0.000  0.000  0.004
    5  0.000  0.005  0.000  0.000  0.046  0.066  0.000  0.000  0.000  0.000  0.000  0.000  0.000  0.000  0.000  0.000  0.118
    6  0.000  0.005  0.000  0.000  0.046  0.066  0.000  0.000  0.000  0.000  0.000  0.000  0.000  0.000  0.000  0.000  0.118
    7  0.000  0.005  0.000  0.000  0.046  0.066  0.000  0.000  0.000  0.000  0.000  0.000  0.000  0.000  0.000  0.000  0.118
    8  0.000  0.005  0.000  0.000  0.046  0.066  0.000  0.000  0.000  0.000  0.000  0.000  0.000  0.000  0.000  0.000  0.118
    9  0.000  0.006  0.000  0.000  0.073  0.027  0.000  0.000  0.000  0.001  0.001  0.000  0.000  0.000  0.000  0.000  0.107
   10  0.000  0.006  0.000  0.000  0.073  0.027  0.000  0.000  0.000  0.001  0.001  0.000  0.000  0.000  0.000  0.000  0.107
   11  0.000  0.006  0.000  0.000  0.073  0.027  0.000  0.000  0.000  0.001  0.001  0.000  0.000  0.000  0.000  0.000  0.107
   12  0.000  0.006  0.000  0.000  0.073  0.027  0.000  0.000  0.000  0.001  0.001  0.000  0.000  0.000  0.000  0.000  0.107
tot    0.000  0.057  0.000  0.000  0.476  0.372  0.000  0.000  0.000  0.005  0.003  0.001  0.000  0.000  0.000  0.000  0.914
```

In LAK, on a 9×7×5 mesh, the Fermi level is at 9.4823 eV. The settings and the last cycles are below, and then, as a sample of VASP's projections, those of the highest filled band at the first k-point. The atoms are 4 Ge, 8 Rh, in that order.

```
ENCUT = 500
ISMEAR = 0
SIGMA = 0.1
METAGGA = LAK
LORBIT = 1
RWIGS = 1.2 1.42

       N       E                     dE             d eps       ncg     rms          rms(c)
DAV:   9     0.227852127263E+03   -0.15525E-04   -0.31214E-05  8984   0.575E-02    0.185E-02
DAV:  10     0.227852124271E+03   -0.29926E-05   -0.14519E-05  7668   0.327E-02
   1 F= 0.22785212E+03 E0= 0.22787423E+03  d E =-.442189E-01

band    95 # energy    9.13157027 # occ.  1.99999929
ion      s     py     pz     px    dxy    dyz    dz2    dxz  x2-y2  fy3x2   fxyz   fyz2    fz3   fxz2   fzx2    fx3    tot
    1  0.005  0.000  0.000  0.002  0.000  0.000  0.001  0.000  0.001  0.000  0.000  0.000  0.000  0.000  0.000  0.000  0.009
    2  0.005  0.000  0.000  0.002  0.000  0.000  0.001  0.000  0.001  0.000  0.000  0.000  0.000  0.000  0.000  0.000  0.009
    3  0.005  0.000  0.000  0.002  0.000  0.000  0.001  0.000  0.001  0.000  0.000  0.000  0.000  0.000  0.000  0.000  0.009
    4  0.005  0.000  0.000  0.002  0.000  0.000  0.001  0.000  0.001  0.000  0.000  0.000  0.000  0.000  0.000  0.000  0.009
    5  0.001  0.000  0.001  0.009  0.000  0.000  0.017  0.066  0.001  0.000  0.000  0.000  0.000  0.000  0.000  0.000  0.095
    6  0.001  0.000  0.001  0.009  0.000  0.000  0.017  0.066  0.001  0.000  0.000  0.000  0.000  0.000  0.000  0.000  0.095
    7  0.001  0.000  0.001  0.009  0.000  0.000  0.017  0.066  0.001  0.000  0.000  0.000  0.000  0.000  0.000  0.000  0.095
    8  0.001  0.000  0.001  0.009  0.000  0.000  0.017  0.066  0.001  0.000  0.000  0.000  0.000  0.000  0.000  0.000  0.095
    9  0.007  0.000  0.001  0.000  0.000  0.000  0.081  0.001  0.031  0.000  0.000  0.000  0.000  0.000  0.000  0.000  0.122
   10  0.007  0.000  0.001  0.000  0.000  0.000  0.081  0.001  0.031  0.000  0.000  0.000  0.000  0.000  0.000  0.000  0.122
   11  0.007  0.000  0.001  0.000  0.000  0.000  0.081  0.001  0.031  0.000  0.000  0.000  0.000  0.000  0.000  0.000  0.122
   12  0.007  0.000  0.001  0.000  0.000  0.000  0.081  0.001  0.031  0.000  0.000  0.000  0.000  0.000  0.000  0.000  0.122
tot    0.050  0.000  0.007  0.045  0.000  0.000  0.396  0.269  0.131  0.000  0.000  0.000  0.001  0.001  0.000  0.001  0.902
```

The filled states of r²SCAN, per eV and atom, summed from VASP's projections with a Gaussian of standard deviation 0.15 eV, and the two spectra in barns per eV and atom, are below. Rows with next to no filled states are left out.

| Binding energy (eV) | Ge s | Ge p | Ge d | Rh s | Rh p | Rh d | Rh f | At 1.5 keV | At 6 keV |
| --- | --- | --- | --- | --- | --- | --- | --- | --- | --- |
| -0.4 | 0.000 | 0.000 | 0.000 | 0.000 | 0.000 | 0.006 | 0.000 | 67.4 | 0.789 |
| -0.2 | 0.000 | 0.001 | 0.000 | 0.001 | 0.002 | 0.072 | 0.000 | 225 | 2.66 |
| 0.0 | 0.002 | 0.006 | 0.002 | 0.004 | 0.009 | 0.289 | 0.002 | 495 | 5.86 |
| 0.2 | 0.004 | 0.010 | 0.003 | 0.007 | 0.017 | 0.491 | 0.003 | 786 | 9.34 |
| 0.4 | 0.005 | 0.012 | 0.005 | 0.008 | 0.023 | 0.592 | 0.003 | 1040 | 12.3 |
| 0.6 | 0.005 | 0.013 | 0.006 | 0.007 | 0.025 | 0.727 | 0.004 | 1290 | 15.1 |
| 0.8 | 0.005 | 0.014 | 0.009 | 0.007 | 0.029 | 0.939 | 0.005 | 1540 | 17.9 |
| 1.0 | 0.006 | 0.016 | 0.011 | 0.008 | 0.032 | 1.034 | 0.005 | 1730 | 20 |
| 1.2 | 0.006 | 0.016 | 0.012 | 0.009 | 0.033 | 1.079 | 0.005 | 1850 | 21.3 |
| 1.4 | 0.005 | 0.017 | 0.013 | 0.010 | 0.032 | 1.138 | 0.006 | 1940 | 22.3 |
| 1.6 | 0.004 | 0.019 | 0.013 | 0.010 | 0.035 | 1.178 | 0.007 | 1990 | 22.9 |
| 1.8 | 0.004 | 0.022 | 0.013 | 0.011 | 0.035 | 1.188 | 0.007 | 2000 | 23 |
| 2.0 | 0.004 | 0.024 | 0.011 | 0.011 | 0.033 | 1.133 | 0.007 | 1950 | 22.5 |
| 2.2 | 0.004 | 0.028 | 0.011 | 0.011 | 0.036 | 1.126 | 0.007 | 1820 | 21.3 |
| 2.4 | 0.003 | 0.028 | 0.009 | 0.011 | 0.035 | 0.911 | 0.007 | 1630 | 19.2 |
| 2.6 | 0.003 | 0.030 | 0.007 | 0.011 | 0.036 | 0.785 | 0.006 | 1460 | 17.5 |
| 2.8 | 0.003 | 0.032 | 0.007 | 0.011 | 0.040 | 0.770 | 0.006 | 1390 | 16.8 |
| 3.0 | 0.003 | 0.033 | 0.007 | 0.011 | 0.041 | 0.780 | 0.006 | 1420 | 17.3 |
| 3.2 | 0.002 | 0.036 | 0.007 | 0.012 | 0.043 | 0.819 | 0.006 | 1550 | 18.9 |
| 3.4 | 0.002 | 0.050 | 0.009 | 0.015 | 0.055 | 1.036 | 0.007 | 1740 | 21.2 |
| 3.6 | 0.003 | 0.056 | 0.012 | 0.017 | 0.058 | 1.149 | 0.007 | 1800 | 22 |
| 3.8 | 0.003 | 0.049 | 0.011 | 0.015 | 0.050 | 0.922 | 0.006 | 1600 | 19.8 |
| 4.0 | 0.003 | 0.047 | 0.008 | 0.014 | 0.042 | 0.629 | 0.004 | 1350 | 17.3 |
| 4.2 | 0.003 | 0.073 | 0.008 | 0.023 | 0.053 | 0.656 | 0.005 | 1250 | 16.7 |
| 4.4 | 0.003 | 0.091 | 0.008 | 0.029 | 0.056 | 0.683 | 0.005 | 1210 | 16.6 |
| 4.6 | 0.002 | 0.089 | 0.006 | 0.029 | 0.046 | 0.575 | 0.005 | 1100 | 15.3 |
| 4.8 | 0.001 | 0.080 | 0.004 | 0.028 | 0.036 | 0.453 | 0.004 | 957 | 13.7 |
| 5.0 | 0.002 | 0.083 | 0.003 | 0.030 | 0.034 | 0.415 | 0.003 | 885 | 13 |
| 5.2 | 0.002 | 0.098 | 0.003 | 0.038 | 0.037 | 0.459 | 0.003 | 860 | 12.9 |
| 5.4 | 0.002 | 0.093 | 0.003 | 0.037 | 0.030 | 0.408 | 0.003 | 793 | 12.3 |
| 5.6 | 0.003 | 0.080 | 0.002 | 0.039 | 0.023 | 0.320 | 0.002 | 679 | 11.1 |
| 5.8 | 0.004 | 0.071 | 0.002 | 0.052 | 0.021 | 0.242 | 0.002 | 577 | 10.5 |
| 6.0 | 0.005 | 0.073 | 0.001 | 0.074 | 0.023 | 0.203 | 0.001 | 527 | 10.9 |
| 6.2 | 0.006 | 0.085 | 0.001 | 0.100 | 0.025 | 0.205 | 0.001 | 505 | 11.4 |
| 6.4 | 0.005 | 0.086 | 0.001 | 0.113 | 0.023 | 0.189 | 0.001 | 438 | 10.5 |
| 6.6 | 0.003 | 0.052 | 0.001 | 0.075 | 0.013 | 0.103 | 0.001 | 293 | 7.33 |
| 6.8 | 0.001 | 0.013 | 0.000 | 0.021 | 0.003 | 0.023 | 0.000 | 135 | 3.5 |
| 7.0 | 0.000 | 0.001 | 0.000 | 0.002 | 0.000 | 0.002 | 0.000 | 40.1 | 1.07 |
| 9.2 | 0.002 | 0.000 | 0.000 | 0.000 | 0.000 | 0.001 | 0.000 | 26.5 | 1.05 |
| 9.4 | 0.020 | 0.000 | 0.000 | 0.001 | 0.003 | 0.009 | 0.000 | 101 | 4.04 |
| 9.6 | 0.101 | 0.001 | 0.000 | 0.005 | 0.014 | 0.044 | 0.001 | 255 | 10.3 |
| 9.8 | 0.268 | 0.001 | 0.000 | 0.017 | 0.039 | 0.108 | 0.003 | 421 | 17.3 |
| 10.0 | 0.297 | 0.002 | 0.000 | 0.025 | 0.046 | 0.107 | 0.003 | 465 | 19.5 |
| 10.2 | 0.185 | 0.002 | 0.000 | 0.026 | 0.031 | 0.052 | 0.002 | 372 | 16.3 |
| 10.4 | 0.122 | 0.002 | 0.000 | 0.025 | 0.021 | 0.025 | 0.001 | 258 | 11.9 |
| 10.6 | 0.098 | 0.001 | 0.000 | 0.027 | 0.016 | 0.015 | 0.001 | 184 | 8.99 |
| 10.8 | 0.076 | 0.001 | 0.000 | 0.026 | 0.012 | 0.009 | 0.001 | 140 | 7.14 |
| 11.0 | 0.059 | 0.001 | 0.000 | 0.024 | 0.008 | 0.005 | 0.001 | 110 | 5.79 |
| 11.2 | 0.050 | 0.001 | 0.000 | 0.024 | 0.006 | 0.003 | 0.000 | 87.5 | 4.74 |
| 11.4 | 0.038 | 0.001 | 0.000 | 0.020 | 0.004 | 0.002 | 0.000 | 69.2 | 3.84 |
| 11.6 | 0.030 | 0.000 | 0.000 | 0.018 | 0.002 | 0.001 | 0.000 | 54.4 | 3.08 |
| 11.8 | 0.024 | 0.000 | 0.000 | 0.015 | 0.002 | 0.001 | 0.000 | 41.2 | 2.37 |
| 12.0 | 0.015 | 0.000 | 0.000 | 0.010 | 0.001 | 0.000 | 0.000 | 27.5 | 1.6 |
| 12.2 | 0.007 | 0.000 | 0.000 | 0.005 | 0.000 | 0.000 | 0.000 | 14.8 | 0.871 |
| 12.4 | 0.001 | 0.000 | 0.000 | 0.001 | 0.000 | 0.000 | 0.000 | 5.79 | 0.342 |
| 24.8 | 0.000 | 0.000 | 0.013 | 0.000 | 0.000 | 0.000 | 0.000 | 1000 | 5.31 |
| 25.0 | 0.000 | 0.000 | 0.653 | 0.000 | 0.000 | 0.000 | 0.000 | 3920 | 20.7 |
| 25.2 | 0.000 | 0.000 | 5.517 | 0.001 | 0.002 | 0.003 | 0.000 | 8270 | 43.7 |
| 25.4 | 0.000 | 0.000 | 8.116 | 0.002 | 0.003 | 0.004 | 0.000 | 9470 | 50.1 |
| 25.6 | 0.000 | 0.000 | 2.076 | 0.000 | 0.001 | 0.001 | 0.000 | 5870 | 31.1 |
| 25.8 | 0.000 | 0.000 | 0.092 | 0.000 | 0.000 | 0.000 | 0.000 | 1970 | 10.4 |
| 26.0 | 0.000 | 0.000 | 0.001 | 0.000 | 0.000 | 0.000 | 0.000 | 359 | 1.9 |

The peaks at 1.5 keV are below. A peak's place in LAK is the energy that has the same share of the electrons above it.

| Phase | Binding energy (eV) | In LAK (eV) | Height (b/eV per atom) | Made of |
| --- | --- | --- | --- | --- |
| GeRh2 | 1.7 ± <0.1 | 1.7 | 2000 | Rh d 95% |
| GeRh2 | 3.5 ± <0.1 | 3.5 | 1800 | Rh d 92% |
| GeRh2 | 10.0 ± 0.1 | 10.1 | 465 | Ge s 58%, Rh d 30% |
| GeRh2 | 25.3 ± <0.1 | 25.3 | 9550 | Ge d 100% |

### Au, a competing phase

In r²SCAN, on a 16×16×16 mesh, the Fermi level is at 8.4239 eV. The settings and the last cycles are below, and then, as a sample of VASP's projections, those of the highest filled band at the first k-point. The atoms are 1 Au, in that order.

```
ENCUT = 500
ISMEAR = 0
SIGMA = 0.1
METAGGA = R2SCAN
LORBIT = 1
RWIGS = 1.36

       N       E                     dE             d eps       ncg     rms          rms(c)
DAV:   6    -0.498868495122E+02   -0.29945E-05   -0.64740E-07  6022   0.197E-02    0.153E-03
DAV:   7    -0.498868496061E+02   -0.93868E-07   -0.12539E-07  3422   0.580E-03
   1 F= -.49886850E+02 E0= -.49886250E+02  d E =-.119904E-02

band    10 # energy    5.05272661 # occ.  2.00000000
ion      s     py     pz     px    dxy    dyz    dz2    dxz  x2-y2  fy3x2   fxyz   fyz2    fz3   fxz2   fzx2    fx3    tot
    1  0.000  0.000  0.000  0.000  0.000  0.000  0.000  0.000  0.933  0.000  0.000  0.000  0.000  0.000  0.000  0.000  0.933
```

In LAK, on a 16×16×16 mesh, the Fermi level is at 8.8541 eV. The settings and the last cycles are below, and then, as a sample of VASP's projections, those of the highest filled band at the first k-point. The atoms are 1 Au, in that order.

```
ENCUT = 500
ISMEAR = 0
SIGMA = 0.1
METAGGA = LAK
LORBIT = 1
RWIGS = 1.36

       N       E                     dE             d eps       ncg     rms          rms(c)
DAV:   6     0.565338647148E+02   -0.15687E-04   -0.30042E-05  7848   0.783E-02    0.431E-03
DAV:   7     0.565338648318E+02    0.11701E-06   -0.21181E-07  3714   0.167E-02
   1 F= 0.56533865E+02 E0= 0.56534485E+02  d E =-.123965E-02

band    10 # energy    5.34393721 # occ.  2.00000000
ion      s     py     pz     px    dxy    dyz    dz2    dxz  x2-y2  fy3x2   fxyz   fyz2    fz3   fxz2   fzx2    fx3    tot
    1  0.000  0.000  0.000  0.000  0.000  0.000  0.934  0.000  0.000  0.000  0.000  0.000  0.000  0.000  0.000  0.000  0.934
```

The filled states of r²SCAN, per eV and atom, summed from VASP's projections with a Gaussian of standard deviation 0.15 eV, and the two spectra in barns per eV and atom, are below. Rows with next to no filled states are left out.

| Binding energy (eV) | Au s | Au p | Au d | Au f | At 1.5 keV | At 6 keV |
| --- | --- | --- | --- | --- | --- | --- |
| -0.4 | 0.000 | 0.000 | 0.001 | 0.000 | 30.7 | 1.31 |
| -0.2 | 0.004 | 0.003 | 0.014 | 0.000 | 118 | 5.03 |
| 0.0 | 0.022 | 0.018 | 0.077 | 0.000 | 286 | 12.2 |
| 0.2 | 0.049 | 0.044 | 0.183 | 0.001 | 437 | 18.7 |
| 0.4 | 0.043 | 0.042 | 0.156 | 0.001 | 435 | 18.6 |
| 0.6 | 0.021 | 0.025 | 0.073 | 0.001 | 339 | 14.5 |
| 0.8 | 0.014 | 0.013 | 0.058 | 0.000 | 346 | 14.4 |
| 1.0 | 0.032 | 0.022 | 0.167 | 0.001 | 510 | 20.7 |
| 1.2 | 0.046 | 0.028 | 0.290 | 0.001 | 647 | 25.8 |
| 1.4 | 0.027 | 0.021 | 0.194 | 0.000 | 671 | 26.3 |
| 1.6 | 0.009 | 0.010 | 0.121 | 0.000 | 1010 | 38.1 |
| 1.8 | 0.011 | 0.009 | 0.546 | 0.001 | 2230 | 82.8 |
| 2.0 | 0.028 | 0.019 | 1.640 | 0.002 | 4060 | 150 |
| 2.2 | 0.022 | 0.017 | 2.296 | 0.004 | 5290 | 195 |
| 2.4 | 0.009 | 0.013 | 1.967 | 0.005 | 5310 | 196 |
| 2.6 | 0.008 | 0.017 | 1.671 | 0.005 | 4750 | 175 |
| 2.8 | 0.011 | 0.020 | 1.394 | 0.005 | 4350 | 161 |
| 3.0 | 0.017 | 0.028 | 1.605 | 0.007 | 4340 | 161 |
| 3.2 | 0.017 | 0.032 | 1.549 | 0.006 | 4530 | 168 |
| 3.4 | 0.021 | 0.039 | 1.756 | 0.008 | 4730 | 175 |
| 3.6 | 0.019 | 0.038 | 1.818 | 0.008 | 4700 | 174 |
| 3.8 | 0.014 | 0.038 | 1.479 | 0.006 | 4400 | 163 |
| 4.0 | 0.023 | 0.050 | 1.414 | 0.006 | 4290 | 160 |
| 4.2 | 0.035 | 0.058 | 1.532 | 0.006 | 4700 | 176 |
| 4.4 | 0.034 | 0.064 | 2.026 | 0.007 | 5430 | 202 |
| 4.6 | 0.031 | 0.062 | 2.290 | 0.007 | 5810 | 216 |
| 4.8 | 0.038 | 0.060 | 2.000 | 0.006 | 5530 | 206 |
| 5.0 | 0.034 | 0.051 | 1.687 | 0.006 | 4960 | 185 |
| 5.2 | 0.023 | 0.045 | 1.586 | 0.006 | 4490 | 167 |
| 5.4 | 0.016 | 0.048 | 1.506 | 0.005 | 4090 | 152 |
| 5.6 | 0.015 | 0.046 | 1.271 | 0.004 | 3620 | 135 |
| 5.8 | 0.022 | 0.039 | 1.062 | 0.003 | 3240 | 121 |
| 6.0 | 0.038 | 0.034 | 1.053 | 0.003 | 3150 | 118 |
| 6.2 | 0.068 | 0.033 | 1.163 | 0.003 | 3300 | 125 |
| 6.4 | 0.110 | 0.035 | 1.258 | 0.003 | 3420 | 130 |
| 6.6 | 0.143 | 0.034 | 1.209 | 0.003 | 3240 | 125 |
| 6.8 | 0.166 | 0.031 | 0.959 | 0.002 | 2670 | 105 |
| 7.0 | 0.162 | 0.025 | 0.577 | 0.001 | 1900 | 76.3 |
| 7.2 | 0.152 | 0.020 | 0.341 | 0.001 | 1210 | 50.2 |
| 7.4 | 0.114 | 0.014 | 0.176 | 0.000 | 700 | 30.6 |
| 7.6 | 0.096 | 0.012 | 0.067 | 0.000 | 377 | 17.9 |
| 7.8 | 0.082 | 0.011 | 0.028 | 0.000 | 200 | 10.6 |
| 8.0 | 0.052 | 0.006 | 0.011 | 0.000 | 117 | 6.95 |
| 8.2 | 0.060 | 0.006 | 0.008 | 0.000 | 84.3 | 5.46 |
| 8.4 | 0.059 | 0.006 | 0.005 | 0.000 | 68.3 | 4.65 |
| 8.6 | 0.040 | 0.003 | 0.002 | 0.000 | 54.5 | 3.84 |
| 8.8 | 0.042 | 0.003 | 0.001 | 0.000 | 45 | 3.27 |
| 9.0 | 0.040 | 0.002 | 0.001 | 0.000 | 38.2 | 2.83 |
| 9.2 | 0.028 | 0.001 | 0.000 | 0.000 | 30.8 | 2.32 |
| 9.4 | 0.027 | 0.001 | 0.000 | 0.000 | 23.8 | 1.81 |
| 9.6 | 0.018 | 0.000 | 0.000 | 0.000 | 16.6 | 1.28 |

The peaks at 1.5 keV are below. A peak's place in LAK is the energy that has the same share of the electrons above it.

| Phase | Binding energy (eV) | In LAK (eV) | Height (b/eV per atom) | Made of |
| --- | --- | --- | --- | --- |
| Au | 2.3 ± 0.1 | 2.4 | 5430 | Au d 99% |
| Au | 3.5 ± 0.1 | 3.6 | 4760 | Au d 99% |
| Au | 4.6 ± 0.1 | 4.7 | 5810 | Au d 98% |

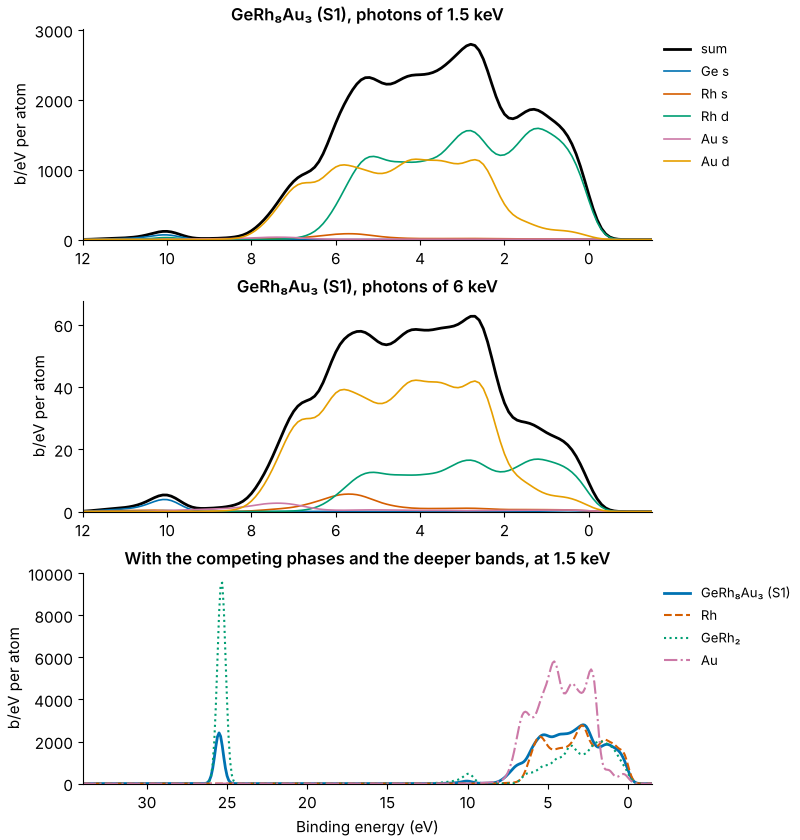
The valence photoemission of GeRh8Au3 (S1) in r²SCAN without spin–orbit coupling, by orbital at two photon energies, and beside its competing phases. Each crystal's energies are counted from its own valence top, or Fermi level if it has no gap, and lines are drawn 0.6 eV wide. The first two panels are scaled to the upper band, so a deeper peak may run off them.


Each is the whole time from the start to the converged result. Like runs can differ several times over from one machine to another.

```
```

## Native point defects in polymorph S1 of GeRh₈Au₃

### The set-up

The host is state S1. Its space group is I4mm, with 48 atoms in its smallest cell.

Each defect is put in a supercell of 96 atoms, whose edges are 5.44, 5.44 and 47.17 Å and whose angles are 86.7°, 90.0° and 90.0°. A defect lies 5.44 Å from its nearest image. The supercell's vectors are the rows (−1, −1, 0), (−1, 1, 0) and (0, 0, −1) in the small cell's. The cell is held at the perfect crystal's size and shape, as suits a dilute defect, and all the atoms move, with no symmetry imposed.

The energies are from VASP in r²SCAN+rVV10, with plane waves to 330 eV and lighter PAW datasets than the crystal's own relaxation had, as is usual for supercells. The supercell's k-mesh is 4×4×1, with a Gaussian smearing of 0.1 eV. The atoms are relaxed on it. A mesh with one more point along each axis then gives the energies that are used, and the difference measures their error. VASP's output for the small cell, with these settings, ended as follows.

```
       N       E                     dE             d eps       ncg     rms          rms(c)
...
DAV:  68    -0.142996442723E+04    0.43496E-03   -0.70449E-03 14925   0.324E-01    0.727E-01
DAV:  69    -0.142996292208E+04    0.15051E-02   -0.53781E-03 14880   0.278E-01    0.433E-01
DAV:  70    -0.142996245139E+04    0.47070E-03   -0.28919E-03 14925   0.168E-01    0.284E-01
DAV:  71    -0.142996216560E+04    0.28578E-03   -0.79346E-04 14805   0.921E-02    0.187E-01
DAV:  72    -0.142996221980E+04   -0.54202E-04   -0.30997E-04 14985   0.581E-02    0.195E-01
DAV:  73    -0.142996214918E+04    0.70621E-04   -0.26925E-04 14595   0.543E-02    0.136E-01
DAV:  74    -0.142996212423E+04    0.24957E-04   -0.12853E-04 10755   0.378E-02    0.988E-02
DAV:  75    -0.142996211567E+04    0.85571E-05   -0.40503E-05  7770   0.241E-02
   1 F= -.14299621E+04 E0= -.14298674E+04  d E =-.189451E+00

  free  energy   TOTEN  =     -1429.96211567 eV
  energy  without entropy=    -1429.77266433  energy(sigma->0) =    -1429.86739000
```

VASP's last iterations for it, and its energy in eV, were these.

```
       N       E                     dE             d eps       ncg     rms          rms(c)
...
DAV:  23    -0.285958337658E+04   -0.61914E-02   -0.47457E-02 13736   0.563E-01    0.148E+00
DAV:  24    -0.285958058180E+04    0.27948E-02   -0.25195E-02 12480   0.401E-01    0.123E+00
DAV:  25    -0.285957518803E+04    0.53938E-02   -0.23123E-02 11672   0.326E-01    0.775E-01
DAV:  26    -0.285957014203E+04    0.50460E-02   -0.17432E-02 12040   0.276E-01    0.428E-01
DAV:  27    -0.285956935103E+04    0.79099E-03   -0.51219E-03 12880   0.166E-01    0.217E-01
DAV:  28    -0.285956934451E+04    0.65159E-05   -0.10692E-03  9680   0.749E-02
   1 F= -.28595693E+04 E0= -.28593471E+04  d E =-.444517E+00

  free  energy   TOTEN  =     -2859.56934451 eV
  energy  without entropy=    -2859.12482752  energy(sigma->0) =    -2859.34708602
```

With the second sampling of k, which measures the error of the first, it gave this.

```
   1 F= -.28600572E+04 E0= -.28598498E+04  d E =-.414918E+00
```

With these settings the largest force in the small cell was 0.333 eV/Å, so its atoms were relaxed again, which left 0.049 eV/Å on a 9×9×1 mesh. The perfect supercell's energy is −2859.3471 eV, or −29.7849 eV per atom, against −1429.8674/48 = −29.7889 from the small cell on that mesh. On the denser mesh the supercell's is −2859.8498 eV, which is the one that the defects are compared with. The runs have no spin.

A defect's formation energy is

E_f = E_defect − E_perfect − Σ n_i μ_i,

where n_i atoms of element i are added from a reservoir at the chemical potential μ_i. With no gap to speak of in these runs, the electrons screen any charge, so only neutral cells are needed.

### The chemical potentials

The potentials must add up to the crystal's energy, and mustn't be so high that another phase would grow instead. From the competing phases that the structure search had relaxed in its learned potential, those that bound this region were picked, with the pure elements, and calculated with the supercells' settings. Each takes the form that that potential puts lowest at 0 K, or a nearly equal one, so molecular elements are solids or lone molecules with no thermal energy. A phase whose cell had already been relaxed in DFT, for the crystal's stability, keeps that cell, and only its atoms move.

VASP's last line for each phase is this, with the cell that it's for.

```
Ge4Rh8          1 F= -.25276476E+03 E0= -.25274174E+03  d E =-.460472E-01
Au1             1 F= -.50386404E+02 E0= -.50385856E+02  d E =-.109578E-02
Ge2             1 F= -.27568360E+02 E0= -.27568359E+02  d E =-.189328E-05
Rh1             1 F= -.23991649E+02 E0= -.23988575E+02  d E =-.614640E-02
```

A phase's energy is its E0 over its atoms, and its formation energy is that less the pure elements' in the same proportions. For the crystal that is −29.7889 − (0.0833 × (−13.7842) + 0.6667 × (−23.9886) + 0.2500 × (−50.3859)) = −0.051 eV per atom.

| Phase | Space group | Energy (eV/atom) | Formation energy (eV/atom) | In the learned potential | Source |
|---|---|---|---|---|---|
| GeRh₂ | Pnma | −21.0618 | −0.475 | −0.528 | DFT |
| Au | Fm-3m | −50.3859 | 0.000 | 0.000 | DFT |
| Ge | Fd-3m | −13.7842 | 0.000 | 0.000 | DFT |
| Rh | Fm-3m | −23.9886 | 0.000 | 0.000 | DFT |
| GeRh₈Au₃ | I4mm | −29.7889 | −0.051 |  | DFT |

With these settings the crystal lies 67 meV per atom above a mixture of GeRh₂, Au and Rh, so no chemical potentials make it stable. A choice has to be made, and the one made here is to raise every other phase by those 67 meV per atom. The crystal then just touches that mixture, and the potentials can move only as far as the mixture's own can. This describes a metastable crystal that is kept from splitting, and a potential can exceed its pure element's by that much.

Writing Δμ for a potential less the pure element's, the crystal requires 0.0833 Δμ(Ge) + 0.6667 Δμ(Rh) + 0.2500 Δμ(Au) = −0.051 eV. The region's corners are these, in eV.

| Δμ(Ge) | Δμ(Rh) | Δμ(Au) | Phases that it touches |
|---|---|---|---|
| −1.36 | 0.07 | 0.07 | GeRh₂, Au, Rh |

So the neighbouring phases leave the potentials no room, and there is only one condition, fixed by those rival phases.

### Choosing each defect's site

The small cell has 36 distinct sites. Its vectors are (0.000, −3.849, 0.000), (−3.849, 0.000, 0.000) and (1.924, −1.924, −47.090) Å.

| Site | Fractional coordinates | In the small cell | Nearest atom (Å) |
|---|---|---|---|
| Ge1 | 0.903 0.097 0.193 | 1 |  |
| Ge2 | 0.866 0.134 0.268 | 1 |  |
| Ge3 | 0.287 0.713 0.425 | 1 |  |
| Ge4 | 0.326 0.674 0.348 | 1 |  |
| Rh1 | 0.346 0.154 0.308 | 2 |  |
| Rh2 | 0.407 0.593 0.187 | 1 |  |
| Rh3 | 0.568 0.932 0.864 | 2 |  |
| Rh4 | 0.385 0.115 0.229 | 2 |  |
| Rh5 | 0.827 0.173 0.346 | 1 |  |
| Rh6 | 0.608 0.892 0.785 | 2 |  |
| Rh7 | 0.167 0.833 0.665 | 1 |  |
| Rh8 | 0.727 0.773 0.545 | 2 |  |
| Rh9 | 0.128 0.872 0.745 | 1 |  |
| Rh10 | 0.687 0.813 0.625 | 2 |  |
| Rh11 | 0.247 0.753 0.506 | 1 |  |
| Rh12 | 0.807 0.693 0.386 | 2 |  |
| Rh13 | 0.648 0.852 0.705 | 2 |  |
| Rh14 | 0.207 0.793 0.585 | 1 |  |
| Rh15 | 0.767 0.733 0.466 | 2 |  |
| Rh16 | 0.088 0.912 0.825 | 1 |  |
| Rh17 | 0.366 0.634 0.269 | 1 |  |
| Rh18 | 0.667 0.333 0.665 | 1 |  |
| Rh19 | 0.787 0.213 0.426 | 1 |  |
| Rh20 | 0.628 0.372 0.745 | 1 |  |
| Rh21 | 0.747 0.253 0.506 | 1 |  |
| Rh22 | 0.707 0.293 0.585 | 1 |  |
| Rh23 | 0.588 0.412 0.825 | 1 |  |
| Au1 | 0.476 0.024 0.049 | 2 |  |
| Au2 | 0.046 0.954 0.908 | 1 |  |
| Au3 | 0.999 0.001 0.002 | 1 |  |
| Au4 | 0.953 0.047 0.095 | 1 |  |
| Au5 | 0.523 0.977 0.955 | 2 |  |
| Au6 | 0.429 0.071 0.143 | 2 |  |
| Au7 | 0.546 0.454 0.908 | 1 |  |
| Au8 | 0.499 0.501 0.002 | 1 |  |
| Au9 | 0.452 0.548 0.097 | 1 |  |

No interstitial was tried. Every vacancy and antisite was first relaxed, shaken and neutral, in the potential PET-MAD, with the far atoms held, and the lowest site of each kind went on to DFT. The table gives the energy that it returned for each, in eV, with a star where the relaxation hadn't ended. The perfect supercell's was −574.206.

| Defect | Sites | Chosen |
|---|---|---|
| Ge vacancy | Ge1 −566.739; Ge2 −566.292; Ge3 −566.156; Ge4 −566.176 | Ge1 |
| Ge-on-Rh antisite | Rh1 −572.891; Rh2 −571.527; Rh3 −572.903; Rh4 −572.973; Rh5 −573.063; Rh6 −572.975; Rh7 −573.062; Rh8 −573.058; Rh9 −573.086; Rh10 −573.069; Rh11 −573.231; Rh12 −573.051*; Rh13 −573.067; Rh14 −573.046; Rh15 −573.344; Rh16 −573.155; Rh17 −572.768; Rh18 −573.061; Rh19 −572.899; Rh20 −573.086; Rh21 −573.283; Rh22 −573.071; Rh23 −573.155 | Rh15 |
| Ge-on-Au antisite | Au1 −574.950; Au2 −575.775; Au3 −574.944; Au4 −575.054; Au5 −574.979; Au6 −575.952; Au7 −575.772; Au8 −574.942; Au9 −574.954 | Au6 |
| Rh vacancy | Rh1 −566.729; Rh2 −566.558; Rh3 −566.144; Rh4 −566.549; Rh5 −566.783; Rh6 −565.387; Rh7 −565.456; Rh8 −565.428; Rh9 −565.461; Rh10 −565.459; Rh11 −565.449; Rh12 −566.473; Rh13 −565.458; Rh14 −565.468; Rh15 −566.271; Rh16 −565.434; Rh17 −566.854; Rh18 −565.455; Rh19 −566.716; Rh20 −565.461; Rh21 −565.648; Rh22 −565.439; Rh23 −565.435 | Rh17 |
| Rh-on-Ge antisite | Ge1 −574.785; Ge2 −574.528; Ge3 −574.942; Ge4 −574.629 | Ge3 |
| Rh-on-Au antisite | Au1 −577.011; Au2 −577.237; Au3 −577.018; Au4 −576.906; Au5 −576.926; Au6 −577.524; Au7 −577.238; Au8 −577.008; Au9 −577.022 | Au6 |
| Au vacancy | Au1 −570.454; Au2 −569.769; Au3 −570.425; Au4 −570.485; Au5 −570.302; Au6 −570.348; Au7 −569.767; Au8 −570.442; Au9 −570.289 | Au4 |
| Au-on-Ge antisite | Ge1 −571.601; Ge2 −571.108; Ge3 −571.341; Ge4 −571.151 | Ge1 |
| Au-on-Rh antisite | Rh1 −570.555; Rh2 −570.587; Rh3 −570.770; Rh4 −570.647; Rh5 −570.925; Rh6 −570.575; Rh7 −570.600; Rh8 −570.579; Rh9 −570.627; Rh10 −570.605; Rh11 −570.611; Rh12 −570.742; Rh13 −570.594; Rh14 −570.626; Rh15 −570.878; Rh16 −570.452; Rh17 −570.710; Rh18 −570.600; Rh19 −570.979; Rh20 −570.628; Rh21 −570.726; Rh22 −570.604; Rh23 −570.452 | Rh19 |

Together these 108 relaxations took 3 min of wall time on 60 CPU cores.

### The defects, one by one

Each energy's error bar adds these in quadrature, in this order: its change with the second sampling of k, and the energy that the optimiser still expected to gain, or that of the last three steps where a large force was left. The sum goes up to the next 0.01 eV, unless it's within 0.003 eV of the one below, and is never under 0.01 eV. In VASP's lines F is the free energy and E0 the energy without smearing, which is the one used, and the count of steps starts again whenever the program did.

#### The Ge vacancy, on site Ge1

##### Charge 0

VASP printed this energy after each step of the relaxation, in eV, and then these last iterations.

```
   1 F= -.28433392E+04 E0= -.28431288E+04  d E =-.420833E+00
   1 F= -.28434365E+04 E0= -.28432273E+04  d E =-.418394E+00
   1 F= -.28434550E+04 E0= -.28432464E+04  d E =-.417301E+00

       N       E                     dE             d eps       ncg     rms          rms(c)
...
DAV:  24    -0.284346940989E+04   -0.46377E-02   -0.21562E-02 13104   0.340E-01    0.133E+00
DAV:  25    -0.284346150334E+04    0.79065E-02   -0.18373E-02 11800   0.320E-01    0.101E+00
DAV:  26    -0.284345620806E+04    0.52953E-02   -0.14929E-02 11760   0.305E-01    0.457E-01
DAV:  27    -0.284345554513E+04    0.66293E-03   -0.67513E-03 12440   0.209E-01    0.257E-01
DAV:  28    -0.284345508820E+04    0.45694E-03   -0.29891E-03 12040   0.110E-01    0.187E-01
DAV:  29    -0.284345502491E+04    0.63282E-04   -0.26640E-04  5856   0.426E-02
   1 F= -.28434550E+04 E0= -.28432464E+04  d E =-.417301E+00

  free  energy   TOTEN  =     -2843.45502491 eV
  energy  without entropy=    -2843.03772366  energy(sigma->0) =    -2843.24637429
```

It started from PET-MAD's structure, slightly shaken. In 3 steps F fell by 0.12 eV, E0 ended at −2843.2464 eV, and the largest force ended at 0.095 eV/Å.

Its atoms are Ge 1 to 7, Rh 8 to 71 and Au 72 to 95. These are the relaxed atoms nearest to the defect, and any others that moved far.

| Atom | From the defect (Å) | Offset x, y, z (Å) | Moved (Å) |
|---|---|---|---|
| Rh59 | 2.48 | −1.88 −0.01 −1.61 | 0.09 |
| Rh27 | 2.48 | 1.90 0.00 −1.59 | 0.10 |
| Rh43 | 2.49 | 0.01 1.92 −1.58 | 0.10 |
| Rh11 | 2.51 | 0.01 −1.92 −1.61 | 0.07 |
| Rh9 | 2.71 | −1.90 −1.92 0.27 | 0.06 |
| Rh41 | 2.73 | −1.94 1.90 0.27 | 0.06 |
| Au89 | 2.97 | 0.01 1.90 2.28 | 0.11 |
| Au92 | 2.99 | −1.91 −0.01 2.30 | 0.09 |
| Au80 | 2.99 | 1.93 0.00 2.28 | 0.11 |
| Au77 | 2.99 | 0.01 −1.91 2.30 | 0.09 |
| Ge5 | 3.37 | 0.02 0.00 −3.37 | 0.11 |
| Ge1 | 3.83 | −3.83 0.00 0.09 | 0.09 |
| Rh57 | 4.40 | −1.91 1.93 −3.47 | 0.07 |
| Rh25 | 4.40 | 1.92 1.91 −3.47 | 0.07 |

E_defect − E_perfect = −2843.2464 − (−2859.3471) = 16.101 eV.

The error bar lacks the part for the sampling of k, which wasn't measured. The error bar is √(0.000² + 0.116²), which is rounded to 0.12 eV.

Against the pure elements, E_f = 16.101 + (−13.784) = 2.32 ± 0.12 eV. It becomes 2.32 + (−1.36) = 0.96 eV when fixed by the rival phases.

#### The Ge-on-Rh antisite, on site Rh15

##### Charge 0

VASP printed this energy after each step of the relaxation, in eV, and then these last iterations.

```
   1 F= -.28501940E+04 E0= -.28499627E+04  d E =-.462649E+00
   1 F= -.28503258E+04 E0= -.28500952E+04  d E =-.285033E+04
   2 F= -.28503984E+04 E0= -.28501676E+04  d E =-.285040E+04
   3 F= -.28504175E+04 E0= -.28501864E+04  d E =-.285042E+04
   4 F= -.28505096E+04 E0= -.28502755E+04  d E =-.285051E+04
   5 F= -.28506086E+04 E0= -.28503716E+04  d E =-.285061E+04
   6 F= -.28507185E+04 E0= -.28504760E+04  d E =-.285072E+04
   7 F= -.28508901E+04 E0= -.28506522E+04  d E =-.285089E+04
   8 F= -.28509571E+04 E0= -.28507192E+04  d E =-.285096E+04
   9 F= -.28510179E+04 E0= -.28507781E+04  d E =-.285102E+04
  10 F= -.28510462E+04 E0= -.28508060E+04  d E =-.285105E+04
  11 F= -.28510304E+04 E0= -.28507903E+04  d E =-.285103E+04
  12 F= -.28510713E+04 E0= -.28508313E+04  d E =-.285107E+04
  13 F= -.28510544E+04 E0= -.28508148E+04  d E =-.285105E+04
  14 F= -.28510813E+04 E0= -.28508415E+04  d E =-.285108E+04
  15 F= -.28510739E+04 E0= -.28508343E+04  d E =-.285107E+04
  16 F= -.28510853E+04 E0= -.28508456E+04  d E =-.285109E+04
  17 F= -.28504797E+04 E0= -.28502407E+04  d E =-.285048E+04
  18 F= -.28510774E+04 E0= -.28508375E+04  d E =-.285108E+04
  19 F= -.28510750E+04 E0= -.28508354E+04  d E =-.285107E+04
  20 F= -.28510829E+04 E0= -.28508434E+04  d E =-.285108E+04
  21 F= -.28510762E+04 E0= -.28508372E+04  d E =-.285108E+04
   1 F= -.28510764E+04 E0= -.28508374E+04  d E =-.478195E+00

       N       E                     dE             d eps       ncg     rms          rms(c)
...
DAV:  13    -0.285108235461E+04    0.67332E-02   -0.51042E-02 13136   0.589E-01    0.103E+00
DAV:  14    -0.285107846787E+04    0.38867E-02   -0.24937E-02 12992   0.394E-01    0.674E-01
DAV:  15    -0.285107798495E+04    0.48291E-03   -0.90465E-03 12832   0.242E-01    0.554E-01
DAV:  16    -0.285107706806E+04    0.91689E-03   -0.46884E-03 12168   0.175E-01    0.383E-01
DAV:  17    -0.285107653273E+04    0.53533E-03   -0.26147E-03 11512   0.136E-01    0.253E-01
DAV:  18    -0.285107644780E+04    0.84931E-04   -0.15875E-03  9968   0.101E-01
   1 F= -.28510764E+04 E0= -.28508374E+04  d E =-.478195E+00

  free  energy   TOTEN  =     -2851.07644780 eV
  energy  without entropy=    -2850.59825279  energy(sigma->0) =    -2850.83735030
```

It started from PET-MAD's structure, slightly shaken. In 23 steps F fell by 0.88 eV, E0 ended at −2850.8373 eV, and the largest force ended at 0.062 eV/Å.

Its atoms are Ge 1 to 9, Rh 10 to 72 and Au 73 to 96. These are the relaxed atoms nearest to the defect, and any others that moved far.

| Atom | From the defect (Å) | Offset x, y, z (Å) | Moved (Å) |
|---|---|---|---|
| Ge9 (the defect's) | 0.00 | 0.00 0.00 0.00 | 0.28 |
| Rh20 | 2.50 | 0.00 −1.95 −1.57 | 0.02 |
| Rh52 | 2.51 | 0.00 1.95 −1.57 | 0.03 |
| Rh67 | 2.53 | 1.99 0.00 −1.57 | 0.08 |
| Rh36 | 2.54 | −2.00 0.00 −1.56 | 0.07 |
| Rh64 | 2.56 | 1.45 0.00 2.11 | 0.47 |
| Rh33 | 2.57 | −1.46 0.00 2.11 | 0.47 |
| Rh71 | 2.73 | 1.92 1.92 0.29 | 0.01 |
| Rh40 | 2.74 | 1.92 −1.92 0.30 | 0.02 |
| Ge7 | 2.97 | −0.01 1.99 2.20 | 0.07 |
| Ge3 | 2.97 | −0.01 −2.00 2.20 | 0.07 |
| Rh49 | 3.40 | −0.01 0.01 −3.40 | 0.02 |
| Rh24 | 3.88 | 3.85 0.00 0.52 | 0.23 |
| Rh32 | 4.37 | 1.92 −1.92 −3.42 | 0.01 |
| Rh53 | 4.39 | −0.01 −0.01 4.39 | 0.37 |
| Rh21 | 5.32 | 3.84 0.00 3.68 | 0.34 |
| Rh46 | 6.27 | 2.23 −0.01 5.86 | 0.33 |
| Rh14 | 6.28 | −2.26 −0.01 5.86 | 0.32 |
| Rh57 | 7.34 | −0.02 −0.02 7.34 | 0.36 |
| Rh26 | 8.93 | 3.82 −0.02 8.07 | 0.38 |
| Rh58 | 9.67 | −0.03 1.60 9.53 | 0.33 |
| Rh29 | 11.67 | 3.82 −0.03 11.03 | 0.34 |
| Rh60 | 11.74 | −0.04 −0.03 11.74 | 0.37 |
| Rh43 | 13.54 | −0.04 2.32 13.34 | 0.38 |

E_defect − E_perfect = −2850.8373 − (−2859.3471) = 8.510 eV.

The error bar lacks the part for the sampling of k, which wasn't measured. The error bar is √(0.000² + 0.015²), which is rounded to 0.02 eV.

Against the pure elements, E_f = 8.510 − (−13.784) + (−23.989) = −1.69 ± 0.02 eV. It becomes −1.69 − (−1.36) + (0.07) = −0.27 eV when fixed by the rival phases.

#### The Ge-on-Au antisite, on site Au6

##### Charge 0

VASP printed this energy after each step of the relaxation, in eV, and then these last iterations.

```
   1 F= -.28236868E+04 E0= -.28234907E+04  d E =-.392235E+00
   1 F= -.28237846E+04 E0= -.28235891E+04  d E =-.282378E+04
   2 F= -.28238377E+04 E0= -.28236451E+04  d E =-.282384E+04
   3 F= -.28238607E+04 E0= -.28236677E+04  d E =-.282386E+04
   4 F= -.28238956E+04 E0= -.28237015E+04  d E =-.282390E+04
   5 F= -.28239217E+04 E0= -.28237273E+04  d E =-.282392E+04
   6 F= -.28239338E+04 E0= -.28237363E+04  d E =-.282393E+04
   7 F= -.28239680E+04 E0= -.28237729E+04  d E =-.282397E+04
   8 F= -.28239529E+04 E0= -.28237584E+04  d E =-.282395E+04
   9 F= -.28239951E+04 E0= -.28237996E+04  d E =-.282400E+04
  10 F= -.28240092E+04 E0= -.28238103E+04  d E =-.282401E+04
  11 F= -.28240115E+04 E0= -.28238102E+04  d E =-.282401E+04
  12 F= -.28239604E+04 E0= -.28237530E+04  d E =-.282396E+04
  13 F= -.28240231E+04 E0= -.28238205E+04  d E =-.282402E+04
  14 F= -.28239976E+04 E0= -.28237946E+04  d E =-.282400E+04
  15 F= -.28240272E+04 E0= -.28238248E+04  d E =-.282403E+04
  16 F= -.28240282E+04 E0= -.28238264E+04  d E =-.282403E+04
  17 F= -.28240294E+04 E0= -.28238275E+04  d E =-.282403E+04
  18 F= -.28238085E+04 E0= -.28236060E+04  d E =-.282381E+04
  19 F= -.28240162E+04 E0= -.28238137E+04  d E =-.282402E+04
  20 F= -.28240152E+04 E0= -.28238121E+04  d E =-.282402E+04
  21 F= -.28240258E+04 E0= -.28238226E+04  d E =-.282403E+04
  22 F= -.28238953E+04 E0= -.28236925E+04  d E =-.282390E+04
   1 F= -.28240261E+04 E0= -.28238227E+04  d E =-.406813E+00

       N       E                     dE             d eps       ncg     rms          rms(c)
...
DAV:  59    -0.282403848041E+04    0.19906E-01   -0.11567E-01 13352   0.885E-01    0.142E+00
DAV:  60    -0.282402668714E+04    0.11793E-01   -0.50730E-02 13192   0.584E-01    0.663E-01
DAV:  61    -0.282402674374E+04   -0.56595E-04   -0.13194E-02 12896   0.289E-01    0.448E-01
DAV:  62    -0.282402639628E+04    0.34745E-03   -0.80597E-03 13040   0.232E-01    0.287E-01
DAV:  63    -0.282402593975E+04    0.45653E-03   -0.38516E-03 12832   0.163E-01    0.184E-01
DAV:  64    -0.282402607995E+04   -0.14020E-03   -0.16109E-03 10432   0.105E-01
   1 F= -.28240261E+04 E0= -.28238227E+04  d E =-.406813E+00

  free  energy   TOTEN  =     -2824.02607995 eV
  energy  without entropy=    -2823.61926680  energy(sigma->0) =    -2823.82267338
```

It started from PET-MAD's structure, slightly shaken. In 24 steps F fell by 0.34 eV, E0 ended at −2823.8227 eV, and the largest force ended at 0.054 eV/Å.

Its atoms are Ge 1 to 9, Rh 10 to 73 and Au 74 to 96. These are the relaxed atoms nearest to the defect, and any others that moved far.

| Atom | From the defect (Å) | Offset x, y, z (Å) | Moved (Å) |
|---|---|---|---|
| Ge9 (the defect's) | 0.00 | 0.00 0.00 0.00 | 0.05 |
| Rh43 | 2.49 | −1.45 −0.01 −2.03 | 0.50 |
| Rh11 | 2.50 | 1.45 −0.01 −2.03 | 0.46 |
| Au89 | 2.64 | −0.03 −1.44 2.22 | 0.51 |
| Au77 | 2.66 | −0.03 1.46 2.22 | 0.45 |
| Au93 | 2.72 | 1.92 1.93 0.05 | 0.09 |
| Au82 | 2.72 | 1.92 −1.92 0.05 | 0.09 |
| Ge1 | 3.12 | 0.00 1.91 −2.47 | 0.04 |
| Ge5 | 3.14 | 0.00 −1.92 −2.48 | 0.05 |
| Au84 | 3.20 | 2.42 0.01 2.10 | 0.52 |
| Au95 | 3.24 | −2.47 0.01 2.10 | 0.53 |
| Au79 | 3.89 | 0.00 −3.84 −0.60 | 0.56 |
| Rh45 | 4.42 | 0.00 −0.01 −4.42 | 0.30 |
| Au86 | 4.66 | −0.05 0.03 4.66 | 0.18 |

E_defect − E_perfect = −2823.8227 − (−2859.3471) = 35.524 eV.

The error bar lacks the part for the sampling of k, which wasn't measured. The error bar is √(0.000² + 0.009²), which is rounded to 0.01 eV.

Against the pure elements, E_f = 35.524 − (−13.784) + (−50.386) = −1.08 ± 0.01 eV. It becomes −1.08 − (−1.36) + (0.07) = 0.35 eV when fixed by the rival phases.

#### The Rh vacancy, on site Rh17

##### Charge 0

VASP printed this energy after each step of the relaxation, in eV, and then these last iterations.

```
   1 F= -.28347906E+04 E0= -.28345613E+04  d E =-.458517E+00
   1 F= -.28351528E+04 E0= -.28349258E+04  d E =-.454087E+00
   1 F= -.28354652E+04 E0= -.28352408E+04  d E =-.448739E+00
   1 F= -.28355061E+04 E0= -.28352823E+04  d E =-.447586E+00
   1 F= -.28355060E+04 E0= -.28352821E+04  d E =-.447888E+00
   1 F= -.28355266E+04 E0= -.28353037E+04  d E =-.283553E+04
   2 F= -.28355518E+04 E0= -.28353301E+04  d E =-.283555E+04
   3 F= -.28355577E+04 E0= -.28353358E+04  d E =-.283556E+04
   4 F= -.28352443E+04 E0= -.28350214E+04  d E =-.283524E+04
   5 F= -.28355549E+04 E0= -.28353329E+04  d E =-.283555E+04
   6 F= -.28355566E+04 E0= -.28353348E+04  d E =-.283556E+04
   7 F= -.28355652E+04 E0= -.28353436E+04  d E =-.283557E+04
   8 F= -.28353728E+04 E0= -.28351513E+04  d E =-.283537E+04
   9 F= -.28355606E+04 E0= -.28353391E+04  d E =-.283556E+04
  10 F= -.28355603E+04 E0= -.28353388E+04  d E =-.283556E+04
  11 F= -.28355677E+04 E0= -.28353462E+04  d E =-.283557E+04
  12 F= -.28355580E+04 E0= -.28353362E+04  d E =-.283556E+04
  13 F= -.28355689E+04 E0= -.28353471E+04  d E =-.283557E+04
  14 F= -.28353164E+04 E0= -.28350953E+04  d E =-.283532E+04
   1 F= -.28355690E+04 E0= -.28353475E+04  d E =-.443144E+00

       N       E                     dE             d eps       ncg     rms          rms(c)
...
DAV:  24    -0.283558021888E+04    0.41409E-02   -0.36962E-02 12460   0.444E-01    0.128E+00
DAV:  25    -0.283557572120E+04    0.44977E-02   -0.14117E-02 11800   0.236E-01    0.944E-01
DAV:  26    -0.283557022567E+04    0.54955E-02   -0.18329E-02 11520   0.308E-01    0.492E-01
DAV:  27    -0.283556940054E+04    0.82513E-03   -0.53683E-03 12420   0.164E-01    0.245E-01
DAV:  28    -0.283556907469E+04    0.32585E-03   -0.24025E-03 11020   0.105E-01    0.166E-01
DAV:  29    -0.283556902820E+04    0.46493E-04   -0.37848E-04  5570   0.539E-02
   1 F= -.28355690E+04 E0= -.28353475E+04  d E =-.443144E+00

  free  energy   TOTEN  =     -2835.56902820 eV
  energy  without entropy=    -2835.12588447  energy(sigma->0) =    -2835.34745633
```

It started from PET-MAD's structure, slightly shaken. In 20 steps F fell by 0.78 eV, E0 ended at −2835.3475 eV, and the largest force ended at 0.069 eV/Å.

Its atoms are Ge 1 to 8, Rh 9 to 71 and Au 72 to 95. These are the relaxed atoms nearest to the defect, and any others that moved far.

| Atom | From the defect (Å) | Offset x, y, z (Å) | Moved (Å) |
|---|---|---|---|
| Rh44 | 2.30 | 1.82 −0.02 1.39 | 0.49 |
| Rh41 | 2.44 | 1.96 −0.03 −1.46 | 0.35 |
| Rh25 | 2.51 | 0.04 1.87 −1.67 | 0.15 |
| Ge6 | 2.54 | −1.84 1.74 0.02 | 0.21 |
| Rh28 | 2.54 | −0.06 1.84 1.74 | 0.16 |
| Rh57 | 2.54 | 0.04 −1.91 −1.67 | 0.14 |
| Rh59 | 2.56 | −0.06 −1.88 1.74 | 0.15 |
| Ge2 | 2.57 | −1.84 −1.79 0.01 | 0.17 |
| Rh9 | 2.67 | −1.86 −0.02 −1.91 | 0.13 |
| Rh12 | 2.93 | −1.98 −0.02 2.15 | 0.29 |
| Ge8 | 3.43 | 0.17 −0.02 −3.43 | 0.33 |
| Rh26 | 3.62 | −3.62 −0.02 0.06 | 0.23 |
| Rh42 | 3.74 | 0.35 −0.01 3.72 | 0.38 |
| Ge1 | 4.40 | 1.88 1.88 3.50 | 0.07 |
| Rh10 | 4.98 | 3.35 −0.01 3.68 | 0.53 |
| Ge4 | 5.05 | 3.79 −0.02 −3.33 | 0.39 |
| Rh36 | 5.50 | −1.38 −0.03 −5.33 | 0.56 |
| Rh67 | 5.71 | 1.46 −0.03 −5.52 | 0.47 |
| Au77 | 5.77 | −2.00 0.00 5.42 | 0.53 |
| Rh20 | 5.91 | 0.05 2.41 −5.39 | 0.50 |
| Rh52 | 5.93 | 0.05 −2.47 −5.39 | 0.55 |

E_defect − E_perfect = −2835.3475 − (−2859.3471) = 24.000 eV.

With the second sampling of k the same atoms gave this.

```
   1 F= -.28360060E+04 E0= -.28357872E+04  d E =-.437599E+00
```

There the difference is −2835.7872 − (−2859.8498) = 24.063 eV, which is the one used, as that mesh is denser. The error bar is √(0.063² + 0.004²), which is rounded to 0.07 eV.

Against the pure elements, E_f = 24.063 + (−23.989) = 0.07 ± 0.07 eV. It becomes 0.07 + (0.07) = 0.14 eV when fixed by the rival phases.

#### The Rh-on-Ge antisite, on site Ge3

##### Charge 0

VASP printed this energy after each step of the relaxation, in eV, and then these last iterations.

```
   1 F= -.28686738E+04 E0= -.28684509E+04  d E =-.445747E+00
   1 F= -.28687352E+04 E0= -.28685140E+04  d E =-.286874E+04
   2 F= -.28687536E+04 E0= -.28685336E+04  d E =-.286875E+04
   3 F= -.28687550E+04 E0= -.28685349E+04  d E =-.286876E+04
   4 F= -.28683957E+04 E0= -.28681729E+04  d E =-.286840E+04
   5 F= -.28687493E+04 E0= -.28685288E+04  d E =-.286875E+04
   6 F= -.28687311E+04 E0= -.28685104E+04  d E =-.286873E+04
   7 F= -.28687485E+04 E0= -.28685284E+04  d E =-.286875E+04
   8 F= -.28685533E+04 E0= -.28683349E+04  d E =-.286855E+04
   9 F= -.28687533E+04 E0= -.28685333E+04  d E =-.286875E+04
  10 F= -.28687479E+04 E0= -.28685276E+04  d E =-.286875E+04
  11 F= -.28687493E+04 E0= -.28685295E+04  d E =-.286875E+04
  12 F= -.28684281E+04 E0= -.28682076E+04  d E =-.286843E+04
   1 F= -.28687495E+04 E0= -.28685293E+04  d E =-.440475E+00

       N       E                     dE             d eps       ncg     rms          rms(c)
...
DAV:  23    -0.286876196729E+04   -0.53838E-02   -0.88232E-02 12800   0.510E-01    0.147E+00
DAV:  24    -0.286876202106E+04   -0.53767E-04   -0.23655E-02 12872   0.393E-01    0.127E+00
DAV:  25    -0.286875383020E+04    0.81909E-02   -0.16600E-02 12128   0.352E-01    0.793E-01
DAV:  26    -0.286875044239E+04    0.33878E-02   -0.16866E-02 11408   0.251E-01    0.402E-01
DAV:  27    -0.286874964809E+04    0.79430E-03   -0.59482E-03 13160   0.170E-01    0.224E-01
DAV:  28    -0.286874954665E+04    0.10144E-03   -0.87082E-04  8416   0.662E-02
   1 F= -.28687495E+04 E0= -.28685293E+04  d E =-.440475E+00

  free  energy   TOTEN  =     -2868.74954665 eV
  energy  without entropy=    -2868.30907176  energy(sigma->0) =    -2868.52930921
```

It started from PET-MAD's structure, slightly shaken. In 14 steps F fell by 0.08 eV, E0 ended at −2868.5293 eV, and the largest force ended at 0.038 eV/Å.

Its atoms are Ge 1 to 7, Rh 8 to 72 and Au 73 to 96. These are the relaxed atoms nearest to the defect, and any others that moved far.

| Atom | From the defect (Å) | Offset x, y, z (Å) | Moved (Å) |
|---|---|---|---|
| Rh40 (the defect's) | 0.00 | 0.00 0.00 0.00 | 0.07 |
| Rh71 | 2.65 | 1.92 0.00 −1.82 | 0.02 |
| Rh55 | 2.65 | 0.00 −1.93 −1.81 | 0.03 |
| Rh38 | 2.65 | −1.93 0.00 −1.82 | 0.03 |
| Rh22 | 2.65 | 0.00 1.93 −1.82 | 0.03 |
| Rh35 | 2.71 | −1.91 0.00 1.92 | 0.03 |
| Rh68 | 2.71 | 1.91 0.00 1.92 | 0.02 |
| Rh31 | 2.72 | 1.92 1.92 0.04 | 0.04 |
| Rh52 | 2.72 | 0.00 −1.93 1.92 | 0.02 |
| Rh64 | 2.72 | 1.92 −1.92 0.04 | 0.04 |
| Rh19 | 2.72 | 0.00 1.93 1.92 | 0.03 |
| Ge7 | 3.67 | 0.00 0.00 3.67 | 0.01 |
| Rh51 | 3.68 | 0.00 0.01 −3.68 | 0.02 |
| Ge3 | 3.85 | 3.85 0.00 0.08 | 0.01 |

E_defect − E_perfect = −2868.5293 − (−2859.3471) = −9.182 eV.

With the second sampling of k the same atoms gave this.

```
   1 F= -.28692604E+04 E0= -.28690457E+04  d E =-.429342E+00
```

There the difference is −2869.0458 − (−2859.8498) = −9.196 eV, which is the one used, as that mesh is denser. The error bar is √(0.014² + 0.011²), which is rounded to 0.02 eV.

Against the pure elements, E_f = −9.196 + (−13.784) − (−23.989) = 1.01 ± 0.02 eV. It becomes 1.01 + (−1.36) − (0.07) = −0.42 eV when fixed by the rival phases.

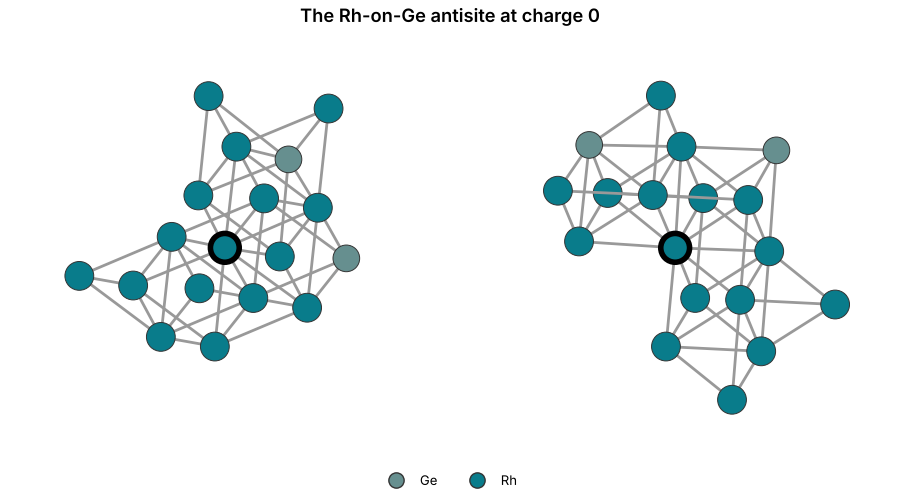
The relaxed atoms within 4.7 Å of the Rh-on-Ge antisite at charge 0, in two views. The defect's own atom has a thick black ring. No atom here has moved over 0.1 Å.

#### The Rh-on-Au antisite, on site Au6

##### Charge 0

VASP printed this energy after each step of the relaxation, in eV, and then these last iterations.

```
   1 F= -.28333943E+04 E0= -.28331761E+04  d E =-.436393E+00
   1 F= -.28334439E+04 E0= -.28332255E+04  d E =-.283344E+04
   2 F= -.28334615E+04 E0= -.28332460E+04  d E =-.283346E+04
   3 F= -.28334643E+04 E0= -.28332479E+04  d E =-.283346E+04
   4 F= -.28334665E+04 E0= -.28332504E+04  d E =-.283347E+04
   5 F= -.28332695E+04 E0= -.28330552E+04  d E =-.283327E+04
   6 F= -.28334654E+04 E0= -.28332501E+04  d E =-.283347E+04
   7 F= -.28334653E+04 E0= -.28332500E+04  d E =-.283347E+04
   8 F= -.28334695E+04 E0= -.28332542E+04  d E =-.283347E+04
   9 F= -.28331945E+04 E0= -.28329781E+04  d E =-.283319E+04
  10 F= -.28334685E+04 E0= -.28332531E+04  d E =-.283347E+04
  11 F= -.28334701E+04 E0= -.28332547E+04  d E =-.283347E+04
  12 F= -.28334745E+04 E0= -.28332594E+04  d E =-.283347E+04
  13 F= -.28331968E+04 E0= -.28329825E+04  d E =-.283320E+04
  14 F= -.28334733E+04 E0= -.28332582E+04  d E =-.283347E+04
  15 F= -.28334594E+04 E0= -.28332444E+04  d E =-.283346E+04
   1 F= -.28334597E+04 E0= -.28332448E+04  d E =-.429953E+00

       N       E                     dE             d eps       ncg     rms          rms(c)
...
DAV:  24    -0.283347037686E+04    0.73211E-02   -0.31494E-02 12744   0.458E-01    0.121E+00
DAV:  25    -0.283346585841E+04    0.45184E-02   -0.21483E-02 11744   0.291E-01    0.840E-01
DAV:  26    -0.283346088121E+04    0.49772E-02   -0.16105E-02 11672   0.276E-01    0.459E-01
DAV:  27    -0.283346007602E+04    0.80519E-03   -0.57998E-03 12712   0.180E-01    0.207E-01
DAV:  28    -0.283345983401E+04    0.24201E-03   -0.11411E-03  9720   0.900E-02    0.165E-01
DAV:  29    -0.283345973271E+04    0.10130E-03   -0.90977E-04  8312   0.585E-02
   1 F= -.28334597E+04 E0= -.28332448E+04  d E =-.429953E+00

  free  energy   TOTEN  =     -2833.45973271 eV
  energy  without entropy=    -2833.02977987  energy(sigma->0) =    -2833.24475629
```

It started from PET-MAD's structure, slightly shaken. In 17 steps F fell by 0.07 eV, E0 ended at −2833.2448 eV, and the largest force ended at 0.159 eV/Å.

Its atoms are Ge 1 to 8, Rh 9 to 73 and Au 74 to 96. These are the relaxed atoms nearest to the defect, and any others that moved far.

| Atom | From the defect (Å) | Offset x, y, z (Å) | Moved (Å) |
|---|---|---|---|
| Rh73 (the defect's) | 0.00 | 0.00 0.00 0.00 | 0.71 |
| Ge5 | 2.44 | 0.02 −1.30 −2.06 | 0.09 |
| Rh42 | 2.71 | −1.92 0.66 −1.80 | 0.03 |
| Rh10 | 2.72 | 1.94 0.65 −1.80 | 0.03 |
| Au79 | 2.78 | −0.01 −2.77 0.23 | 0.42 |
| Au82 | 2.80 | 2.44 −1.36 0.17 | 0.51 |
| Au93 | 2.80 | −2.44 −1.36 0.17 | 0.55 |
| Au89 | 2.88 | 0.01 −1.29 2.57 | 0.03 |
| Au95 | 3.03 | −1.89 0.63 2.28 | 0.16 |
| Au84 | 3.03 | 1.88 0.64 2.29 | 0.17 |
| Ge1 | 3.29 | 0.00 2.55 −2.08 | 0.08 |
| Au77 | 3.68 | −0.01 2.59 2.62 | 0.06 |
| Rh44 | 3.86 | 0.02 0.80 −3.77 | 0.15 |
| Rh60 | 4.35 | −1.76 −1.27 −3.77 | 0.15 |

E_defect − E_perfect = −2833.2448 − (−2859.3471) = 26.102 eV.

The error bar lacks the part for the sampling of k, which wasn't measured. The error bar is √(0.000² + 0.021²), which is rounded to 0.02 eV.

Against the pure elements, E_f = 26.102 − (−23.989) + (−50.386) = −0.29 ± 0.02 eV. It becomes −0.29 − (0.07) + (0.07) = −0.29 eV when fixed by the rival phases.

#### The Au vacancy, on site Au4

##### Charge 0

VASP printed this energy after each step of the relaxation, in eV, and then these last iterations.

```
   1 F= -.28090718E+04 E0= -.28088520E+04  d E =-.439742E+00
   1 F= -.28091602E+04 E0= -.28089419E+04  d E =-.436754E+00
   1 F= -.28091729E+04 E0= -.28089549E+04  d E =-.435971E+00
   1 F= -.28091729E+04 E0= -.28089549E+04  d E =-.436070E+00
   1 F= -.28091760E+04 E0= -.28089567E+04  d E =-.280918E+04
   2 F= -.28091778E+04 E0= -.28089595E+04  d E =-.280918E+04
   3 F= -.28091777E+04 E0= -.28089595E+04  d E =-.280918E+04
   4 F= -.28090910E+04 E0= -.28088745E+04  d E =-.280909E+04
   5 F= -.28091761E+04 E0= -.28089583E+04  d E =-.280918E+04
   6 F= -.28091771E+04 E0= -.28089593E+04  d E =-.280918E+04
   7 F= -.28090856E+04 E0= -.28088701E+04  d E =-.280909E+04
   8 F= -.28091809E+04 E0= -.28089637E+04  d E =-.280918E+04
   9 F= -.28091935E+04 E0= -.28089769E+04  d E =-.280919E+04
  10 F= -.28093113E+04 E0= -.28091033E+04  d E =-.280931E+04
  11 F= -.28092686E+04 E0= -.28090655E+04  d E =-.280927E+04
  12 F= -.28093804E+04 E0= -.28091735E+04  d E =-.280938E+04
  13 F= -.28094461E+04 E0= -.28092408E+04  d E =-.280945E+04
  14 F= -.28094702E+04 E0= -.28092647E+04  d E =-.280947E+04
  15 F= -.28094318E+04 E0= -.28092255E+04  d E =-.280943E+04
  16 F= -.28095190E+04 E0= -.28093122E+04  d E =-.280952E+04
  17 F= -.28093272E+04 E0= -.28091183E+04  d E =-.280933E+04
  18 F= -.28095374E+04 E0= -.28093297E+04  d E =-.280954E+04
  19 F= -.28095606E+04 E0= -.28093532E+04  d E =-.280956E+04
  20 F= -.28095874E+04 E0= -.28093802E+04  d E =-.280959E+04
  21 F= -.28095032E+04 E0= -.28092984E+04  d E =-.280950E+04
  22 F= -.28096449E+04 E0= -.28094386E+04  d E =-.280964E+04
  23 F= -.28096352E+04 E0= -.28094301E+04  d E =-.280964E+04
  24 F= -.28096750E+04 E0= -.28094690E+04  d E =-.280967E+04
  25 F= -.28096166E+04 E0= -.28094097E+04  d E =-.280962E+04
  26 F= -.28096930E+04 E0= -.28094869E+04  d E =-.280969E+04
  27 F= -.28096972E+04 E0= -.28094908E+04  d E =-.280970E+04
  28 F= -.28097129E+04 E0= -.28095064E+04  d E =-.280971E+04
  29 F= -.28096778E+04 E0= -.28094677E+04  d E =-.280968E+04
  30 F= -.28097258E+04 E0= -.28095181E+04  d E =-.280973E+04
  31 F= -.28096668E+04 E0= -.28094561E+04  d E =-.280967E+04
  32 F= -.28097243E+04 E0= -.28095160E+04  d E =-.280972E+04
  33 F= -.28097234E+04 E0= -.28095148E+04  d E =-.280972E+04
  34 F= -.28097187E+04 E0= -.28095101E+04  d E =-.280972E+04
  35 F= -.28097104E+04 E0= -.28095016E+04  d E =-.280971E+04
  36 F= -.28097269E+04 E0= -.28095180E+04  d E =-.280973E+04
  37 F= -.28095463E+04 E0= -.28093377E+04  d E =-.280955E+04
   1 F= -.28097273E+04 E0= -.28095186E+04  d E =-.417370E+00

       N       E                     dE             d eps       ncg     rms          rms(c)
...
DAV:  23    -0.280974258286E+04   -0.52989E-02   -0.45946E-02 13500   0.569E-01    0.150E+00
DAV:  24    -0.280973563485E+04    0.69480E-02   -0.24855E-02 12180   0.395E-01    0.115E+00
DAV:  25    -0.280973300915E+04    0.26257E-02   -0.14616E-02 11460   0.257E-01    0.832E-01
DAV:  26    -0.280972810966E+04    0.48995E-02   -0.17153E-02 11530   0.276E-01    0.430E-01
DAV:  27    -0.280972737502E+04    0.73464E-03   -0.73203E-03 12440   0.198E-01    0.206E-01
DAV:  28    -0.280972726424E+04    0.11078E-03   -0.94843E-04  8210   0.673E-02
   1 F= -.28097273E+04 E0= -.28095186E+04  d E =-.417370E+00

  free  energy   TOTEN  =     -2809.72726424 eV
  energy  without entropy=    -2809.30989418  energy(sigma->0) =    -2809.51857921
```

It started from PET-MAD's structure, slightly shaken. In 42 steps F fell by 0.66 eV, E0 ended at −2809.5186 eV, and the largest force ended at 0.056 eV/Å.

Its atoms are Ge 1 to 8, Rh 9 to 72 and Au 73 to 95. These are the relaxed atoms nearest to the defect, and any others that moved far.

| Atom | From the defect (Å) | Offset x, y, z (Å) | Moved (Å) |
|---|---|---|---|
| Au83 | 2.46 | 1.68 1.79 −0.15 | 0.28 |
| Au78 | 2.48 | −0.04 −1.58 −1.91 | 0.55 |
| Au94 | 2.50 | −1.74 1.79 −0.15 | 0.22 |
| Au89 | 2.76 | −0.04 1.28 −2.44 | 0.65 |
| Au79 | 2.79 | 1.87 −0.06 2.07 | 0.15 |
| Au85 | 2.82 | −0.03 1.86 2.12 | 0.11 |
| Au90 | 2.83 | −1.93 −0.06 2.07 | 0.15 |
| Au73 | 2.87 | −0.02 −1.95 2.11 | 0.10 |
| Au81 | 3.31 | 2.33 −0.14 −2.34 | 0.43 |
| Au92 | 3.36 | −2.41 −0.15 −2.35 | 0.51 |
| Au76 | 3.78 | −0.04 −3.78 0.02 | 0.08 |
| Au87 | 4.37 | −0.01 −0.05 4.37 | 0.12 |
| Ge5 | 4.66 | −0.01 −0.07 −4.66 | 0.10 |
| Rh42 | 4.97 | 1.56 −1.92 −4.30 | 0.38 |
| Rh10 | 4.98 | −1.59 −1.93 −4.30 | 0.35 |
| Rh44 | 6.31 | −0.01 1.92 −6.01 | 0.39 |
| Rh9 | 9.93 | 0.00 −1.93 −9.74 | 0.34 |

E_defect − E_perfect = −2809.5186 − (−2859.3471) = 49.829 eV.

With the second sampling of k the same atoms gave this.

```
   1 F= -.28101794E+04 E0= -.28099721E+04  d E =-.414646E+00
```

There the difference is −2809.9721 − (−2859.8498) = 49.878 eV, which is the one used, as that mesh is denser. The error bar is √(0.049² + 0.006²), which is rounded to 0.05 eV.

Against the pure elements, E_f = 49.878 + (−50.386) = −0.51 ± 0.05 eV. It becomes −0.51 + (0.07) = −0.44 eV when fixed by the rival phases.

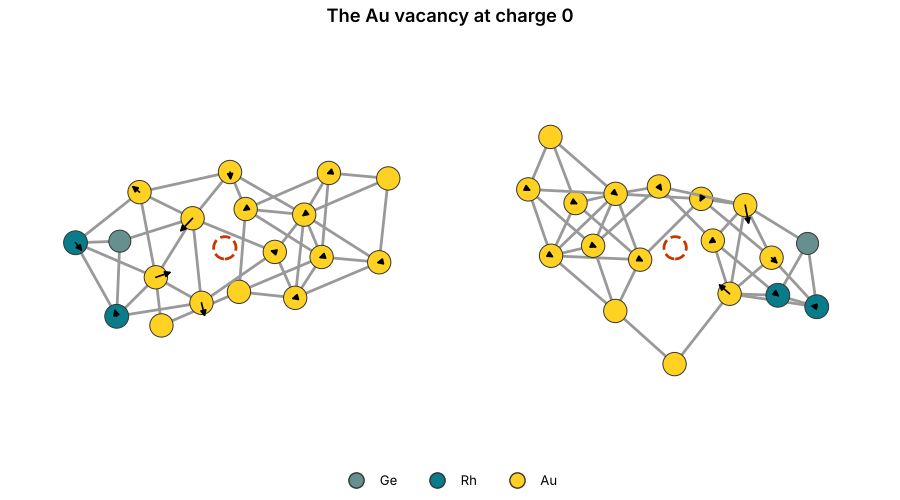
The relaxed atoms within 5.9 Å of the Au vacancy at charge 0, in two views. The dashed ring is the site that was emptied. An arrow starts at an atom's new place and shows the move that brought it there, at true scale, where that is over 0.1 Å.

#### The Au-on-Ge antisite, on site Ge1

##### Charge 0

VASP printed this energy after each step of the relaxation, in eV, and then these last iterations.

```
   1 F= -.28949407E+04 E0= -.28947258E+04  d E =-.429713E+00
   1 F= -.28949875E+04 E0= -.28947734E+04  d E =-.428225E+00
   1 F= -.28949945E+04 E0= -.28947807E+04  d E =-.427676E+00
   1 F= -.28949961E+04 E0= -.28947824E+04  d E =-.427318E+00

       N       E                     dE             d eps       ncg     rms          rms(c)
...
DAV:  25    -0.289500426868E+04    0.34462E-02   -0.13809E-02 12208   0.286E-01    0.908E-01
DAV:  26    -0.289499828961E+04    0.59791E-02   -0.18124E-02 11576   0.307E-01    0.439E-01
DAV:  27    -0.289499689349E+04    0.13961E-02   -0.79181E-03 12928   0.187E-01    0.279E-01
DAV:  28    -0.289499635044E+04    0.54306E-03   -0.21552E-03 11240   0.965E-02    0.175E-01
DAV:  29    -0.289499613475E+04    0.21568E-03   -0.11713E-03 10112   0.636E-02    0.136E-01
DAV:  30    -0.289499607369E+04    0.61059E-04   -0.33795E-04  5712   0.432E-02
   1 F= -.28949961E+04 E0= -.28947824E+04  d E =-.427318E+00

  free  energy   TOTEN  =     -2894.99607369 eV
  energy  without entropy=    -2894.56875536  energy(sigma->0) =    -2894.78241453
```

It started from PET-MAD's structure, slightly shaken. In 4 steps F fell by 0.06 eV, E0 ended at −2894.7824 eV, and the largest force ended at 0.043 eV/Å.

Its atoms are Ge 1 to 7, Rh 8 to 71 and Au 72 to 96. These are the relaxed atoms nearest to the defect, and any others that moved far.

| Atom | From the defect (Å) | Offset x, y, z (Å) | Moved (Å) |
|---|---|---|---|
| Au84 (the defect's) | 0.00 | 0.00 0.00 0.00 | 0.32 |
| Rh9 | 2.72 | 1.93 1.92 −0.05 | 0.06 |
| Rh41 | 2.72 | −1.92 1.92 −0.05 | 0.05 |
| Rh59 | 2.78 | −1.93 0.00 −2.01 | 0.01 |
| Rh27 | 2.79 | 1.93 0.00 −2.01 | 0.02 |
| Rh43 | 2.79 | 0.00 1.94 −2.01 | 0.01 |
| Rh11 | 2.79 | 0.00 −1.94 −2.01 | 0.03 |
| Au90 | 2.85 | 0.00 1.93 2.10 | 0.02 |
| Au77 | 2.85 | 0.00 −1.93 2.10 | 0.03 |
| Au93 | 2.85 | −1.94 0.00 2.09 | 0.02 |
| Au80 | 2.86 | 1.94 0.00 2.10 | 0.03 |
| Ge5 | 3.77 | 0.00 0.00 −3.77 | 0.02 |
| Ge1 | 3.85 | 0.00 3.84 −0.29 | 0.03 |
| Au88 | 4.39 | 0.00 −0.01 4.39 | 0.02 |

E_defect − E_perfect = −2894.7824 − (−2859.3471) = −35.435 eV.

The error bar lacks the part for the sampling of k, which wasn't measured. The error bar is √(0.000² + 0.001²), which is rounded to 0.01 eV.

Against the pure elements, E_f = −35.435 + (−13.784) − (−50.386) = 1.17 ± 0.01 eV. It becomes 1.17 + (−1.36) − (0.07) = −0.26 eV when fixed by the rival phases.

#### The Au-on-Rh antisite, on site Rh19

##### Charge 0

VASP printed this energy after each step of the relaxation, in eV, and then these last iterations.

```
   1 F= -.28857576E+04 E0= -.28855332E+04  d E =-.448827E+00
   1 F= -.28858462E+04 E0= -.28856256E+04  d E =-.288585E+04
   2 F= -.28858588E+04 E0= -.28856383E+04  d E =-.288586E+04
   3 F= -.28855918E+04 E0= -.28853727E+04  d E =-.288559E+04
   4 F= -.28858465E+04 E0= -.28856251E+04  d E =-.288585E+04
   5 F= -.28858282E+04 E0= -.28856066E+04  d E =-.288583E+04
   6 F= -.28858475E+04 E0= -.28856257E+04  d E =-.288585E+04
   7 F= -.28858231E+04 E0= -.28856001E+04  d E =-.288582E+04
   8 F= -.28858552E+04 E0= -.28856328E+04  d E =-.288586E+04
   9 F= -.28858517E+04 E0= -.28856290E+04  d E =-.288585E+04
  10 F= -.28858411E+04 E0= -.28856183E+04  d E =-.288584E+04
  11 F= -.28858535E+04 E0= -.28856312E+04  d E =-.288585E+04
  12 F= -.28856876E+04 E0= -.28854670E+04  d E =-.288569E+04
   1 F= -.28858535E+04 E0= -.28856311E+04  d E =-.444809E+00

       N       E                     dE             d eps       ncg     rms          rms(c)
...
DAV:  25    -0.288585917697E+04    0.12000E-02   -0.17052E-02 12536   0.228E-01    0.793E-01
DAV:  26    -0.288585506048E+04    0.41165E-02   -0.12355E-02 12264   0.283E-01    0.376E-01
DAV:  27    -0.288585425478E+04    0.80570E-03   -0.46202E-03 12328   0.121E-01    0.266E-01
DAV:  28    -0.288585374518E+04    0.50960E-03   -0.17258E-03 10896   0.998E-02    0.153E-01
DAV:  29    -0.288585347852E+04    0.26666E-03   -0.18272E-03 11192   0.759E-02    0.121E-01
DAV:  30    -0.288585347173E+04    0.67830E-05   -0.19497E-04  5376   0.262E-02
   1 F= -.28858535E+04 E0= -.28856311E+04  d E =-.444809E+00

  free  energy   TOTEN  =     -2885.85347173 eV
  energy  without entropy=    -2885.40866309  energy(sigma->0) =    -2885.63106741
```

It started from PET-MAD's structure, slightly shaken. In 14 steps F fell by 0.10 eV, E0 ended at −2885.6311 eV, and the largest force ended at 0.028 eV/Å.

Its atoms are Ge 1 to 8, Rh 9 to 71 and Au 72 to 96. These are the relaxed atoms nearest to the defect, and any others that moved far.

| Atom | From the defect (Å) | Offset x, y, z (Å) | Moved (Å) |
|---|---|---|---|
| Au84 (the defect's) | 0.00 | 0.00 0.00 0.00 | 0.07 |
| Rh20 | 2.72 | 1.94 0.52 1.84 | 0.54 |
| Rh52 | 2.73 | −1.94 −0.51 1.84 | 0.50 |
| Rh36 | 2.73 | 0.52 −1.94 1.84 | 0.51 |
| Rh67 | 2.73 | −0.51 1.94 1.84 | 0.52 |
| Ge7 | 2.73 | −1.92 1.92 −0.21 | 0.20 |
| Ge3 | 2.73 | −1.93 −1.92 −0.21 | 0.20 |
| Rh70 | 2.76 | 0.02 1.94 −1.96 | 0.06 |
| Rh23 | 2.76 | 1.94 −0.02 −1.96 | 0.04 |
| Rh55 | 2.76 | −1.94 0.01 −1.96 | 0.06 |
| Rh39 | 2.76 | −0.02 −1.95 −1.96 | 0.05 |
| Rh45 | 3.65 | 0.00 0.00 3.65 | 0.04 |
| Rh66 | 3.80 | 0.00 −0.01 −3.80 | 0.03 |
| Rh32 | 3.85 | 0.00 3.85 −0.03 | 0.05 |

E_defect − E_perfect = −2885.6311 − (−2859.3471) = −26.284 eV.

With the second sampling of k the same atoms gave this.

```
   1 F= -.28863192E+04 E0= -.28861082E+04  d E =-.422031E+00
```

There the difference is −2886.1082 − (−2859.8498) = −26.258 eV, which is the one used, as that mesh is denser. The error bar is √(0.026² + 0.011²), which is rounded to 0.03 eV.

Against the pure elements, E_f = −26.258 + (−23.989) − (−50.386) = 0.14 ± 0.03 eV. It becomes 0.14 + (0.07) − (0.07) = 0.14 eV when fixed by the rival phases.

### All the formation energies

| Defect | fixed by the rival phases (eV) | Error bar (eV) |
|---|---|---|
| Ge vacancy | 0.96 | 0.12 |
| Ge-on-Rh antisite | −0.27 | 0.02 |
| Ge-on-Au antisite | 0.35 | 0.01 |
| Rh vacancy | 0.14 | 0.07 |
| Rh-on-Ge antisite | −0.42 | 0.02 |
| Rh-on-Au antisite | −0.29 | 0.02 |
| Au vacancy | −0.44 | 0.05 |
| Au-on-Ge antisite | −0.26 | 0.01 |
| Au-on-Rh antisite | 0.14 | 0.03 |

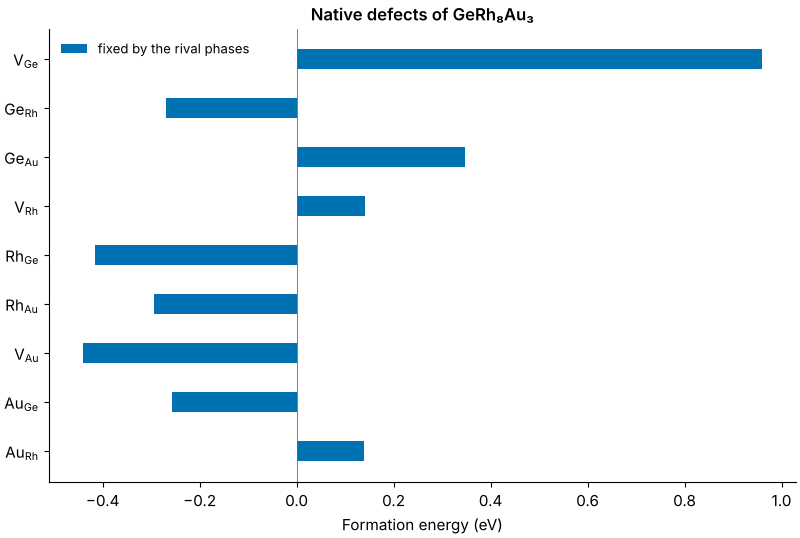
Each defect's formation energy at the chemical potentials that the neighbouring phases fix. V is a vacancy. A pair of elements is an atom of the first on a site of the second.

### Disorder that keeps the composition

A set of defects that keeps the composition has an energy that depends on no chemical potential. Its members are far apart. In its error bar their changes with k add with their signs.

| Set | Defects | Their E_f against the pure elements (eV) | Sum (eV) | For each defect (eV) |
|---|---|---|---|---|
| Ge–Rh exchange | Ge-on-Rh antisite, Rh-on-Ge antisite | (−1.69) + (1.01) | −0.69 ± 0.03 | −0.34 |
| Rh–Au exchange | Rh-on-Au antisite, Au-on-Rh antisite | (−0.29) + (0.14) | −0.16 ± 0.04 | −0.08 |
| Ge–Au exchange | Ge-on-Au antisite, Au-on-Ge antisite | (−1.08) + (1.17) | 0.09 ± 0.01 | 0.04 |
| Schottky set | 3 × Au vacancy, Ge vacancy, 8 × Rh vacancy | 3 × (−0.51) + (2.32) + 8 × (0.07), with 12 atoms returned to the crystal at −0.051 each | 0.77 ± 0.67 | 0.06 |

### Limits

The supercell has 96 atoms, and no larger one was tried. Each kind was calculated on one site, from one start. Clusters and impurities are left out, so the cheapest defect is only that among defects of single atoms. In 1 of the states that count the energy had nearly stopped falling, but a force of over 0.1 eV/Å was left. The error bars cover the k-points, and the unfinished relaxation, and leave out the cell's size, the functional and any lower minimum that no start found.
